# Simulated properties of BeCr2Pt2F12, polymorph S10 (part 1 of 2)

The nominal charges in BeCr2Pt2F12 are Be +2, Cr +3, Pt +2 and F -1. A structure search gave the polymorphs and their orderings their names. “The learned potential” is the interatomic potential of that search. PET-MAD and PET-OMat are open learned potentials, and are named wherever they're used. Our DFT code, like VASP, is a plane-wave DFT code. These logs supplement a report on the compound, whose other calculations supply the inputs that aren't derived here.

S10, an ordered state, as relaxed in r²SCAN+rVV10 with no U, in fractional coordinates:
P1; a 4.482, b 4.806, c 18.727, α 91.4, β 92.2, γ 90.2
Be 0.899 0.905 0.938
Be 0.403 0.249 0.939
Cr 0.187 0.053 0.724
Cr 0.876 0.013 0.290
Cr 0.358 0.500 0.219
Cr 0.705 0.557 0.796
Pt 0.032 0.391 0.507
Pt 0.804 0.539 0.077
Pt 0.664 0.089 0.568
Pt 0.400 0.078 0.445
F 0.129 0.691 0.290
F 0.624 0.334 0.289
F 0.963 0.238 0.796
F 0.448 0.876 0.793
F 0.100 0.180 0.216
F 0.612 0.823 0.222
F 0.444 0.375 0.725
F 0.929 0.734 0.724
F 0.680 0.876 0.371
F 0.922 0.226 0.659
F 0.386 0.419 0.574
F 0.889 0.747 0.570
F 0.176 0.734 0.443
F 0.678 0.408 0.439
F 0.485 0.400 0.870
F 0.584 0.324 0.147
F 0.484 0.431 0.006
F 0.065 0.188 0.938
F 0.953 0.734 0.868
F 0.119 0.673 0.147
F 0.385 0.899 0.643
F 0.146 0.197 0.354
F 0.018 0.749 0.004
F 0.564 0.966 0.943
Be has 4 F at 1.54–1.55 Å; Cr has 6 F at 1.87–1.93 Å; Pt has 4 F at 1.93–2.17 Å; Pt–Pt contacts of 2.53–2.55 Å.
By those neighbours, the Be polyhedra share corners with one another and form chains; the Cr polyhedra share corners with one another and form sheets; the Pt polyhedra share corners with one another and form isolated groups and sheets. All the bonds between cations and anions together form a three-dimensional network.

A calculation below may use another cell or other axes, or relax the structure again.

## Charges and bonding of BeCr2Pt2F12 in polymorph S10

It is one ordered structure, in space group P1.

Bader's analysis divides space at the surfaces across which the electron density has no gradient, so that each nucleus has a basin. The basins were found in the density of all electrons, rebuilt from the projector-augmented waves, with the weights of Yu and Trinkle in critic2. The smooth valence density was then added up in them, since a grid can't resolve the cusps at the nuclei.

The cell has 34 atoms, and these vectors in Å, which fix the axes x, y and z and all fractional coordinates: a₁ = (4.4822, 0.0017, 0.0069); a₂ = (-0.0201, 4.8058, -0.0051); a₃ = (-0.7442, -0.4440, 18.7073). The density is that of r²SCAN+rVV10 in VASP at 600 eV, on a 4×4×1 mesh of k-points, and is tabulated on a grid of 72×72×270 points. A Hubbard U − J of 2.5 eV on the d shell of Cr is added, as calculated in VASP for this composition, chosen within the range tried to match HSE06's moment, and the structure is kept as it was relaxed, without a U and with the relaxation's own spins. The spins are in the lowest collinear order that was found for a cell of 34 atoms, with opposed sublattices.

```
       N       E                     dE             d eps       ncg     rms          rms(c)
DAV:   1     0.914224900593E+04    0.91422E+04   -0.15222E+05  7992   0.233E+03
DAV:   2     0.143059553553E+04   -0.77117E+04   -0.74219E+04 10008   0.128E+03
DAV:   3    -0.268565925464E+03   -0.16992E+04   -0.15971E+04 13316   0.697E+02
DAV:   4    -0.542893004816E+03   -0.27433E+03   -0.25238E+03 14400   0.344E+02
DAV:   5    -0.586060023805E+03   -0.43167E+02   -0.40595E+02 14264   0.112E+02
DAV:   6    -0.595516775252E+03   -0.94568E+01   -0.89377E+01 14328   0.457E+01    0.138E+02
DAV:   7    -0.431753190433E+03    0.16376E+03   -0.10380E+02 13200   0.719E+01    0.862E+01
DAV:   8    -0.424688503189E+03    0.70647E+01   -0.92968E+01 13608   0.758E+01    0.481E+01
DAV:   9    -0.427996272514E+03   -0.33078E+01   -0.15292E+01 14336   0.320E+01    0.390E+01
DAV:  10    -0.427509855119E+03    0.48642E+00   -0.26080E+00 13464   0.178E+01    0.194E+01
DAV:  11    -0.426142866333E+03    0.13670E+01   -0.49281E+00 13168   0.406E+01    0.675E+00
DAV:  12    -0.426164369450E+03   -0.21503E-01   -0.89423E-01 14216   0.664E+00    0.384E+00
DAV:  13    -0.426138763579E+03    0.25606E-01   -0.18438E-01 13672   0.366E+00    0.248E+00
DAV:  14    -0.426138779923E+03   -0.16345E-04   -0.50442E-02 14144   0.128E+00    0.122E+00
DAV:  15    -0.426136590874E+03    0.21890E-02   -0.45271E-03 13480   0.779E-01    0.114E+00
DAV:  16    -0.426133382400E+03    0.32085E-02   -0.40132E-03 13400   0.948E-01    0.506E-01
DAV:  17    -0.426131633174E+03    0.17492E-02   -0.22089E-03 13864   0.609E-01    0.262E-01
DAV:  18    -0.426130498540E+03    0.11346E-02   -0.13556E-03 13184   0.464E-01    0.279E-01
DAV:  19    -0.426129616694E+03    0.88185E-03   -0.57966E-04 12152   0.479E-01    0.119E-01
DAV:  20    -0.426129598060E+03    0.18634E-04   -0.18522E-03 13000   0.262E-01    0.161E-01
DAV:  21    -0.426129614157E+03   -0.16097E-04   -0.25057E-04  9792   0.129E-01    0.152E-01
DAV:  22    -0.426129587141E+03    0.27016E-04   -0.16863E-05  6104   0.844E-02    0.165E-01
DAV:  23    -0.426129569270E+03    0.17871E-04   -0.16820E-05  5760   0.482E-02    0.149E-01
DAV:  24    -0.426129543216E+03    0.26054E-04   -0.48971E-04 12624   0.137E-01    0.179E-01
DAV:  25    -0.426129541334E+03    0.18822E-05   -0.63067E-05  8216   0.665E-02
   1 F= -.42612954E+03 E0= -.42612927E+03  d E =-.543764E-03  mag=     0.0005
```

This is critic2's table, with the atoms in order of atomic number. Volumes are in bohr³, each of 0.14818 Å³. The last column has the valence electrons in each basin, and the columns cp, ncp and mult, which label the sites, aren't used. Nor are Pop and Lap, the sums of the whole density and its Laplacian, which the cusps spoil.

```
* Integrated atomic properties
# Integrable properties 1 to 4
# Id   cp   ncp   Name  Z   mult     Volume            Pop             Lap          electrons
  1    1    1      Be   4   --   8.89114483E+00  2.21659929E+00  2.52678117E-02  2.35121740E-01
  2    2    2      Be   4   --   8.90802821E+00  2.21388360E+00  1.43073565E-02  2.32008686E-01
  3    3    3      F    9   --   8.33727401E+01  9.67421778E+00 -4.07040061E-03  7.71471596E+00
  4    4    4      F    9   --   8.19186359E+01  9.95114500E+00  2.07387511E-01  7.71613536E+00
  5    5    5      F    9   --   8.04852948E+01  9.78522646E+00  3.05492560E-02  7.71342978E+00
  6    6    6      F    9   --   8.32976919E+01  9.84264396E+00  4.07319001E-02  7.71973589E+00
  7    7    7      F    9   --   8.63028793E+01  9.72009088E+00  1.17947771E-01  7.71080091E+00
  8    8    8      F    9   --   8.42629472E+01  9.77171200E+00 -9.21118316E-02  7.71917786E+00
  9    9    9      F    9   --   8.23413375E+01  9.90734605E+00 -1.73937717E-02  7.71414995E+00
  10   10   10     F    9   --   8.36213154E+01  9.68696281E+00  4.36599228E-02  7.71205595E+00
  11   11   11     F    9   --   8.28583290E+01  9.82287808E+00  1.81578910E-01  7.65584213E+00
  12   12   12     F    9   --   7.80696162E+01  9.66218142E+00  4.05393371E-02  7.65537045E+00
  13   13   13     F    9   --   7.44821762E+01  9.65776222E+00 -1.19739779E-01  7.52573978E+00
  14   14   14     F    9   --   7.93356048E+01  9.72626523E+00 -2.33027043E-01  7.56593205E+00
  15   15   15     F    9   --   7.90102485E+01  9.52683973E+00  1.77170287E-01  7.56483960E+00
  16   16   16     F    9   --   7.43475643E+01  9.47420053E+00 -2.29094643E-01  7.52484560E+00
  17   17   17     F    9   --   8.75295154E+01  9.86516438E+00 -8.70689485E-02  7.80292967E+00
  18   18   18     F    9   --   9.27527064E+01  9.62088117E+00 -3.91670179E-02  7.63401684E+00
  19   19   19     F    9   --   9.14380393E+01  9.73027627E+00 -7.31611943E-03  7.73616633E+00
  20   20   20     F    9   --   9.17650706E+01  9.84745780E+00  1.34689494E-02  7.88127296E+00
  21   21   21     F    9   --   8.70069598E+01  9.74219176E+00 -8.18809482E-02  7.79418583E+00
  22   22   22     F    9   --   8.95202405E+01  9.56273525E+00 -1.38086014E-01  7.64172871E+00
  23   23   23     F    9   --   8.32414068E+01  9.63947211E+00  3.03966321E-02  7.65758124E+00
  24   24   24     F    9   --   7.77126165E+01  9.58975289E+00 -3.70376439E-01  7.65551920E+00
  25   25   25     F    9   --   9.55416404E+01  9.76753127E+00  7.23708594E-02  7.72929782E+00
  26   26   26     F    9   --   9.60543481E+01  9.82793532E+00 -2.60261255E-02  7.88603122E+00
  27   27   27     Cr   24  --   4.99519967E+01  2.08711966E+01  5.11882002E-02  1.18795042E+01
  28   28   28     Cr   24  --   4.98761854E+01  2.44386892E+01  1.70393305E-02  1.18797867E+01
  29   29   29     Cr   24  --   5.01881074E+01  2.25189477E+01  9.88947381E-02  1.18841404E+01
  30   30   30     Cr   24  --   4.99125901E+01  2.24403779E+01  5.89704520E-02  1.18603894E+01
  31   31   31     Pt   78  --   1.05640097E+02  7.64552092E+01  1.72237602E-02  1.69258081E+01
  32   32   32     Pt   78  --   1.61310274E+02  7.74977217E+01  1.46201323E-01  1.68126231E+01
  33   33   33     Pt   78  --   1.04593591E+02  7.08090656E+01  1.29244933E-01  1.68340700E+01
  34   34   34     Pt   78  --   1.03910052E+02  7.42825353E+01 -6.87801591E-02  1.68250496E+01
------------------------------------------------------------------------------------------------
  Sum                            2.71945099E+03  6.27147097E+02  9.97534000E-12  3.00000003E+02
```

critic2 took 5.5 s, reading the grids included, with 16 threads (AMD EPYC).

The basins hold 300.000 of the cell's 300 valence electrons, and fill 402.98 of its 402.98 Å³. An atom's charge is the valence count that the calculation gives it, less the electrons N in its basin. Its radius is that of a sphere of the basin's volume.

The moments are sums of VASP's spin density in soft-edged spheres round the atoms, as large as can be without overlapping (radii Cr 0.85 Å). They miss the spin between the spheres, so they can lie below VASP's projected moments.

| Site | Atoms | Fractional position | Valence | N | Charge (e) | Volume (Å³) | Radius (Å) | Moment in a sphere (μB) |
| --- | --- | --- | --- | --- | --- | --- | --- | --- |
| Be1 | 1 | 0.899 0.905 0.938 | 2 | 0.235 | +1.765 | 1.32 | 0.68 | 0.00 |
| Be2 | 1 | 0.403 0.249 0.939 | 2 | 0.232 | +1.768 | 1.32 | 0.68 | 0.00 |
| Cr1 | 1 | 0.187 0.053 0.724 | 14 | 11.880 | +2.120 | 7.40 | 1.21 | +2.39 |
| Cr2 | 1 | 0.876 0.013 0.290 | 14 | 11.880 | +2.120 | 7.39 | 1.21 | -2.39 |
| Cr3 | 1 | 0.358 0.500 0.219 | 14 | 11.884 | +2.116 | 7.44 | 1.21 | +2.40 |
| Cr4 | 1 | 0.705 0.557 0.796 | 14 | 11.860 | +2.140 | 7.40 | 1.21 | -2.40 |
| Pt1 | 1 | 0.032 0.391 0.507 | 18 | 16.926 | +1.074 | 15.65 | 1.55 | 0.00 |
| Pt2 | 1 | 0.804 0.539 0.077 | 18 | 16.813 | +1.187 | 23.90 | 1.79 | 0.00 |
| Pt3 | 1 | 0.664 0.089 0.568 | 18 | 16.834 | +1.166 | 15.50 | 1.55 | -0.01 |
| Pt4 | 1 | 0.400 0.078 0.445 | 18 | 16.825 | +1.175 | 15.40 | 1.54 | +0.01 |
| F1 | 1 | 0.129 0.691 0.290 | 7 | 7.715 | -0.715 | 12.35 | 1.43 | 0.00 |
| F2 | 1 | 0.624 0.334 0.289 | 7 | 7.716 | -0.716 | 12.14 | 1.43 | 0.00 |
| F3 | 1 | 0.963 0.238 0.796 | 7 | 7.713 | -0.713 | 11.93 | 1.42 | 0.00 |
| F4 | 1 | 0.448 0.876 0.793 | 7 | 7.720 | -0.720 | 12.34 | 1.43 | 0.00 |
| F5 | 1 | 0.100 0.180 0.216 | 7 | 7.711 | -0.711 | 12.79 | 1.45 | 0.00 |
| F6 | 1 | 0.612 0.823 0.222 | 7 | 7.719 | -0.719 | 12.49 | 1.44 | 0.00 |
| F7 | 1 | 0.444 0.375 0.725 | 7 | 7.714 | -0.714 | 12.20 | 1.43 | 0.00 |
| F8 | 1 | 0.929 0.734 0.724 | 7 | 7.712 | -0.712 | 12.39 | 1.44 | 0.00 |
| F9 | 1 | 0.680 0.876 0.371 | 7 | 7.656 | -0.656 | 12.28 | 1.43 | -0.01 |
| F10 | 1 | 0.922 0.226 0.659 | 7 | 7.655 | -0.655 | 11.57 | 1.40 | +0.01 |
| F11 | 1 | 0.386 0.419 0.574 | 7 | 7.526 | -0.526 | 11.04 | 1.38 | 0.00 |
| F12 | 1 | 0.889 0.747 0.570 | 7 | 7.566 | -0.566 | 11.76 | 1.41 | 0.00 |
| F13 | 1 | 0.176 0.734 0.443 | 7 | 7.565 | -0.565 | 11.71 | 1.41 | 0.00 |
| F14 | 1 | 0.678 0.408 0.439 | 7 | 7.525 | -0.525 | 11.02 | 1.38 | 0.00 |
| F15 | 1 | 0.485 0.400 0.870 | 7 | 7.803 | -0.803 | 12.97 | 1.46 | -0.02 |
| F16 | 1 | 0.584 0.324 0.147 | 7 | 7.634 | -0.634 | 13.74 | 1.49 | +0.01 |
| F17 | 1 | 0.484 0.431 0.006 | 7 | 7.736 | -0.736 | 13.55 | 1.48 | 0.00 |
| F18 | 1 | 0.065 0.188 0.938 | 7 | 7.881 | -0.881 | 13.60 | 1.48 | 0.00 |
| F19 | 1 | 0.953 0.734 0.868 | 7 | 7.794 | -0.794 | 12.89 | 1.45 | -0.01 |
| F20 | 1 | 0.119 0.673 0.147 | 7 | 7.642 | -0.642 | 13.27 | 1.47 | +0.01 |
| F21 | 1 | 0.385 0.899 0.643 | 7 | 7.658 | -0.658 | 12.34 | 1.43 | +0.01 |
| F22 | 1 | 0.146 0.197 0.354 | 7 | 7.655 | -0.655 | 11.52 | 1.40 | -0.01 |
| F23 | 1 | 0.018 0.749 0.004 | 7 | 7.729 | -0.729 | 14.16 | 1.50 | 0.00 |
| F24 | 1 | 0.564 0.966 0.943 | 7 | 7.886 | -0.886 | 14.23 | 1.50 | 0.00 |

For an error bar the charges were found again in r²SCAN+U with lighter settings: 500 eV, a 2×2×1 mesh, a grid of 54×60×240 points and no rVV10.

```
* Integrated atomic properties
# Integrable properties 1 to 4
# Id   cp   ncp   Name  Z   mult     Volume            Pop             Lap          electrons
  1    1    1      Be   4   --   8.98643656E+00  2.21415265E+00  5.34425691E-02  2.36869191E-01
  2    2    2      Be   4   --   9.00463243E+00  2.22018010E+00  4.72514554E-02  2.33745116E-01
  3    3    3      F    9   --   8.33166035E+01  9.65084999E+00 -3.42746629E-02  7.71386427E+00
  4    4    4      F    9   --   8.17639190E+01  9.65768863E+00 -6.82794308E-02  7.71480820E+00
  5    5    5      F    9   --   8.04784769E+01  9.83872685E+00  1.52115733E-01  7.71315865E+00
  6    6    6      F    9   --   8.32123787E+01  9.65376825E+00 -7.01475137E-02  7.71880164E+00
  7    7    7      F    9   --   8.62237537E+01  9.67402228E+00 -1.12604817E-02  7.71035604E+00
  8    8    8      F    9   --   8.40251636E+01  9.72817267E+00  5.87772479E-02  7.71762362E+00
  9    9    9      F    9   --   8.22079625E+01  9.73069339E+00 -1.50718048E-01  7.71295514E+00
  10   10   10     F    9   --   8.36313657E+01  9.91853424E+00  1.58397391E-01  7.71153513E+00
  11   11   11     F    9   --   8.28764959E+01  9.58963120E+00  3.00615156E-02  7.65755787E+00
  12   12   12     F    9   --   7.82921702E+01  9.56914273E+00  2.81667940E-02  7.65794156E+00
  13   13   13     F    9   --   7.43463631E+01  9.72348421E+00  2.01957912E-01  7.52490148E+00
  14   14   14     F    9   --   7.93213646E+01  9.84599976E+00 -1.74419899E-01  7.56794180E+00
  15   15   15     F    9   --   7.90552718E+01  9.48495454E+00 -2.08510087E-01  7.56712320E+00
  16   16   16     F    9   --   7.42308390E+01  9.36645494E+00  1.40249510E-01  7.52408094E+00
  17   17   17     F    9   --   8.76704425E+01  9.88274352E+00 -1.05977171E-01  7.80313702E+00
  18   18   18     F    9   --   9.30241102E+01  9.48114836E+00  2.54259967E-02  7.63595921E+00
  19   19   19     F    9   --   9.14519704E+01  9.75691624E+00  7.93420634E-03  7.73671874E+00
  20   20   20     F    9   --   9.13063014E+01  9.81303051E+00 -1.45236781E-01  7.87755677E+00
  21   21   21     F    9   --   8.72234754E+01  9.70956610E+00  1.54293889E-01  7.79463509E+00
  22   22   22     F    9   --   8.94190498E+01  9.52868289E+00 -3.30228122E-02  7.64153467E+00
  23   23   23     F    9   --   8.32559347E+01  9.66715129E+00  6.16147019E-02  7.65923173E+00
  24   24   24     F    9   --   7.79339020E+01  9.92356586E+00 -2.99639448E-02  7.65793962E+00
  25   25   25     F    9   --   9.58688455E+01  1.03333556E+01 -2.02365527E-01  7.73194463E+00
  26   26   26     F    9   --   9.53640711E+01  9.79452948E+00 -6.03245501E-02  7.88175902E+00
  27   27   27     Cr   24  --   5.00148206E+01  2.24834593E+01 -2.06169608E-02  1.18812625E+01
  28   28   28     Cr   24  --   4.99523864E+01  2.06357296E+01  1.04128172E-02  1.18816699E+01
  29   29   29     Cr   24  --   5.02379721E+01  2.11394370E+01  3.63830986E-02  1.18861301E+01
  30   30   30     Cr   24  --   5.00027815E+01  2.15363007E+01  7.15064078E-02  1.18621133E+01
  31   31   31     Pt   78  --   1.05160769E+02  6.98739637E+01 -2.40441747E-02  1.69202578E+01
  32   32   32     Pt   78  --   1.61690993E+02  6.96973896E+01  3.20316178E-02  1.68091181E+01
  33   33   33     Pt   78  --   1.04795185E+02  7.12227769E+01  1.62116172E-02  1.68324909E+01
  34   34   34     Pt   78  --   1.04104784E+02  7.07406784E+01  5.29275645E-02  1.68232779E+01
------------------------------------------------------------------------------------------------
  Sum                            2.71945099E+03  6.05086882E+02 -8.20940538E-14  3.00000001E+02
```

critic2 took 2.2 s, reading the grids included, with 16 threads (AMD EPYC).

Then they were found with those settings in the hybrid HSE06, with no U.

```
       N       E                     dE             d eps       ncg     rms          rms(c)
DAV:   1    -0.245463723801E+03   -0.24546E+03   -0.36075E+00  4280   0.194E+01    0.582E+00
DAV:   2    -0.245532225723E+03   -0.68502E-01   -0.52246E-01  4996   0.628E+00    0.256E+00
DAV:   3    -0.245531293777E+03    0.93195E-03   -0.79869E-02  5012   0.183E+00    0.211E+00
DAV:   4    -0.245529805349E+03    0.14884E-02   -0.15593E-02  3184   0.947E-01    0.175E+00
DAV:   5    -0.245528862654E+03    0.94270E-03   -0.64703E-03  2516   0.655E-01    0.154E+00
DAV:   6    -0.245528226597E+03    0.63606E-03   -0.23351E-03  1788   0.562E-01    0.113E+00
DAV:   7    -0.245527817168E+03    0.40943E-03   -0.12397E-03  1576   0.518E-01    0.926E-01
DAV:   8    -0.245527576087E+03    0.24108E-03   -0.98471E-04  1520   0.505E-01    0.683E-01
DAV:   9    -0.245527447612E+03    0.12848E-03   -0.92943E-04  1504   0.480E-01    0.515E-01
DAV:  10    -0.245527381808E+03    0.65804E-04   -0.83788E-04  1480   0.470E-01    0.382E-01
DAV:  11    -0.245527355320E+03    0.26489E-04   -0.78921E-04  1496   0.437E-01    0.286E-01
DAV:  12    -0.245527347153E+03    0.81670E-05   -0.69161E-04  1484   0.423E-01    0.213E-01
DAV:  13    -0.245527349455E+03   -0.23024E-05   -0.60145E-04  1472   0.388E-01    0.162E-01
DAV:  14    -0.245527356184E+03   -0.67286E-05   -0.52380E-04  1472   0.373E-01
   1 F= -.24552736E+03 E0= -.24552736E+03  d E =-.158579E-66  mag=     0.0000
```

```
* Integrated atomic properties
# Integrable properties 1 to 4
# Id   cp   ncp   Name  Z   mult     Volume            Pop             Lap          electrons
  1    1    1      Be   4   --   9.06454986E+00  2.21976844E+00  5.21953243E-02  2.42308990E-01
  2    2    2      Be   4   --   9.08027182E+00  2.22568296E+00  4.55199843E-02  2.39066254E-01
  3    3    3      F    9   --   8.32376575E+01  9.65176564E+00 -3.46809798E-02  7.71405808E+00
  4    4    4      F    9   --   8.16832712E+01  9.65871402E+00 -6.78180732E-02  7.71512462E+00
  5    5    5      F    9   --   8.04211316E+01  9.83861969E+00  1.59022227E-01  7.71289311E+00
  6    6    6      F    9   --   8.31601337E+01  9.65376707E+00 -7.02293638E-02  7.71862749E+00
  7    7    7      F    9   --   8.61813438E+01  9.67462530E+00 -1.36314438E-02  7.71023383E+00
  8    8    8      F    9   --   8.39675127E+01  9.72877535E+00  5.44772202E-02  7.71755339E+00
  9    9    9      F    9   --   8.21348600E+01  9.73148633E+00 -1.54550434E-01  7.71353450E+00
  10   10   10     F    9   --   8.35554922E+01  9.91909312E+00  1.58097736E-01  7.71191279E+00
  11   11   11     F    9   --   8.30049138E+01  9.59850964E+00  2.68715725E-02  7.66603516E+00
  12   12   12     F    9   --   7.83785169E+01  9.57636088E+00  3.48806678E-02  7.66491047E+00
  13   13   13     F    9   --   7.46322211E+01  9.73861422E+00  2.10911514E-01  7.54055771E+00
  14   14   14     F    9   --   7.96002508E+01  9.86124844E+00 -1.68241732E-01  7.58347377E+00
  15   15   15     F    9   --   7.93321024E+01  9.50050128E+00 -2.07834716E-01  7.58274249E+00
  16   16   16     F    9   --   7.45203905E+01  9.38190233E+00  1.35480307E-01  7.53985165E+00
  17   17   17     F    9   --   8.76068172E+01  9.88106427E+00 -9.98146886E-02  7.80190271E+00
  18   18   18     F    9   --   9.35962204E+01  9.49233491E+00  3.17237335E-02  7.64671936E+00
  19   19   19     F    9   --   9.17416392E+01  9.76474161E+00  1.31600183E-02  7.74508365E+00
  20   20   20     F    9   --   9.13171272E+01  9.81119815E+00 -1.47619954E-01  7.87654546E+00
  21   21   21     F    9   --   8.71612024E+01  9.70776796E+00  1.55114142E-01  7.79314053E+00
  22   22   22     F    9   --   8.98105743E+01  9.53924891E+00 -3.72557777E-02  7.65161272E+00
  23   23   23     F    9   --   8.33818033E+01  9.67579074E+00  6.22867187E-02  7.66777403E+00
  24   24   24     F    9   --   7.80178741E+01  9.93097412E+00 -2.92764358E-02  7.66496683E+00
  25   25   25     F    9   --   9.63326003E+01  1.03414451E+01 -2.04117589E-01  7.74095517E+00
  26   26   26     F    9   --   9.53989132E+01  9.79195536E+00 -6.31306740E-02  7.88016743E+00
  27   27   27     Cr   24  --   5.02096153E+01  2.24840569E+01 -2.37982084E-02  1.18817594E+01
  28   28   28     Cr   24  --   5.01418887E+01  2.06364915E+01  1.17214054E-02  1.18819958E+01
  29   29   29     Cr   24  --   5.04078202E+01  2.11381260E+01  3.66625182E-02  1.18842393E+01
  30   30   30     Cr   24  --   5.01957895E+01  2.15372423E+01  6.94385991E-02  1.18625630E+01
  31   31   31     Pt   78  --   1.04649093E+02  6.98441650E+01 -3.28034837E-02  1.68925914E+01
  32   32   32     Pt   78  --   1.59773110E+02  6.96634506E+01  3.62646610E-02  1.67716507E+01
  33   33   33     Pt   78  --   1.04216694E+02  7.11849680E+01  8.01144146E-03  1.67961328E+01
  34   34   34     Pt   78  --   1.03537589E+02  7.07022859E+01  5.29637649E-02  1.67873163E+01
------------------------------------------------------------------------------------------------
  Sum                            2.71945099E+03  6.05086742E+02 -4.63267619E-12  3.00000001E+02
```

The error bar is the root of the sum of the squares of the two changes in each element's mean. It covers the settings and the choice between these two functionals, and not the choice of how to divide space.

| Element | First run (e) | Lighter settings (e) | HSE06 (e) | ± |
| --- | --- | --- | --- | --- |
| Be | +1.766 | +1.765 | +1.759 | 0.006 |
| Cr | +2.124 | +2.122 | +2.122 | 0.002 |
| Pt | +1.151 | +1.154 | +1.188 | 0.035 |
| F | -0.693 | -0.693 | -0.698 | 0.005 |

Hirshfeld's rule divides space otherwise. It shares the density at each point among the atoms in proportion to their free, neutral densities, and usually gives smaller charges. Here it was applied to the smooth valence density of the first run.

```
* Integrated atomic properties
# Integrable properties 1 to 4
# Id   cp   ncp   Name  Z   mult     Volume            Pop             Lap          electrons
  1    1    1      Be   4   --   8.59871843E+01  3.73716623E+00  5.57889059E+00  1.78490741E+00
  2    2    2      Be   4   --   8.86679908E+01  3.72916996E+00  5.60840957E+00  1.77651905E+00
  3    3    3      F    9   --   6.12806643E+01  9.20434900E+00 -1.88276308E+00  7.24609094E+00
  4    4    4      F    9   --   6.02526894E+01  9.48019878E+00 -1.90395360E+00  7.24643182E+00
  5    5    5      F    9   --   5.81120205E+01  9.30119554E+00 -1.97247525E+00  7.23058553E+00
  6    6    6      F    9   --   5.93550526E+01  9.35482110E+00 -1.98474516E+00  7.23312771E+00
  7    7    7      F    9   --   6.28147827E+01  9.24890504E+00 -1.89023986E+00  7.24082183E+00
  8    8    8      F    9   --   6.11780133E+01  9.29248267E+00 -1.93443528E+00  7.24117956E+00
  9    9    9      F    9   --   6.04513644E+01  9.43579943E+00 -1.91137710E+00  7.24386672E+00
  10   10   10     F    9   --   6.13959762E+01  9.21631918E+00 -1.89201747E+00  7.24267404E+00
  11   11   11     F    9   --   6.28181174E+01  9.40350056E+00 -1.72037625E+00  7.23606314E+00
  12   12   12     F    9   --   5.94367588E+01  9.23408900E+00 -1.79666531E+00  7.22692686E+00
  13   13   13     F    9   --   5.99920532E+01  9.25538681E+00 -1.72169841E+00  7.11967107E+00
  14   14   14     F    9   --   6.18974449E+01  9.33872813E+00 -1.67083247E+00  7.17488821E+00
  15   15   15     F    9   --   6.16815907E+01  9.13879107E+00 -1.66396422E+00  7.17325900E+00
  16   16   16     F    9   --   5.98729796E+01  9.07161061E+00 -1.71363278E+00  7.11854783E+00
  17   17   17     F    9   --   5.80578723E+01  9.25015009E+00 -2.37072146E+00  7.18150834E+00
  18   18   18     F    9   --   6.77962543E+01  9.17623509E+00 -1.82446962E+00  7.18797642E+00
  19   19   19     F    9   --   6.13282498E+01  9.14620508E+00 -2.27730678E+00  7.14269601E+00
  20   20   20     F    9   --   5.77609509E+01  9.10915268E+00 -2.70187293E+00  7.12875294E+00
  21   21   21     F    9   --   5.85418428E+01  9.13307965E+00 -2.33287274E+00  7.17889604E+00
  22   22   22     F    9   --   6.57181052E+01  9.11462760E+00 -1.84916454E+00  7.19220993E+00
  23   23   23     F    9   --   6.30591506E+01  9.22019612E+00 -1.71401780E+00  7.23792638E+00
  24   24   24     F    9   --   5.91434165E+01  9.16025406E+00 -1.79738093E+00  7.22566684E+00
  25   25   25     F    9   --   6.39241076E+01  9.18624650E+00 -2.24922871E+00  7.13883042E+00
  26   26   26     F    9   --   5.95509500E+01  9.08560164E+00 -2.70047993E+00  7.12931702E+00
  27   27   27     Cr   24  --   1.17734084E+02  2.23307118E+01  5.92390751E+00  1.33342616E+01
  28   28   28     Cr   24  --   1.19520959E+02  2.59040098E+01  5.92390702E+00  1.33403990E+01
  29   29   29     Cr   24  --   1.26191923E+02  2.39695872E+01  5.84577129E+00  1.33300433E+01
  30   30   30     Cr   24  --   1.17433793E+02  2.38737166E+01  5.81199669E+00  1.32884956E+01
  31   31   31     Pt   78  --   1.34481337E+02  7.71449981E+01  3.07446595E+00  1.76214753E+01
  32   32   32     Pt   78  --   1.93536946E+02  7.82766744E+01  3.32526847E+00  1.76010468E+01
  33   33   33     Pt   78  --   1.35449453E+02  7.15712605E+01  3.18775736E+00  1.76033699E+01
  34   34   34     Pt   78  --   1.35026913E+02  7.50518765E+01  3.19631723E+00  1.76015706E+01
------------------------------------------------------------------------------------------------
  Sum                            2.71945099E+03  6.27147097E+02 -5.18439069E-10  3.00000003E+02
```

critic2 took 8.1 s, reading the grids included, with 16 threads (AMD EPYC).

| Element | Valence | Mean N | Hirshfeld charge (e) | Bader charge (e) |
| --- | --- | --- | --- | --- |
| Be | 2 | 1.781 | +0.219 | +1.766 |
| Cr | 14 | 13.323 | +0.677 | +2.124 |
| Pt | 18 | 17.607 | +0.393 | +1.151 |
| F | 7 | 7.197 | -0.197 | -0.693 |

The nominal charges are oxidation states that were assumed with the composition, and not calculated, so they need not be this structure's. Against them the mean Bader charges are Be +1.77 for +2 (88%), Cr +2.12 for +3 (71%), Pt +1.15 for +2 (58%) and F -0.69 for -1 (69%).

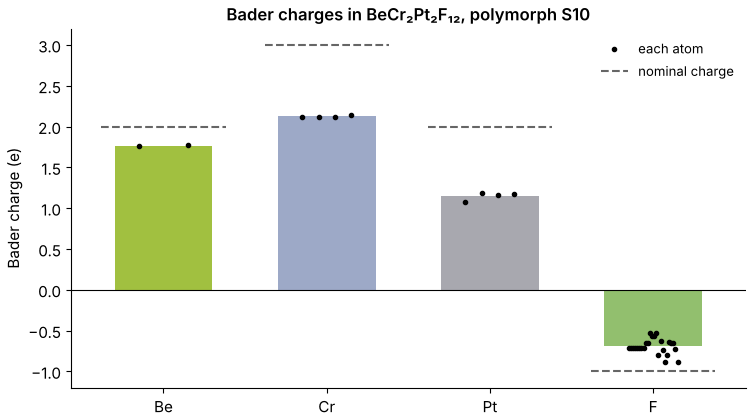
The Bader charge of each atom (dots) and each element's mean (bars), with the assumed nominal charges (dashed).

Neighbours are pairs with no third atom in the sphere that they span, and within 1.2 times either atom's nearest distance, with each distance scaled by the two covalent radii. A contact with under a fifth of the density of the densest one between the same elements is left out, as is one whose line dips twice. Along each pair's straight line the density of all electrons was interpolated, and its least value found. That lies close to the bond critical point of an unbent bond. It is low where closed shells touch, and higher where electrons are shared. Its place divides the distance into two radii.

| Pair | Distance (Å) | In the cell | Least density (e/Å³) | First radius (Å) | Second radius (Å) |
| --- | --- | --- | --- | --- | --- |
| Pt3–F12 | 1.930 | 1 | 0.897 | 1.00 | 0.93 |
| Pt4–F13 | 1.930 | 1 | 0.898 | 1.00 | 0.93 |
| Pt2–F17 | 1.976 | 1 | 0.735 | 1.03 | 0.95 |
| Pt2–F23 | 1.982 | 1 | 0.732 | 1.03 | 0.95 |
| Pt2–F16 | 1.984 | 1 | 0.736 | 1.03 | 0.95 |
| Pt2–F20 | 1.985 | 1 | 0.727 | 1.03 | 0.95 |
| Pt1–F14 | 1.991 | 1 | 0.757 | 1.04 | 0.96 |
| Pt1–F11 | 1.992 | 1 | 0.755 | 1.04 | 0.96 |
| Pt4–F14 | 2.022 | 1 | 0.692 | 1.05 | 0.97 |
| Pt3–F11 | 2.023 | 1 | 0.689 | 1.05 | 0.97 |
| Pt4–F22 | 2.111 | 1 | 0.571 | 1.12 | 0.99 |
| Pt3–F10 | 2.115 | 1 | 0.566 | 1.12 | 0.99 |
| Pt4–F9 | 2.124 | 1 | 0.557 | 1.13 | 1.00 |
| Pt3–F21 | 2.133 | 1 | 0.546 | 1.13 | 1.00 |
| Pt1–F13 | 2.167 | 1 | 0.494 | 1.17 | 1.00 |
| Pt1–F12 | 2.172 | 1 | 0.488 | 1.17 | 1.00 |
| Pt1–Pt3 | 2.526 | 1 | 0.648 | 1.26 | 1.26 |
| Pt1–Pt4 | 2.529 | 1 | 0.645 | 1.29 | 1.24 |
| Pt3–Pt4 | 2.553 | 1 | 0.625 | 1.28 | 1.28 |
| Cr1–F10 | 1.873 | 1 | 0.668 | 0.92 | 0.96 |
| Cr2–F22 | 1.876 | 1 | 0.663 | 0.92 | 0.96 |
| Cr4–F15 | 1.902 | 1 | 0.594 | 0.93 | 0.97 |
| Cr3–F20 | 1.905 | 1 | 0.607 | 0.93 | 0.97 |
| Cr3–F16 | 1.906 | 1 | 0.616 | 0.93 | 0.97 |
| Cr4–F19 | 1.906 | 1 | 0.602 | 0.93 | 0.97 |
| Cr1–F21 | 1.914 | 1 | 0.594 | 0.94 | 0.98 |
| Cr2–F6 | 1.915 | 1 | 0.585 | 0.94 | 0.98 |
| Cr4–F8 | 1.916 | 1 | 0.586 | 0.94 | 0.98 |
| Cr2–F1 | 1.917 | 1 | 0.583 | 0.94 | 0.98 |
| Cr3–F5 | 1.918 | 1 | 0.584 | 0.94 | 0.98 |
| Cr2–F9 | 1.919 | 1 | 0.585 | 0.94 | 0.98 |
| Cr1–F8 | 1.920 | 1 | 0.577 | 0.94 | 0.98 |
| Cr1–F7 | 1.920 | 1 | 0.578 | 0.94 | 0.98 |
| Cr2–F2 | 1.920 | 1 | 0.579 | 0.94 | 0.98 |
| Cr3–F6 | 1.920 | 1 | 0.577 | 0.94 | 0.98 |
| Cr4–F7 | 1.920 | 1 | 0.578 | 0.94 | 0.98 |
| Cr4–F4 | 1.922 | 1 | 0.574 | 0.94 | 0.98 |
| Cr1–F4 | 1.923 | 1 | 0.572 | 0.94 | 0.98 |
| Cr1–F3 | 1.924 | 1 | 0.576 | 0.94 | 0.98 |
| Cr4–F3 | 1.925 | 1 | 0.572 | 0.94 | 0.98 |
| Cr2–F5 | 1.926 | 1 | 0.574 | 0.94 | 0.98 |
| Cr3–F2 | 1.926 | 1 | 0.570 | 0.94 | 0.98 |
| Cr3–F1 | 1.926 | 1 | 0.571 | 0.94 | 0.98 |
| Be1–F24 | 1.537 | 1 | 0.588 | 0.54 | 1.00 |
| Be2–F18 | 1.542 | 1 | 0.579 | 0.54 | 1.00 |
| Be2–F17 | 1.544 | 1 | 0.559 | 0.56 | 0.99 |
| Be1–F23 | 1.546 | 1 | 0.571 | 0.54 | 1.00 |
| Be1–F18 | 1.548 | 1 | 0.565 | 0.54 | 1.01 |
| Be2–F24 | 1.548 | 1 | 0.566 | 0.54 | 1.01 |
| Be2–F15 | 1.550 | 1 | 0.548 | 0.56 | 0.99 |
| Be1–F19 | 1.554 | 1 | 0.553 | 0.54 | 1.01 |

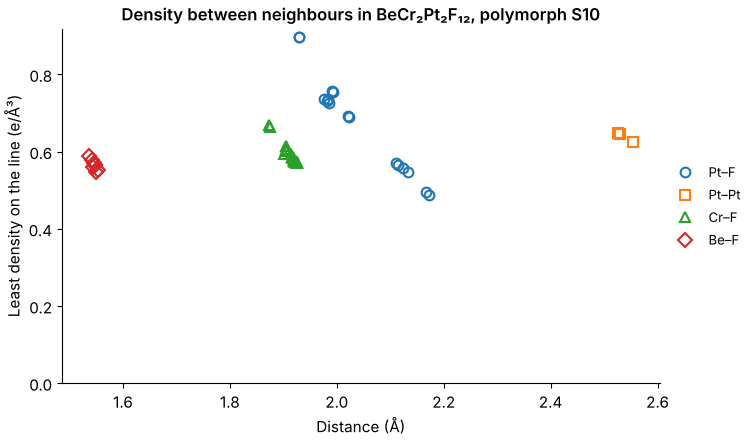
The least electron density on the straight line between each pair of neighbours, against their distance.

This is the density in e/Å³ along the densest contact of each pair of elements, against the share of the way from the first atom to the second.

| Share | Pt–F, 1.93 Å | Pt–Pt, 2.53 Å | Cr–F, 1.87 Å | Be–F, 1.54 Å |
| --- | --- | --- | --- | --- |
| 0.15 | 98.7 | 29.7 | 16.9 | 8.52 |
| 0.20 | 27.6 | 10.9 | 11.8 | 3.12 |
| 0.25 | 12.4 | 5.06 | 7.24 | 1.3 |
| 0.30 | 6.48 | 2.47 | 3.88 | 0.718 |
| 0.35 | 3.41 | 1.37 | 2 | 0.588 |
| 0.40 | 1.88 | 0.906 | 1.11 | 0.645 |
| 0.45 | 1.18 | 0.709 | 0.742 | 0.813 |
| 0.50 | 0.924 | 0.648 | 0.671 | 1.09 |
| 0.55 | 0.922 | 0.69 | 0.796 | 1.52 |
| 0.60 | 1.13 | 0.862 | 1.11 | 2.16 |
| 0.65 | 1.58 | 1.29 | 1.69 | 3.11 |
| 0.70 | 2.38 | 2.35 | 2.65 | 4.53 |
| 0.75 | 3.75 | 4.88 | 4.24 | 6.56 |
| 0.80 | 5.91 | 10.7 | 6.68 | 9.18 |
| 0.85 | 8.88 | 29.7 | 9.97 | 12.6 |

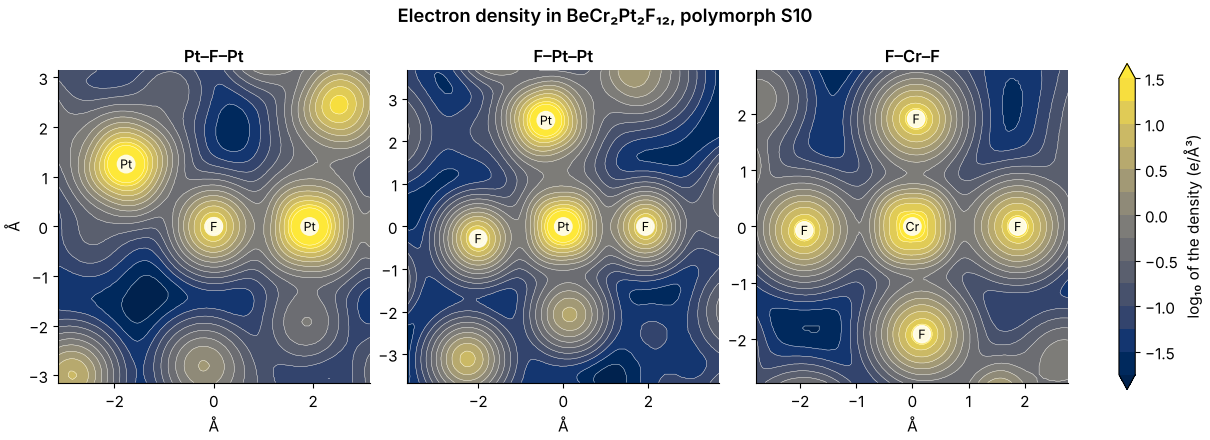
The density of all electrons in planes through Pt–F–Pt, F–Pt–Pt and F–Cr–F, with contours a quarter of a decade apart. Atoms within 0.35 Å of a plane are labelled.

The electron localisation function, ELF, is near 1 where electrons pair, 0.5 in a uniform gas, and near 0 between closed shells. It was found from the smooth valence orbitals, as the mean of the two spins', on a grid of 28×30×112 points, so it is only qualitative near a nucleus, and means nothing inside the cores. These are its values along the same lines.

| Share | Pt–F | Pt–Pt | Cr–F | Be–F |
| --- | --- | --- | --- | --- |
| 0.25 | 0.69 | 0.50 | 0.66 | 0.18 |
| 0.30 | 0.55 | 0.37 | 0.57 | 0.39 |
| 0.35 | 0.36 | 0.33 | 0.39 | 0.60 |
| 0.40 | 0.21 | 0.37 | 0.19 | 0.72 |
| 0.45 | 0.14 | 0.46 | 0.09 | 0.79 |
| 0.50 | 0.15 | 0.50 | 0.14 | 0.83 |
| 0.55 | 0.29 | 0.43 | 0.36 | 0.85 |
| 0.60 | 0.54 | 0.32 | 0.64 | 0.85 |
| 0.65 | 0.73 | 0.27 | 0.80 | 0.84 |
| 0.70 | 0.79 | 0.32 | 0.82 | 0.82 |
| 0.75 | 0.77 | 0.47 | 0.81 | 0.78 |

| Pair | Mean ELF where the density is least |
| --- | --- |
| Pt–F | 0.15 |
| Pt–Pt | 0.50 |
| Cr–F | 0.10 |
| Be–F | 0.58 |

Only the outer shell of Be counts in this ELF, which raises it beside that element even where a bond is ionic. A high value there doesn't show covalent bonding.

Its maxima above 0.6 that lie over 0.45 Å from every nucleus mark bonding pairs, lone pairs, or the closed outer shell of an anion or a cation. One this close to a heavy atom can lie inside its core. In a void with almost no density the function is unreliable. Those over 0.5 Å beyond the nearest atom's covalent radius aren't listed. This is the highest beside each site.

| Nearest site | ELF | Fractional position | Distance (Å) | Next nearest | Its distance (Å) |
| --- | --- | --- | --- | --- | --- |
| F14 | 0.88 | 0.714 0.400 0.411 | 0.57 | Pt4 | 2.21 |
| F11 | 0.88 | 0.321 0.400 0.598 | 0.55 | Pt1 | 2.11 |
| F12 | 0.87 | 0.821 0.700 0.589 | 0.53 | Pt3 | 2.04 |
| F13 | 0.87 | 0.214 0.667 0.420 | 0.57 | Pt4 | 2.18 |
| F16 | 0.87 | 0.679 0.267 0.161 | 0.56 | Cr3 | 2.15 |
| F23 | 0.87 | 0.143 0.733 0.009 | 0.57 | Be1 | 1.89 |
| F20 | 0.87 | 0.071 0.767 0.161 | 0.56 | Cr3 | 2.11 |
| F17 | 0.86 | 0.393 0.500 0.009 | 0.53 | Be2 | 1.77 |
| F9 | 0.86 | 0.750 0.800 0.384 | 0.54 | Cr2 | 2.15 |
| F22 | 0.86 | 0.214 0.267 0.339 | 0.54 | Cr2 | 2.12 |
| F21 | 0.86 | 0.357 0.800 0.634 | 0.52 | F11 | 2.13 |
| F10 | 0.86 | 0.893 0.333 0.661 | 0.53 | Cr1 | 2.22 |
| F5 | 0.86 | 0.143 0.100 0.196 | 0.57 | Cr3 | 2.17 |
| F3 | 0.86 | 0.036 0.233 0.821 | 0.56 | Cr1 | 2.14 |
| F8 | 0.86 | 0.893 0.700 0.696 | 0.56 | Cr1 | 2.19 |
| F19 | 0.86 | 0.071 0.700 0.866 | 0.56 | Be1 | 1.85 |
| F1 | 0.86 | 0.107 0.633 0.312 | 0.52 | Cr2 | 2.14 |
| F24 | 0.86 | 0.500 0.867 0.938 | 0.56 | Be1 | 1.80 |
| F2 | 0.86 | 0.643 0.400 0.312 | 0.54 | Cr2 | 2.18 |
| F7 | 0.86 | 0.464 0.400 0.696 | 0.57 | Cr1 | 2.16 |
| F4 | 0.86 | 0.429 0.900 0.821 | 0.55 | Cr4 | 2.12 |
| F6 | 0.86 | 0.607 0.867 0.196 | 0.52 | Cr3 | 2.14 |
| F18 | 0.86 | 0.000 0.267 0.920 | 0.59 | Be2 | 1.83 |
| F15 | 0.85 | 0.393 0.467 0.866 | 0.53 | Be2 | 1.73 |
| Cr4 | 0.79 | 0.821 0.567 0.795 | 0.53 | F8 | 1.65 |
| Cr2 | 0.79 | 0.857 0.067 0.312 | 0.51 | F22 | 1.60 |
| Cr3 | 0.79 | 0.250 0.500 0.223 | 0.49 | F1 | 1.65 |
| Cr1 | 0.79 | 0.143 0.000 0.705 | 0.47 | F8 | 1.65 |

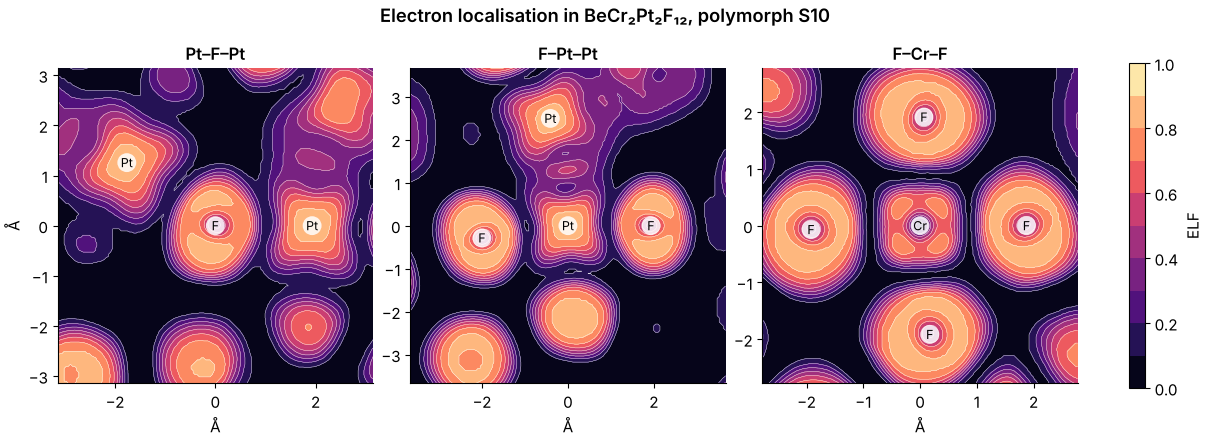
The electron localisation function of the valence electrons in planes through Pt–F–Pt, F–Pt–Pt and F–Cr–F. Atoms within 0.35 Å of a plane are labelled, and values inside their cores mean nothing. Any specks or ragged edges where the density is low are numerical noise.

VASP averages an electron's electrostatic energy in the smooth density over a small sphere round each nucleus. Between atoms of one element, a lower energy tends to bind the core electrons more tightly. It isn't a core level, which also feels exchange and correlation, and the true shape of the atom's own shells inside its sphere. So calculated core levels can split by more or less. These are VASP's values in eV, with the atoms in order of atomic number.

```
 average (electrostatic) potential at core
       1 -36.0670       2 -36.1076       3-119.4583       4-119.4883       5-119.4932
       6-119.5434       7-119.4460       8-119.5102       9-119.5660      10-119.5527
      11-119.5073      12-119.6160      13-121.4178      14-120.4745      15-120.4890
      16-121.4234      17-119.4988      18-119.7406      19-119.5577      20-119.4971
      21-119.5129      22-119.6965      23-119.5038      24-119.6138      25-119.5638
      26-119.5382      27-101.3934      28-101.3413      29-101.3367      30-101.5107
      31-100.0271      32 -97.4921      33-100.0217      34-100.0381
```

| Site | Energy at the core (eV) | Below the element's mean (eV) | Madelung potential of the Bader charges (V) | Of the nominal charges (V) |
| --- | --- | --- | --- | --- |
| Be1 | -36.067 | -0.02 | -22.89 | -28.22 |
| Be2 | -36.108 | +0.02 | -23.22 | -28.61 |
| Cr1 | -101.393 | 0.00 | -22.01 | -31.52 |
| Cr2 | -101.341 | -0.05 | -22.05 | -31.55 |
| Cr3 | -101.337 | -0.06 | -22.06 | -31.74 |
| Cr4 | -101.511 | +0.12 | -22.55 | -31.86 |
| Pt1 | -100.027 | +0.63 | -6.73 | -12.19 |
| Pt2 | -97.492 | -1.90 | -13.84 | -22.36 |
| Pt3 | -100.022 | +0.63 | -8.13 | -13.08 |
| Pt4 | -100.038 | +0.64 | -8.20 | -13.11 |
| F1 | -119.458 | -0.32 | +9.19 | +12.59 |
| F2 | -119.488 | -0.29 | +9.30 | +12.72 |
| F3 | -119.493 | -0.29 | +9.32 | +12.58 |
| F4 | -119.543 | -0.24 | +9.51 | +12.79 |
| F5 | -119.446 | -0.33 | +9.12 | +12.47 |
| F6 | -119.510 | -0.27 | +9.46 | +12.92 |
| F7 | -119.566 | -0.21 | +9.30 | +12.73 |
| F8 | -119.553 | -0.23 | +9.20 | +12.60 |
| F9 | -119.507 | -0.27 | +7.73 | +11.92 |
| F10 | -119.616 | -0.16 | +8.17 | +12.67 |
| F11 | -121.418 | +1.64 | +7.62 | +14.87 |
| F12 | -120.475 | +0.69 | +7.29 | +13.70 |
| F13 | -120.489 | +0.71 | +7.30 | +13.68 |
| F14 | -121.423 | +1.64 | +7.62 | +14.84 |
| F15 | -119.499 | -0.28 | +11.18 | +12.63 |
| F16 | -119.741 | -0.04 | +6.98 | +10.91 |
| F17 | -119.558 | -0.22 | +8.81 | +10.69 |
| F18 | -119.497 | -0.28 | +13.00 | +12.79 |
| F19 | -119.513 | -0.27 | +11.01 | +12.50 |
| F20 | -119.697 | -0.08 | +6.97 | +10.85 |
| F21 | -119.504 | -0.28 | +7.71 | +11.88 |
| F22 | -119.614 | -0.17 | +8.22 | +12.72 |
| F23 | -119.564 | -0.22 | +8.61 | +10.44 |
| F24 | -119.538 | -0.24 | +13.25 | +13.08 |

The Madelung potentials are Ewald sums over point charges at the other nuclei. A higher one binds electrons more tightly, but it leaves out the atom's own charge and the shapes of its neighbours, so it need not follow small shifts. Their energy, E = ½ Σ qV, is -6.85 eV per atom with the Bader charges and -13.48 with the nominal ones.

## Elastic constants of BeCr2Pt2F12, polymorph S10

The elastic tensor says how hard the crystal is to deform in each way, and so whether it is mechanically stable, how stiff a polycrystal or a film of it would be, and how fast sound travels in it. It is found here by straining the cell a little, relaxing the atoms and reading the stress.

### The set-up

The calculations are in VASP, with the projector augmented-wave method, plane waves up to 600 eV and r²SCAN+rVV10 with a Hubbard U of 2.5 eV on Cr's d shell (fitted to HSE06's moment). The cell has 34 atoms, and its k-mesh is 4×4×1, centred on Γ. There is no spin–orbit coupling. Every distorted cell keeps that mesh and the same Fourier grids, of which the finer is 72×72×270, so that the errors of the grids cancel between cells. VASP calculates one fixed geometry at a time, which is called a point, and a quasi-Newton optimiser outside it moves the atoms between points, with a first guess at the curvatures that it corrects as it goes. The U comes from a separate calculation on this compound, and is held fixed as the cell is strained. No error bar here covers its uncertainty. The spins are in the lowest collinear order that was found for this structure. The cell's moment is 0.00 μB, and the moments within the atoms' spheres are 2.41, -2.41, 2.42, -2.41 μB on Cr.

The U and these settings move the minimum a little, so the cell was relaxed again, from where an earlier relaxation had ended, and then the atoms alone. The points' volumes were 402.98, 406.67, 406.80, 406.58, 406.58, 406.58, 406.58, 406.58, 406.58, 406.58, 406.58, 406.58, 406.58, 406.58, 406.58, 406.58, 406.58, 406.58, 406.58 and 406.58 Å³. A soft crystal's stress depends strongly on where its atoms sit, so the limit on forces is 3 meV/Å, or 6 after eight points. VASP's input for the last of these points was:

```
ENCUT = 600
PREC = Normal
LASPH = True
GGA_COMPAT = False
LMAXMIX = 6
LREAL = False
ISIF = 2
ALGO = Normal
EDIFF = 1.7e-06
NELM = 100
NELMIN = 14
NBANDS = 181
ISMEAR = 0
SIGMA = 0.03
NGXF = 72
NGYF = 72
NGZF = 270
NGX = 30
NGY = 30
NGZ = 120
AMIX = 0.2
AMIX_MAG = 0.6
BMIX_MAG = 0.3
AMIN = 0.03
ISPIN = 2
MAGMOM = 0.0 0.0 0.0 0.0 0.0 0.0 0.0 0.0 0.0 0.0 0.0 0.0 0.0 0.0 0.0 0.0 0.0 0.0 0.0 0.0 0.0 0.0 0.0 0.0 0.0 0.0 2.68 -2.68 2.701 -2.698 0.0 0.0 0.0 0.0
LDAU = True
LDAUTYPE = 2
LDAUL = -1 -1 2 -1
LDAUU = 0.0 0.0 2.5 0.0
LDAUJ = 0 0 0 0
METAGGA = R2SCAN
LUSE_VDW = True
IVDW_NL = 2
BPARAM = 11.95
CPARAM = 0.0093
```

At the first point the electrons settled in these cycles, whose columns are the step, the energy in eV, its change, the change of the band energy, the number of evaluations, and the residuals of the orbitals and of the density:

```
DAV:   1     0.914007374574E+04    0.91401E+04   -0.15200E+05  8000   0.233E+03
DAV:   2     0.143215281727E+04   -0.77079E+04   -0.74210E+04  9969   0.128E+03
DAV:   3    -0.266712847732E+03   -0.16989E+04   -0.15974E+04 13308   0.696E+02
DAV:   4    -0.542979612824E+03   -0.27627E+03   -0.25348E+03 14392   0.344E+02
DAV:   5    -0.586199225874E+03   -0.43220E+02   -0.40697E+02 14248   0.112E+02
DAV:   6    -0.595599142087E+03   -0.93999E+01   -0.88886E+01 14352   0.465E+01    0.138E+02
DAV:   7    -0.431445690838E+03    0.16415E+03   -0.10630E+02 13184   0.725E+01    0.862E+01
DAV:   8    -0.424690803024E+03    0.67549E+01   -0.92933E+01 13576   0.760E+01    0.480E+01
DAV:   9    -0.427936418879E+03   -0.32456E+01   -0.15211E+01 14344   0.318E+01    0.391E+01
DAV:  10    -0.427533371008E+03    0.40305E+00   -0.25197E+00 13624   0.167E+01    0.209E+01
DAV:  11    -0.426135252090E+03    0.13981E+01   -0.51192E+00 13144   0.421E+01    0.677E+00
DAV:  12    -0.426160651985E+03   -0.25400E-01   -0.92453E-01 14208   0.677E+00    0.380E+00
DAV:  13    -0.426135936361E+03    0.24716E-01   -0.18365E-01 13664   0.368E+00    0.241E+00
DAV:  14    -0.426135660809E+03    0.27555E-03   -0.49906E-02 14104   0.129E+00    0.115E+00
DAV:  15    -0.426133419245E+03    0.22416E-02   -0.46371E-03 13480   0.801E-01    0.108E+00
DAV:  16    -0.426130379018E+03    0.30402E-02   -0.36852E-03 13376   0.862E-01    0.499E-01
DAV:  17    -0.426128449152E+03    0.19299E-02   -0.17498E-03 13992   0.650E-01    0.250E-01
DAV:  18    -0.426127286271E+03    0.11629E-02   -0.17643E-03 13440   0.514E-01    0.260E-01
DAV:  19    -0.426126548316E+03    0.73795E-03   -0.77818E-04 13672   0.435E-01    0.103E-01
DAV:  20    -0.426126536485E+03    0.11831E-04   -0.15803E-03 13576   0.236E-01    0.165E-01
DAV:  21    -0.426126546657E+03   -0.10172E-04   -0.14398E-04 10504   0.887E-02    0.161E-01
DAV:  22    -0.426126533782E+03    0.12875E-04   -0.17199E-05  9152   0.352E-02    0.163E-01
DAV:  23    -0.426126533525E+03    0.25722E-06   -0.17211E-06  5792   0.179E-02
```

For each point the next listing has VASP's last cycle, its energy in eV and its stress, and then the largest force. The stress is in kbar, in the order xx, yy, zz, xy, yz, zx, and is positive in compression. Below, stresses are multiplied by −0.1, to be in GPa and positive in tension, and are put in the order xx, yy, zz, yz, xz, xy.

```
point 1
DAV:  23    -0.426126533525E+03    0.25722E-06   -0.17211E-06  5792   0.179E-02
   1 F= -.42612653E+03 E0= -.42612628E+03  d E =-.510708E-03  mag=     0.0002
  in kB       1.56635     0.59757    -0.42706    -0.10315    -0.04184     0.10131
  largest force 255.6 meV/Å
point 2
DAV:  17    -0.426148034866E+03   -0.14320E-05   -0.20433E-06  5032   0.174E-02
   1 F= -.42614803E+03 E0= -.42614788E+03  d E =-.306178E-03  mag=     0.0003
  in kB      -9.17408    -9.17554    -8.84477     0.03554    -0.19475     0.11805
  largest force 33.4 meV/Å
point 3
DAV:  14    -0.426148862199E+03   -0.11180E-06   -0.59593E-06  6368   0.221E-02
   1 F= -.42614886E+03 E0= -.42614876E+03  d E =-.201881E-03  mag=     0.0002
  in kB      -8.92443    -8.95609    -8.87884    -0.04032    -0.04428     0.03356
  largest force 15.1 meV/Å
point 4
DAV:  12    -0.426148750640E+03    0.87381E-06   -0.12765E-06  4328   0.161E-02
   1 F= -.42614875E+03 E0= -.42614865E+03  d E =-.192736E-03  mag=     0.0002
  in kB      -8.66838    -8.65596    -8.73520    -0.03147    -0.03004     0.01811
  largest force 9.0 meV/Å
point 5
DAV:   5    -0.426148751549E+03   -0.81403E-07   -0.39293E-07  3992   0.845E-03
   1 F= -.42614875E+03 E0= -.42614866E+03  d E =-.192094E-03  mag=     0.0002
  in kB      -8.65236    -8.63352    -8.71855    -0.03251    -0.03010     0.01496
  largest force 9.3 meV/Å
point 6
DAV:   9    -0.426148814264E+03    0.61734E-06   -0.12517E-05  9144   0.369E-02
   1 F= -.42614881E+03 E0= -.42614870E+03  d E =-.238102E-03  mag=     0.0002
  in kB      -8.92666    -9.00948    -8.94410     0.05571    -0.19550     0.07899
  largest force 16.9 meV/Å
point 7
DAV:   8    -0.426148863149E+03    0.29177E-07   -0.10197E-05  8872   0.267E-02
   1 F= -.42614886E+03 E0= -.42614873E+03  d E =-.257906E-03  mag=     0.0002
  in kB      -8.89767    -8.85935    -8.89804     0.06260    -0.16913     0.08708
  largest force 6.9 meV/Å
point 8
DAV:  10    -0.426148812907E+03   -0.26177E-06   -0.35977E-06  5032   0.285E-02
   1 F= -.42614881E+03 E0= -.42614870E+03  d E =-.225462E-03  mag=     0.0002
  in kB      -8.73012    -8.60791    -8.73407     0.05539     0.02135     0.02794
  largest force 11.6 meV/Å
point 9
DAV:  14    -0.426148906607E+03   -0.47810E-07   -0.51102E-07  3992   0.111E-02
   1 F= -.42614891E+03 E0= -.42614879E+03  d E =-.238717E-03  mag=     0.0002
  in kB      -8.82491    -8.77198    -8.81259     0.03325    -0.12305     0.08305
  largest force 2.2 meV/Å
point 10
DAV:  14    -0.426148904745E+03   -0.30588E-07   -0.30031E-07  3920   0.836E-03
   1 F= -.42614890E+03 E0= -.42614879E+03  d E =-.226482E-03  mag=     0.0002
  in kB      -8.78325    -8.73830    -8.76642     0.05013    -0.06164    -0.03673
  largest force 4.7 meV/Å
point 11
DAV:  14    -0.426148914847E+03   -0.32742E-07   -0.25982E-07  3915   0.754E-03
   1 F= -.42614891E+03 E0= -.42614880E+03  d E =-.236390E-03  mag=     0.0002
  in kB      -8.81188    -8.76702    -8.81043     0.04184    -0.08666     0.06204
  largest force 5.0 meV/Å
point 12
DAV:  14    -0.426148902371E+03   -0.12900E-07   -0.24434E-07  3920   0.726E-03
   1 F= -.42614890E+03 E0= -.42614879E+03  d E =-.232579E-03  mag=     0.0002
  in kB      -8.81278    -8.75051    -8.79086     0.01627    -0.10084     0.00941
  largest force 5.0 meV/Å
point 13
DAV:  14    -0.426148910065E+03   -0.52649E-07   -0.45538E-07  3920   0.842E-03
   1 F= -.42614891E+03 E0= -.42614879E+03  d E =-.236036E-03  mag=     0.0002
  in kB      -8.82629    -8.78418    -8.78342     0.05565    -0.08361     0.02841
  largest force 7.2 meV/Å
point 14
DAV:  14    -0.426148906390E+03   -0.59372E-07   -0.37690E-07  3835   0.873E-03
   1 F= -.42614891E+03 E0= -.42614879E+03  d E =-.230547E-03  mag=     0.0002
  in kB      -8.80488    -8.75631    -8.78084     0.03986    -0.08586    -0.00186
  largest force 6.6 meV/Å
point 15
DAV:  14    -0.426148907924E+03   -0.42091E-07   -0.29498E-07  3890   0.844E-03
   1 F= -.42614891E+03 E0= -.42614879E+03  d E =-.238171E-03  mag=     0.0002
  in kB      -8.80895    -8.76994    -8.76193     0.01724    -0.07226     0.04206
  largest force 5.8 meV/Å
point 16
DAV:  14    -0.426148901270E+03   -0.45817E-07   -0.39227E-07  3920   0.979E-03
   1 F= -.42614890E+03 E0= -.42614878E+03  d E =-.236808E-03  mag=     0.0002
  in kB      -8.83551    -8.77001    -8.82106     0.05252    -0.11317     0.00895
  largest force 5.9 meV/Å
point 17
DAV:  14    -0.426148905650E+03   -0.29904E-07   -0.30703E-07  3920   0.788E-03
   1 F= -.42614891E+03 E0= -.42614879E+03  d E =-.230239E-03  mag=     0.0002
  in kB      -8.78583    -8.77612    -8.74571     0.04934    -0.05485     0.01784
  largest force 5.2 meV/Å
point 18
DAV:  14    -0.426148908596E+03   -0.20053E-07   -0.29104E-07  3900   0.785E-03
   1 F= -.42614891E+03 E0= -.42614879E+03  d E =-.235800E-03  mag=     0.0002
  in kB      -8.82562    -8.77162    -8.81116     0.02251    -0.08717     0.01828
  largest force 7.2 meV/Å
point 19
DAV:  14    -0.426148912073E+03   -0.18415E-07   -0.17991E-07  3860   0.655E-03
   1 F= -.42614891E+03 E0= -.42614880E+03  d E =-.232989E-03  mag=     0.0002
  in kB      -8.79068    -8.76200    -8.76846     0.04641    -0.09256     0.03129
  largest force 3.7 meV/Å
point 20
DAV:  14    -0.426148912144E+03   -0.37835E-08   -0.42550E-08  3770   0.233E-03
   1 F= -.42614891E+03 E0= -.42614880E+03  d E =-.232671E-03  mag=     0.0002
  in kB      -8.78883    -8.75986    -8.76900     0.04699    -0.09295     0.03208
  largest force 2.8 meV/Å
```

The last point's cell, and its atoms' positions in Å and forces in eV/Å, follow. The atoms are in the order 2 Be, 24 F, 4 Cr and 4 Pt.

```
  volume of cell :      406.58
      direct lattice vectors                 reciprocal lattice vectors
     4.496946429  0.000045502  0.005281906     0.222363388  0.000855405  0.008276767
    -0.018240103  4.823661093 -0.008488100    -0.000008568  0.207321075  0.005509096
    -0.695752599 -0.498096848 18.743548134    -0.000062666  0.000093645  0.053351854

 POSITION                                       TOTAL-FORCE (eV/Angst)
 -----------------------------------------------------------------------------------
      3.36616      3.91995     17.58472        -0.000038      0.000177     -0.000114
      1.14600      0.75669     17.59451         0.000102      0.000092     -0.000317
      0.36982      3.16894      5.42020        -0.000045      0.000808      0.000094
      2.60290      1.44156      5.40678        -0.000452      0.000535      0.000627
      3.75643      0.75591     14.92287         0.000898      0.000719     -0.000232
      1.45687      3.84655     14.83545        -0.000257     -0.000275     -0.000075
      0.31071      0.73850      4.05987         0.000011      0.000338      0.000097
      2.59266      3.83012      4.16596         0.000418      0.000143      0.000014
      1.47308      1.45383     13.60902         0.000481     -0.000063      0.000119
      3.67568      3.17562     13.58619        -0.000670      0.000741      0.000517
      2.78524      4.03518      6.97474         0.000096     -0.000081     -0.000324
      3.66473      0.75491     12.35788         0.000702      0.000515      0.000294
      1.32841      1.73369     10.75658         0.000070     -0.000288      0.000757
      3.58267      3.33183     10.67413         0.000343     -0.000079      0.000246
      0.47531      3.32503      8.31050        -0.000116     -0.000271     -0.000222
      2.74310      1.74019      8.24200        -0.000062     -0.000387      0.000028
      1.55542      1.52102     16.31164         0.000807     -0.000474      0.000049
      2.54221      1.46700      2.74259         0.000226      0.000060      0.000633
      2.14457      2.08866      0.11691        -0.001255     -0.000420     -0.000335
     -0.36650      0.45403     17.57548        -0.000494     -0.000014     -0.000780
      3.66298      3.11709     16.28793        -0.000026      0.000864     -0.000594
      0.42996      3.13740      2.72965         0.000098      0.000039     -0.000733
      1.26907      4.03303     12.02610         0.000334     -0.000467      0.000633
      0.42055      0.75639      6.63971        -0.000227      0.000261      0.000448
      0.04003      3.64629      0.08859        -0.000427      0.000070     -0.001064
      1.85929      4.21799     17.66506        -0.000556     -0.000162     -0.000261
      0.33618     -0.09824     13.56412         0.000564     -0.000104      0.000683
      3.74708     -0.10514      5.43914        -0.000719      0.000245      0.000684
      1.45791      2.27898      4.09862        -0.000629      0.000217     -0.000028
      2.60262      2.30033     14.91830         0.000384     -0.000417      0.000237
     -0.21200      1.63532      9.49480         0.000609     -0.000984      0.001378
      3.54750      2.56175      1.42741        -0.000234     -0.001219     -0.002536
      2.58960      0.15219     10.64812         0.000534     -0.000050      0.001654
      1.49061      0.15369      8.35032        -0.000466     -0.000069     -0.001576
 -----------------------------------------------------------------------------------
    total drift:                               -0.005340      0.010953     -0.009571
```

This is the unstrained structure of polymorph S10. Reduced by its symmetry, with the conventional cell in Å and degrees and one atom of each site, it is:

```
P1; a 4.497, b 4.824, c 18.763, α 91.6, β 92.1, γ 90.2
Be 0.897 0.910 0.938
Be 0.401 0.254 0.939
Cr 0.187 0.054 0.724
Cr 0.878 0.008 0.290
Cr 0.360 0.495 0.219
Cr 0.704 0.559 0.796
Pt 0.033 0.391 0.507
Pt 0.803 0.539 0.076
Pt 0.664 0.090 0.568
Pt 0.401 0.078 0.445
F 0.130 0.687 0.289
F 0.625 0.329 0.288
F 0.959 0.239 0.796
F 0.450 0.879 0.792
F 0.103 0.175 0.217
F 0.614 0.817 0.222
F 0.441 0.376 0.726
F 0.933 0.733 0.725
F 0.681 0.875 0.372
F 0.918 0.225 0.659
F 0.386 0.419 0.574
F 0.888 0.750 0.570
F 0.177 0.735 0.444
F 0.680 0.406 0.440
F 0.482 0.405 0.870
F 0.589 0.319 0.146
F 0.480 0.434 0.006
F 0.064 0.191 0.938
F 0.952 0.736 0.869
F 0.121 0.665 0.146
F 0.385 0.902 0.642
F 0.149 0.193 0.354
F 0.013 0.756 0.005
F 0.563 0.972 0.943
Be has 4 F at 1.54–1.55 Å; Cr has 6 F at 1.89–1.93 Å; Pt has 4 F at 1.93–2.18 Å; Pt–Pt contacts of 2.53–2.55 Å.
```

Tensors and directions refer to the frame that has x along a and y along b. In it the conventional cell's vectors, in Å, are:

```
a = 4.4969 0.0000 0.0053
b = -0.0182 4.8237 -0.0085
c = -0.6958 -0.4981 18.7435
```

### The strained cells

Hooke's law in Voigt's notation is σ = C ε, where the indices 1 to 6 stand for xx, yy, zz, yz, xz and xy, and a shear is the engineering strain, twice the tensor's entry. The symmetry of this cell leaves 21 independent constants. Each strain gives six stresses, and 6 strains fix them all. Each is taken with both signs, and half the difference of the two stresses is used, which cancels the stress at rest and the term of second order. In each run the first point has the atoms carried along by the strain, and the later ones relax them at a fixed cell. The last geometry is calculated again, from its own orbitals, since the stress settles later than the energy. The forces' change between such repeats is their noise, and can take them a little over the limit.

Strain 1 is ε₁ = 1%.

```
point 1
DAV:  23    -0.426121095984E+03   -0.70009E-06   -0.17006E-06  5792   0.158E-02
   1 F= -.42612110E+03 E0= -.42612088E+03  d E =-.432569E-03  mag=     0.0001
  in kB     -28.87812   -18.83396   -18.64208    -0.75762    -0.01612    -1.66119
  largest force 154.8 meV/Å
point 2
DAV:  13    -0.426132533925E+03   -0.69310E-06   -0.30253E-06  5192   0.162E-02
   1 F= -.42613253E+03 E0= -.42613226E+03  d E =-.540293E-03  mag=     0.0006
  in kB     -21.00254   -14.43836   -14.62103    -0.41502     0.07837    -0.27608
  largest force 21.6 meV/Å
point 3
DAV:   9    -0.426132657790E+03    0.14433E-05   -0.76521E-06  6616   0.246E-02
   1 F= -.42613266E+03 E0= -.42613244E+03  d E =-.439632E-03  mag=     0.0004
  in kB     -20.83803   -14.34716   -14.46029    -0.43417     0.06511    -0.32071
  largest force 24.2 meV/Å
point 4
DAV:   8    -0.426132672733E+03    0.16240E-06   -0.52153E-06  6960   0.248E-02
   1 F= -.42613267E+03 E0= -.42613247E+03  d E =-.403988E-03  mag=     0.0003
  in kB     -20.80258   -14.26814   -14.59798    -0.40942     0.11533    -0.25650
  largest force 10.8 meV/Å
point 5
DAV:  14    -0.426132706496E+03   -0.41538E-07   -0.31497E-07  3944   0.879E-03
   1 F= -.42613271E+03 E0= -.42613251E+03  d E =-.399908E-03  mag=     0.0003
  in kB     -20.67615   -14.20799   -14.50532    -0.45305     0.24168    -0.28641
  largest force 6.3 meV/Å
point 6
DAV:  14    -0.426132712538E+03   -0.49797E-07   -0.51291E-07  4072   0.876E-03
   1 F= -.42613271E+03 E0= -.42613250E+03  d E =-.427586E-03  mag=     0.0004
  in kB     -20.74105   -14.29762   -14.53456    -0.44456     0.15313    -0.28638
  largest force 8.6 meV/Å
point 7
DAV:  14    -0.426132715722E+03   -0.39203E-07   -0.41648E-07  3920   0.930E-03
   1 F= -.42613272E+03 E0= -.42613251E+03  d E =-.412679E-03  mag=     0.0003
  in kB     -20.74008   -14.22635   -14.47680    -0.42037     0.18452    -0.29917
  largest force 6.9 meV/Å
point 8
DAV:  14    -0.426132724793E+03   -0.26688E-07   -0.31441E-07  3920   0.803E-03
   1 F= -.42613272E+03 E0= -.42613252E+03  d E =-.406030E-03  mag=     0.0003
  in kB     -20.67845   -14.22241   -14.45114    -0.44109     0.22183    -0.34948
  largest force 6.4 meV/Å
point 9
DAV:  14    -0.426132726946E+03   -0.28405E-07   -0.24584E-07  3915   0.718E-03
   1 F= -.42613273E+03 E0= -.42613252E+03  d E =-.412740E-03  mag=     0.0003
  in kB     -20.70556   -14.25740   -14.50370    -0.45884     0.17303    -0.26923
  largest force 8.2 meV/Å
point 10
DAV:  14    -0.426132728881E+03   -0.18415E-07   -0.25867E-07  3890   0.741E-03
   1 F= -.42613273E+03 E0= -.42613252E+03  d E =-.412194E-03  mag=     0.0004
  in kB     -20.71700   -14.24444   -14.47649    -0.44234     0.19876    -0.35659
  largest force 4.5 meV/Å
point 11
DAV:  14    -0.426132728973E+03   -0.55297E-09   -0.29295E-08  3885   0.267E-03
   1 F= -.42613273E+03 E0= -.42613252E+03  d E =-.412072E-03  mag=     0.0004
  in kB     -20.71691   -14.24465   -14.47596    -0.44135     0.19752    -0.35640
  largest force 2.6 meV/Å
```

The last point's cell, positions and forces are:

```
  volume of cell :      410.64
      direct lattice vectors                 reciprocal lattice vectors
     4.541915900  0.000045500  0.005281900     0.220161770  0.000855405  0.008276767
    -0.018422500  4.823661100 -0.008488100    -0.000008484  0.207321075  0.005509096
    -0.702710100 -0.498096800 18.743548100    -0.000062045  0.000093645  0.053351854

 POSITION                                       TOTAL-FORCE (eV/Angst)
 -----------------------------------------------------------------------------------
      3.41959      3.91402     17.58292        -0.000355      0.000285      0.000007
      1.17990      0.75498     17.59559        -0.000229     -0.000122     -0.000112
      0.36225      3.17520      5.41896        -0.000099      0.000428      0.000686
      2.61856      1.44007      5.40917         0.000194      0.000373      0.000555
      3.79443      0.76107     14.91500         0.000157      0.000015     -0.000417
      1.46730      3.83951     14.82214        -0.000799     -0.000429     -0.000585
      0.30541      0.74637      4.06831         0.000370      0.000332      0.000869
      2.60879      3.83074      4.17982         0.000337      0.000793      0.000906
      1.48811      1.44592     13.60741        -0.000306     -0.000909      0.000207
      3.70886      3.17972     13.58453        -0.000852      0.000293     -0.000508
      2.81149      4.04527      6.98315         0.000162      0.000133      0.000418
      3.70035      0.75076     12.35408        -0.000077      0.000385      0.000535
      1.33144      1.73028     10.75037         0.000082     -0.000111      0.000144
      3.60754      3.33633     10.66902        -0.000237      0.000664      0.000120
      0.48054      3.33008      8.31537         0.000134      0.000592     -0.000254
      2.77107      1.73738      8.24850         0.000103      0.000014     -0.000164
      1.58103      1.52064     16.30800        -0.000037      0.000000     -0.000508
      2.56018      1.48171      2.75091         0.000206      0.000050      0.001234
      2.17806      2.09659      0.11691         0.000129      0.000040      0.000275
     -0.32966      0.43251     17.57690        -0.000337      0.000409      0.000068
      3.69289      3.11382     16.27804        -0.000490      0.000561     -0.001723
      0.42699      3.13019      2.73351         0.000303      0.000239      0.000645
      1.27273      4.04063     12.01654        -0.000008      0.000096      0.000019
      0.41644      0.75429      6.64313         0.000307      0.000353      0.000272
      0.04321      3.62122      0.08233        -0.000291     -0.000756     -0.000571
      1.91608      4.23023     17.67136        -0.000190      0.000237     -0.000133
      0.33543     -0.09834     13.55917        -0.000083     -0.000080      0.001051
      3.77735     -0.10024      5.44375         0.000221      0.000025     -0.000157
      1.46413      2.28301      4.10656         0.000701     -0.000648      0.001327
      2.62663      2.29905     14.90955         0.000060     -0.000241      0.000343
     -0.21904      1.63062      9.49494        -0.000127     -0.001580     -0.001581
      3.58228      2.55985      1.43166         0.001156      0.000704     -0.000836
      2.60946      0.15537     10.64609        -0.000013     -0.001589     -0.001989
      1.50153      0.15740      8.35219        -0.000091     -0.000557     -0.000143
 -----------------------------------------------------------------------------------
    total drift:                                0.006947      0.014594     -0.015977
```

Strain 1 reversed is ε₁ = −1%.

```
point 1
DAV:  27    -0.426122481029E+03    0.11065E-05   -0.58232E-06  6608   0.285E-02
   1 F= -.42612248E+03 E0= -.42612247E+03  d E =-.292252E-04  mag=    -0.0000
  in kB      13.30519     3.14496     2.82404     0.84445    -0.12538     1.86737
  largest force 172.8 meV/Å
point 2
DAV:  13    -0.426134487733E+03    0.14931E-05   -0.53142E-06  5992   0.366E-02
   1 F= -.42613449E+03 E0= -.42613441E+03  d E =-.148716E-03  mag=     0.0001
  in kB       3.21091    -3.28271    -3.13645     0.52597    -0.37842     0.43960
  largest force 25.1 meV/Å
point 3
DAV:  11    -0.426134437291E+03   -0.72897E-06   -0.24038E-06  4872   0.191E-02
   1 F= -.42613444E+03 E0= -.42613438E+03  d E =-.105682E-03  mag=     0.0001
  in kB       3.66474    -2.83706    -2.80641     0.63478    -0.28088     0.20335
  largest force 18.1 meV/Å
point 4
DAV:  10    -0.426134777646E+03   -0.68986E-06   -0.34020E-06  4992   0.196E-02
   1 F= -.42613478E+03 E0= -.42613472E+03  d E =-.110501E-03  mag=     0.0001
  in kB       3.83515    -2.76482    -2.62900     0.62718    -0.40946     0.41013
  largest force 9.7 meV/Å
point 5
DAV:  14    -0.426134704429E+03   -0.37893E-07   -0.36267E-07  4088   0.928E-03
   1 F= -.42613470E+03 E0= -.42613466E+03  d E =-.925794E-04  mag=     0.0001
  in kB       3.68379    -2.69468    -2.68365     0.60641    -0.38985     0.18573
  largest force 7.3 meV/Å
point 6
DAV:  14    -0.426134780498E+03   -0.29460E-07   -0.32606E-07  3920   0.855E-03
   1 F= -.42613478E+03 E0= -.42613473E+03  d E =-.104039E-03  mag=     0.0001
  in kB       3.53920    -2.83709    -2.78936     0.58775    -0.41097     0.27718
  largest force 7.6 meV/Å
point 7
DAV:  14    -0.426134777226E+03   -0.31083E-07   -0.27824E-07  3928   0.736E-03
   1 F= -.42613478E+03 E0= -.42613472E+03  d E =-.105694E-03  mag=     0.0001
  in kB       3.51744    -2.83402    -2.81718     0.59273    -0.42247     0.24301
  largest force 9.0 meV/Å
point 8
DAV:  14    -0.426134795300E+03   -0.30050E-07   -0.24899E-07  3920   0.708E-03
   1 F= -.42613480E+03 E0= -.42613474E+03  d E =-.109179E-03  mag=     0.0001
  in kB       3.54242    -2.84945    -2.81480     0.60268    -0.45931     0.23904
  largest force 6.6 meV/Å
point 9
DAV:  14    -0.426134833996E+03   -0.65993E-07   -0.39314E-07  3992   0.907E-03
   1 F= -.42613483E+03 E0= -.42613477E+03  d E =-.123262E-03  mag=     0.0001
  in kB       3.57524    -2.85352    -2.79816     0.61073    -0.43867     0.41944
  largest force 5.6 meV/Å
point 10
DAV:  14    -0.426134834121E+03    0.11642E-08   -0.33936E-08  3890   0.261E-03
   1 F= -.42613483E+03 E0= -.42613477E+03  d E =-.123399E-03  mag=     0.0001
  in kB       3.57980    -2.84957    -2.79450     0.61061    -0.43983     0.41969
  largest force 4.5 meV/Å
```

The last point's cell, positions and forces are:

```
  volume of cell :      402.51
      direct lattice vectors                 reciprocal lattice vectors
     4.451976900  0.000045500  0.005281900     0.224609486  0.000855405  0.008276767
    -0.018057700  4.823661100 -0.008488100    -0.000008655  0.207321075  0.005509096
    -0.688795100 -0.498096800 18.743548100    -0.000063298  0.000093645  0.053351854

 POSITION                                       TOTAL-FORCE (eV/Angst)
 -----------------------------------------------------------------------------------
      3.31192      3.92638     17.58817         0.000552      0.000170     -0.000004
      1.11137      0.75875     17.59404        -0.000087      0.000222      0.000030
      0.37628      3.15946      5.41967         0.000270     -0.000963      0.000723
      2.58655      1.44010      5.40223        -0.000035     -0.000812      0.000981
      3.71892      0.75270     14.93109         0.000228      0.000639      0.000400
      1.44470      3.85399     14.85120         0.001064      0.001652     -0.000106
      0.31473      0.72720      4.04955        -0.000456      0.000314     -0.000121
      2.57542      3.82609      4.15123         0.000297      0.000365     -0.000432
      1.45912      1.46289     13.61182         0.000291      0.000660     -0.000849
      3.64108      3.17467     13.58949         0.001892     -0.000889     -0.000170
      2.75889      4.02359      6.96564         0.000184     -0.000343     -0.000362
      3.63169      0.76182     12.36140        -0.000460      0.000022     -0.001280
      1.32786      1.73945     10.76271         0.000685      0.000409     -0.000736
      3.56089      3.33008     10.67872         0.001286     -0.000857     -0.000022
      0.47229      3.32166      8.30517        -0.001269     -0.001259     -0.000324
      2.71842      1.74372      8.23422        -0.001087      0.000357      0.000286
      1.53046      1.52131     16.31653        -0.000619      0.001304     -0.000400
      2.52210      1.44879      2.73219        -0.000568     -0.000963     -0.000119
      2.10603      2.08186      0.11785        -0.000610      0.001538     -0.000728
     -0.40321      0.47462     17.57371        -0.001251      0.000871     -0.000276
      3.63192      3.12080     16.30034         0.000170      0.001038      0.000586
      0.43212      3.14109      2.72358        -0.000271      0.000404      0.000905
      1.26805      4.02792     12.03675        -0.000245     -0.000670      0.000569
      0.42452      0.75567      6.63505         0.000001      0.000856      0.000830
      0.03349      3.67256      0.09722        -0.001482      0.001141     -0.000370
      1.80253      4.20728     17.66116        -0.001670      0.000862     -0.000264
      0.33774     -0.09664     13.56969        -0.000324      0.001210     -0.000210
      3.71632     -0.11307      5.43334         0.001331      0.000189     -0.000349
      1.45018      2.27149      4.08887         0.001469     -0.000616      0.000255
      2.57833      2.30303     14.92865         0.000021      0.000054      0.000043
     -0.20219      1.64191      9.49411        -0.001672     -0.001528      0.001209
      3.50947      2.56234      1.42270         0.004252      0.000999     -0.001182
      2.57235      0.15141     10.64999        -0.001418     -0.003120      0.000943
      1.48210      0.15134      8.34778        -0.000471     -0.003257      0.000543
 -----------------------------------------------------------------------------------
    total drift:                               -0.002116     -0.003602     -0.003836
```

Strain 2 is ε₂ = 1%.

```
point 1
DAV:  27    -0.426119066068E+03    0.92523E-06   -0.14113E-05  8848   0.332E-02
   1 F= -.42611907E+03 E0= -.42611882E+03  d E =-.487881E-03  mag=     0.0006
  in kB     -20.13895   -30.87782   -16.57203    -0.53850     0.47711     1.19066
  largest force 232.0 meV/Å
point 2
DAV:  12    -0.426132795241E+03   -0.36762E-06   -0.38120E-06  5632   0.228E-02
   1 F= -.42613280E+03 E0= -.42613262E+03  d E =-.349587E-03  mag=     0.0003
  in kB     -14.22573   -19.58327   -13.37018    -0.39392     0.42363     0.27902
  largest force 13.7 meV/Å
point 3
DAV:  10    -0.426132814783E+03   -0.26757E-06   -0.24279E-06  4608   0.203E-02
   1 F= -.42613281E+03 E0= -.42613266E+03  d E =-.302093E-03  mag=     0.0002
  in kB     -14.13993   -19.39269   -13.17777    -0.45349     0.60846     0.28236
  largest force 16.8 meV/Å
point 4
DAV:   9    -0.426132911535E+03    0.97589E-06   -0.67427E-06  6008   0.261E-02
   1 F= -.42613291E+03 E0= -.42613276E+03  d E =-.304827E-03  mag=     0.0002
  in kB     -14.25726   -19.72148   -13.23045    -0.45129     0.54986     0.39443
  largest force 14.0 meV/Å
point 5
DAV:  14    -0.426132892976E+03   -0.50182E-07   -0.40159E-07  3920   0.900E-03
   1 F= -.42613289E+03 E0= -.42613274E+03  d E =-.301427E-03  mag=     0.0002
  in kB     -14.29858   -19.72940   -13.31378    -0.46613     0.61916     0.29250
  largest force 5.6 meV/Å
point 6
DAV:  14    -0.426132922598E+03   -0.33571E-07   -0.28868E-07  3920   0.818E-03
   1 F= -.42613292E+03 E0= -.42613277E+03  d E =-.314498E-03  mag=     0.0002
  in kB     -14.32158   -19.76557   -13.31794    -0.48534     0.57872     0.36506
  largest force 4.2 meV/Å
point 7
DAV:  14    -0.426132909419E+03   -0.37806E-07   -0.28877E-07  3920   0.833E-03
   1 F= -.42613291E+03 E0= -.42613276E+03  d E =-.306167E-03  mag=     0.0002
  in kB     -14.30141   -19.74013   -13.30653    -0.46327     0.57807     0.31162
  largest force 5.7 meV/Å
point 8
DAV:  14    -0.426132920990E+03   -0.49680E-07   -0.40145E-07  3944   0.973E-03
   1 F= -.42613292E+03 E0= -.42613277E+03  d E =-.299711E-03  mag=     0.0002
  in kB     -14.28603   -19.77140   -13.24175    -0.47648     0.66497     0.33005
  largest force 6.0 meV/Å
point 9
DAV:  14    -0.426132918365E+03   -0.39232E-07   -0.42146E-07  3920   0.967E-03
   1 F= -.42613292E+03 E0= -.42613276E+03  d E =-.309809E-03  mag=     0.0002
  in kB     -14.32795   -19.76572   -13.33227    -0.47945     0.57672     0.31683
  largest force 8.1 meV/Å
point 10
DAV:  14    -0.426132925113E+03   -0.15272E-07   -0.20625E-07  3920   0.663E-03
   1 F= -.42613293E+03 E0= -.42613277E+03  d E =-.303106E-03  mag=     0.0002
  in kB     -14.28858   -19.76102   -13.27195    -0.47582     0.61513     0.31773
  largest force 4.4 meV/Å
point 11
DAV:  14    -0.426132925183E+03   -0.32160E-08   -0.22320E-08  3860   0.220E-03
   1 F= -.42613293E+03 E0= -.42613277E+03  d E =-.303192E-03  mag=     0.0002
  in kB     -14.28653   -19.75891   -13.27024    -0.47679     0.61475     0.31876
  largest force 2.4 meV/Å
```

The last point's cell, positions and forces are:

```
  volume of cell :      410.64
      direct lattice vectors                 reciprocal lattice vectors
     4.496946400  0.000046000  0.005281900     0.222363390  0.000846936  0.008276767
    -0.018240100  4.871897700 -0.008488100    -0.000008570  0.205268392  0.005509096
    -0.695752600 -0.503077800 18.743548100    -0.000062666  0.000092718  0.053351854

 POSITION                                       TOTAL-FORCE (eV/Angst)
 -----------------------------------------------------------------------------------
      3.37814      3.94671     17.58161         0.000076      0.000161      0.000097
      1.16053      0.75190     17.58793         0.000225      0.000026     -0.000048
      0.35501      3.21227      5.42400         0.000139      0.000517     -0.000356
      2.59327      1.45147      5.40519         0.000007      0.000467     -0.000179
      3.76298      0.76407     14.91774         0.000576     -0.000128      0.000118
      1.46176      3.86401     14.82643         0.000717      0.000001     -0.000327
      0.30284      0.75890      4.06716         0.000134      0.000372     -0.000441
      2.57893      3.86567      4.17771         0.000101      0.000359     -0.000212
      1.48064      1.44896     13.61076         0.000345     -0.000236      0.000342
      3.68267      3.20837     13.58636         0.000427     -0.000664     -0.000182
      2.77488      4.09116      6.98093        -0.000002      0.000435     -0.000199
      3.67450      0.75369     12.35839        -0.000145     -0.000598      0.000120
      1.32995      1.75220     10.75813        -0.000189      0.000104     -0.000312
      3.58129      3.38818     10.66072         0.000055     -0.000090     -0.000318
      0.47200      3.38310      8.32757        -0.000215      0.000016      0.000510
      2.73733      1.76073      8.24379        -0.000008      0.000426      0.000015
      1.56595      1.52184     16.30438         0.000434      0.000927      0.001177
      2.53055      1.50293      2.74683         0.000278     -0.000159      0.000251
      2.15347      2.10071      0.10593        -0.001262     -0.000731      0.001220
     -0.34904      0.43125     17.57253        -0.000238      0.000320      0.000277
      3.66397      3.13849     16.28336         0.000511      0.000383     -0.000133
      0.41431      3.16983      2.74038         0.000255      0.000307     -0.000833
      1.27631      4.08113     12.01994        -0.000007     -0.000199     -0.000356
      0.40935      0.76331      6.64151        -0.000033      0.000480     -0.000052
      0.04153      3.66510      0.08391        -0.000453      0.000394      0.000022
      1.87476      4.26171     17.66343        -0.000387      0.000451     -0.000301
      0.34235     -0.10683     13.56464         0.000177      0.000324     -0.000197
      3.73696     -0.10063      5.44001         0.000435     -0.000473     -0.000119
      1.44550      2.30875      4.10849         0.000174     -0.000182     -0.000184
      2.60935      2.31405     14.91155         0.000003      0.000433      0.000237
     -0.21414      1.66380      9.49652        -0.000878     -0.001066     -0.002017
      3.54304      2.58787      1.42716         0.000320      0.000654      0.001917
      2.59222      0.16580     10.64602        -0.001396     -0.001905     -0.000392
      1.48373      0.16903      8.35485        -0.000176     -0.001126      0.000857
 -----------------------------------------------------------------------------------
    total drift:                                0.008722      0.023847     -0.006009
```

Strain 2 reversed is ε₂ = −1%.

```
point 1
DAV:  23    -0.426120393855E+03    0.46899E-06   -0.26528E-06  6328   0.129E-02
   1 F= -.42612039E+03 E0= -.42612039E+03  d E =-.275777E-05  mag=     0.0000
  in kB       3.95935    15.23578    -0.13033     0.61605    -0.65330    -1.26813
  largest force 255.7 meV/Å
point 2
DAV:  12    -0.426134774335E+03   -0.14901E-05   -0.32218E-06  5176   0.383E-02
   1 F= -.42613477E+03 E0= -.42613462E+03  d E =-.305282E-03  mag=     0.0003
  in kB      -3.40100     2.40748    -4.33963     0.46191    -0.75790    -0.17225
  largest force 25.9 meV/Å
point 3
DAV:  11    -0.426134864106E+03   -0.13915E-05   -0.26523E-06  5032   0.194E-02
   1 F= -.42613486E+03 E0= -.42613478E+03  d E =-.161729E-03  mag=     0.0002
  in kB      -2.94607     2.38222    -4.05030     0.64838    -0.81206    -0.63093
  largest force 12.7 meV/Å
point 4
DAV:  10    -0.426135216982E+03   -0.87166E-06   -0.67112E-06  6448   0.223E-02
   1 F= -.42613522E+03 E0= -.42613513E+03  d E =-.167921E-03  mag=     0.0001
  in kB      -2.82096     2.65974    -3.94579     0.62871    -0.89653    -0.32760
  largest force 10.5 meV/Å
point 5
DAV:  14    -0.426135133751E+03   -0.18626E-07   -0.37178E-07  4080   0.844E-03
   1 F= -.42613513E+03 E0= -.42613506E+03  d E =-.151228E-03  mag=     0.0001
  in kB      -2.90348     2.66451    -4.02612     0.61094    -0.97523    -0.57063
  largest force 5.8 meV/Å
point 6
DAV:  14    -0.426135218026E+03   -0.54344E-07   -0.41371E-07  3920   0.860E-03
   1 F= -.42613522E+03 E0= -.42613514E+03  d E =-.164574E-03  mag=     0.0001
  in kB      -2.94469     2.60084    -4.09400     0.62641    -0.99952    -0.48449
  largest force 6.5 meV/Å
point 7
DAV:  14    -0.426135203585E+03   -0.55014E-07   -0.42760E-07  3920   0.101E-02
   1 F= -.42613520E+03 E0= -.42613512E+03  d E =-.173639E-03  mag=     0.0001
  in kB      -2.94577     2.56263    -4.04641     0.61625    -0.94308    -0.46062
  largest force 9.0 meV/Å
point 8
DAV:  14    -0.426135210523E+03   -0.49578E-07   -0.29723E-07  3944   0.816E-03
   1 F= -.42613521E+03 E0= -.42613512E+03  d E =-.174526E-03  mag=     0.0001
  in kB      -3.00487     2.55730    -4.13473     0.63386    -1.05173    -0.43759
  largest force 5.1 meV/Å
point 9
DAV:  14    -0.426135261383E+03   -0.30523E-07   -0.44877E-07  3920   0.996E-03
   1 F= -.42613526E+03 E0= -.42613517E+03  d E =-.175775E-03  mag=     0.0001
  in kB      -2.96895     2.58660    -4.10114     0.63135    -0.99816    -0.38889
  largest force 6.1 meV/Å
point 10
DAV:  14    -0.426135264047E+03   -0.39749E-07   -0.30813E-07  3920   0.817E-03
   1 F= -.42613526E+03 E0= -.42613517E+03  d E =-.185783E-03  mag=     0.0001
  in kB      -3.00188     2.51101    -4.13445     0.63654    -1.05409    -0.31772
  largest force 8.3 meV/Å
point 11
DAV:  14    -0.426135258824E+03   -0.28573E-07   -0.33854E-07  3920   0.858E-03
   1 F= -.42613526E+03 E0= -.42613517E+03  d E =-.182959E-03  mag=     0.0001
  in kB      -3.00849     2.57209    -4.14049     0.64270    -1.02810    -0.37099
  largest force 5.8 meV/Å
point 12
DAV:  14    -0.426135287386E+03   -0.22235E-07   -0.22840E-07  3905   0.707E-03
   1 F= -.42613529E+03 E0= -.42613519E+03  d E =-.185857E-03  mag=     0.0001
  in kB      -3.00115     2.53940    -4.14089     0.63899    -1.04703    -0.29322
  largest force 4.9 meV/Å
point 13
DAV:  14    -0.426135287485E+03   -0.60027E-08   -0.42956E-08  3845   0.267E-03
   1 F= -.42613529E+03 E0= -.42613519E+03  d E =-.186217E-03  mag=     0.0001
  in kB      -2.99542     2.54470    -4.13547     0.63863    -1.04735    -0.29375
  largest force 3.3 meV/Å
```

The last point's cell, positions and forces are:

```
  volume of cell :      402.51
      direct lattice vectors                 reciprocal lattice vectors
     4.496946400  0.000045000  0.005281900     0.222363390  0.000864046  0.008276767
    -0.018240100  4.775424500 -0.008488100    -0.000008566  0.209415227  0.005509096
    -0.695752600 -0.493115800 18.743548100    -0.000062666  0.000094591  0.053351854

 POSITION                                       TOTAL-FORCE (eV/Angst)
 -----------------------------------------------------------------------------------
      3.35082      3.89957     17.58970         0.000022      0.000075      0.000030
      1.12824      0.76755     17.60190        -0.000005      0.000006     -0.000149
      0.38400      3.11924      5.41396         0.000155     -0.001239      0.000028
      2.61188      1.42548      5.40644         0.000998     -0.000739     -0.000046
      3.75152      0.75369     14.92803        -0.000306      0.000348      0.000243
      1.45149      3.83354     14.84704        -0.000429      0.000247      0.000178
      0.31782      0.71225      4.05079         0.000257     -0.001135     -0.000654
      2.60617      3.78859      4.15320        -0.000617     -0.000554      0.000472
      1.46818      1.46218     13.60786        -0.000521      0.000139      0.000590
      3.66874      3.14805     13.58814        -0.000662      0.000101     -0.000280
      2.79620      3.97402      6.96786         0.000148      0.000229      0.000410
      3.65732      0.75818     12.35622        -0.000186      0.000431      0.000237
      1.32971      1.71313     10.75387         0.000006      0.000400      0.000943
      3.58687      3.27323     10.68874        -0.000508      0.000795      0.000459
      0.48137      3.26251      8.29225         0.000430      0.000787      0.000044
      2.75138      1.71474      8.23968         0.000432      0.000501     -0.000201
      1.54459      1.52451     16.31981         0.000087      0.000404      0.000374
      2.55400      1.42678      2.73511         0.000056     -0.000747     -0.000551
      2.12949      2.08388      0.12872        -0.000508     -0.000369      0.000069
     -0.38683      0.48292     17.57746        -0.000215     -0.000356      0.000113
      3.66004      3.10044     16.29584         0.000255      0.000357     -0.000789
      0.44748      3.09948      2.71562         0.000055     -0.000739     -0.000086
      1.26379      3.98636     12.03446        -0.000055      0.000415      0.000228
      0.43249      0.74245      6.63717         0.000394     -0.000325     -0.000578
      0.03345      3.63629      0.09683        -0.000481     -0.000657     -0.000646
      1.84083      4.18065     17.66904        -0.000098     -0.000335     -0.000581
      0.33153     -0.08548     13.56445         0.000340     -0.000280      0.000217
      3.75729     -0.11557      5.43712         0.000521      0.000318      0.000035
      1.46997      2.24290      4.08638        -0.000739     -0.000471      0.000132
      2.59605      2.29166     14.92688        -0.000294     -0.000517      0.000630
     -0.20746      1.60309      9.49264         0.000670      0.000630     -0.000944
      3.54926      2.53678      1.42671         0.000214     -0.000700     -0.003262
      2.58959      0.13605     10.65048        -0.000299      0.001551      0.002386
      1.49962      0.13388      8.34548         0.000883      0.001426      0.000947
 -----------------------------------------------------------------------------------
    total drift:                               -0.009049     -0.003671     -0.002830
```

Strain 3 is ε₃ = 1%.

```
point 1
DAV:  29    -0.426117557607E+03   -0.13264E-05   -0.14054E-05  9824   0.240E-02
   1 F= -.42611756E+03 E0= -.42611727E+03  d E =-.577762E-03  mag=     0.0005
  in kB     -19.62316   -16.30333   -32.21389    -1.09766     0.42146    -1.82343
  largest force 131.3 meV/Å
point 2
DAV:  11    -0.426131334906E+03   -0.17003E-06   -0.33949E-06  5616   0.211E-02
   1 F= -.42613133E+03 E0= -.42613109E+03  d E =-.496303E-03  mag=     0.0002
  in kB     -14.38369   -13.32596   -21.22901    -0.58121     0.83292    -1.23953
  largest force 27.7 meV/Å
point 3
DAV:   8    -0.426131470110E+03    0.43969E-07   -0.62856E-06  6664   0.249E-02
   1 F= -.42613147E+03 E0= -.42613123E+03  d E =-.480040E-03  mag=     0.0002
  in kB     -14.47246   -13.26116   -21.40466    -0.60890     0.90744    -1.35732
  largest force 6.4 meV/Å
point 4
DAV:  14    -0.426126959366E+03   -0.86000E-06   -0.20974E-06  4584   0.211E-02
   1 F= -.42612696E+03 E0= -.42612675E+03  d E =-.417836E-03  mag=     0.0003
  in kB     -14.53133   -12.45381   -21.84941    -0.97911     1.81131    -2.16159
  largest force 133.5 meV/Å
point 5
DAV:  14    -0.426131387152E+03   -0.36507E-06   -0.18085E-06  4600   0.198E-02
   1 F= -.42613139E+03 E0= -.42613116E+03  d E =-.462636E-03  mag=     0.0002
  in kB     -14.47318   -13.11315   -21.43153    -0.68196     1.11830    -1.48831
  largest force 27.6 meV/Å
point 6
DAV:  14    -0.426131451527E+03   -0.52685E-07   -0.40604E-07  4104   0.891E-03
   1 F= -.42613145E+03 E0= -.42613122E+03  d E =-.462647E-03  mag=     0.0002
  in kB     -14.49003   -13.25670   -21.42607    -0.65291     1.05092    -1.47976
  largest force 10.4 meV/Å
point 7
DAV:  14    -0.426131476193E+03   -0.45562E-07   -0.27392E-07  3920   0.727E-03
   1 F= -.42613148E+03 E0= -.42613124E+03  d E =-.464875E-03  mag=     0.0002
  in kB     -14.46243   -13.21231   -21.39960    -0.63648     1.04913    -1.41996
  largest force 5.6 meV/Å
point 8
DAV:  14    -0.426131474303E+03   -0.36649E-07   -0.22617E-07  3905   0.669E-03
   1 F= -.42613147E+03 E0= -.42613124E+03  d E =-.470423E-03  mag=     0.0002
  in kB     -14.48426   -13.24715   -21.39263    -0.66261     1.05101    -1.42023
  largest force 6.0 meV/Å
point 9
DAV:  14    -0.426131489344E+03   -0.41226E-07   -0.20824E-07  3890   0.677E-03
   1 F= -.42613149E+03 E0= -.42613125E+03  d E =-.475978E-03  mag=     0.0003
  in kB     -14.50051   -13.28538   -21.41213    -0.65023     1.02890    -1.38478
  largest force 4.8 meV/Å
point 10
DAV:  14    -0.426131489444E+03    0.23720E-08   -0.24480E-08  3890   0.195E-03
   1 F= -.42613149E+03 E0= -.42613125E+03  d E =-.475947E-03  mag=     0.0003
  in kB     -14.49864   -13.28473   -21.41110    -0.64971     1.02933    -1.38460
  largest force 3.1 meV/Å
```

The last point's cell, positions and forces are:

```
  volume of cell :      410.64
      direct lattice vectors                 reciprocal lattice vectors
     4.496946400  0.000045500  0.005334700     0.222363390  0.000855405  0.008194819
    -0.018240100  4.823661100 -0.008573000    -0.000008568  0.207321075  0.005454550
    -0.695752600 -0.498096800 18.930983600    -0.000062665  0.000093645  0.052823618

 POSITION                                       TOTAL-FORCE (eV/Angst)
 -----------------------------------------------------------------------------------
      3.38260      3.89597     17.74931        -0.000042      0.000212     -0.000043
      1.16629      0.74477     17.76238         0.000049      0.000138      0.000044
      0.36333      3.18461      5.47104        -0.000022      0.000151     -0.000263
      2.59573      1.46187      5.45860         0.000466      0.000555      0.000040
      3.75562      0.74967     15.05798         0.000173     -0.000359      0.000198
      1.45055      3.83961     14.97028         0.000211     -0.000651     -0.000415
      0.30823      0.75685      4.12567         0.000361     -0.000020      0.000252
      2.58872      3.85313      4.22230        -0.000421      0.000156     -0.000185
      1.47066      1.44732     13.75274        -0.000096     -0.000387     -0.000007
      3.67008      3.16817     13.72702        -0.000234     -0.000381     -0.000609
      2.77612      4.05319      7.04454        -0.000379      0.000744      0.000239
      3.65736      0.74088     12.47546         0.000169     -0.000160      0.000113
      1.31947      1.73377     10.86090        -0.000330      0.001136      0.000257
      3.57761      3.33373     10.77705        -0.000377      0.001512     -0.000004
      0.46788      3.33091      8.40534         0.000224      0.001220     -0.000213
      2.74032      1.74516      8.33742        -0.000074      0.001118     -0.000720
      1.56529      1.51261     16.47433        -0.000038     -0.000543      0.000169
      2.54192      1.49954      2.78086         0.000247      0.000175     -0.000335
      2.17269      2.06647      0.10785         0.000403      0.000662     -0.000550
     -0.34521      0.42985     17.74680         0.000348     -0.000209      0.000625
      3.66545      3.10548     16.43930         0.000130      0.000002     -0.000130
      0.41737      3.14615      2.76317         0.000197      0.000302     -0.000144
      1.26750      4.03756     12.14650        -0.000069      0.000002     -0.000204
      0.41763      0.75936      6.72235        -0.000051      0.000514      0.000127
      0.04651      3.60944      0.06731         0.000571     -0.000481     -0.000219
      1.87763      4.20420     17.82737         0.000185     -0.000079      0.000974
      0.33106     -0.10407     13.69232         0.000128      0.000119     -0.000664
      3.74164     -0.08635      5.50662        -0.000443     -0.000011      0.000176
      1.45345      2.30111      4.14412         0.000048      0.000573      0.000011
      2.59967      2.29401     15.06603         0.000130      0.000451     -0.000127
     -0.21765      1.63760      9.59434        -0.000740     -0.002443     -0.000417
      3.55282      2.56099      1.43955        -0.000405      0.001009      0.002406
      2.58221      0.15368     10.75281        -0.000769     -0.001996     -0.000696
      1.48633      0.15906      8.44248         0.000447     -0.003035      0.000314
 -----------------------------------------------------------------------------------
    total drift:                               -0.005303      0.004207      0.002459
```

Strain 3 reversed is ε₃ = −1%.

```
point 1
DAV:  24    -0.426118513255E+03   -0.22911E-06   -0.10201E-06  5680   0.128E-02
   1 F= -.42611851E+03 E0= -.42611851E+03  d E =-.294123E-05  mag=     0.0000
  in kB       3.21879    -0.34206    16.35857     1.23647    -0.60255     2.06333
  largest force 144.8 meV/Å
point 2
DAV:  14    -0.426133384149E+03    0.23904E-06   -0.44233E-06  4992   0.200E-02
   1 F= -.42613338E+03 E0= -.42613328E+03  d E =-.206829E-03  mag=     0.0002
  in kB      -3.06477    -4.08783     3.84937     0.58507    -1.18541     1.45939
  largest force 34.9 meV/Å
point 3
DAV:  11    -0.426134141005E+03   -0.13741E-05   -0.46017E-06  5728   0.214E-02
   1 F= -.42613414E+03 E0= -.42613407E+03  d E =-.136472E-03  mag=     0.0001
  in kB      -3.28185    -4.22218     3.05871     0.77870    -1.57653     1.67440
  largest force 11.1 meV/Å
point 4
DAV:   9    -0.426134264310E+03    0.12919E-05   -0.81280E-06  8008   0.251E-02
   1 F= -.42613426E+03 E0= -.42613420E+03  d E =-.125913E-03  mag=     0.0001
  in kB      -3.09789    -4.24623     3.52954     0.85485    -1.77071     1.82646
  largest force 12.6 meV/Å
point 5
DAV:  14    -0.426134302281E+03   -0.45926E-07   -0.36044E-07  3920   0.840E-03
   1 F= -.42613430E+03 E0= -.42613424E+03  d E =-.128779E-03  mag=     0.0001
  in kB      -2.97940    -4.11128     3.73382     0.85901    -1.72910     1.82606
  largest force 8.6 meV/Å
point 6
DAV:  14    -0.426134294081E+03   -0.20686E-07   -0.38729E-07  3920   0.866E-03
   1 F= -.42613429E+03 E0= -.42613423E+03  d E =-.136854E-03  mag=     0.0001
  in kB      -3.03766    -4.19365     3.65049     0.85709    -1.77448     1.80609
  largest force 5.1 meV/Å
point 7
DAV:  14    -0.426134291774E+03   -0.44834E-07   -0.39231E-07  3920   0.942E-03
   1 F= -.42613429E+03 E0= -.42613422E+03  d E =-.134881E-03  mag=     0.0001
  in kB      -3.03897    -4.19809     3.64846     0.84243    -1.68757     1.80356
  largest force 7.7 meV/Å
point 8
DAV:  14    -0.426134292231E+03   -0.40913E-07   -0.40007E-07  3920   0.888E-03
   1 F= -.42613429E+03 E0= -.42613423E+03  d E =-.129997E-03  mag=     0.0001
  in kB      -3.03250    -4.15630     3.61666     0.86960    -1.77293     1.81842
  largest force 7.2 meV/Å
point 9
DAV:  14    -0.426134294114E+03   -0.30981E-07   -0.32927E-07  3920   0.838E-03
   1 F= -.42613429E+03 E0= -.42613423E+03  d E =-.133589E-03  mag=     0.0001
  in kB      -3.00245    -4.18921     3.71031     0.85528    -1.74746     1.81121
  largest force 6.9 meV/Å
point 10
DAV:  14    -0.426134291904E+03   -0.48007E-07   -0.33080E-07  3920   0.857E-03
   1 F= -.42613429E+03 E0= -.42613423E+03  d E =-.133762E-03  mag=     0.0001
  in kB      -3.04423    -4.18166     3.63509     0.85105    -1.71585     1.79941
  largest force 6.8 meV/Å
point 11
DAV:  14    -0.426134298019E+03   -0.31265E-07   -0.37261E-07  3920   0.853E-03
   1 F= -.42613430E+03 E0= -.42613423E+03  d E =-.130219E-03  mag=     0.0001
  in kB      -2.99574    -4.15857     3.66796     0.85907    -1.74102     1.80684
  largest force 9.8 meV/Å
point 12
DAV:  14    -0.426134295675E+03   -0.28573E-07   -0.35279E-07  3920   0.779E-03
   1 F= -.42613430E+03 E0= -.42613423E+03  d E =-.137017E-03  mag=     0.0001
  in kB      -3.03252    -4.20630     3.65687     0.85846    -1.75246     1.86767
  largest force 7.6 meV/Å
point 13
DAV:  14    -0.426134279934E+03   -0.74157E-07   -0.47575E-07  3920   0.978E-03
   1 F= -.42613428E+03 E0= -.42613422E+03  d E =-.124608E-03  mag=     0.0001
  in kB      -3.03993    -4.15417     3.66025     0.84619    -1.68222     1.68123
  largest force 8.0 meV/Å
point 14
DAV:  14    -0.426134296889E+03   -0.78398E-07   -0.43444E-07  3920   0.106E-02
   1 F= -.42613430E+03 E0= -.42613423E+03  d E =-.136208E-03  mag=     0.0001
  in kB      -3.01904    -4.17318     3.65129     0.85843    -1.72988     1.85030
  largest force 5.7 meV/Å
point 15
DAV:  14    -0.426134294576E+03   -0.24032E-07   -0.29349E-07  3890   0.789E-03
   1 F= -.42613429E+03 E0= -.42613423E+03  d E =-.127225E-03  mag=     0.0001
  in kB      -3.00516    -4.15779     3.67968     0.85849    -1.73927     1.74976
  largest force 6.2 meV/Å
point 16
DAV:  14    -0.426134291284E+03   -0.12587E-07   -0.30224E-07  3868   0.750E-03
   1 F= -.42613429E+03 E0= -.42613423E+03  d E =-.129003E-03  mag=     0.0001
  in kB      -3.04152    -4.16579     3.66731     0.83720    -1.70834     1.77135
  largest force 7.9 meV/Å
point 17
DAV:  14    -0.426134301572E+03   -0.18830E-07   -0.24257E-07  3775   0.706E-03
   1 F= -.42613430E+03 E0= -.42613424E+03  d E =-.131636E-03  mag=     0.0001
  in kB      -2.99579    -4.14746     3.67805     0.86907    -1.71844     1.78911
  largest force 3.9 meV/Å
point 18
DAV:  14    -0.426134301684E+03   -0.20227E-08   -0.27088E-08  3755   0.256E-03
   1 F= -.42613430E+03 E0= -.42613424E+03  d E =-.131603E-03  mag=     0.0001
  in kB      -2.99655    -4.14705     3.67782     0.86877    -1.71880     1.78937
  largest force 1.3 meV/Å
```

The last point's cell, positions and forces are:

```
  volume of cell :      402.51
      direct lattice vectors                 reciprocal lattice vectors
     4.496946400  0.000045500  0.005229100     0.222363389  0.000855405  0.008360371
    -0.018240100  4.823661100 -0.008403200    -0.000008568  0.207321075  0.005564743
    -0.695752600 -0.498096800 18.556112600    -0.000062666  0.000093645  0.053890762

 POSITION                                       TOTAL-FORCE (eV/Angst)
 -----------------------------------------------------------------------------------
      3.34161      3.95739     17.42396        -0.000065     -0.000001      0.000053
      1.11792      0.78214     17.42855        -0.000100     -0.000068      0.000340
      0.37861      3.13682      5.36493         0.000762      0.000634     -0.000052
      2.61381      1.40581      5.35012         0.000258      0.000355      0.000112
      3.75706      0.77400     14.78860        -0.000087     -0.000066     -0.000347
      1.46174      3.86400     14.70532        -0.000816     -0.000624      0.000242
      0.31605      0.70354      3.98970         0.000296      0.000401      0.000229
      2.59835      3.79161      4.10804         0.000731      0.000143      0.000197
      1.47672      1.46963     13.46730        -0.000036     -0.000543     -0.000347
      3.68059      3.19384     13.44952        -0.000852      0.000128     -0.000294
      2.79708      4.00619      6.90387         0.000112      0.000190      0.000190
      3.67377      0.77556     12.23975        -0.000059     -0.000040     -0.000407
      1.34253      1.73210     10.65023        -0.000216     -0.000171     -0.000304
      3.59210      3.32689     10.57045        -0.000242     -0.000115     -0.000106
      0.48765      3.31227      8.21452        -0.000094     -0.000059     -0.000152
      2.75131      1.72734      8.14456        -0.000086      0.000020      0.000004
      1.54277      1.54074     16.15142        -0.000323     -0.000510      0.000354
      2.54666      1.42197      2.69718        -0.000032     -0.000275      0.000494
      2.10416      2.12693      0.12795         0.000101     -0.000289      0.000482
     -0.39520      0.49139     17.40469        -0.000443     -0.000111      0.000230
      3.65576      3.14036     16.14251        -0.000463     -0.000199      0.000475
      0.44730      3.11264      2.69096        -0.000075     -0.000219      0.000226
      1.27195      4.03314     11.90986        -0.000149     -0.000072     -0.000397
      0.42695      0.73895      6.55390         0.000202      0.000495      0.000139
      0.02152      3.70001      0.11707         0.000118      0.000602      0.000291
      1.83305      4.24564     17.50669        -0.000384     -0.000316      0.000281
      0.34205     -0.08292     13.43832         0.000297     -0.000291     -0.000421
      3.75597     -0.13979      5.36899        -0.000177      0.000524     -0.000349
      1.46514      2.23978      4.04875         0.000216      0.000731     -0.000219
      2.60438      2.31761     14.77384        -0.000058     -0.000121      0.000969
     -0.20156      1.62825      9.39386         0.000719      0.000046     -0.000040
      3.53801      2.56282      1.41317        -0.000294     -0.000666     -0.001087
      2.60133      0.14819     10.54370         0.000530      0.000020      0.000178
      1.49971      0.14142      8.25734         0.000708      0.000468     -0.000965
 -----------------------------------------------------------------------------------
    total drift:                                0.005522     -0.002984     -0.001294
```

Strain 4 is ε₄ = 1.5%.

```
point 1
DAV:  27    -0.426125935812E+03   -0.22301E-06   -0.16503E-06  4880   0.194E-02
   1 F= -.42612594E+03 E0= -.42612581E+03  d E =-.254949E-03  mag=     0.0001
  in kB      -8.68831    -7.86861    -7.89383     1.79440   -12.15661    -1.76691
  largest force 228.7 meV/Å
point 2
DAV:  11    -0.426141803953E+03    0.62385E-06   -0.13169E-05 10392   0.259E-02
   1 F= -.42614180E+03 E0= -.42614176E+03  d E =-.896128E-04  mag=     0.0001
  in kB      -8.57795    -7.94996    -7.46689     0.81931    -3.80664    -1.61017
  largest force 35.7 meV/Å
point 3
DAV:  10    -0.426141656982E+03   -0.10653E-05   -0.42754E-06  6216   0.194E-02
   1 F= -.42614166E+03 E0= -.42614160E+03  d E =-.109206E-03  mag=     0.0001
  in kB      -8.60544    -7.97720    -7.60727     0.99795    -4.27293    -1.56027
  largest force 18.4 meV/Å
point 4
DAV:   9    -0.426142076783E+03    0.15412E-05   -0.15166E-05  9992   0.200E-02
   1 F= -.42614208E+03 E0= -.42614203E+03  d E =-.977418E-04  mag=     0.0001
  in kB      -8.44892    -7.85499    -7.40095     0.96249    -3.94607    -1.67085
  largest force 6.7 meV/Å
point 5
DAV:  14    -0.426142025418E+03   -0.10468E-06   -0.73568E-07  4264   0.127E-02
   1 F= -.42614203E+03 E0= -.42614198E+03  d E =-.842952E-04  mag=     0.0001
  in kB      -8.31891    -7.68672    -7.26079     1.03633    -3.84807    -1.91589
  largest force 36.5 meV/Å
point 6
DAV:  14    -0.426141942438E+03   -0.44958E-07   -0.38464E-07  4144   0.842E-03
   1 F= -.42614194E+03 E0= -.42614190E+03  d E =-.804555E-04  mag=     0.0001
  in kB      -8.34688    -7.55251    -7.22509     0.92721    -3.81549    -1.97406
  largest force 23.3 meV/Å
point 7
DAV:  14    -0.426142228112E+03   -0.16007E-07   -0.33735E-07  4160   0.820E-03
   1 F= -.42614223E+03 E0= -.42614219E+03  d E =-.826917E-04  mag=     0.0001
  in kB      -8.39999    -7.70861    -7.29150     0.87803    -3.86035    -1.83782
  largest force 13.3 meV/Å
point 8
DAV:  14    -0.426142260456E+03   -0.40192E-07   -0.45958E-07  4064   0.949E-03
   1 F= -.42614226E+03 E0= -.42614222E+03  d E =-.821596E-04  mag=     0.0001
  in kB      -8.42768    -7.72711    -7.29714     0.80389    -3.80019    -1.85045
  largest force 15.8 meV/Å
point 9
DAV:  14    -0.426142309348E+03   -0.36824E-07   -0.37662E-07  3944   0.859E-03
   1 F= -.42614231E+03 E0= -.42614227E+03  d E =-.854583E-04  mag=     0.0001
  in kB      -8.33659    -7.65167    -7.23010     0.90964    -3.69627    -1.83441
  largest force 7.3 meV/Å
point 10
DAV:  14    -0.426142308396E+03   -0.84619E-08   -0.33848E-07  4016   0.799E-03
   1 F= -.42614231E+03 E0= -.42614227E+03  d E =-.757012E-04  mag=     0.0001
  in kB      -8.34887    -7.66836    -7.20218     0.89193    -3.70261    -1.94978
  largest force 7.9 meV/Å
point 11
DAV:  14    -0.426142315457E+03   -0.37558E-07   -0.25513E-07  3890   0.715E-03
   1 F= -.42614232E+03 E0= -.42614227E+03  d E =-.812394E-04  mag=     0.0001
  in kB      -8.36458    -7.68049    -7.21828     0.86144    -3.67661    -1.84841
  largest force 7.3 meV/Å
point 12
DAV:  14    -0.426142324835E+03   -0.16786E-07   -0.24402E-07  3920   0.754E-03
   1 F= -.42614232E+03 E0= -.42614228E+03  d E =-.813624E-04  mag=     0.0001
  in kB      -8.31414    -7.63061    -7.19286     0.89266    -3.64046    -1.92159
  largest force 6.7 meV/Å
point 13
DAV:  14    -0.426142319549E+03   -0.38694E-07   -0.19843E-07  3900   0.663E-03
   1 F= -.42614232E+03 E0= -.42614228E+03  d E =-.820483E-04  mag=     0.0001
  in kB      -8.36273    -7.70537    -7.20823     0.87372    -3.66231    -1.87100
  largest force 4.4 meV/Å
point 14
DAV:  14    -0.426142319644E+03   -0.25757E-08   -0.22304E-08  3815   0.247E-03
   1 F= -.42614232E+03 E0= -.42614228E+03  d E =-.820829E-04  mag=     0.0001
  in kB      -8.36100    -7.70517    -7.20636     0.87452    -3.66243    -1.87176
  largest force 1.8 meV/Å
```

The last point's cell, positions and forces are:

```
  volume of cell :      406.56
      direct lattice vectors                 reciprocal lattice vectors
     4.496946400  0.000085100  0.005282200     0.222363390  0.000793374  0.008270817
    -0.018240100  4.823597400  0.027689400    -0.000008568  0.207291419  0.003954410
    -0.695752600 -0.357520200 18.739812400    -0.000062665 -0.000306511  0.053354153

 POSITION                                       TOTAL-FORCE (eV/Angst)
 -----------------------------------------------------------------------------------
      3.38561      4.01477     17.59742         0.000134     -0.000335     -0.000597
      1.16504      0.84708     17.60545        -0.000104      0.000216      0.000815
      0.35390      3.23418      5.45037        -0.001144      0.000283      0.000524
      2.58760      1.50631      5.42913        -0.000639      0.000255      0.000315
      3.76240      0.85607     14.92489         0.000892     -0.000059      0.000030
      1.46189      3.94546     14.86182         0.000211     -0.000579      0.000374
      0.29492      0.80565      4.07081        -0.000794      0.000165     -0.000187
      2.57782      3.89564      4.20186        -0.001053      0.000333      0.000117
      1.47685      1.55563     13.61908         0.000797     -0.000123     -0.000235
      3.67808      3.27872     13.60174         0.000349      0.000394      0.000080
      2.76942      4.10436      7.01580        -0.001182     -0.000041      0.000095
      3.66327      0.85430     12.35689         0.000334      0.000167     -0.000048
      1.32877      1.81870     10.76345         0.000134      0.000178     -0.000108
      3.58208      3.41409     10.69721        -0.000165     -0.000062     -0.000020
      0.46986      3.41148      8.33398        -0.000394      0.000830      0.000412
      2.74073      1.82204      8.25154         0.000287      0.000094     -0.000048
      1.56911      1.62082     16.32761         0.000419     -0.001571     -0.000400
      2.52022      1.51783      2.78087        -0.000778      0.001263     -0.000081
      2.17213      2.01878      0.14143         0.000968      0.000308     -0.000907
     -0.34858      0.54923     17.57589         0.000353     -0.000524      0.000343
      3.67398      3.22024     16.29438        -0.000186      0.000160      0.000413
      0.40871      3.19902      2.75369        -0.001335      0.000807     -0.000139
      1.26388      4.12438     12.06050         0.000257      0.000173     -0.000247
      0.40427      0.82258      6.64534        -0.000845     -0.000131     -0.000086
      0.07414      3.58394      0.08852         0.000602     -0.001064     -0.000281
      1.87823      4.30612     17.69239         0.000616     -0.000232      0.001218
      0.33850      0.00443     13.56128        -0.000193     -0.000925      0.000013
      3.73107     -0.04107      5.44419         0.000046     -0.000392     -0.000027
      1.44035      2.34699      4.12555         0.000401     -0.001434      0.000400
      2.60803      2.39986     14.93054         0.000452      0.000326      0.000034
     -0.21412      1.71933      9.50398         0.000327      0.000738     -0.000005
      3.55321      2.56093      1.45027        -0.000389     -0.001127     -0.000211
      2.58927      0.23538     10.64951         0.000650      0.001569     -0.000630
      1.48624      0.23772      8.35345         0.000971      0.000339     -0.000925
 -----------------------------------------------------------------------------------
    total drift:                                0.005474     -0.003069     -0.008735
```

Strain 4 reversed is ε₄ = −1.5%.

```
point 1
DAV:  25    -0.426126556802E+03    0.16041E-05   -0.29559E-06  5920   0.162E-02
   1 F= -.42612656E+03 E0= -.42612642E+03  d E =-.281663E-03  mag=     0.0002
  in kB      -8.73821    -9.48880    -9.34944    -1.71148    12.00032     1.71186
  largest force 225.0 meV/Å
point 2
DAV:  12    -0.426142842504E+03   -0.16411E-05   -0.20117E-06  5040   0.243E-02
   1 F= -.42614284E+03 E0= -.42614261E+03  d E =-.461913E-03  mag=     0.0004
  in kB      -9.45016    -9.69848   -10.35973    -0.93512     3.81983     1.48203
  largest force 29.7 meV/Å
point 3
DAV:  10    -0.426143358005E+03   -0.14116E-05   -0.54833E-06  6120   0.241E-02
   1 F= -.42614336E+03 E0= -.42614313E+03  d E =-.459759E-03  mag=     0.0004
  in kB      -9.19056    -9.67389   -10.33218    -0.70732     3.58994     1.47196
  largest force 21.6 meV/Å
point 4
DAV:   9    -0.426143644038E+03    0.80283E-06   -0.14038E-05  8168   0.266E-02
   1 F= -.42614364E+03 E0= -.42614340E+03  d E =-.496333E-03  mag=     0.0004
  in kB      -9.30532    -9.75808   -10.58269    -0.74334     3.53360     1.80472
  largest force 15.4 meV/Å
point 5
DAV:  14    -0.426143752537E+03   -0.25269E-06   -0.95810E-07  4184   0.135E-02
   1 F= -.42614375E+03 E0= -.42614347E+03  d E =-.560702E-03  mag=     0.0003
  in kB      -9.59609   -10.11490   -11.05391    -0.80487     3.17147     2.14283
  largest force 22.9 meV/Å
point 6
DAV:  15    -0.426122224865E+03   -0.18472E-06   -0.54221E-06  6296   0.301E-02
   1 F= -.42612222E+03 E0= -.42612169E+03  d E =-.107945E-02  mag=     0.0010
  in kB     -13.08263   -13.93672   -16.20467    -1.36495     0.36044     4.67573
  largest force 159.3 meV/Å
point 7
DAV:  15    -0.426143390021E+03   -0.11839E-05   -0.39523E-06  5432   0.292E-02
   1 F= -.42614339E+03 E0= -.42614305E+03  d E =-.680631E-03  mag=     0.0001
  in kB      -9.81255   -10.46500   -11.39101    -0.60584     2.58409     2.43783
  largest force 20.3 meV/Å
point 8
DAV:  14    -0.426143805841E+03   -0.13038E-06   -0.83726E-07  4224   0.127E-02
   1 F= -.42614381E+03 E0= -.42614350E+03  d E =-.602106E-03  mag=     0.0002
  in kB      -9.66395   -10.19363   -11.10433    -0.69043     2.95593     2.16241
  largest force 10.2 meV/Å
point 9
DAV:  14    -0.426143841907E+03   -0.22621E-07   -0.35629E-07  3920   0.872E-03
   1 F= -.42614384E+03 E0= -.42614355E+03  d E =-.587333E-03  mag=     0.0002
  in kB      -9.61085   -10.13081   -11.02129    -0.67695     3.03991     2.09878
  largest force 7.7 meV/Å
point 10
DAV:  14    -0.426143838104E+03   -0.39290E-07   -0.26318E-07  3920   0.723E-03
   1 F= -.42614384E+03 E0= -.42614354E+03  d E =-.597997E-03  mag=     0.0002
  in kB      -9.64094   -10.15744   -11.03001    -0.67632     3.02283     2.12189
  largest force 4.0 meV/Å
point 11
DAV:  14    -0.426143838266E+03   -0.55370E-08   -0.34287E-08  3875   0.254E-03
   1 F= -.42614384E+03 E0= -.42614354E+03  d E =-.598161E-03  mag=     0.0002
  in kB      -9.63977   -10.15856   -11.03042    -0.67606     3.02325     2.12125
  largest force 3.0 meV/Å
```

The last point's cell, positions and forces are:

```
  volume of cell :      406.56
      direct lattice vectors                 reciprocal lattice vectors
     4.496946400  0.000005900  0.005281600     0.222363389  0.000917533  0.008283649
    -0.018240100  4.823724800 -0.044665600    -0.000008569  0.207374057  0.007064401
    -0.695752600 -0.638673400 18.747283800    -0.000062666  0.000493812  0.053355558

 POSITION                                       TOTAL-FORCE (eV/Angst)
 -----------------------------------------------------------------------------------
      3.33920      3.83970     17.57701         0.000212     -0.000187      0.000093
      1.11970      0.68096     17.58834         0.000067      0.000188     -0.000573
      0.39196      3.08848      5.38471        -0.001702      0.000237      0.000569
      2.62625      1.36314      5.37756        -0.001395      0.000277     -0.000303
      3.74574      0.66884     14.92218         0.000571     -0.000009      0.000801
      1.44528      3.75915     14.81490         0.000722      0.000508      0.000340
      0.33383      0.65587      4.04358        -0.000899     -0.000304     -0.000075
      2.61333      3.75060      4.12690        -0.001414     -0.000030      0.000061
      1.46583      1.36178     13.60292         0.000070      0.001049      0.000316
      3.66730      3.08383     13.57494         0.000197      0.000750     -0.000012
      2.80716      3.95588      6.93113        -0.000914     -0.000100      0.001499
      3.66326      0.66111     12.35820         0.000054      0.000237     -0.000160
      1.33057      1.64290     10.74808        -0.000425      0.000514      0.000451
      3.58504      3.24227     10.64960        -0.000630      0.001433      0.000279
      0.48608      3.22716      8.28507         0.000337      0.000878      0.000151
      2.74990      1.64697      8.22907        -0.000027      0.000107     -0.000237
      1.53652      1.43477     16.30122         0.000988     -0.000573      0.000515
      2.57207      1.40742      2.69599        -0.000804      0.000356      0.000024
      2.10925      2.17367      0.09755         0.000509     -0.000988     -0.000254
     -0.39152      0.37320     17.57791         0.001323     -0.001293     -0.000048
      3.64434      3.02727     16.28754         0.001522     -0.000515      0.000712
      0.45985      3.06188      2.69745        -0.000661      0.000341     -0.000009
      1.27171      3.94510     11.99701         0.000204      0.000059     -0.000266
      0.44507      0.67660      6.62910        -0.000579     -0.000456      0.000196
     -0.00289      3.72452      0.09475         0.000343     -0.001567      0.000169
      1.83302      4.14489     17.64361         0.001437     -0.001802     -0.001054
      0.32996     -0.19112     13.56962         0.000210      0.001409     -0.000109
      3.77061     -0.18364      5.43026         0.000802     -0.000066      0.000019
      1.48141      2.19621      4.06580         0.000431     -0.001555     -0.000126
      2.59137      2.21349     14.91070        -0.001093      0.000107     -0.000146
     -0.20678      1.54209      9.48358        -0.000472      0.000792     -0.000013
      3.54144      2.56520      1.40238        -0.000996     -0.001603     -0.000426
      2.59173      0.06238     10.64667         0.000283      0.002293     -0.001893
      1.49929      0.05905      8.34562         0.001729     -0.000490     -0.000492
 -----------------------------------------------------------------------------------
    total drift:                               -0.008107      0.012104     -0.004049
```

Strain 5 is ε₅ = 1.5%.

```
point 1
DAV:  26    -0.426115787627E+03   -0.43643E-06   -0.16064E-06  5312   0.383E-02
   1 F= -.42611579E+03 E0= -.42611566E+03  d E =-.249718E-03  mag=     0.0001
  in kB     -11.08550    -6.82473   -11.27027     0.22156    -1.80836   -17.75246
  largest force 203.9 meV/Å
point 2
DAV:  15    -0.426136570169E+03   -0.55526E-06   -0.28885E-06  5128   0.221E-02
   1 F= -.42613657E+03 E0= -.42613645E+03  d E =-.246512E-03  mag=    -0.0001
  in kB      -9.55131    -8.47787   -10.82086     0.13231    -1.69645    -6.53632
  largest force 31.0 meV/Å
point 3
DAV:  12    -0.426137483545E+03   -0.16635E-05   -0.50113E-06  5656   0.232E-02
   1 F= -.42613748E+03 E0= -.42613737E+03  d E =-.222727E-03  mag=    -0.0001
  in kB      -9.35738    -8.21304   -11.18386     0.41419    -2.03581    -6.32325
  largest force 15.3 meV/Å
point 4
DAV:  11    -0.426136909585E+03   -0.17826E-06   -0.45164E-06  6048   0.241E-02
   1 F= -.42613691E+03 E0= -.42613679E+03  d E =-.235864E-03  mag=    -0.0001
  in kB      -9.64468    -8.35812   -11.91718     0.58998    -2.61782    -6.35674
  largest force 29.3 meV/Å
point 5
DAV:  14    -0.426137738437E+03   -0.14772E-06   -0.14499E-06  4224   0.186E-02
   1 F= -.42613774E+03 E0= -.42613762E+03  d E =-.235667E-03  mag=    -0.0001
  in kB      -9.55368    -8.30112   -11.42715     0.46054    -2.26003    -6.63810
  largest force 16.2 meV/Å
point 6
DAV:  14    -0.426137723758E+03   -0.67281E-07   -0.33978E-07  4248   0.890E-03
   1 F= -.42613772E+03 E0= -.42613761E+03  d E =-.232579E-03  mag=    -0.0001
  in kB      -9.58260    -8.32054   -11.37157     0.41010    -2.19521    -6.72432
  largest force 8.5 meV/Å
point 7
DAV:  14    -0.426137764881E+03   -0.21697E-07   -0.23695E-07  3944   0.733E-03
   1 F= -.42613776E+03 E0= -.42613765E+03  d E =-.237129E-03  mag=    -0.0001
  in kB      -9.52361    -8.39937   -11.28997     0.40054    -2.18410    -6.45567
  largest force 7.3 meV/Å
point 8
DAV:  14    -0.426137751425E+03   -0.22483E-07   -0.32621E-07  3895   0.807E-03
   1 F= -.42613775E+03 E0= -.42613763E+03  d E =-.236196E-03  mag=    -0.0001
  in kB      -9.51098    -8.34995   -11.28572     0.40179    -2.14697    -6.50418
  largest force 8.0 meV/Å
point 9
DAV:  14    -0.426137763666E+03   -0.21188E-07   -0.27500E-07  3920   0.744E-03
   1 F= -.42613776E+03 E0= -.42613764E+03  d E =-.241564E-03  mag=    -0.0001
  in kB      -9.54791    -8.36986   -11.34647     0.41699    -2.20603    -6.57308
  largest force 7.9 meV/Å
point 10
DAV:  14    -0.426137770402E+03   -0.24345E-07   -0.27839E-07  3890   0.780E-03
   1 F= -.42613777E+03 E0= -.42613765E+03  d E =-.242203E-03  mag=    -0.0001
  in kB      -9.55470    -8.37214   -11.34591     0.41557    -2.21383    -6.51869
  largest force 5.3 meV/Å
point 11
DAV:  14    -0.426137770540E+03   -0.75815E-08   -0.34480E-08  3875   0.286E-03
   1 F= -.42613777E+03 E0= -.42613765E+03  d E =-.242074E-03  mag=    -0.0001
  in kB      -9.55331    -8.36991   -11.34439     0.41592    -2.21425    -6.51846
  largest force 2.6 meV/Å
```

The last point's cell, positions and forces are:

```
  volume of cell :      406.56
      direct lattice vectors                 reciprocal lattice vectors
     4.496986000  0.000045500  0.039009000     0.222313820  0.000855407  0.006609414
    -0.018303800  4.823661100 -0.008624900    -0.000049889  0.207321075  0.005509470
    -0.555176000 -0.498096800 18.738330000    -0.000462830  0.000093645  0.053355325

 POSITION                                       TOTAL-FORCE (eV/Angst)
 -----------------------------------------------------------------------------------
      3.48050      3.94238     17.60953        -0.000095      0.000046      0.000073
      1.26227      0.78288     17.63134        -0.000050      0.000095      0.000156
      0.42928      3.13179      5.41305         0.000254     -0.000443     -0.000068
      2.66845      1.40965      5.41832        -0.000318     -0.000737     -0.000325
      3.82923      0.78462     14.95629        -0.000564      0.000917      0.000299
      1.52880      3.87502     14.84681        -0.001036      0.000202      0.000416
      0.38526      0.69644      4.05332        -0.000447      0.000473     -0.000473
      2.66069      3.79418      4.18576        -0.000036     -0.000207     -0.000251
      1.54869      1.47728     13.63087         0.000065      0.000274      0.000333
      3.75109      3.19871     13.60849        -0.001195      0.000845     -0.000198
      2.85000      4.01032      6.99605         0.000433     -0.000872     -0.000428
      3.73778      0.76578     12.38136         0.000007      0.000003     -0.000451
      1.39605      1.74294     10.76018        -0.000087     -0.000305     -0.000357
      3.65599      3.34295     10.69849         0.000355     -0.000528     -0.000480
      0.54717      3.32884      8.30930        -0.000248     -0.000535      0.000021
      2.82450      1.73649      8.25843         0.000549     -0.000291      0.000448
      1.64819      1.55551     16.34688         0.000247      0.000543      0.000613
      2.62169      1.41647      2.76465        -0.000369      0.000241     -0.000994
      2.14290      2.10695      0.16246         0.000035      0.000554      0.001275
     -0.24914      0.47627     17.59054        -0.000157      0.000967      0.000020
      3.75118      3.15135     16.30053        -0.000419      0.000590     -0.000062
      0.50439      3.07771      2.70497        -0.000219     -0.000143     -0.000398
      1.34094      4.04281     12.03858        -0.000259      0.000100      0.000231
      0.48647      0.72256      6.63798         0.000014     -0.000555      0.000435
      0.03350      3.65649      0.06994        -0.000278      0.000574      0.000324
      1.97549      4.24443     17.69828        -0.000296      0.000909      0.000360
      0.40911     -0.07422     13.56835         0.000019     -0.000228     -0.000763
      3.81425     -0.13813      5.46298         0.000592      0.000702      0.000011
      1.52525      2.24072      4.10046         0.000384      0.000215     -0.000408
      2.67722      2.33041     14.94110         0.000025     -0.000082      0.000733
     -0.13837      1.64094      9.48911         0.001536     -0.001332     -0.001600
      3.58587      2.54146      1.44933        -0.000307      0.001325      0.001166
      2.66048      0.16105     10.66606         0.001058     -0.001079      0.001116
      1.56640      0.15323      8.35944         0.000804     -0.002239     -0.000774
 -----------------------------------------------------------------------------------
    total drift:                               -0.000670      0.000492      0.001638
```

Strain 5 reversed is ε₅ = −1.5%.

```
point 1
DAV:  28    -0.426114959226E+03   -0.49088E-06   -0.21631E-06  4816   0.146E-02
   1 F= -.42611496E+03 E0= -.42611471E+03  d E =-.497474E-03  mag=     0.0005
  in kB      -5.77247   -10.39549    -5.33615    -0.08834     1.66327    18.05470
  largest force 216.6 meV/Å
point 2
DAV:  16    -0.426135160572E+03   -0.63051E-06   -0.15212E-06  4512   0.183E-02
   1 F= -.42613516E+03 E0= -.42613501E+03  d E =-.300049E-03  mag=     0.0008
  in kB      -8.37704    -9.07887    -6.74025     0.05361     1.57880     6.17864
  largest force 39.6 meV/Å
point 3
DAV:  13    -0.426136031965E+03   -0.10905E-05   -0.28726E-06  4984   0.210E-02
   1 F= -.42613603E+03 E0= -.42613588E+03  d E =-.303365E-03  mag=     0.0007
  in kB      -8.23314    -9.00069    -6.40411    -0.22707     2.02603     5.80872
  largest force 15.4 meV/Å
point 4
DAV:  11    -0.426135772193E+03   -0.84130E-06   -0.31008E-06  5160   0.233E-02
   1 F= -.42613577E+03 E0= -.42613562E+03  d E =-.296711E-03  mag=     0.0007
  in kB      -8.13284    -9.03744    -6.17834    -0.37152     2.41114     6.42409
  largest force 17.6 meV/Å
point 5
DAV:  14    -0.426136302785E+03   -0.29437E-06   -0.84411E-07  4184   0.141E-02
   1 F= -.42613630E+03 E0= -.42613616E+03  d E =-.284182E-03  mag=     0.0007
  in kB      -8.11592    -9.05754    -6.28197    -0.22777     2.15841     6.50710
  largest force 15.9 meV/Å
point 6
DAV:  14    -0.426136331175E+03   -0.50204E-07   -0.31529E-07  4032   0.767E-03
   1 F= -.42613633E+03 E0= -.42613619E+03  d E =-.290607E-03  mag=     0.0007
  in kB      -8.07495    -9.10165    -6.31345    -0.16674     2.00973     6.87763
  largest force 10.0 meV/Å
point 7
DAV:  14    -0.426136303924E+03   -0.63301E-07   -0.29893E-07  3944   0.809E-03
   1 F= -.42613630E+03 E0= -.42613614E+03  d E =-.329515E-03  mag=     0.0008
  in kB      -8.09849    -9.08740    -6.42474    -0.09627     1.84992     6.89394
  largest force 4.5 meV/Å
point 8
DAV:  14    -0.426136347342E+03   -0.15774E-07   -0.34223E-07  3928   0.833E-03
   1 F= -.42613635E+03 E0= -.42613618E+03  d E =-.330726E-03  mag=     0.0008
  in kB      -8.19669    -9.12761    -6.46283    -0.12387     1.88219     6.66732
  largest force 8.9 meV/Å
point 9
DAV:  14    -0.426136343609E+03   -0.32778E-07   -0.25046E-07  3890   0.667E-03
   1 F= -.42613634E+03 E0= -.42613618E+03  d E =-.327163E-03  mag=     0.0008
  in kB      -8.17515    -9.10558    -6.45730    -0.12618     1.88747     6.79929
  largest force 6.1 meV/Å
point 10
DAV:  14    -0.426136369138E+03    0.21028E-08   -0.24305E-07  3920   0.908E-03
   1 F= -.42613637E+03 E0= -.42613621E+03  d E =-.314526E-03  mag=     0.0008
  in kB      -8.12759    -9.07818    -6.40293    -0.13846     1.92164     6.74618
  largest force 3.9 meV/Å
point 11
DAV:  14    -0.426136369183E+03   -0.36234E-08   -0.29299E-08  3890   0.266E-03
   1 F= -.42613637E+03 E0= -.42613621E+03  d E =-.313792E-03  mag=     0.0008
  in kB      -8.12919    -9.07838    -6.40481    -0.13983     1.92212     6.74584
  largest force 2.3 meV/Å
```

The last point's cell, positions and forces are:

```
  volume of cell :      406.56
      direct lattice vectors                 reciprocal lattice vectors
     4.496906800  0.000045500 -0.028445200     0.222437977  0.000855403  0.009945052
    -0.018176400  4.823661100 -0.008351300     0.000032752  0.207321075  0.005509341
    -0.836329200 -0.498096800 18.748766200     0.000337492  0.000093645  0.053354385

 POSITION                                       TOTAL-FORCE (eV/Angst)
 -----------------------------------------------------------------------------------
      3.24914      3.90167     17.56328         0.000103      0.000016      0.000113
      1.02731      0.73553     17.55994         0.000227      0.000171     -0.000824
      0.31340      3.19505      5.42609        -0.000290     -0.000125     -0.000168
      2.54224      1.46363      5.39076        -0.000780      0.000091      0.000483
      3.67915      0.73618     14.88884         0.001006      0.000046      0.000114
      1.37869      3.82586     14.82801         0.000683      0.000161      0.000700
      0.23950      0.76913      4.06301        -0.000066      0.000126     -0.000118
      2.52634      3.85595      4.14571        -0.000244      0.000209     -0.000522
      1.39468      1.43774     13.58887         0.000408      0.000372     -0.000329
      3.59426      3.16185     13.56644         0.000432      0.000168      0.000973
      2.72395      4.05512      6.95335         0.000287      0.000273     -0.000046
      3.59095      0.75071     12.33300         0.000038      0.000339      0.000387
      1.26355      1.72563     10.75100         0.000747      0.000212      0.000551
      3.51153      3.32106     10.64831        -0.000132      0.000125     -0.000098
      0.40691      3.31873      8.31062        -0.000087      0.000438      0.000028
      2.66575      1.74052      8.22255        -0.000611      0.000586      0.000132
      1.46077      1.49249     16.28001         0.000410      0.000467      0.000080
      2.46491      1.51055      2.71625         0.000243      0.000941     -0.000306
      2.14335      2.07708      0.07275        -0.001355     -0.001781      0.000080
     -0.48579      0.43473     17.56093        -0.000305      0.000115     -0.000997
      3.57056      3.08768     16.27891         0.000175      0.000823     -0.000075
      0.35680      3.18826      2.75348         0.000643      0.000316     -0.000669
      1.19710      4.02839     12.01630        -0.000102      0.000297      0.000845
      0.35939      0.78255      6.63757        -0.000310      0.000285     -0.000303
      0.04299      3.64000      0.11038        -0.000402     -0.000473      0.000236
      1.74087      4.19705     17.63675        -0.000727      0.000273     -0.001251
      0.26028     -0.11490     13.56073        -0.000145     -0.000375      0.000882
      3.68451     -0.08265      5.41325         0.000215     -0.000413     -0.000756
      1.39249      2.30632      4.09429        -0.000231      0.000043     -0.000489
      2.52239      2.27911     14.89827        -0.000251     -0.000667      0.000150
     -0.28283      1.62866      9.49858        -0.000174     -0.001064     -0.000412
      3.50825      2.58100      1.40521        -0.000221      0.000664      0.001510
      2.52065      0.14387     10.62936         0.001150     -0.001640     -0.001168
      1.41816      0.15174      8.33974        -0.000334     -0.001020      0.001266
 -----------------------------------------------------------------------------------
    total drift:                               -0.005753      0.003694     -0.003591
```

Strain 6 is ε₆ = 1.5%.

```
point 1
DAV:  26    -0.426114616318E+03    0.15007E-05   -0.20293E-06  5264   0.325E-02
   1 F= -.42611462E+03 E0= -.42611456E+03  d E =-.113469E-03  mag=     0.0001
  in kB      -9.82723    -9.31291   -10.57023   -18.21451     1.65696     0.14646
  largest force 247.4 meV/Å
point 2
DAV:  11    -0.426132299641E+03   -0.14494E-05   -0.54300E-06  6088   0.230E-02
   1 F= -.42613230E+03 E0= -.42613216E+03  d E =-.288537E-03  mag=     0.0004
  in kB      -9.54931    -9.30017    -9.85153    -8.77262     0.68000     0.04484
  largest force 17.5 meV/Å
point 3
DAV:   9    -0.426132472039E+03    0.23065E-07   -0.36493E-06  4952   0.206E-02
   1 F= -.42613247E+03 E0= -.42613233E+03  d E =-.279841E-03  mag=     0.0004
  in kB      -9.55395    -9.48008    -9.83971    -8.84901     0.69789     0.19538
  largest force 13.3 meV/Å
point 4
DAV:   8    -0.426132396879E+03    0.13633E-05   -0.97793E-06  8120   0.251E-02
   1 F= -.42613240E+03 E0= -.42613226E+03  d E =-.276871E-03  mag=     0.0004
  in kB      -9.57884    -9.54215    -9.79307    -8.87734     0.78290     0.16318
  largest force 9.4 meV/Å
point 5
DAV:  14    -0.426132435415E+03   -0.39028E-07   -0.32953E-07  3968   0.867E-03
   1 F= -.42613244E+03 E0= -.42613230E+03  d E =-.271057E-03  mag=     0.0004
  in kB      -9.59095    -9.46959    -9.83502    -8.80431     0.78485     0.10151
  largest force 8.1 meV/Å
point 6
DAV:  14    -0.426132439946E+03   -0.26848E-07   -0.22882E-07  3920   0.742E-03
   1 F= -.42613244E+03 E0= -.42613230E+03  d E =-.272414E-03  mag=     0.0004
  in kB      -9.56914    -9.47549    -9.80857    -8.82347     0.75373     0.16777
  largest force 5.9 meV/Å
point 7
DAV:  14    -0.426132474831E+03   -0.21464E-07   -0.23422E-07  3920   0.735E-03
   1 F= -.42613247E+03 E0= -.42613234E+03  d E =-.271392E-03  mag=     0.0003
  in kB      -9.57480    -9.48637    -9.85236    -8.83508     0.70972     0.18811
  largest force 6.3 meV/Å
point 8
DAV:  14    -0.426132489887E+03   -0.22505E-07   -0.20330E-07  3920   0.661E-03
   1 F= -.42613249E+03 E0= -.42613235E+03  d E =-.274393E-03  mag=     0.0004
  in kB      -9.59950    -9.53187    -9.84922    -8.83469     0.74206     0.21050
  largest force 4.3 meV/Å
point 9
DAV:  14    -0.426132496721E+03   -0.37558E-07   -0.19160E-07  3890   0.622E-03
   1 F= -.42613250E+03 E0= -.42613236E+03  d E =-.271533E-03  mag=     0.0004
  in kB      -9.57953    -9.48740    -9.85269    -8.82907     0.70532     0.18301
  largest force 2.8 meV/Å
point 10
DAV:  14    -0.426132496784E+03   -0.18190E-08   -0.37460E-08  3875   0.264E-03
   1 F= -.42613250E+03 E0= -.42613236E+03  d E =-.271424E-03  mag=     0.0003
  in kB      -9.58407    -9.49182    -9.85666    -8.82877     0.70506     0.18240
  largest force 4.5 meV/Å
```

The last point's cell, positions and forces are:

```
  volume of cell :      406.56
      direct lattice vectors                 reciprocal lattice vectors
     4.496946700  0.033772600  0.005281900     0.222369484 -0.000812368  0.008276767
     0.017937400  4.823524300 -0.008488100    -0.001563565  0.207332802  0.005509095
    -0.699488300 -0.503314900 18.743548100    -0.000063371  0.000094121  0.053351854

 POSITION                                       TOTAL-FORCE (eV/Angst)
 -----------------------------------------------------------------------------------
      3.40481      3.95090     17.58369         0.000138      0.000370     -0.000143
      1.14823      0.77692     17.59016        -0.000134      0.000331     -0.000136
      0.39799      3.14954      5.42261         0.000464     -0.001589      0.000105
      2.61044      1.45329      5.40766         0.000794     -0.000739     -0.000291
      3.76344      0.78448     14.93122        -0.000243      0.000894     -0.000067
      1.48269      3.87391     14.84635        -0.000264      0.001322      0.000106
      0.32279      0.73574      4.06229        -0.000476     -0.001614      0.000050
      2.61728      3.83379      4.16934         0.000230     -0.001568      0.000352
      1.47707      1.47107     13.62148        -0.000133      0.000652     -0.000486
      3.70294      3.21967     13.59764        -0.000035      0.001177     -0.000187
      2.82301      4.04186      6.96703         0.000132     -0.000568      0.000772
      3.66419      0.80076     12.35757         0.000027      0.000910     -0.001183
      1.33191      1.76034     10.74776         0.000003      0.000020     -0.001460
      3.61075      3.35596     10.68668         0.000723      0.000207     -0.000973
      0.50281      3.32820      8.32209         0.000379     -0.000480     -0.000311
      2.74745      1.73999      8.23239         0.000839      0.000661     -0.000315
      1.56662      1.54840     16.31306        -0.000270      0.000308     -0.000193
      2.56348      1.47846      2.72883        -0.000145     -0.001273      0.000108
      2.16058      2.10967      0.11381        -0.000371      0.000494     -0.000463
     -0.36235      0.45376     17.57349        -0.000649      0.000276     -0.000139
      3.69015      3.14072     16.28881        -0.000575      0.000694     -0.000217
      0.44419      3.13695      2.72548         0.000105     -0.001056     -0.000040
      1.30691      4.05534     12.02373         0.000217      0.000657     -0.000942
      0.42283      0.73484      6.63511         0.000431     -0.000672     -0.000554
      0.06421      3.65182      0.09560        -0.000734      0.000085     -0.000129
      1.89727      4.24009     17.65959        -0.000652      0.000319      0.000197
      0.33531     -0.08531     13.56423        -0.000757      0.000257      0.000705
      3.74807     -0.09161      5.43296        -0.000491     -0.000101      0.000040
      1.47695      2.27815      4.09001        -0.000268     -0.000049      0.000487
      2.61960      2.32893     14.92159        -0.001174      0.000615      0.000529
     -0.20991      1.63168      9.49132         0.002507      0.000315      0.002374
      3.56552      2.58849      1.42175        -0.002371     -0.000666      0.003711
      2.59150      0.17986     10.64980         0.000816     -0.000071     -0.001544
      1.49310      0.15298      8.35073         0.001936     -0.000119      0.000236
 -----------------------------------------------------------------------------------
    total drift:                               -0.005419     -0.012082      0.004375
```

Strain 6 reversed is ε₆ = −1.5%.

```
point 1
DAV:  29    -0.426113393325E+03    0.14241E-05   -0.24330E-06  4568   0.387E-02
   1 F= -.42611339E+03 E0= -.42611318E+03  d E =-.433680E-03  mag=     0.0001
  in kB      -7.31547    -7.42750    -6.88890    18.28821    -1.84834    -0.16849
  largest force 247.5 meV/Å
point 2
DAV:  12    -0.426131040548E+03   -0.12500E-05   -0.16344E-06  4536   0.252E-02
   1 F= -.42613104E+03 E0= -.42613091E+03  d E =-.255698E-03  mag=     0.0001
  in kB      -8.06507    -7.94268    -7.95054     8.83752    -1.02155    -0.02694
  largest force 19.0 meV/Å
point 3
DAV:   9    -0.426131156651E+03    0.15685E-05   -0.13937E-05  8640   0.318E-02
   1 F= -.42613116E+03 E0= -.42613106E+03  d E =-.195809E-03  mag=     0.0001
  in kB      -8.02967    -7.94179    -7.72646     8.79575    -0.86773    -0.30002
  largest force 19.3 meV/Å
point 4
DAV:   9    -0.426131190004E+03    0.12922E-05   -0.68846E-06  6408   0.266E-02
   1 F= -.42613119E+03 E0= -.42613108E+03  d E =-.211122E-03  mag=     0.0001
  in kB      -8.05425    -8.04469    -7.70404     8.95351    -0.96209    -0.06067
  largest force 21.0 meV/Å
point 5
DAV:  14    -0.426131203382E+03   -0.60107E-07   -0.43648E-07  3944   0.100E-02
   1 F= -.42613120E+03 E0= -.42613110E+03  d E =-.206107E-03  mag=     0.0001
  in kB      -8.01432    -7.89965    -7.75428     8.97917    -0.98934    -0.27271
  largest force 5.7 meV/Å
point 6
DAV:  14    -0.426131212904E+03   -0.40607E-07   -0.33165E-07  3944   0.880E-03
   1 F= -.42613121E+03 E0= -.42613111E+03  d E =-.203440E-03  mag=     0.0001
  in kB      -7.95031    -7.88266    -7.64191     8.93261    -0.86457    -0.23691
  largest force 4.6 meV/Å
point 7
DAV:  14    -0.426131225502E+03   -0.45016E-07   -0.30496E-07  3920   0.853E-03
   1 F= -.42613123E+03 E0= -.42613112E+03  d E =-.206747E-03  mag=     0.0001
  in kB      -8.00819    -7.92912    -7.70887     8.94109    -0.92973    -0.21664
  largest force 5.6 meV/Å
point 8
DAV:  14    -0.426131221250E+03   -0.24986E-07   -0.31704E-07  3920   0.896E-03
   1 F= -.42613122E+03 E0= -.42613112E+03  d E =-.201112E-03  mag=     0.0001
  in kB      -7.99364    -7.88940    -7.67097     8.93671    -0.87277    -0.25743
  largest force 5.0 meV/Å
point 9
DAV:  14    -0.426131207688E+03   -0.38606E-07   -0.30585E-07  3920   0.830E-03
   1 F= -.42613121E+03 E0= -.42613111E+03  d E =-.203122E-03  mag=     0.0001
  in kB      -7.95131    -7.89331    -7.65810     8.96150    -0.90597    -0.22558
  largest force 6.5 meV/Å
point 10
DAV:  14    -0.426131225669E+03   -0.40316E-07   -0.26550E-07  3875   0.807E-03
   1 F= -.42613123E+03 E0= -.42613112E+03  d E =-.208171E-03  mag=     0.0001
  in kB      -8.01734    -7.89974    -7.69435     8.93663    -0.90484    -0.21637
  largest force 6.7 meV/Å
point 11
DAV:  14    -0.426131209748E+03   -0.20387E-07   -0.24408E-07  3890   0.718E-03
   1 F= -.42613121E+03 E0= -.42613111E+03  d E =-.202227E-03  mag=     0.0001
  in kB      -7.98870    -7.91448    -7.67965     8.94154    -0.90000    -0.26330
  largest force 5.3 meV/Å
point 12
DAV:  14    -0.426131209839E+03   -0.42055E-08   -0.29018E-08  3875   0.245E-03
   1 F= -.42613121E+03 E0= -.42613111E+03  d E =-.202187E-03  mag=     0.0001
  in kB      -7.98906    -7.91409    -7.67660     8.94100    -0.90016    -0.26365
  largest force 2.7 meV/Å
```

The last point's cell, positions and forces are:

```
  volume of cell :      406.56
      direct lattice vectors                 reciprocal lattice vectors
     4.496946100 -0.033681600  0.005281900     0.222382312  0.002523274  0.008276767
    -0.054417600  4.823797900 -0.008488100     0.001546427  0.207332673  0.005509096
    -0.692016900 -0.492878700 18.743548100    -0.000061967  0.000093180  0.053351854

 POSITION                                       TOTAL-FORCE (eV/Angst)
 -----------------------------------------------------------------------------------
      3.32732      3.89088     17.58578        -0.000018      0.000109      0.000193
      1.14377      0.73715     17.59954         0.000046      0.000097      0.000127
      0.34160      3.18963      5.41657        -0.000915     -0.001341      0.000234
      2.59322      1.42976      5.40580         0.000932     -0.000002     -0.000815
      3.75252      0.72939     14.91482        -0.000627     -0.000665      0.000035
      1.43096      3.81882     14.82580         0.000864      0.000235     -0.000463
      0.29664      0.74315      4.05713         0.000843     -0.001004     -0.001122
      2.56817      3.82696      4.16045        -0.001122      0.000266      0.000789
      1.47215      1.43581     13.59693        -0.000835      0.000621     -0.000096
      3.64823      3.13318     13.57474         0.000159     -0.000558      0.000377
      2.74596      4.02678      6.98119        -0.000160      0.000511      0.001040
      3.66692      0.70856     12.35750        -0.000071     -0.000124      0.001084
      1.32431      1.70399     10.76535         0.000133      0.000099     -0.000257
      3.55483      3.30568     10.66251        -0.000569      0.000675     -0.000781
      0.44591      3.32029      8.29905         0.000214      0.000756     -0.000363
      2.73790      1.73757      8.25237         0.000325      0.000391      0.000282
      1.54754      1.49355     16.31169        -0.000669      0.000259     -0.000424
      2.52103      1.45685      2.75553         0.000113     -0.000412     -0.000240
      2.12760      2.06786      0.12117        -0.000384     -0.000115      0.000634
     -0.37088      0.45623     17.57735        -0.000295     -0.000561      0.000317
      3.63673      3.09615     16.28696        -0.000057     -0.000413      0.000486
      0.41675      3.13971      2.73208         0.000069     -0.000267     -0.000320
      1.23209      4.00849     12.02935        -0.000288      0.000748     -0.000368
      0.41598      0.77756      6.64549         0.000751     -0.000317     -0.000953
      0.01573      3.64213      0.08096        -0.000147     -0.000289      0.000513
      1.82100      4.19642     17.67138        -0.000271     -0.000086     -0.000037
      0.33862     -0.11085     13.56408        -0.000010     -0.000681     -0.000652
      3.74457     -0.11857      5.44493         0.001613     -0.000001      0.000325
      1.43830      2.28034      4.10582        -0.000099     -0.000614      0.000530
      2.58733      2.27265     14.91583        -0.000677     -0.000799     -0.000341
     -0.21489      1.63640      9.49854         0.001015      0.001074      0.002208
      3.52959      2.53647      1.43252        -0.000602     -0.000912     -0.000804
      2.58742      0.12194     10.64677         0.000212      0.001219     -0.001611
      1.48703      0.15202      8.34989         0.000527      0.002103      0.000472
 -----------------------------------------------------------------------------------
    total drift:                                0.001603      0.016457     -0.009257
```

### From the stresses to their changes

With a finite basis, VASP's normal stresses carry an offset, which its energies don't, and which falls as one over the volume. It can be read from any strain that changes the volume, provided that both its cells settled and stayed in the same state. Between the two signs, Simpson's rule gives the work per volume as (σ₊ + 4σ₀ + σ₋)·ε/3, and the excess of that over the rise in energy per volume, divided by the change in relative volume, is the offset.

| strain | work (MPa) | rise in energy (MPa) | change in relative volume | offset (GPa) |
| --- | --- | --- | --- | --- |
| 1 | 17.43 | 0.89 | 0.020 | 0.827 |
| 2 | 17.42 | 0.95 | 0.020 | 0.823 |
| 3 | 17.60 | 1.18 | 0.020 | 0.821 |

Their median, 0.823 GPa, times the unstrained volume over the cell's own, is taken off every normal stress from here on. The values span 0.006 GPa. That leaves the unstrained cell with a stress of 0.056 0.053 0.054 0.009 -0.003 -0.005 GPa.

Strain 1. Less the offset, the relaxed stress is 1.257 0.609 0.633 -0.020 0.036 0.044 GPa, and the opposite strain's -1.189 -0.547 -0.552 0.044 -0.042 -0.061. Half their difference is 1.223 0.578 0.592 -0.032 0.039 0.053 GPa. From the first points, with the atoms clamped, it is 2.117 1.107 1.082 -0.005 0.176 0.080 GPa. The atoms relaxed away from where the strain put them. Taking half the difference between the two signs, the root mean square and the largest shift of each element are, in mÅ: Be 22.1 and 22.9; F 18.1 and 45.6; Cr 10.4 and 13.0; Pt 7.0 and 8.5.

Strain 2. Less the offset, the relaxed stress is 0.614 1.161 0.512 -0.061 -0.032 0.048 GPa, and the opposite strain's -0.532 -1.086 -0.418 0.105 0.029 -0.064. Half their difference is 0.573 1.123 0.465 -0.083 -0.031 0.056 GPa. From the first points, with the atoms clamped, it is 1.213 2.314 0.830 -0.057 -0.123 0.058 GPa. The atoms relaxed away from where the strain put them. Taking half the difference between the two signs, the root mean square and the largest shift of each element are, in mÅ: Be 22.3 and 23.4; F 20.2 and 35.9; Cr 15.2 and 19.4; Pt 13.7 and 18.5.

Strain 3. Less the offset, the relaxed stress is 0.635 0.513 1.326 -0.103 0.138 0.065 GPa, and the opposite strain's -0.532 -0.417 -1.199 0.172 -0.179 -0.087. Half their difference is 0.583 0.465 1.263 -0.137 0.159 0.076 GPa. From the first points, with the atoms clamped, it is 1.150 0.806 2.437 -0.051 0.194 0.117 GPa. The atoms relaxed away from where the strain put them. Taking half the difference between the two signs, the root mean square and the largest shift of each element are, in mÅ: Be 35.7 and 39.2; F 28.0 and 53.6; Cr 24.3 and 31.9; Pt 10.9 and 14.3.

Strain 4. Less the offset, the relaxed stress is 0.013 -0.053 -0.103 0.366 0.187 -0.087 GPa, and the opposite strain's 0.141 0.193 0.280 -0.302 -0.212 0.068. Half their difference is -0.064 -0.123 -0.191 0.334 0.200 -0.078 GPa. From the first points, with the atoms clamped, it is -0.002 -0.081 -0.073 1.208 0.174 -0.175 GPa. The atoms relaxed away from where the strain put them. Taking half the difference between the two signs, the root mean square and the largest shift of each element are, in mÅ: Be 53.8 and 54.0; F 41.3 and 86.3; Cr 33.5 and 50.8; Pt 18.4 and 27.6.

Strain 5. Less the offset, the relaxed stress is 0.132 0.014 0.311 0.221 0.652 -0.042 GPa, and the opposite strain's -0.010 0.085 -0.183 -0.192 -0.675 0.014. Half their difference is 0.071 -0.035 0.247 0.207 0.663 -0.028 GPa. From the first points, with the atoms clamped, it is 0.266 -0.179 0.297 0.174 1.790 -0.015 GPa. The atoms relaxed away from where the strain put them. Taking half the difference between the two signs, the root mean square and the largest shift of each element are, in mÅ: Be 33.1 and 38.8; F 39.7 and 81.6; Cr 41.2 and 49.1; Pt 19.7 and 34.7.

Strain 6. Less the offset, the relaxed stress is 0.135 0.126 0.162 -0.071 -0.018 0.883 GPa, and the opposite strain's -0.024 -0.032 -0.056 0.090 0.026 -0.894. Half their difference is 0.080 0.079 0.109 -0.080 -0.022 0.888 GPa. From the first points, with the atoms clamped, it is 0.126 0.094 0.184 -0.175 -0.016 1.825 GPa. The atoms relaxed away from where the strain put them. Taking half the difference between the two signs, the root mean square and the largest shift of each element are, in mÅ: Be 11.7 and 12.7; F 15.9 and 25.2; Cr 12.8 and 16.0; Pt 9.4 and 10.9.

### Checks

The energies give a second estimate of each strain's stiffness, ε·Cε/|ε|², which owes nothing to the stresses. It can be much noisier, since the number of plane waves changes in steps with the cell, and so is only a check against gross errors. The sag is the work done on a cell, by the trapezoid rule, less its rise in energy, as a mean over the two signs. It is near zero if the response is linear, and large if the atoms or electrons fell into another state.

| strain | stiffness from the stresses (GPa) | from the energies (GPa) | mean sag (meV/atom) | largest shift of an atom (mÅ) | largest stress that the fit misses (GPa) |
| --- | --- | --- | --- | --- | --- |
| 1 | 122.3 | 119.4 | 0.011 | 45.9 | 0.007 |
| 2 | 112.3 | 116.7 | -0.016 | 39.2 | 0.005 |
| 3 | 126.3 | 126.5 | -0.001 | 64.0 | 0.007 |
| 4 | 22.3 | 20.6 | 0.014 | 95.9 | 0.005 |
| 5 | 44.2 | 41.6 | 0.022 | 85.2 | 0.004 |
| 6 | 59.2 | 59.8 | -0.004 | 25.4 | 0.003 |

To test the k-mesh, strain 1's relaxed cells were calculated again on a 6×6×2 mesh, without relaxing further. Less the offset, the stress came out, in GPa, as:

```
strain 1          1.2564 0.6120 0.6340 -0.0211 0.0364 0.0441
strain 1 reversed -1.1896 -0.5455 -0.5507 0.0431 -0.0424 -0.0614
```

Divided by the strain's smallest component, 1%, the change in half their difference moves a constant by at most 0.08 GPa.

To test the strain's size, strain 6 was repeated at half of it.

For ε₆ = 0.75%, the points were:

```
point 1
DAV:  25    -0.426140390163E+03    0.78949E-06   -0.86242E-06  8360   0.280E-02
   1 F= -.42614039E+03 E0= -.42614030E+03  d E =-.175592E-03  mag=     0.0002
  in kB      -9.54220    -9.30785    -9.85169    -9.09530     0.79466     0.11080
  largest force 120.8 meV/Å
point 2
DAV:  10    -0.426144776068E+03   -0.61495E-06   -0.17264E-06  4872   0.207E-02
   1 F= -.42614478E+03 E0= -.42614464E+03  d E =-.270962E-03  mag=     0.0003
  in kB      -9.26209    -9.13381    -9.39083    -4.35777     0.27905     0.04977
  largest force 12.7 meV/Å
point 3
DAV:   8    -0.426144852342E+03    0.12866E-05   -0.21520E-06  4656   0.238E-02
   1 F= -.42614485E+03 E0= -.42614472E+03  d E =-.272730E-03  mag=     0.0003
  in kB      -9.22414    -9.16901    -9.38188    -4.28931     0.26838     0.10537
  largest force 10.4 meV/Å
point 4
DAV:   9    -0.426144809293E+03    0.29972E-06   -0.46182E-06  5160   0.206E-02
   1 F= -.42614481E+03 E0= -.42614467E+03  d E =-.271253E-03  mag=     0.0003
  in kB      -9.19803    -9.20329    -9.27892    -4.37519     0.36295     0.11857
  largest force 19.1 meV/Å
point 5
DAV:  14    -0.426144766158E+03   -0.10357E-06   -0.34071E-07  4048   0.831E-03
   1 F= -.42614477E+03 E0= -.42614462E+03  d E =-.287656E-03  mag=     0.0003
  in kB      -9.38238    -9.23979    -9.47601    -4.40667     0.27515     0.01736
  largest force 7.0 meV/Å
point 6
DAV:  14    -0.426144845646E+03   -0.31228E-07   -0.42553E-07  3920   0.101E-02
   1 F= -.42614485E+03 E0= -.42614471E+03  d E =-.274740E-03  mag=     0.0003
  in kB      -9.26635    -9.20543    -9.41892    -4.36996     0.25870     0.14933
  largest force 7.3 meV/Å
point 7
DAV:  14    -0.426144831933E+03   -0.12282E-07   -0.41341E-07  3920   0.921E-03
   1 F= -.42614483E+03 E0= -.42614471E+03  d E =-.247382E-03  mag=     0.0003
  in kB      -9.22607    -9.17402    -9.35540    -4.38137     0.28500     0.00520
  largest force 7.4 meV/Å
point 8
DAV:  14    -0.426144834411E+03   -0.67579E-07   -0.39688E-07  3920   0.102E-02
   1 F= -.42614483E+03 E0= -.42614470E+03  d E =-.272719E-03  mag=     0.0003
  in kB      -9.32334    -9.23551    -9.42739    -4.39204     0.28064     0.09667
  largest force 6.6 meV/Å
point 9
DAV:  14    -0.426144847844E+03   -0.10928E-07   -0.31887E-07  3920   0.833E-03
   1 F= -.42614485E+03 E0= -.42614472E+03  d E =-.254975E-03  mag=     0.0003
  in kB      -9.21633    -9.16828    -9.37192    -4.38156     0.27710     0.05379
  largest force 8.5 meV/Å
point 10
DAV:  14    -0.426144841622E+03   -0.31141E-07   -0.34796E-07  3944   0.850E-03
   1 F= -.42614484E+03 E0= -.42614472E+03  d E =-.243233E-03  mag=     0.0003
  in kB      -9.20668    -9.13051    -9.34159    -4.41362     0.29398     0.08142
  largest force 7.2 meV/Å
point 11
DAV:  14    -0.426144855167E+03   -0.26856E-07   -0.26885E-07  3920   0.723E-03
   1 F= -.42614486E+03 E0= -.42614473E+03  d E =-.256593E-03  mag=     0.0003
  in kB      -9.24790    -9.21027    -9.38407    -4.39792     0.26998     0.09474
  largest force 5.7 meV/Å
point 12
DAV:  14    -0.426144855278E+03   -0.99681E-09   -0.21802E-08  3875   0.221E-03
   1 F= -.42614486E+03 E0= -.42614473E+03  d E =-.257110E-03  mag=     0.0003
  in kB      -9.24497    -9.20768    -9.37953    -4.39710     0.26876     0.09393
  largest force 2.4 meV/Å
```

For ε₆ = −0.75%, the points were:

```
point 1
DAV:  29    -0.426139866951E+03   -0.89352E-06   -0.90250E-06  7680   0.178E-02
   1 F= -.42613987E+03 E0= -.42613969E+03  d E =-.347585E-03  mag=     0.0001
  in kB      -8.06914    -8.12473    -7.72744     9.16057    -0.96239    -0.05208
  largest force 121.7 meV/Å
point 2
DAV:  10    -0.426144219189E+03   -0.76109E-06   -0.19424E-06  4856   0.237E-02
   1 F= -.42614422E+03 E0= -.42614412E+03  d E =-.189652E-03  mag=     0.0001
  in kB      -8.33772    -8.31370    -8.20663     4.40844    -0.44150    -0.04417
  largest force 14.4 meV/Å
point 3
DAV:   9    -0.426144298141E+03    0.37775E-06   -0.36883E-06  5120   0.186E-02
   1 F= -.42614430E+03 E0= -.42614420E+03  d E =-.189034E-03  mag=     0.0001
  in kB      -8.42483    -8.34374    -8.21340     4.26434    -0.40129    -0.12306
  largest force 13.2 meV/Å
point 4
DAV:   9    -0.426144282327E+03    0.38934E-06   -0.11002E-05  7408   0.243E-02
   1 F= -.42614428E+03 E0= -.42614418E+03  d E =-.200970E-03  mag=     0.0001
  in kB      -8.45547    -8.37912    -8.30079     4.36986    -0.54075    -0.10977
  largest force 18.9 meV/Å
point 5
DAV:  14    -0.426144262191E+03   -0.59292E-07   -0.50030E-07  3992   0.102E-02
   1 F= -.42614426E+03 E0= -.42614416E+03  d E =-.202978E-03  mag=     0.0001
  in kB      -8.28980    -8.28888    -8.18315     4.53507    -0.52806     0.02841
  largest force 9.4 meV/Å
point 6
DAV:  14    -0.426144317452E+03   -0.72934E-07   -0.55422E-07  3944   0.108E-02
   1 F= -.42614432E+03 E0= -.42614421E+03  d E =-.214024E-03  mag=     0.0001
  in kB      -8.40436    -8.33595    -8.23954     4.49871    -0.52578    -0.13324
  largest force 5.9 meV/Å
point 7
DAV:  14    -0.426144298566E+03   -0.73152E-07   -0.39698E-07  3992   0.978E-03
   1 F= -.42614430E+03 E0= -.42614418E+03  d E =-.240464E-03  mag=     0.0001
  in kB      -8.45238    -8.40843    -8.28160     4.48351    -0.52139     0.03093
  largest force 6.6 meV/Å
point 8
DAV:  14    -0.426144315851E+03   -0.28849E-07   -0.50611E-07  3920   0.106E-02
   1 F= -.42614432E+03 E0= -.42614421E+03  d E =-.206517E-03  mag=     0.0001
  in kB      -8.33319    -8.30937    -8.20414     4.51174    -0.50248    -0.08197
  largest force 8.2 meV/Å
point 9
DAV:  14    -0.426144319958E+03   -0.67295E-07   -0.33282E-07  3920   0.893E-03
   1 F= -.42614432E+03 E0= -.42614421E+03  d E =-.227820E-03  mag=     0.0001
  in kB      -8.45883    -8.40155    -8.28664     4.49937    -0.54431    -0.00793
  largest force 6.6 meV/Å
point 10
DAV:  14    -0.426144309018E+03   -0.42732E-07   -0.32719E-07  3920   0.899E-03
   1 F= -.42614431E+03 E0= -.42614419E+03  d E =-.230875E-03  mag=     0.0001
  in kB      -8.40367    -8.38431    -8.24957     4.53153    -0.48018    -0.04093
  largest force 6.6 meV/Å
point 11
DAV:  14    -0.426144324003E+03   -0.30406E-07   -0.26556E-07  3920   0.798E-03
   1 F= -.42614432E+03 E0= -.42614421E+03  d E =-.220028E-03  mag=     0.0001
  in kB      -8.39301    -8.34735    -8.24095     4.49193    -0.51897    -0.05290
  largest force 5.8 meV/Å
point 12
DAV:  14    -0.426144324115E+03   -0.50641E-08   -0.32298E-08  3860   0.277E-03
   1 F= -.42614432E+03 E0= -.42614421E+03  d E =-.219687E-03  mag=     0.0001
  in kB      -8.39201    -8.34669    -8.24088     4.49147    -0.51810    -0.05255
  largest force 4.6 meV/Å
```

Less the offset, the relaxed stress is 0.101 0.098 0.115 -0.027 -0.009 0.440 GPa, and the opposite strain's 0.016 0.011 0.001 0.052 0.005 -0.449. Half their difference is 0.043 0.043 0.057 -0.039 -0.007 0.444 GPa. Doubled, that is 0.085 0.086 0.114 -0.079 -0.015 0.889 GPa, against the whole strain's 0.080 0.079 0.109 -0.080 -0.022 0.888. The difference has a part of 0.0059 GPa that is common to the three normal stresses, and at most 0.0077 GPa besides. The first is read as noise in the pressure, which any strain would have, and over a normal strain of 1% it is 0.59 GPa in a constant. The second holds noise as well as any curvature, and over the whole strain's smallest component, 1.5%, it is 0.51 GPa.

### The tensor

A least-squares fit of a tensor with the crystal's symmetry to all these stresses has 15 to spare. It leaves at most 0.74 GPa unexplained in a constant, and a standard deviation of 0.45 GPa. With the atoms relaxed it is, in GPa:

```
   122.3     57.5     58.8     -3.9      4.5      5.3
    57.5    112.3     46.5     -8.2     -2.6      5.4
    58.8     46.5    126.3    -13.1     16.3      7.4
    -3.9     -8.2    -13.1     22.3     13.5     -5.3
     4.5     -2.6     16.3     13.5     44.2     -1.7
     5.3      5.4      7.4     -5.3     -1.7     59.2
```

With the atoms clamped it is:

```
   211.7    116.0    111.6     -0.3     17.7      8.3
   116.0    231.4     81.8     -5.5    -12.0      6.1
   111.6     81.8    243.7     -4.9     19.7     12.1
    -0.3     -5.5     -4.9     80.5     11.6    -11.7
    17.7    -12.0     19.7     11.6    119.4     -1.0
     8.3      6.1     12.1    -11.7     -1.0    121.7
```

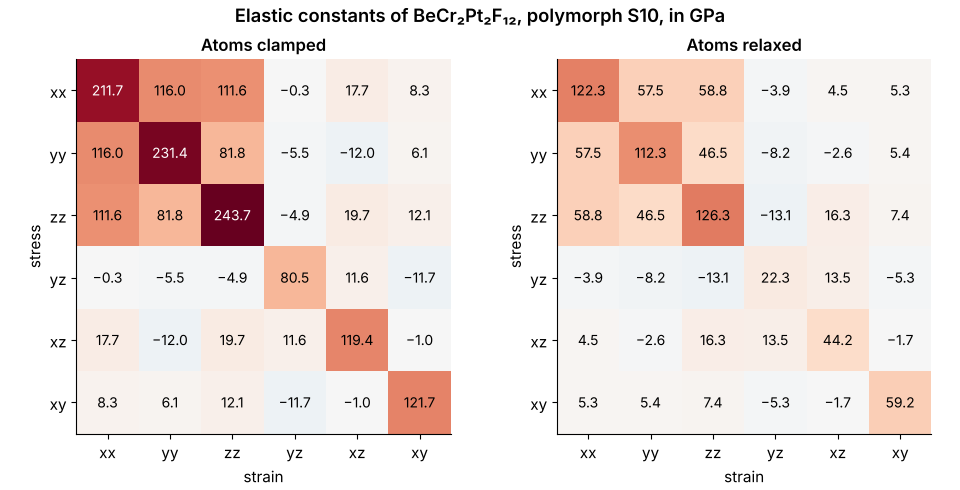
The elastic constants of polymorph S10 in GPa, with the atoms carried along by the strain (left) and after they relax (right). The atoms' own relaxation lowers the six diagonal constants by 42 to 72%.

The error bar of a constant is taken as the root of the summed squares of the fit's scatter, the change with the mesh and the change with the size of the strain, which is √(0.45² + 0.08² + 0.51²) = 0.68 GPa. A constant with an index of 1, 2 or 3 also has the noise in the pressure, which makes √(0.68² + 0.59²) = 0.90 GPa. It covers those alone, as far as the runs here test them. It leaves out the cutoff, the Fourier grids, the limit on forces, the stress left in the unstrained cell, the functional's error and the effect of temperature.

A crystal is mechanically stable if every strain costs energy, which needs all six eigenvalues to be positive in Kelvin's form, where each shear's row and column is multiplied by √2. They are 23.5, 57.9, 71.0, 104.4, 120.8 and 234.8 GPa. It is mechanically stable, since the tensor's least eigenvalue is 23.5 GPa, for a strain in the proportions ε₁ = −0.09, ε₃ = 0.26, ε₄ = 1, ε₅ = −0.53, ε₆ = 0.06. This tests uniform strains only. The atoms relax within each strained cell's own size and symmetry, so an unstable vibration need not show.

### A polycrystal's moduli

The compliance is the tensor's inverse. In 1/TPa it is:

```
   12.40    -4.68    -4.44    -2.80     0.95    -0.36
   -4.68    12.47    -2.50     1.19     1.75    -0.24
   -4.44    -2.50    13.01    10.55    -7.73    -0.28
   -2.80     1.19    10.55    66.37   -23.72     4.06
    0.95     1.75    -7.73   -23.72    32.72    -0.47
   -0.36    -0.24    -0.28     4.06    -0.47    17.32
```

Voigt's bound gives every grain the same strain. With A = C₁₁ + C₂₂ + C₃₃ = 360.9, B = C₁₂ + C₁₃ + C₂₃ = 162.8 and D = C₄₄ + C₅₅ + C₆₆ = 125.7 GPa, the bulk modulus is (A + 2B)/9 = 76.3 GPa and the shear modulus (A − B + 3D)/15 = 38.4 GPa. Reuss's bound gives every grain the same stress. The same sums of the compliance are A′ = 37.89, B′ = -11.63 and D′ = 116.41 per TPa, so the bulk modulus is 1/(A′ + 2B′) = 68.3 GPa and the shear modulus 15/(4A′ − 4B′ + 3D′) = 27.4 GPa.

Hill's means of the two bounds are K = 72.3 GPa and G = 32.9 GPa. Young's modulus is then 9KG/(3K + G) = 85.7 GPa, and Poisson's ratio (3K − 2G)/(6K + 2G) = 0.303. The universal index of anisotropy comes from the ratios of the bounds, as 5 × 38.353/27.407 + 76.285/68.317 − 6 = 2.11, where an isotropic solid has 0. The bounds are so far apart that the means are only a rough guide.

Pugh's ratio K/G is 2.20. The larger it is, the more easily the crystal shears for its resistance to compression.

### How it depends on direction

Written with four indices, C_ijkl is the entry of Voigt's matrix, and S_ijkl is that of the compliance above, halved for each of its two pairs of indices that is a shear. Along a unit vector n, Young's modulus is 1/(S_ijkl n_i n_j n_k n_l), and the linear compressibility, by which a pressure shortens that direction, is S_ijkk n_i n_j. The shear modulus and Poisson's ratio also depend on a second direction at right angles, so the table has their ranges. The squares of the three sound speeds are the eigenvalues of C_ijkl n_j n_l over the density. The directions are those of the conventional cell.

| direction | Young's modulus (GPa) | linear compressibility (1/TPa) | shear modulus (GPa) | Poisson's ratio | sound speeds (km/s) |
| --- | --- | --- | --- | --- | --- |
| [1 0 0] | 80.6 | 3.28 | 30.6 to 57.8 | 0.25 to 0.48 | 2.71, 3.14, 4.54 |
| [0 1 0] | 80.2 | 5.28 | 15.0 to 58.9 | 0.18 to 0.40 | 1.87, 3.15, 4.36 |
| [0 0 1] | 76.9 | 6.01 | 12.7 to 50.0 | 0.18 to 0.36 | 1.47, 2.92, 4.65 |
| [1 1 0] | 126.0 | 3.92 | 28.2 to 38.7 | 0.06 to 0.45 | 2.20, 2.78, 5.14 |
| [1 −1 0] | 117.1 | 4.77 | 13.5 to 29.4 | 0.05 to 0.39 | 1.78, 2.24, 4.77 |
| [1 0 1] | 102.0 | 4.75 | 12.1 to 44.4 | 0.18 to 0.34 | 1.46, 2.74, 4.90 |
| [1 0 −1] | 63.4 | 6.94 | 15.0 to 47.3 | 0.13 to 0.43 | 1.74, 2.90, 4.48 |
| [0 1 1] | 50.0 | 8.17 | 17.0 to 44.1 | 0.19 to 0.40 | 1.77, 2.75, 4.43 |
| [0 1 −1] | 97.0 | 3.82 | 12.7 to 55.0 | 0.22 to 0.41 | 1.56, 3.05, 4.74 |
| [1 1 1] | 70.6 | 6.85 | 14.2 to 39.7 | 0.17 to 0.34 | 1.56, 2.59, 4.80 |
| [1 1 −1] | 93.7 | 4.78 | 13.6 to 49.9 | 0.16 to 0.39 | 1.63, 2.96, 4.74 |
| [1 −1 1] | 97.3 | 2.78 | 13.5 to 49.5 | 0.34 to 0.39 | 1.73, 2.91, 4.85 |
| [1 −1 −1] | 42.3 | 8.95 | 21.4 to 44.8 | 0.13 to 0.49 | 2.09, 2.82, 4.13 |

Over all directions, given as Cartesian unit vectors, Young's modulus runs from 32.5 GPa along (-0.24, 0.56, 0.79) to 140.2 GPa along (0.67, 0.62, -0.41), and the linear compressibility runs from 0.41 per TPa along (0.49, -0.56, 0.66) to 10.79 per TPa along (-0.28, 0.62, 0.73). The shear modulus runs from 12.0 to 60.2 GPa, and Poisson's ratio from -0.18 to 0.99. For some directions of pull it widens sideways, with a negative Poisson's ratio.

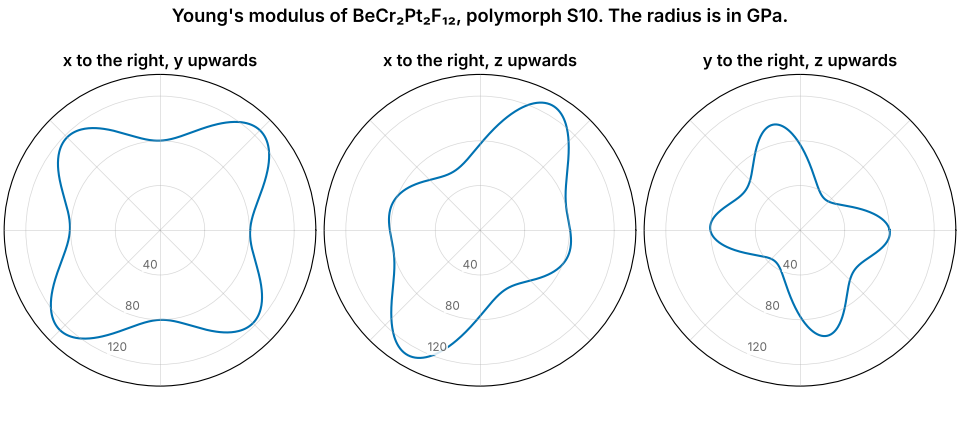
Young's modulus of polymorph S10 along each direction in the three Cartesian planes. An isotropic solid would give three equal circles. Over all directions, in these planes or not, it runs from 32.5 to 140.2 GPa.

### Sound and the Debye temperature

With the standard atomic masses, the cell's 1462.31 u in 406.58 Å³ make a density ρ of 5.972 g/cm³. In a polycrystal the longitudinal speed is √((K + 4G/3)/ρ) = 4.410 km/s and the transverse √(G/ρ) = 2.346 km/s. With these as v_l and v_t, Debye's mean speed is v = [(2/v_t³ + 1/v_l³)/3]^(−1/3) = 2.622 km/s. Averaging the single crystal's own 1/v³ over directions gives 2.560 km/s instead. With 34 atoms in the cell, Debye's wave number is k_D = (6π² N/V)^(1/3) = 1.7045 per Å, and the Debye temperature is ħ k_D v/k_B = 341 K. It governs the lattice's heat capacity at low temperatures, and ignores the optical branches.

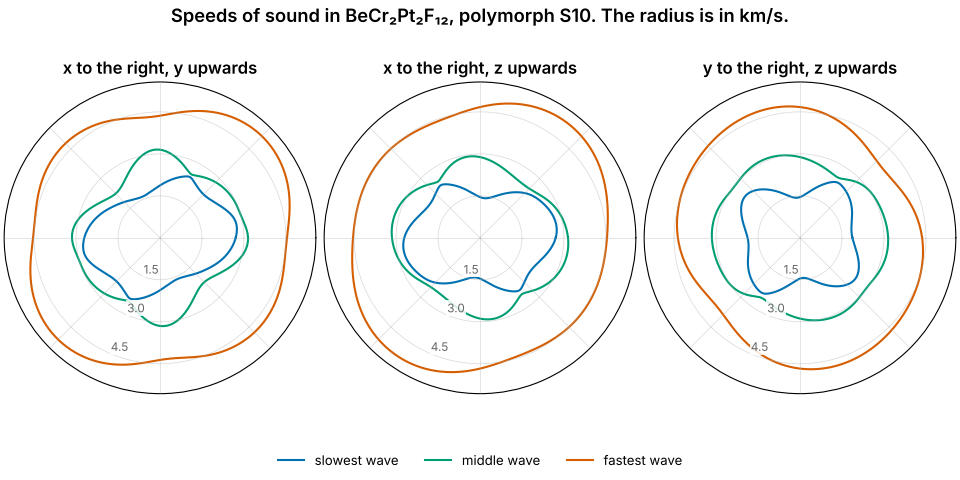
The phase speeds of the three sound waves of polymorph S10 along each direction in the three Cartesian planes. In these planes the slowest falls to 1.42 km/s, and the fastest reaches 5.16 km/s.

For error bars, the working above was repeated on 1,000 tensors. In each, every independent constant was shifted by a Gaussian draw with a standard deviation of 0.68 GPa. The noise in the pressure, 0.59 GPa, was drawn once for all the constants whose indices are both at most 3, and separately for each that has one such index. Half the range that holds the middle 68% of the results gives K = 72.3 ± 0.8 GPa, G = 32.9 ± 0.5 GPa, a Young's modulus of 85.7 ± 1.2 GPa, a Poisson's ratio of 0.303 ± 0.003, a longitudinal speed of 4.41 ± 0.02 km/s, a transverse speed of 2.35 ± 0.02 km/s and a Debye temperature of 341 ± 3 K. These leave out the uncertainty of Hill's mean itself, which the bounds put within ±4.0 GPa for K and ±5.5 GPa for G.

### Films

A film that is held to a substrate has an equal strain e in its plane and no stress on its faces. Its energy per volume is M e², where M is the plane's biaxial modulus, and its strain along the normal is proportional to e. The tensor gives these for the low-index planes:

| plane | biaxial modulus (GPa) | normal strain over e | energy at a misfit of 2% (meV/atom) |
| --- | --- | --- | --- |
| (1 0 0) | 108.2 | -0.94 | 3.2 |
| (0 1 0) | 133.9 | -0.90 | 4.0 |
| (0 0 1) | 129.0 | -0.90 | 3.9 |
| (1 1 0) | 147.6 | -0.58 | 4.4 |
| (1 0 1) | 108.9 | -0.90 | 3.3 |
| (1 0 −1) | 116.8 | -0.91 | 3.5 |
| (1 −1 0) | 160.7 | -0.53 | 4.8 |
| (0 1 1) | 132.7 | -1.07 | 4.0 |
| (0 1 −1) | 115.3 | -0.93 | 3.4 |
| (1 1 1) | 145.1 | -0.61 | 4.3 |
| (1 1 −1) | 152.4 | -0.54 | 4.6 |
| (1 −1 1) | 135.2 | -0.68 | 4.0 |
| (1 −1 −1) | 185.1 | -0.48 | 5.5 |

### How far to trust it

These are the constants of a perfect crystal at 0 K without vibrations. Warming usually softens a crystal, and pores soften a polycrystal much more. No error bar here covers the functional's own error. The cell has no centre of inversion, so a strain may polarise it. These constants are at zero electric field, and the sound speeds leave out the stiffening that such a polarisation would bring.

## Ideal strength of BeCr2Pt2F12, polymorph S10

The ideal strength is the highest stress that a perfect crystal bears before it gives way. A real one fails at its flaws far sooner, but the ideal strength sets the limit, and shows which bonds go first and whether shear or tension is the easier way to fail.

The settings and the unstrained structure are those of the elastic constants: VASP with plane waves up to 600 eV and r²SCAN+rVV10 with a Hubbard U of 2.5 eV on Cr's d shell (fitted to HSE06's moment), in a cell of 34 atoms with a 4×4×1 k-mesh. There is no spin–orbit coupling. The spins are in the lowest collinear order that was found for this structure. A load is applied in steps, each to the last one's relaxed cell. One strain is imposed, and the other five and the atoms relax until those stresses match the unstrained cell's, to forces under 10 meV/Å, or 20 after eight points. A relaxation starts from a guess in the open learned potential PET-OMat, where that stays near the start. That guess could break a bond too soon, so where the stress falls by over 3% straight after its highest, the step is done again without it. A load ends once its stress has fallen by about 2% from its highest, or after twelve steps, or at a step that doesn't settle. So only the first peak is found, which may be a slip or a change of structure rather than a fracture. The first pull is across the most widely spaced planes. The shear slides the most widely spaced planes along their shortest repeat, in one sense only. The cell keeps whatever symmetry the load leaves it, so a weaker way of failing that breaks that symmetry, or needs a larger cell, would be missed. The numbers of k-points and of points in the Fourier grids stay as they were, so along a stretch the k-mesh gets finer and the grids coarser.

For each point the listings have VASP's last cycle, its energy in eV and its stress, and then the largest force. The stress is in kbar, in the order xx, yy, zz, xy, yz, zx, and is positive in compression. In the tables it is multiplied by −0.1 and resolved on the load. It is the true stress, and the strain is the engineering one. Normal stresses first have the finite basis's offset taken off, which is 0.823 GPa, with tension positive, times the unstrained volume over the cell's own. The unstrained cell keeps a stress of 0.056 0.053 0.054 0.009 -0.003 -0.005 GPa, with tension positive and in the order xx, yy, zz, yz, xz, xy. Indices are the conventional cell's, and Cartesian directions refer to the frame that has x along a and y along b. The unstrained cell's last point was:

```
DAV:  14    -0.426148912144E+03   -0.37835E-08   -0.42550E-08  3770   0.233E-03
   1 F= -.42614891E+03 E0= -.42614880E+03  d E =-.232671E-03  mag=     0.0002
  in kB      -8.78883    -8.75986    -8.76900     0.04699    -0.09295     0.03208
```

Gaps are followed on the k-mesh alone, whose points are in the calculated cell's reciprocal vectors, so the true one may be smaller.

The levels, in eV, are:

```
on the mesh  k = 0.0000 0.5000 0.0000  spin 1  highest filled 2.5242  lowest empty 2.6655
on the mesh  k = 0.2500 0.5000 0.0000  spin 1  highest filled 2.4994  lowest empty 2.6280
```

The gap is 2.6280 − 2.5242 = 0.1038 eV.

### The pull across (0 0 1)

In Cartesian axes the pull is along (0.00, 0.00, 1.00). Each step adds a strain of 4% to the last cell.

Step 1:

```
point 1
DAV:  29    -0.425687879599E+03   -0.31527E-06   -0.26794E-06  5424   0.353E-02
   1 F= -.42568788E+03 E0= -.42568721E+03  d E =-.133595E-02  mag=    -0.0009
  in kB     -47.56863   -36.38163   -94.98459    -3.90983     1.61073    -6.40546
  largest force 493.2 meV/Å
point 2
DAV:  17    -0.425956356079E+03   -0.79862E-06   -0.71271E-06  6392   0.255E-02
   1 F= -.42595636E+03 E0= -.42595560E+03  d E =-.151573E-02  mag=    -0.0201
  in kB     -10.74088   -10.72440   -47.68529    -0.26959     0.38561    -0.25766
  largest force 83.4 meV/Å
point 3
DAV:  13    -0.425968930534E+03   -0.36176E-07   -0.46762E-06  5432   0.292E-02
   1 F= -.42596893E+03 E0= -.42596829E+03  d E =-.128179E-02  mag=    -0.0158
  in kB      -8.94234    -8.70412   -45.29174    -0.06843    -0.02163    -0.17841
  largest force 70.4 meV/Å
point 4
DAV:  13    -0.425974479018E+03   -0.15811E-05   -0.12777E-06  4544   0.173E-02
   1 F= -.42597448E+03 E0= -.42597395E+03  d E =-.105239E-02  mag=    -0.0116
  in kB      -8.50224    -8.19911   -44.34080    -0.19984    -0.18127     0.10656
  largest force 84.5 meV/Å
point 5
DAV:  12    -0.425977469991E+03   -0.14088E-05   -0.18828E-06  5320   0.195E-02
   1 F= -.42597747E+03 E0= -.42597697E+03  d E =-.992402E-03  mag=    -0.0105
  in kB      -8.62657    -8.42065   -43.77678    -0.05400    -0.23159     0.13190
  largest force 34.9 meV/Å
point 6
DAV:  10    -0.425978214979E+03   -0.12174E-05   -0.39685E-06  5760   0.343E-02
   1 F= -.42597821E+03 E0= -.42597768E+03  d E =-.106785E-02  mag=    -0.0117
  in kB      -8.65507    -8.61845   -43.47682     0.06872    -0.33563     0.22781
  largest force 5.8 meV/Å
point 7
DAV:  15    -0.425976845360E+03   -0.14948E-05   -0.26366E-06  4688   0.262E-02
   1 F= -.42597685E+03 E0= -.42597625E+03  d E =-.119685E-02  mag=    -0.0139
  in kB      -9.73461   -10.00042   -43.45729    -0.09697    -0.60326     0.39168
  largest force 33.5 meV/Å
point 8
DAV:  12    -0.425978456327E+03   -0.12578E-05   -0.44587E-06  6160   0.273E-02
   1 F= -.42597846E+03 E0= -.42597790E+03  d E =-.111240E-02  mag=    -0.0127
  in kB      -8.81969    -8.88260   -43.36089     0.14898    -0.34367     0.28282
  largest force 22.8 meV/Å
point 9
DAV:  10    -0.425978564462E+03    0.13798E-05   -0.13925E-05  9832   0.393E-02
   1 F= -.42597856E+03 E0= -.42597800E+03  d E =-.112755E-02  mag=    -0.0124
  in kB      -8.52568    -8.55133   -42.80511     0.11055    -0.50607     0.32985
  largest force 16.3 meV/Å
```

The last point's cell, positions and forces are:

```
  volume of cell :      413.25
      direct lattice vectors                 reciprocal lattice vectors
     4.435469645 -0.002608870 -0.047646420     0.225569764  0.000848037  0.010612096
    -0.020818570  4.781408983  0.060424170     0.000147780  0.209114862  0.002306988
    -0.916251607 -0.214401174 19.492896017     0.000550901 -0.000646142  0.051319528

 POSITION                                       TOTAL-FORCE (eV/Angst)
 -----------------------------------------------------------------------------------
      3.20631      3.95685     18.25091        -0.002593     -0.006144      0.001043
      1.02641      0.85590     18.24515         0.000648     -0.001252      0.001112
      0.21860      3.37111      5.67418        -0.002083      0.000624      0.002840
      2.41064      1.69363      5.61542         0.002365      0.001227      0.004056
      3.59870      0.86084     15.43439        -0.002179     -0.000857     -0.002908
      1.30830      3.95049     15.43902        -0.000077      0.001267     -0.000422
      0.14486      0.98190      4.31810         0.001437     -0.000772     -0.000423
      2.40176      4.08127      4.39731        -0.000198      0.000290      0.003783
      1.33514      1.59441     14.17535        -0.002372     -0.000841     -0.002377
      3.48857      3.26919     14.15521         0.004110      0.000631     -0.002334
      2.57835      4.22362      7.27706        -0.004425      0.002754      0.002085
      3.46936      0.87483     12.79157        -0.004699      0.003063     -0.002450
      1.17678      1.87831     11.18582         0.006420     -0.000422      0.005201
      3.41175      3.43595     11.10303         0.003029     -0.004147      0.002119
      0.31104      3.46190      8.70910        -0.002581     -0.003014     -0.000728
      2.56363      1.91868      8.59909        -0.006809     -0.000286     -0.004241
      1.43133      1.62128     16.95463         0.000613     -0.002537     -0.001490
      2.32843      1.73806      2.88484         0.000609     -0.006536      0.010168
      2.27426      1.82294      0.07235        -0.009824      0.000521     -0.013044
     -0.48855      0.55325     18.24435         0.001275      0.000166     -0.002217
      3.50797      3.19359     16.92543         0.005800     -0.000754     -0.001305
      0.20665      3.36655      2.91913         0.003617     -0.001941      0.007438
      1.13092      4.15865     12.57446         0.003013     -0.001737     -0.001087
      0.27896      0.94845      6.96616         0.001633      0.003396      0.001437
      0.13195      3.39039      0.08165         0.004460      0.005039     -0.008999
      1.69802      4.24716     18.32591        -0.003295     -0.004769      0.000032
      0.20648      0.04200     14.07331        -0.003883      0.005812      0.008167
      3.54079      0.13744      5.66472         0.007667     -0.007359     -0.009819
      1.27790      2.53216      4.29244         0.005720     -0.007183      0.001442
      2.44893      2.40375     15.52473        -0.006989      0.012970     -0.000287
     -0.34668      1.78909      9.91290        -0.001182     -0.001027     -0.000315
      3.45941      2.57597      1.47599         0.005866      0.003954      0.003432
      2.41613      0.29577     11.04298        -0.000242      0.001013      0.003057
      1.33247      0.32896      8.69743        -0.004852      0.008850     -0.002964
 -----------------------------------------------------------------------------------
    total drift:                                0.010559     -0.011634     -0.000937
```

The levels, in eV, are:

```
on the mesh  k = 0.5000 0.5000 0.0000  spin 1  highest filled 2.3049  lowest empty 2.5192
on the mesh  k = 0.2500 0.5000 0.0000  spin 2  highest filled 2.2541  lowest empty 2.3674
```

The gap is 2.3674 − 2.3049 = 0.0625 eV.

Step 2:

```
point 1
DAV:  41    -0.425416765413E+03   -0.13653E-05   -0.91251E-07  4366   0.137E-02
   1 F= -.42541677E+03 E0= -.42541590E+03  d E =-.172572E-02  mag=    -0.0269
  in kB      -5.55787    -7.29226   -81.77432     0.39200    -0.47789     0.11643
  largest force 104.4 meV/Å
point 2
DAV:  15    -0.425420971406E+03    0.81668E-06   -0.38136E-06  5296   0.210E-02
   1 F= -.42542097E+03 E0= -.42541980E+03  d E =-.234937E-02  mag=    -0.0099
  in kB      -8.46221    -7.75269   -83.20212    -0.18945    -0.26138     0.34626
  largest force 17.7 meV/Å
point 3
DAV:  12    -0.425421280519E+03    0.35034E-06   -0.19948E-06  4584   0.216E-02
   1 F= -.42542128E+03 E0= -.42542009E+03  d E =-.237851E-02  mag=    -0.0065
  in kB      -8.59642    -8.35839   -83.31960    -0.04986    -0.22516     0.17070
  largest force 18.5 meV/Å
point 4
DAV:  11    -0.425421164017E+03   -0.64194E-06   -0.37538E-06  5128   0.220E-02
   1 F= -.42542116E+03 E0= -.42541996E+03  d E =-.240205E-02  mag=    -0.0056
  in kB      -8.68638    -8.92657   -83.30853     0.13761    -0.14451    -0.02145
  largest force 15.9 meV/Å
point 5
DAV:   9    -0.425421398557E+03   -0.97163E-06   -0.13891E-05  8656   0.372E-02
   1 F= -.42542140E+03 E0= -.42542022E+03  d E =-.236258E-02  mag=    -0.0059
  in kB      -8.43971    -8.31639   -83.12946     0.04315    -0.16970     0.05314
  largest force 6.5 meV/Å
```

The last point's cell, positions and forces are:

```
  volume of cell :      419.43
      direct lattice vectors                 reciprocal lattice vectors
     4.376570491 -0.007848713 -0.067146675     0.228661837  0.001114286  0.011108524
    -0.026428823  4.729641055  0.069594368     0.000408716  0.211406440  0.001928672
    -0.984101954 -0.183071572 20.275471562     0.000755861 -0.000721950  0.049350846

 POSITION                                       TOTAL-FORCE (eV/Angst)
 -----------------------------------------------------------------------------------
      3.09564      3.89034     18.96063         0.000347      0.000368     -0.001234
      0.96111      0.86744     18.94880        -0.000029     -0.000493     -0.001753
      0.19247      3.35599      5.86945         0.000863      0.000090     -0.000539
      2.34383      1.73010      5.80169         0.000626     -0.000416     -0.000237
      3.50210      0.84786     16.00114        -0.000577      0.001976     -0.000855
      1.21494      3.92873     16.04322        -0.001825      0.000080      0.000331
      0.11321      0.99602      4.54610         0.001298      0.001079     -0.000109
      2.34417      4.10010      4.59668         0.000940      0.000004     -0.000997
      1.26942      1.60262     14.77142         0.000799     -0.001343     -0.000143
      3.36947      3.22667     14.75231        -0.001509      0.001040     -0.000520
      2.49032      4.21957      7.54808         0.000215     -0.000247     -0.000722
      3.35809      0.85318     13.26805        -0.000448     -0.000114     -0.001436
      1.10900      1.87022     11.62080        -0.001809      0.000393     -0.000532
      3.32899      3.38235     11.53258        -0.001545      0.002472     -0.000403
      0.24911      3.41717      9.07896         0.001573      0.001722     -0.001120
      2.48853      1.92474      8.96962         0.001110     -0.000083     -0.001062
      1.35936      1.60370     17.63023        -0.000201      0.000668      0.001732
      2.27567      1.78910      2.98152         0.000241     -0.000197     -0.000972
      2.29429      1.77276      0.02925         0.000003      0.000022      0.003375
     -0.55433      0.56130     18.95914        -0.001117      0.001049      0.001447
      3.39780      3.15690     17.60963        -0.001000      0.001880      0.000334
      0.14350      3.34726      3.03266        -0.000257     -0.000198     -0.000282
      1.06923      4.13422     13.10909         0.000003     -0.000451     -0.000564
      0.25569      0.94896      7.28248         0.000064     -0.000160     -0.000427
      0.11672      3.32598      0.07779        -0.000587      0.000442      0.001320
      1.58922      4.18595     19.02551        -0.002503      0.000608      0.001064
      0.14574      0.05412     14.61764         0.000518      0.000036      0.001054
      3.46716      0.16970      5.91102        -0.000090      0.001351      0.000173
      1.23172      2.54982      4.44390        -0.000477      0.001451      0.002101
      2.35565      2.38610     16.16333         0.000609      0.001885     -0.000371
     -0.38767      1.77970     10.32317         0.001730     -0.004740      0.000987
      3.39640      2.55540      1.50547         0.000139      0.001344      0.000070
      2.32982      0.28796     11.47454         0.000893     -0.005386     -0.000351
      1.27842      0.33276      9.05952         0.002002     -0.006131      0.000639
 -----------------------------------------------------------------------------------
    total drift:                               -0.000013     -0.002738     -0.037839
```

The levels, in eV, are:

```
on the mesh  k = 0.0000 0.5000 0.0000  spin 1  highest filled 2.0703  lowest empty 2.1249
on the mesh  k = 0.2500 0.5000 0.0000  spin 1  highest filled 2.0651  lowest empty 2.1027
```

The gap is 2.1027 − 2.0703 = 0.0324 eV.

Step 3:

```
point 1
DAV:  42    -0.424423045004E+03   -0.87926E-05   -0.17937E-05  5136   0.430E-02
   1 F= -.42442305E+03 E0= -.42442191E+03  d E =-.226277E-02  mag=     0.0187
  in kB      -6.31007    -8.56235  -126.76749     0.80623    -0.09856     0.00006
  largest force 108.0 meV/Å
point 2
DAV:  31    -0.424424769771E+03    0.10618E-05   -0.62809E-07  4486   0.664E-03
   1 F= -.42442477E+03 E0= -.42442297E+03  d E =-.360632E-02  mag=     0.0675
  in kB      -7.74295    -6.12852  -124.71495    -0.63454    -0.36087     0.75764
  largest force 35.2 meV/Å
point 3
DAV:  25    -0.424428698703E+03   -0.16694E-05   -0.28945E-06  5032   0.159E-02
   1 F= -.42442870E+03 E0= -.42442705E+03  d E =-.330171E-02  mag=     0.0001
  in kB      -8.51104    -7.46675  -125.06991    -0.39841    -0.42713     0.33949
  largest force 55.9 meV/Å
point 4
DAV:  15    -0.424428557487E+03    0.92824E-06   -0.37006E-06  4416   0.237E-02
   1 F= -.42442856E+03 E0= -.42442685E+03  d E =-.341304E-02  mag=    -0.0002
  in kB      -9.24081    -9.79517  -125.54569     0.28102    -0.29714    -0.25036
  largest force 17.9 meV/Å
point 5
DAV:  12    -0.424428972572E+03    0.27350E-06   -0.30405E-06  4840   0.202E-02
   1 F= -.42442897E+03 E0= -.42442727E+03  d E =-.339561E-02  mag=    -0.0002
  in kB      -8.54107    -8.77906  -124.92627     0.14446    -0.25352    -0.00829
  largest force 17.1 meV/Å
point 6
DAV:  13    -0.424428999466E+03   -0.18138E-06   -0.16179E-06  4568   0.175E-02
   1 F= -.42442900E+03 E0= -.42442732E+03  d E =-.336725E-02  mag=    -0.0001
  in kB      -7.66653    -7.33403  -124.28050    -0.13968    -0.26670     0.37821
  largest force 32.8 meV/Å
point 7
DAV:  12    -0.424429173596E+03   -0.60095E-06   -0.52404E-06  5792   0.236E-02
   1 F= -.42442917E+03 E0= -.42442749E+03  d E =-.337688E-02  mag=    -0.0001
  in kB      -8.23201    -8.29293  -124.82752     0.04645    -0.28659     0.10359
  largest force 15.8 meV/Å
point 8
DAV:  10    -0.424429120736E+03    0.83536E-06   -0.78549E-06  5990   0.267E-02
   1 F= -.42442912E+03 E0= -.42442743E+03  d E =-.338883E-02  mag=    -0.0001
  in kB      -8.16507    -8.01534  -124.67285    -0.01633    -0.31328     0.27388
  largest force 28.5 meV/Å
point 9
DAV:  10    -0.424429139735E+03    0.27895E-06   -0.40525E-06  4928   0.221E-02
   1 F= -.42442914E+03 E0= -.42442745E+03  d E =-.338575E-02  mag=    -0.0001
  in kB      -8.48546    -8.50460  -124.98030     0.03398    -0.29312     0.17220
  largest force 12.0 meV/Å
```

The last point's cell, positions and forces are:

```
  volume of cell :      425.97
      direct lattice vectors                 reciprocal lattice vectors
     4.324453398 -0.012506160 -0.080284250     0.231455628  0.001382753  0.011232379
    -0.031431070  4.674505577  0.072220966     0.000653269  0.213901906  0.001867635
    -1.022337271 -0.181008599 21.088675631     0.000878911 -0.000727271  0.047455180

 POSITION                                       TOTAL-FORCE (eV/Angst)
 -----------------------------------------------------------------------------------
      3.00051      3.82839     19.71063        -0.001054     -0.000543      0.002942
      0.90649      0.87855     19.69915        -0.000889     -0.000250      0.003235
      0.20481      3.30546      6.04915         0.000109     -0.000907      0.001939
      2.31216      1.72204      5.97615        -0.001038      0.000313      0.000641
      3.41349      0.83639     16.60690         0.001013     -0.001621      0.000555
      1.11927      3.89581     16.68093        -0.000020     -0.000667      0.001576
      0.11231      0.97487      4.75846        -0.001432     -0.000963      0.000029
      2.33196      4.06819      4.78301         0.000564      0.000087     -0.000434
      1.20979      1.59825     15.41142         0.000722      0.000475      0.000623
      3.25105      3.18253     15.38217        -0.000903     -0.000456      0.000832
      2.43939      4.17628      7.80576        -0.000314     -0.000358     -0.001010
      3.26645      0.82689     13.77212         0.000014     -0.000324      0.001775
      1.05761      1.84056     12.07185         0.001496      0.001455      0.000227
      3.27474      3.31064     11.97404         0.001519     -0.003567     -0.001165
      0.21516      3.34200      9.44859        -0.000934     -0.002392      0.001120
      2.44842      1.89842      9.34553        -0.002389      0.000521     -0.000827
      1.29796      1.58376     18.35357         0.000415     -0.001082     -0.000885
      2.25854      1.79086      3.06790        -0.001241      0.000072     -0.001246
      2.28681      1.74829      0.01264         0.000124     -0.001483     -0.002906
     -0.61033      0.57504     19.72175        -0.000045     -0.000804     -0.002102
      3.29292      3.12890     18.33108         0.000119     -0.001168      0.000556
      0.12728      3.29259      3.12687        -0.000466     -0.000433     -0.000370
      1.01612      4.09519     13.67492        -0.000772      0.000557      0.001989
      0.25710      0.91828      7.59256         0.000129     -0.000311      0.000064
      0.09015      3.29830      0.08092         0.001177     -0.000946     -0.002068
      1.49544      4.12494     19.77635         0.000616     -0.001820     -0.001422
      0.08710      0.05895     15.19299        -0.000568     -0.000213     -0.002473
      3.43326      0.16354      6.15522         0.000395      0.000113     -0.000859
      1.22164      2.52430      4.58784        -0.001101     -0.000120     -0.003260
      2.26814      2.36478     16.83789         0.001384     -0.001548      0.001215
     -0.40597      1.74498     10.74096        -0.000099      0.011919      0.000854
      3.35021      2.52748      1.53901         0.002837     -0.008481      0.000574
      2.26678      0.26221     11.92896         0.000181      0.007749     -0.000855
      1.25275      0.30855      9.42681         0.000450      0.007199      0.001133
 -----------------------------------------------------------------------------------
    total drift:                                0.001460      0.020451     -0.125103
```

Its bands cross the Fermi level, so it has no gap.

Step 4:

```
point 1
DAV:   5    -0.422973831403E+03    0.51822E-05   -0.82054E-06  4456   0.204E-02
   1 F= -.42297383E+03 E0= -.42297201E+03  d E =-.363615E-02  mag=    -0.0000
  in kB      -5.62476    -5.70997  -165.40278     0.08948    -0.36375     0.28884
  largest force 176.3 meV/Å
point 2
DAV:  13    -0.422979630096E+03   -0.16580E-05   -0.95360E-06  7096   0.333E-02
   1 F= -.42297963E+03 E0= -.42297784E+03  d E =-.358461E-02  mag=    -0.0000
  in kB      -7.89636    -7.96247  -167.12734    -0.09445    -0.21931     0.24840
  largest force 43.9 meV/Å
point 3
DAV:  16    -0.422979829079E+03    0.12759E-05   -0.12949E-06  4232   0.157E-02
   1 F= -.42297983E+03 E0= -.42297814E+03  d E =-.336932E-02  mag=    -0.0000
  in kB      -8.73832    -8.78406  -166.95451     0.03794    -0.37493     0.22754
  largest force 25.1 meV/Å
point 4
DAV:  11    -0.422978867991E+03    0.55857E-06   -0.13141E-05  7816   0.271E-02
   1 F= -.42297887E+03 E0= -.42297737E+03  d E =-.299637E-02  mag=    -0.0000
  in kB      -8.55929    -8.40238  -166.04414     0.05371    -0.46460     0.23840
  largest force 23.5 meV/Å
point 5
DAV:  12    -0.422979934613E+03    0.12038E-05   -0.18912E-06  4504   0.239E-02
   1 F= -.42297993E+03 E0= -.42297832E+03  d E =-.322340E-02  mag=    -0.0000
  in kB      -8.38008    -8.46933  -166.50288     0.07178    -0.39109     0.18377
  largest force 7.8 meV/Å
```

The last point's cell, positions and forces are:

```
  volume of cell :      433.12
      direct lattice vectors                 reciprocal lattice vectors
     4.281956332 -0.015219632 -0.097325329     0.233806119  0.001548309  0.011549176
    -0.034418136  4.615998528  0.077943211     0.000807940  0.216615638  0.001672283
    -1.082425951 -0.165303730 21.935222895     0.001034513 -0.000762838  0.045634079

 POSITION                                       TOTAL-FORCE (eV/Angst)
 -----------------------------------------------------------------------------------
      2.90190      3.77398     20.49027         0.000030     -0.000061     -0.004801
      0.84026      0.89210     20.47600        -0.000204     -0.000481     -0.005079
      0.20880      3.26888      6.23358        -0.001475     -0.001195      0.003824
      2.26743      1.72332      6.15965        -0.000815     -0.000312      0.005461
      3.32857      0.83556     17.25265         0.001156     -0.000547     -0.000297
      1.02414      3.86526     17.35703         0.002211      0.004410     -0.000748
      0.09236      0.97477      4.95910        -0.001216     -0.000681      0.001976
      2.31439      4.04231      4.96342        -0.000875      0.001344      0.001066
      1.14923      1.59841     16.07507         0.000563      0.000803     -0.005417
      3.13846      3.14809     16.05494         0.003450     -0.001482     -0.004946
      2.38551      4.12932      8.03455        -0.000568     -0.002967      0.000080
      3.18199      0.81284     14.30567        -0.003045      0.000675     -0.006580
      0.99726      1.81634     12.53736        -0.000093      0.001296     -0.000474
      3.22394      3.24548     12.45430        -0.001520     -0.001264     -0.002128
      0.16292      3.27576      9.82947        -0.000985      0.002625      0.002564
      2.39983      1.87811      9.73500         0.001524      0.001820      0.001483
      1.22728      1.56376     19.10591         0.001194      0.000907     -0.000340
      2.22893      1.80190      3.14076        -0.001513      0.000553     -0.000925
      2.28498      1.71319     -0.00163         0.001231      0.000171      0.000718
     -0.67747      0.59380     20.51937         0.000738     -0.000005     -0.002514
      3.18493      3.10691     19.08603         0.003034     -0.002290      0.001180
      0.10479      3.25278      3.20993        -0.000930     -0.000845      0.000370
      0.95880      4.04972     14.30218         0.000832     -0.002355     -0.002137
      0.23804      0.90320      7.90153         0.000359      0.000004      0.005635
      0.07222      3.26353      0.09217        -0.000168      0.000855      0.003258
      1.39782      4.06664     20.56308         0.001273     -0.000000      0.001002
      0.02343      0.07104     15.80607        -0.004597     -0.000602      0.005219
      3.39308      0.17099      6.39335         0.003537     -0.000378     -0.001047
      1.20146      2.51001      4.73785         0.002987     -0.000693      0.000098
      2.17955      2.34655     17.54006        -0.004447     -0.000776     -0.000396
     -0.43904      1.71924     11.17702         0.001083     -0.001115      0.001576
      3.30779      2.50120      1.56928        -0.002195      0.000211     -0.004677
      2.20447      0.24533     12.41074         0.001244      0.001113     -0.000455
      1.21099      0.29383      9.80029        -0.001799      0.001261      0.007451
 -----------------------------------------------------------------------------------
    total drift:                                0.009031      0.002568     -0.120110
```

Its bands cross the Fermi level, so it has no gap.

Step 5:

```
point 1
DAV:  53    -0.420872145709E+03   -0.44099E-06   -0.40450E-06  5592   0.165E-02
   1 F= -.42087215E+03 E0= -.42086901E+03  d E =-.627199E-02  mag=    -0.1720
  in kB     -34.69404   -30.15969  -232.98799    -3.06659    -0.69387    -2.00653
  largest force 569.0 meV/Å
point 2
DAV:  30    -0.421064077968E+03    0.11294E-05   -0.46677E-06  5368   0.181E-02
   1 F= -.42106408E+03 E0= -.42106100E+03  d E =-.615955E-02  mag=    -0.2511
  in kB      -7.44515    -7.33976  -200.47529    -0.32463    -0.48603    -1.52961
  largest force 287.1 meV/Å
point 3
DAV:  36    -0.421129706118E+03   -0.12506E-05   -0.24849E-06  4416   0.193E-02
   1 F= -.42112971E+03 E0= -.42112688E+03  d E =-.564862E-02  mag=    -0.3264
  in kB       1.28781     0.28482  -179.29938     0.65382     0.00705    -4.26044
  largest force 588.7 meV/Å
point 4
DAV:  22    -0.421219801863E+03   -0.70200E-06   -0.16469E-06  4352   0.166E-02
   1 F= -.42121980E+03 E0= -.42121725E+03  d E =-.509536E-02  mag=    -0.3997
  in kB       2.65281     1.10659  -162.11294     0.44524     1.28111    -1.52788
  largest force 345.1 meV/Å
point 5
DAV:  29    -0.421284056642E+03   -0.44872E-06   -0.10448E-06  4200   0.125E-02
   1 F= -.42128406E+03 E0= -.42128161E+03  d E =-.488583E-02  mag=    -0.3468
  in kB      -4.74517    -5.88412  -161.34686     0.48296     0.22342     2.05171
  largest force 630.5 meV/Å
point 6
DAV:  30    -0.421395368111E+03    0.13541E-05   -0.35839E-06  4792   0.188E-02
   1 F= -.42139537E+03 E0= -.42139206E+03  d E =-.660651E-02  mag=     0.0002
  in kB      -9.13850    -9.80477  -150.98711    -0.24696     0.85313    -0.62613
  largest force 328.0 meV/Å
point 7
DAV:  18    -0.421505264849E+03   -0.44888E-06   -0.16009E-05  9248   0.376E-02
   1 F= -.42150526E+03 E0= -.42150156E+03  d E =-.740584E-02  mag=     0.0219
  in kB     -11.90005   -11.71722  -142.76364     0.20471     0.65590    -1.67827
  largest force 556.3 meV/Å
point 8
DAV:  25    -0.421597833153E+03   -0.82692E-06   -0.63443E-06  6240   0.237E-02
   1 F= -.42159783E+03 E0= -.42159383E+03  d E =-.801436E-02  mag=     0.0562
  in kB      -7.06720    -7.32152  -126.96867     0.96054    -0.50545     1.04129
  largest force 317.3 meV/Å
point 9
DAV:  24    -0.421515650378E+03    0.61568E-06   -0.49446E-06  5952   0.202E-02
   1 F= -.42151565E+03 E0= -.42151093E+03  d E =-.944888E-02  mag=     0.2033
  in kB      -9.05458    -8.20667  -140.44904    -0.22633    -3.24402     8.87921
  largest force 1138.0 meV/Å
point 10
DAV:  24    -0.421637426317E+03   -0.60654E-06   -0.29338E-06  4872   0.200E-02
   1 F= -.42163743E+03 E0= -.42163312E+03  d E =-.861890E-02  mag=     0.0928
  in kB      -7.90814    -7.71170  -129.64440     0.21615    -0.95839     3.72959
  largest force 186.4 meV/Å
point 11
DAV:  55    -0.421680896908E+03   -0.91768E-06   -0.19641E-06  4544   0.147E-02
   1 F= -.42168090E+03 E0= -.42167623E+03  d E =-.934312E-02  mag=     0.1351
  in kB      -7.94651    -7.78017  -127.83009     0.11872    -0.96238     2.86653
  largest force 85.9 meV/Å
point 12
DAV:  63    -0.421740916641E+03    0.16817E-05   -0.16318E-05  7128   0.292E-02
   1 F= -.42174092E+03 E0= -.42173614E+03  d E =-.956083E-02  mag=     0.1841
  in kB      -7.51757    -7.51928  -122.74901    -0.49007    -0.81235     2.61645
  largest force 162.1 meV/Å
point 13
DAV:   7    -0.421706837194E+03    0.43696E-05   -0.33068E-06  4592   0.217E-02
   1 F= -.42170684E+03 E0= -.42170226E+03  d E =-.914966E-02  mag=    -0.5392
  in kB      -6.99164    -7.83722  -124.20969    -0.23504    -1.35457     2.54423
  largest force 238.4 meV/Å
point 14
DAV:  36    -0.421786156285E+03   -0.90210E-06   -0.91705E-07  4176   0.129E-02
   1 F= -.42178616E+03 E0= -.42178151E+03  d E =-.929201E-02  mag=    -0.4945
  in kB      -7.36992    -8.26999  -120.26744    -0.38207     0.14168    -0.54296
  largest force 106.6 meV/Å
point 15
DAV:  79    -0.421815972847E+03   -0.33706E-06   -0.96825E-07  4035   0.110E-02
   1 F= -.42181597E+03 E0= -.42181092E+03  d E =-.100961E-01  mag=    -0.5688
  in kB      -8.17751    -7.53093  -115.51455     0.13504    -0.30780    -1.13050
  largest force 80.4 meV/Å
point 16
DAV:  47    -0.421848942868E+03    0.39896E-06   -0.78225E-07  4032   0.125E-02
   1 F= -.42184894E+03 E0= -.42184372E+03  d E =-.104522E-01  mag=    -1.0200
  in kB      -9.32760    -7.87879  -112.48397    -0.22298     0.37200    -0.04774
  largest force 165.2 meV/Å
point 17
DAV:   7    -0.421849361295E+03    0.95321E-05   -0.34541E-06  4392   0.181E-02
   1 F= -.42184936E+03 E0= -.42184434E+03  d E =-.100468E-01  mag=     0.1076
  in kB      -9.24837    -7.83339  -112.38143    -0.40839     0.45000    -0.02245
  largest force 161.3 meV/Å
point 18
DAV:  26    -0.421859773534E+03   -0.16242E-05   -0.52392E-06  5144   0.156E-02
   1 F= -.42185977E+03 E0= -.42185463E+03  d E =-.102804E-01  mag=     0.1304
  in kB      -8.01810    -8.19097  -113.27728     0.20472    -0.28351    -0.08508
  largest force 62.6 meV/Å
point 19
DAV:  22    -0.421862360629E+03   -0.19802E-06   -0.31997E-06  4896   0.184E-02
   1 F= -.42186236E+03 E0= -.42185724E+03  d E =-.102436E-01  mag=     0.1445
  in kB      -7.74477    -7.80008  -113.22014     0.14907    -0.22558     0.19633
  largest force 37.1 meV/Å
point 20
DAV:  20    -0.421860990845E+03    0.25521E-06   -0.22773E-06  4648   0.165E-02
   1 F= -.42186099E+03 E0= -.42185584E+03  d E =-.102992E-01  mag=     0.1567
  in kB      -7.86916    -7.81991  -113.48939    -0.10584    -0.40546     0.19886
  largest force 42.6 meV/Å
point 21
DAV:  19    -0.421862365525E+03   -0.71871E-06   -0.20132E-06  4600   0.178E-02
   1 F= -.42186237E+03 E0= -.42185723E+03  d E =-.102633E-01  mag=     0.1442
  in kB      -7.77750    -7.82349  -113.30705     0.09827    -0.23372     0.21676
  largest force 39.6 meV/Å
```

The last point's cell, positions and forces are:

```
  volume of cell :      455.54
      direct lattice vectors                 reciprocal lattice vectors
     4.346649798 -0.006186930 -0.435679499     0.232993934  0.001008011  0.029234332
    -0.033910053  4.634504831  0.110459355     0.000344567  0.215766398  0.000373621
    -2.873257937 -0.035066398 22.900712276     0.004430981 -0.001021551  0.044221137

 POSITION                                       TOTAL-FORCE (eV/Angst)
 -----------------------------------------------------------------------------------
      1.12483      3.79761     21.22340         0.000225     -0.001776      0.002914
     -0.98127      0.86319     21.32550         0.000464     -0.001303     -0.004007
      0.49071      3.23824      6.01813        -0.005656      0.006678      0.005481
      2.58008      1.64679      5.80019         0.005297     -0.005643      0.007329
      1.38746      0.85379     18.02864        -0.000864     -0.004600     -0.007975
     -0.95096      3.84744     18.42779         0.001222      0.001403     -0.001978
      0.31700      0.97645      4.76520        -0.002647     -0.002449      0.002420
      2.58409      4.01232      4.54523        -0.001442     -0.000254      0.005157
     -0.88087      1.55303     17.05199        -0.003952      0.000397     -0.013223
      1.15164      3.16713     16.91628         0.002718      0.005977     -0.005465
      2.71062      3.89707      7.26089         0.001118      0.007420     -0.004504
      1.39188      0.75516     14.79288         0.004673     -0.005186      0.004801
      0.09098      2.35029     12.99655        -0.001014      0.001902      0.005429
      2.37237      3.87505     12.56176         0.000718     -0.004421     -0.003365
     -0.73778      3.87345     10.37613        -0.007662     -0.007893      0.000342
      1.52734      2.42441      9.89472         0.000185      0.007641     -0.019595
     -0.65216      1.55338     19.98526        -0.000574     -0.000019     -0.003705
      2.35477      1.80091      2.82328        -0.005587     -0.002908      0.013378
      2.33521      1.60428     -0.17683         0.000057      0.001961     -0.000061
     -2.48433      0.56043     21.53021        -0.002941     -0.002287      0.022109
      1.34521      3.08468     19.87000         0.001004     -0.001739      0.004349
      0.23213      3.25445      3.10419         0.006588      0.002684      0.006185
     -1.05877      3.87553     15.72672        -0.016538      0.002448      0.000441
      0.31012      0.81238      8.03645        -0.001081      0.000660     -0.019627
      0.12557      3.11381      0.15081         0.001564      0.001377     -0.003912
     -0.36574      4.08460     21.45256         0.002576     -0.001921     -0.004121
     -2.00262      0.02018     16.88726         0.014041      0.004851      0.012649
     -0.62790      0.10562      6.34040         0.000807     -0.009289      0.000233
      1.43174      2.49012      4.53007         0.001652      0.001191     -0.015513
      0.24229      2.34039     18.39441         0.002290      0.001582      0.010961
     -1.36189      2.27703     11.65701         0.002180      0.006219     -0.001111
      3.42963      2.43325      1.27667         0.001014      0.000895     -0.009971
      1.30086      0.81218     12.64543        -0.006176      0.000380     -0.024997
      0.35260      0.85114     10.16876         0.005741     -0.003978      0.038956
 -----------------------------------------------------------------------------------
    total drift:                                0.014385     -0.021885      0.114353
```

Its bands cross the Fermi level, so it has no gap.

The table follows the longest of each kind of bond that the unstrained crystal has, which are the contacts within 1.2 times an atom's nearest distance and under 1 Å longer than the sum of the covalent radii, or else under 1.1 times that sum, counting only a cation's distances to anions. Together, the steps are:

| strain (%) | stress (GPa) | energy (meV/atom) | volume (Å³/atom) | space group | gap on the mesh (eV) | cell's moment (μB) | largest atom's moment (μB) | longest Be–F (Å) | longest Cr–F (Å) | longest Pt–F (Å) |
| --- | --- | --- | --- | --- | --- | --- | --- | --- | --- | --- |
| 0.00 | 0.054 | 0.00 | 11.958 | P1 | 0.104 | 0.00 | 2.42 | 1.554 | 1.934 | 2.179 |
| 4.00 | 3.471 | 5.02 | 12.154 | P1 | 0.062 | 0.01 | 2.42 | 1.562 | 1.944 | 2.171 |
| 8.17 | 7.515 | 21.43 | 12.336 | P1 | 0.032 | 0.01 | 2.44 | 1.581 | 1.955 | 2.180 |
| 12.50 | 11.712 | 50.63 | 12.528 | P1 | none | 0.00 | 2.44 | 1.606 | 1.981 | 2.236 |
| 17.00 | 15.878 | 93.25 | 12.739 | P1 | none | 0.00 | 2.44 | 1.639 | 2.027 | 2.339 |
| 21.91 | 10.596 | 126.22 | 13.398 | P1 | none | 0.15 | 2.32 | 1.640 | 2.063 | 4.166 |

In the relaxed steps the other five stresses stay within 0.035 GPa of the unstrained cell's. The first step's rise in stress over its strain is 85.4 GPa, where the elastic tensor, calculated separately, gives 76.5 for a very small one. The work of a step is the mean of stress times volume at its two ends, times its logarithmic strain, summed over the components. Up to step 4 that comes to 93.5 meV per atom, against a rise in energy of 93.2.

The highest stress is 15.88 GPa, at step 4, so the peak lies at a strain between 12.5 and 21.9%. The curve doesn't bend steadily downwards before it, so the steps set no upper limit, and the strength is at least that. At step 5 the bond that has stretched most in proportion, which need not be the longest, is Pt–F, from 2.12 Å at rest to 4.17.

### The shear on (0 0 −1) along [1 0 0]

In Cartesian axes the plane's normal is (0.00, 0.00, -1.00), and the side that it faces slides along (1.00, 0.00, 0.00). Each step adds a strain of 5.3% to the last cell.

Step 1:

```
point 1
DAV:  28    -0.425712961753E+03   -0.71358E-06   -0.78957E-06  6672   0.273E-02
   1 F= -.42571296E+03 E0= -.42571245E+03  d E =-.101533E-02  mag=    -0.0134
  in kB       2.35004   -12.45688     9.64236    -0.10639     6.05726    64.70333
  largest force 870.4 meV/Å
point 2
DAV:  21    -0.425980003106E+03   -0.69872E-06   -0.48997E-06  5488   0.212E-02
   1 F= -.42598000E+03 E0= -.42597922E+03  d E =-.155689E-02  mag=    -0.0042
  in kB      -7.05997    -8.73237    -4.95007     0.74555     1.75154    29.03679
  largest force 94.7 meV/Å
point 3
DAV:  16    -0.426017347578E+03   -0.14488E-05   -0.22628E-06  4944   0.220E-02
   1 F= -.42601735E+03 E0= -.42601690E+03  d E =-.888652E-03  mag=     0.0075
  in kB      -9.78763    -8.95295    -9.91729    -0.18723     0.61363    20.27794
  largest force 212.7 meV/Å
point 4
DAV:  15    -0.426034121385E+03   -0.14575E-05   -0.39791E-06  6264   0.364E-02
   1 F= -.42603412E+03 E0= -.42603394E+03  d E =-.366597E-03  mag=     0.0008
  in kB     -12.58391    -9.12521   -12.93852    -1.66677    -0.09703    12.80746
  largest force 328.4 meV/Å
point 5
DAV:  16    -0.426047300552E+03    0.20904E-06   -0.27737E-06  4888   0.227E-02
   1 F= -.42604730E+03 E0= -.42604728E+03  d E =-.333740E-04  mag=     0.0000
  in kB     -12.66383   -10.71446   -15.26750    -2.03562    -0.91707     9.89651
  largest force 483.4 meV/Å
point 6
DAV:  14    -0.426059924201E+03   -0.53822E-06   -0.93608E-06  7152   0.265E-02
   1 F= -.42605992E+03 E0= -.42605957E+03  d E =-.704844E-03  mag=     0.0037
  in kB      -8.18649    -8.49829    -8.56979     0.99524     0.04552    13.57231
  largest force 206.9 meV/Å
point 7
DAV:  14    -0.426073791341E+03   -0.33375E-06   -0.99469E-06  8216   0.250E-02
   1 F= -.42607379E+03 E0= -.42607347E+03  d E =-.648135E-03  mag=     0.0024
  in kB      -9.56446    -9.18976    -9.08790    -0.48045    -0.18834    13.17413
  largest force 167.4 meV/Å
point 8
DAV:  12    -0.426078194626E+03   -0.11614E-05   -0.16475E-06  5048   0.201E-02
   1 F= -.42607819E+03 E0= -.42607797E+03  d E =-.457524E-03  mag=     0.0014
  in kB     -10.03880    -9.25231   -10.06213    -0.30966    -0.19135    11.34672
  largest force 160.8 meV/Å
point 9
DAV:  14    -0.426081722778E+03   -0.55552E-06   -0.27540E-06  4656   0.218E-02
   1 F= -.42608172E+03 E0= -.42608156E+03  d E =-.318190E-03  mag=     0.0009
  in kB      -9.41913    -9.24197   -10.17695    -0.26778    -0.56218     8.57353
  largest force 136.8 meV/Å
point 10
DAV:  12    -0.426082130793E+03   -0.81422E-06   -0.45791E-06  6256   0.304E-02
   1 F= -.42608213E+03 E0= -.42608189E+03  d E =-.472531E-03  mag=     0.0022
  in kB      -9.04528    -8.70512    -9.39910     0.23825    -0.03374     7.32058
  largest force 61.7 meV/Å
point 11
DAV:  14    -0.426081240305E+03   -0.89442E-06   -0.17387E-06  4512   0.177E-02
   1 F= -.42608124E+03 E0= -.42608091E+03  d E =-.660797E-03  mag=     0.0047
  in kB      -7.35385    -7.49439    -6.68424     1.19396     0.55064     9.06106
  largest force 178.5 meV/Å
point 12
DAV:  11    -0.426083178823E+03   -0.47273E-06   -0.35711E-06  5560   0.201E-02
   1 F= -.42608318E+03 E0= -.42608295E+03  d E =-.464477E-03  mag=     0.0022
  in kB      -8.71283    -8.55012    -8.95222     0.23796    -0.08690     8.74046
  largest force 36.5 meV/Å
point 13
DAV:  11    -0.426083027267E+03    0.11662E-06   -0.16226E-06  4504   0.236E-02
   1 F= -.42608303E+03 E0= -.42608274E+03  d E =-.583931E-03  mag=     0.0034
  in kB      -8.75261    -8.84378    -8.50383     0.33209    -0.06097     8.91525
  largest force 27.5 meV/Å
point 14
DAV:   9    -0.426083198135E+03   -0.17008E-06   -0.12906E-05  8472   0.253E-02
   1 F= -.42608320E+03 E0= -.42608292E+03  d E =-.548613E-03  mag=     0.0030
  in kB      -8.97168    -8.97035    -8.90556     0.13334    -0.21275     8.64884
  largest force 20.6 meV/Å
point 15
DAV:   8    -0.426083298983E+03    0.65372E-06   -0.34043E-06  5800   0.250E-02
   1 F= -.42608330E+03 E0= -.42608303E+03  d E =-.529633E-03  mag=     0.0027
  in kB      -8.80859    -8.56465    -8.71829     0.20770     0.06962     8.88795
  largest force 20.5 meV/Å
point 16
DAV:   9    -0.426083094404E+03   -0.10410E-05   -0.32449E-06  4992   0.210E-02
   1 F= -.42608309E+03 E0= -.42608282E+03  d E =-.541586E-03  mag=     0.0029
  in kB      -8.70263    -8.72122    -8.69031     0.17235    -0.14393     8.72684
  largest force 13.0 meV/Å
point 17
DAV:   8    -0.426083111610E+03   -0.14071E-05   -0.21250E-06  4472   0.254E-02
   1 F= -.42608311E+03 E0= -.42608285E+03  d E =-.532817E-03  mag=     0.0028
  in kB      -8.33557    -8.32097    -8.27156     0.28045    -0.01785     8.83544
  largest force 34.9 meV/Å
point 18
DAV:   7    -0.426083165287E+03   -0.96584E-06   -0.17605E-06  4720   0.177E-02
   1 F= -.42608317E+03 E0= -.42608290E+03  d E =-.536160E-03  mag=     0.0028
  in kB      -9.09349    -9.03963    -9.04939     0.19001    -0.05645     8.84336
  largest force 12.2 meV/Å
```

The last point's cell, positions and forces are:

```
  volume of cell :      407.36
      direct lattice vectors                 reciprocal lattice vectors
     4.484157294  0.002660389  0.005262289     0.222983749  0.000202853  0.020001849
    -0.015539315  4.818318832  0.124368771    -0.000122890  0.207546249 -0.000208325
    -1.691086585  0.017921721 18.852316551    -0.000061431 -0.001369240  0.053039670

 POSITION                                       TOTAL-FORCE (eV/Angst)
 -----------------------------------------------------------------------------------
      2.65474      4.06015     17.76778        -0.000617     -0.000338      0.000511
      0.43443      0.90073     17.67923        -0.000280     -0.000638     -0.000554
     -0.10985      3.62668      5.56209        -0.000884      0.000212     -0.001376
      2.10810      1.90530      5.50559        -0.000229      0.000885     -0.001565
      3.12706      0.95680     15.02387         0.001520     -0.002173      0.001223
      0.84247      4.05521     15.02771        -0.000106     -0.003219      0.002541
     -0.17060      1.23255      4.15332         0.000668      0.000640     -0.001636
      2.10788      4.32256      4.30582         0.001477     -0.000555     -0.000694
      0.85842      1.69735     13.73193         0.000375     -0.002839      0.001454
      3.05809      3.41256     13.76728        -0.001113     -0.002373      0.002186
      2.25828      4.44957      7.13838        -0.001212      0.001163      0.000360
      3.05722      1.03743     12.45926         0.001905     -0.001952      0.000972
      0.76998      2.03726     10.87908        -0.001293      0.000513      0.000086
      3.01069      3.62432     10.83861        -0.000832      0.002269      0.001720
     -0.06275      3.68008      8.47037         0.000735      0.002603     -0.000860
      2.19013      2.10804      8.35269         0.000290      0.001355      0.000399
      0.89588      1.71174     16.44357         0.000447     -0.000945      0.000017
      2.03353      1.97666      2.82558        -0.002920     -0.002557      0.002407
      2.40369      1.59533      0.16327        -0.006383     -0.007029     -0.006483
     -1.07938      0.59686     17.66201         0.001406     -0.000753      0.000282
     -1.46435      3.27484     16.47206         0.000433     -0.000810      0.000437
     -0.08688      3.65550      2.88163         0.003272      0.005006      0.004549
      0.68172      4.31766     12.22034         0.001144     -0.000510     -0.000347
     -0.09202      1.18425      6.72362        -0.000811     -0.000287     -0.001266
      0.24654      3.22528      0.17916         0.000464     -0.000542     -0.001932
      1.13983      4.34094     17.79474         0.000668     -0.002292      0.000060
     -0.27045      0.14316     13.64201         0.000073      0.001150     -0.001945
      3.23869      0.35120      5.49437        -0.000494      0.000601      0.001427
      0.97969      2.77946      4.21290        -0.000393     -0.002229      0.000119
      1.97569      2.50254     15.07274        -0.000233      0.000563      0.000063
     -0.76150      1.96537      9.60922        -0.004294      0.003892      0.001926
      3.39241      2.62869      1.52593         0.011300     -0.000124     -0.002907
      2.02114      0.45592     10.72533         0.000479      0.000034     -0.002085
      0.94655      0.51630      8.42116        -0.004559      0.011278      0.000910
 -----------------------------------------------------------------------------------
    total drift:                                0.008285      0.007074     -0.008355
```

The levels, in eV, are:

```
on the mesh  k = 0.5000 0.5000 0.0000  spin 2  highest filled 2.5046  lowest empty 2.7360
on the mesh  k = 0.2500 0.5000 0.0000  spin 2  highest filled 2.4809  lowest empty 2.5834
```

The gap is 2.5834 − 2.5046 = 0.0788 eV.

Step 2:

```
point 1
DAV:  32    -0.425861110450E+03   -0.26701E-06   -0.12440E-06  4616   0.132E-02
   1 F= -.42586111E+03 E0= -.42586007E+03  d E =-.207240E-02  mag=     0.0125
  in kB      -8.70517    -9.58889    -9.49843     0.71757    -0.53660    23.25213
  largest force 92.6 meV/Å
point 2
DAV:  16    -0.425869998745E+03   -0.70932E-06   -0.19215E-06  4968   0.155E-02
   1 F= -.42587000E+03 E0= -.42586897E+03  d E =-.206247E-02  mag=     0.0046
  in kB      -8.94970    -8.90152    -9.03837    -0.16619    -0.42277    24.83842
  largest force 35.1 meV/Å
point 3
DAV:  11    -0.425870558932E+03   -0.71763E-06   -0.32916E-06  5328   0.292E-02
   1 F= -.42587056E+03 E0= -.42586951E+03  d E =-.210532E-02  mag=     0.0038
  in kB      -8.97727    -8.79435    -8.67253    -0.08670    -0.23938    25.24579
  largest force 19.7 meV/Å
point 4
DAV:  10    -0.425870889610E+03   -0.35216E-08   -0.15938E-05  9848   0.279E-02
   1 F= -.42587089E+03 E0= -.42586982E+03  d E =-.214313E-02  mag=     0.0036
  in kB      -8.91051    -8.81509    -8.67294     0.09071    -0.09150    25.12780
  largest force 13.1 meV/Å
point 5
DAV:   9    -0.425870742953E+03    0.46806E-06   -0.30279E-06  5032   0.237E-02
   1 F= -.42587074E+03 E0= -.42586968E+03  d E =-.213000E-02  mag=     0.0036
  in kB      -8.91846    -8.81208    -8.78846     0.08290    -0.04611    25.09578
  largest force 14.2 meV/Å
point 6
DAV:   8    -0.425870803922E+03   -0.86761E-06   -0.27400E-06  5360   0.212E-02
   1 F= -.42587080E+03 E0= -.42586974E+03  d E =-.212095E-02  mag=     0.0036
  in kB      -8.89554    -8.82573    -8.79401     0.04439    -0.07784    25.16054
  largest force 5.8 meV/Å
point 7
DAV:  69    -0.425831781586E+03    0.12099E-05   -0.75758E-07  4056   0.143E-02
   1 F= -.42583178E+03 E0= -.42583054E+03  d E =-.248559E-02  mag=    -0.0381
  in kB      -9.74359    -9.18508    -9.74225    -1.23938    -1.15670    28.18304
  largest force 153.1 meV/Å
point 8
DAV:  17    -0.425870358547E+03   -0.74289E-06   -0.43013E-06  5520   0.209E-02
   1 F= -.42587036E+03 E0= -.42586912E+03  d E =-.247310E-02  mag=    -0.0412
  in kB      -8.95292    -8.85490    -8.76726     0.05651    -0.11183    25.39900
  largest force 13.2 meV/Å
point 9
DAV:   9    -0.425870433697E+03   -0.12799E-05   -0.23298E-06  4664   0.228E-02
   1 F= -.42587043E+03 E0= -.42586921E+03  d E =-.244461E-02  mag=    -0.0341
  in kB      -8.86612    -8.70489    -8.65414     0.06747    -0.10535    25.25306
  largest force 7.0 meV/Å
```

The last point's cell, positions and forces are:

```
  volume of cell :      403.75
      direct lattice vectors                 reciprocal lattice vectors
     4.467510561  0.006951089  0.005269146     0.223801282 -0.000443700  0.031977485
    -0.017990091  4.807774053  0.192617199    -0.000320077  0.208122493 -0.003175635
    -2.686469642  0.282815863 18.805757772    -0.000059428 -0.002131562  0.053198770

 POSITION                                       TOTAL-FORCE (eV/Angst)
 -----------------------------------------------------------------------------------
      1.82627      4.13117     17.82387        -0.000274      0.000275      0.002203
     -0.37912      0.99070     17.65711         0.000190     -0.000050      0.002227
     -0.52094      3.86037      5.53705        -0.001190      0.000518      0.001809
      1.69082      2.16092      5.46627        -0.000116     -0.000648      0.001294
     -2.00460      1.03803     15.02718         0.000450     -0.000082     -0.001138
      0.19615      4.15027     15.08877        -0.001428     -0.000116      0.000034
     -0.56133      1.48579      4.13157        -0.000615     -0.000776      0.003306
      1.69148      4.59229      4.28517         0.001337      0.001097      0.000813
      0.21711      1.81506     13.75000        -0.000098     -0.000248     -0.000836
      2.41254      3.51334     13.83771        -0.000954      0.001444     -0.000959
      1.78284      4.67479      7.13427        -0.001148     -0.000938      0.001766
      2.43015      1.17936     12.46892        -0.000452      0.000112     -0.001767
      0.22429      2.17606     10.89036         0.001309     -0.001243      0.000641
      2.44251      3.74437     10.86196         0.001185     -0.002098     -0.000622
     -0.56976      3.83459      8.48865        -0.000501     -0.001932      0.000959
      1.66229      2.28756      8.33996        -0.001181     -0.001275     -0.000749
      0.16146      1.82468     16.46925         0.000885      0.000763     -0.001361
      1.65225      2.27763      2.75268         0.000512      0.001193     -0.000070
      2.55803      1.32155      0.25018         0.000983      0.000736      0.000235
     -1.89306      0.67535     17.65653        -0.000767     -0.000242     -0.000844
     -2.16968      3.33141     16.57170         0.000057     -0.000414     -0.001703
      3.96788      3.93753      2.86154         0.001056     -0.000981      0.000138
      0.08270      4.45837     12.28179         0.001304      0.000184     -0.001483
     -0.53630      1.41554      6.68983         0.000667      0.000230      0.002063
      0.28373      3.02534      0.32516        -0.002150     -0.000367     -0.000970
      0.31201      4.41438     17.77046        -0.000080      0.001122     -0.001802
     -0.89797      0.25531     13.63548        -0.001497      0.001045      0.003159
      2.80147      0.59499      5.44589         0.001949     -0.003598     -0.002557
      0.58282      3.04540      4.17719        -0.000384     -0.005252     -0.004670
      1.30859      2.58907     15.11892        -0.001474      0.002131      0.002302
     -1.28971      2.11522      9.60673         0.000894      0.005035      0.000247
      3.20987      2.66817      1.54825        -0.000123     -0.001794     -0.001670
      1.46239      0.59412     10.70674         0.000708      0.003499      0.002807
      0.43456      0.68876      8.39196         0.000943      0.002672     -0.002803
 -----------------------------------------------------------------------------------
    total drift:                               -0.000050      0.003398      0.000634
```

The levels, in eV, are:

```
on the mesh  k = 0.0000 0.5000 0.0000  spin 1  highest filled 2.6386  lowest empty 2.7046
on the mesh  k = 0.2500 0.5000 0.0000  spin 1  highest filled 2.5724  lowest empty 2.6624
```

The gap is 2.6624 − 2.6386 = 0.0238 eV.

Step 3:

```
point 1
DAV:  44    -0.425378936636E+03    0.10911E-05   -0.60884E-07  4280   0.104E-02
   1 F= -.42537894E+03 E0= -.42537740E+03  d E =-.308319E-02  mag=    -0.0156
  in kB      -9.06942    -9.33779   -10.22480     0.63185     0.29581    46.67953
  largest force 83.2 meV/Å
point 2
DAV:  20    -0.425384603000E+03   -0.30066E-06   -0.20260E-06  5024   0.153E-02
   1 F= -.42538460E+03 E0= -.42538315E+03  d E =-.289805E-02  mag=    -0.0002
  in kB      -8.65580    -8.80385    -8.08530    -0.25107    -0.16760    48.23670
  largest force 57.2 meV/Å
point 3
DAV:   9    -0.425385890288E+03   -0.30717E-06   -0.35525E-06  6384   0.218E-02
   1 F= -.42538589E+03 E0= -.42538442E+03  d E =-.294531E-02  mag=    -0.0002
  in kB      -9.28961    -8.87009    -8.60535     0.03095    -0.14077    48.14145
  largest force 29.2 meV/Å
point 4
DAV:  15    -0.425383905042E+03   -0.72023E-06   -0.28913E-06  5064   0.162E-02
   1 F= -.42538391E+03 E0= -.42538243E+03  d E =-.295303E-02  mag=    -0.0000
  in kB      -8.58144    -8.51910    -8.49263     0.31972    -0.10918    47.20902
  largest force 32.0 meV/Å
point 5
DAV:  13    -0.425386015694E+03   -0.12216E-05   -0.21584E-06  4776   0.189E-02
   1 F= -.42538602E+03 E0= -.42538454E+03  d E =-.295784E-02  mag=    -0.0001
  in kB      -8.76250    -8.72954    -8.52432     0.11412    -0.10420    47.67955
  largest force 4.6 meV/Å
```

The last point's cell, positions and forces are:

```
  volume of cell :      401.20
      direct lattice vectors                 reciprocal lattice vectors
     4.438265520  0.010010612  0.005269670     0.225263022 -0.000818242  0.043852576
    -0.025256088  4.802444285  0.219344525    -0.000464958  0.208422753 -0.004332922
    -3.665485544  0.383408816 18.836112930    -0.000057606 -0.002426832  0.053127698

 POSITION                                       TOTAL-FORCE (eV/Angst)
 -----------------------------------------------------------------------------------
      0.89774      4.17011     17.90363        -0.000473      0.000838     -0.001732
     -1.27245      1.04958     17.67447        -0.000147      0.000134     -0.001677
     -0.85692      3.95798      5.50433        -0.001796     -0.001826      0.000348
      1.34564      2.27813      5.44997        -0.002277     -0.001235      0.000354
     -2.68550      1.05067     15.07924         0.001735      0.000251      0.000495
     -0.48344      4.18155     15.17696         0.000073      0.000735      0.000599
      3.57006      1.59849      4.13237        -0.000341     -0.001760      0.000237
      1.35010      4.71431      4.25247        -0.000582     -0.001997     -0.001112
     -0.45556      1.85566     13.80557        -0.000460      0.001500     -0.002105
      1.72941      3.53156     13.94607        -0.000254      0.001797     -0.003593
      1.36152      4.78091      7.11939        -0.001815     -0.002133      0.002865
      1.77720      1.22927     12.52229         0.001458      0.001884     -0.002593
     -0.30255      2.20205     10.93401         0.000511      0.000216     -0.001314
      1.87865      3.74886     10.89180         0.000862      0.001954     -0.000469
     -1.04347      3.85571      8.52059         0.000154      0.001773     -0.000797
      1.15890      2.33804      8.34590         0.000982      0.000370      0.000636
     -0.63966      1.88256     16.52610         0.000843      0.000542      0.002827
      1.40287      2.41159      2.72370         0.000458     -0.001821     -0.000598
      2.59515      1.23419      0.27624        -0.001032      0.000443      0.002115
     -2.78939      0.72057     17.69256        -0.000792      0.002655      0.001072
     -2.94885      3.33682     16.72297         0.002562      0.003824      0.000116
      3.63661      4.06632      2.82567        -0.000691     -0.000548     -0.000896
     -0.53179      4.51354     12.36652         0.001089      0.002325     -0.003158
     -0.91040      1.51956      6.67914        -0.001138     -0.002888      0.001274
      0.22012      2.98234      0.41021        -0.001324     -0.002145      0.002151
     -0.60827      4.46173     17.78632         0.000069      0.000872      0.000477
     -1.54790      0.28398     13.68434         0.000211      0.001192      0.002089
      2.43139      0.69725      5.42372         0.001164      0.003403     -0.000327
      0.26808      3.15688      4.14920        -0.000608      0.000389      0.001866
      0.59550      2.60554     15.20504        -0.003676     -0.002814      0.000212
     -1.78972      2.14450      9.62986        -0.000611     -0.002804      0.000212
      3.02706      2.69832      1.54417         0.001320     -0.003346      0.001992
      0.91500      0.61512     10.72860         0.003468      0.001399      0.000403
     -0.04438      0.72855      8.39683         0.001057     -0.003182     -0.001967
 -----------------------------------------------------------------------------------
    total drift:                                0.009616     -0.010092      0.014824
```

Its bands cross the Fermi level, so it has no gap.

Step 4:

```
point 1
DAV:  37    -0.424590122144E+03   -0.12970E-05   -0.25980E-06  4824   0.198E-02
   1 F= -.42459012E+03 E0= -.42458787E+03  d E =-.450613E-02  mag=     0.0020
  in kB      -8.98206    -9.70501    -9.42626     0.47085     0.19488    69.97920
  largest force 67.6 meV/Å
point 2
DAV:  29    -0.424592499341E+03   -0.63221E-06   -0.13662E-06  4216   0.145E-02
   1 F= -.42459250E+03 E0= -.42459022E+03  d E =-.455447E-02  mag=     0.0014
  in kB      -8.94732    -8.91418    -8.63389     0.06547     0.01292    71.24984
  largest force 13.2 meV/Å
point 3
DAV:  11    -0.424592698852E+03    0.23482E-06   -0.28881E-06  5520   0.231E-02
   1 F= -.42459270E+03 E0= -.42459040E+03  d E =-.459379E-02  mag=     0.0006
  in kB      -9.06618    -8.90941    -8.48471     0.09612    -0.09298    71.18902
  largest force 24.7 meV/Å
point 4
DAV:  30    -0.424564940002E+03   -0.16588E-05   -0.22770E-06  5328   0.200E-02
   1 F= -.42456494E+03 E0= -.42456254E+03  d E =-.480015E-02  mag=     0.0052
  in kB     -10.72929    -9.02025    -9.90546     1.18984    -0.91839    69.61590
  largest force 137.1 meV/Å
point 5
DAV:  30    -0.424597180465E+03   -0.11356E-05   -0.25263E-06  5064   0.206E-02
   1 F= -.42459718E+03 E0= -.42459521E+03  d E =-.394603E-02  mag=     0.1217
  in kB      -9.24419    -8.66718    -8.62527     0.39349    -0.20056    70.74255
  largest force 62.7 meV/Å
point 6
DAV:  14    -0.424597911871E+03   -0.11942E-05   -0.19071E-06  4248   0.237E-02
   1 F= -.42459791E+03 E0= -.42459593E+03  d E =-.396438E-02  mag=     0.1249
  in kB      -9.23463    -8.81216    -8.74892     0.27196    -0.17421    70.70252
  largest force 36.7 meV/Å
point 7
DAV:  11    -0.424598056298E+03   -0.27661E-06   -0.51334E-06  6064   0.183E-02
   1 F= -.42459806E+03 E0= -.42459608E+03  d E =-.395142E-02  mag=     0.1308
  in kB      -9.09564    -9.32797    -9.23516    -0.01188     0.06608    70.58987
  largest force 64.4 meV/Å
point 8
DAV:  22    -0.424599072757E+03   -0.15993E-05   -0.19905E-06  4408   0.179E-02
   1 F= -.42459907E+03 E0= -.42459792E+03  d E =-.230296E-02  mag=     0.0037
  in kB      -9.26522    -9.23154    -9.19950    -0.01518     0.17054    70.65824
  largest force 32.2 meV/Å
point 9
DAV:  10    -0.424600296246E+03   -0.42159E-06   -0.61528E-06  5928   0.252E-02
   1 F= -.42460030E+03 E0= -.42459914E+03  d E =-.230769E-02  mag=     0.0000
  in kB      -8.78792    -8.60933    -8.32464     0.12218     0.05333    70.81547
  largest force 31.7 meV/Å
point 10
DAV:   8    -0.424600339778E+03   -0.76326E-06   -0.25155E-06  4760   0.249E-02
   1 F= -.42460034E+03 E0= -.42459919E+03  d E =-.230923E-02  mag=     0.0000
  in kB      -9.08483    -9.02199    -8.76293     0.09600     0.01661    70.76484
  largest force 17.9 meV/Å
```

The last point's cell, positions and forces are:

```
  volume of cell :      399.61
      direct lattice vectors                 reciprocal lattice vectors
     4.402092692  0.014840419  0.005254037     0.227102362 -0.001224736  0.055676732
    -0.031885389  4.806227738  0.235782690    -0.000696251  0.208305004 -0.005019397
    -4.632131200  0.440032643 18.903890931    -0.000054435 -0.002597787  0.052946294

 POSITION                                       TOTAL-FORCE (eV/Angst)
 -----------------------------------------------------------------------------------
     -0.05062      4.21474     17.99879        -0.000115     -0.001520     -0.005545
     -2.17650      1.11212     17.70816         0.001190     -0.000990     -0.004198
     -1.17449      3.99447      5.48004         0.004573      0.001291     -0.006459
      1.01912      2.33349      5.44795         0.001215      0.001913     -0.008731
     -3.37295      1.06413     15.15767        -0.007813     -0.001138      0.001997
     -1.16681      4.22367     15.28810         0.007706      0.001441     -0.002481
      3.25024      1.63980      4.13531         0.006840      0.004405     -0.005640
      1.02498      4.77484      4.23167         0.005733     -0.001449     -0.008430
     -1.13470      1.89790     13.88791        -0.001333     -0.001277      0.000744
     -3.36519      3.54043     14.07548         0.000753     -0.003068      0.006343
      0.96425      4.84920      7.11469         0.005137      0.002746     -0.011904
      1.11720      1.27459     12.59707         0.001909      0.000214      0.004829
     -0.81758      2.21441     10.99432         0.000055     -0.000411      0.000386
      1.32778      3.74723     10.92759        -0.001079     -0.000713      0.001437
     -1.50347      3.85269      8.57092         0.004489     -0.003306     -0.000854
      0.66632      2.35690      8.36337         0.001321      0.001327     -0.001125
     -1.45637      1.95127     16.60577        -0.005370     -0.000045      0.005874
      1.18926      2.47877      2.71595         0.005241      0.001090     -0.002550
      2.60495      1.20244      0.27506         0.003774      0.001172      0.006829
     -3.69689      0.75961     17.74526         0.000537     -0.002769      0.006323
     -3.74691      3.34037     16.90526        -0.006417      0.001087      0.008877
      3.32763      4.14147      2.79996         0.000300      0.007228     -0.000612
     -1.15231      4.56868     12.47595        -0.005077     -0.000291      0.006391
     -1.25925      1.56391      6.68040        -0.004367      0.001890     -0.007711
      0.13084      2.99247      0.46422         0.009382      0.003130      0.003535
     -1.54107      4.52396     17.81545        -0.000198     -0.000001      0.006815
     -2.23366      5.11701     13.99926        -0.009185      0.005598     -0.012250
      2.07986      0.73789      5.41313        -0.005626     -0.003578      0.016643
     -0.02813      3.20434      4.13343        -0.000033      0.003936      0.009680
     -0.12867      2.62814     15.31783        -0.006467      0.001634     -0.009236
     -2.27529      2.15430      9.66867        -0.003147     -0.007431     -0.001652
      2.84777      2.72166      1.53144        -0.005950     -0.002254      0.000209
      0.37810      0.61966     10.77277        -0.002144     -0.004412     -0.005160
     -0.51025      0.73543      8.42298         0.004168     -0.005446      0.007628
 -----------------------------------------------------------------------------------
    total drift:                               -0.008390      0.018896     -0.013221
```

Its bands cross the Fermi level, so it has no gap.

Step 5:

```
point 1
DAV:  50    -0.423510431398E+03   -0.11150E-05   -0.17905E-06  4632   0.117E-02
   1 F= -.42351043E+03 E0= -.42350798E+03  d E =-.489375E-02  mag=     0.0087
  in kB      -9.35908    -9.19355    -8.76981     0.19417     0.13865    90.18751
  largest force 132.3 meV/Å
point 2
DAV:  38    -0.423514525636E+03    0.73518E-06   -0.10680E-06  4272   0.127E-02
   1 F= -.42351453E+03 E0= -.42351211E+03  d E =-.483986E-02  mag=     0.0060
  in kB      -9.14356    -8.90946    -8.63158     0.18348     0.00354    91.42014
  largest force 21.2 meV/Å
point 3
DAV:  13    -0.423514691636E+03   -0.94205E-06   -0.14490E-05  6800   0.258E-02
   1 F= -.42351469E+03 E0= -.42351227E+03  d E =-.485083E-02  mag=     0.0016
  in kB      -9.82630    -9.44004    -9.44723     0.30190    -0.02345    91.05801
  largest force 16.1 meV/Å
point 4
DAV:  31    -0.423490192853E+03   -0.11802E-05   -0.34959E-06  5776   0.174E-02
   1 F= -.42349019E+03 E0= -.42348891E+03  d E =-.256266E-02  mag=    -0.2345
  in kB      -7.86505    -7.29471    -6.67846     0.30901    -1.57567    86.67975
  largest force 204.5 meV/Å
point 5
DAV:  18    -0.423531598344E+03   -0.15774E-05   -0.11174E-05  7480   0.337E-02
   1 F= -.42353160E+03 E0= -.42353019E+03  d E =-.282462E-02  mag=    -0.2126
  in kB      -8.98170    -8.30564    -8.01339     0.23670    -0.28557    89.76421
  largest force 81.6 meV/Å
point 6
DAV:  15    -0.423532961092E+03   -0.13642E-05   -0.26191E-06  4720   0.198E-02
   1 F= -.42353296E+03 E0= -.42353173E+03  d E =-.246903E-02  mag=    -0.2285
  in kB      -8.89653    -8.33385    -8.31701     0.25235    -0.24483    88.64174
  largest force 48.0 meV/Å
point 7
DAV:  15    -0.423534141522E+03   -0.15567E-05   -0.17339E-06  4664   0.219E-02
   1 F= -.42353414E+03 E0= -.42353324E+03  d E =-.179943E-02  mag=    -0.2466
  in kB      -9.09661    -9.14519    -8.74028     0.15609    -0.07435    87.35115
  largest force 57.2 meV/Å
point 8
DAV:  10    -0.423534378668E+03    0.13780E-05   -0.15483E-06  4416   0.212E-02
   1 F= -.42353438E+03 E0= -.42353338E+03  d E =-.199830E-02  mag=    -0.2404
  in kB      -9.11736    -8.89718    -8.78038     0.21827    -0.06081    87.73271
  largest force 11.2 meV/Å
point 9
DAV:  15    -0.423533455855E+03    0.58273E-06   -0.60903E-06  5624   0.310E-02
   1 F= -.42353346E+03 E0= -.42353231E+03  d E =-.230093E-02  mag=    -0.2312
  in kB      -9.19469    -8.88929    -8.87441     0.27463     0.01825    88.51932
  largest force 44.6 meV/Å
point 10
DAV:  14    -0.423534294718E+03   -0.49954E-06   -0.18666E-06  4416   0.196E-02
   1 F= -.42353429E+03 E0= -.42353325E+03  d E =-.209319E-02  mag=    -0.2387
  in kB      -9.16182    -8.91757    -8.83269     0.23501    -0.02152    87.91692
  largest force 11.6 meV/Å
point 11
DAV:  10    -0.423533975676E+03   -0.11469E-05   -0.27459E-06  4512   0.208E-02
   1 F= -.42353398E+03 E0= -.42353287E+03  d E =-.221349E-02  mag=    -0.2320
  in kB      -8.97325    -8.64770    -8.43065     0.23369    -0.06910    88.11834
  largest force 18.5 meV/Å
```

The last point's cell, positions and forces are:

```
  volume of cell :      400.71
      direct lattice vectors                 reciprocal lattice vectors
     4.365595378  0.019845791  0.005222344     0.228990551 -0.001541443  0.067115196
    -0.039082072  4.810996601  0.243839035    -0.000939805  0.208115536 -0.005248805
    -5.593830236  0.456354865 19.096088387    -0.000050623 -0.002657018  0.052415413

 POSITION                                       TOTAL-FORCE (eV/Angst)
 -----------------------------------------------------------------------------------
     -1.00436      4.24110     18.19039         0.002954      0.001036     -0.010499
     -3.08887      1.15382     17.86469        -0.000288      0.001462     -0.012985
     -1.39203      4.00802      5.45698         0.009380      0.000966     -0.004835
      0.79563      2.37244      5.44941         0.004341      0.007767     -0.006115
     -4.13825      1.06321     15.34529        -0.009283     -0.000222      0.005323
     -1.92070      4.25448     15.50718        -0.007666     -0.004598      0.003986
      3.03643      1.66813      4.14666         0.012150      0.010016     -0.007794
      0.81117      4.81286      4.19337         0.003721      0.002724     -0.002033
     -1.89160      1.92363     14.07942        -0.006089     -0.005499      0.001636
     -4.09364      3.53750     14.31122        -0.011168     -0.007473      0.004454
      0.67291      4.88397      7.05431         0.002028      0.008593     -0.010129
      0.38354      1.28541     12.76539        -0.005592     -0.003938      0.003539
     -1.38181      2.19681     11.14466        -0.001541     -0.000359     -0.000731
      0.73405      3.71731     11.03508        -0.000094     -0.002195     -0.002575
     -1.99907      3.82155      8.70897         0.003512      0.003183     -0.003485
      0.14441      2.34663      8.45303         0.001044      0.004233     -0.003062
     -2.32214      2.00297     16.79940        -0.009735     -0.007357      0.011399
      1.05632      2.50742      2.69715         0.005726      0.000223     -0.004281
      2.62249      1.19531      0.26761         0.000694      0.001728      0.012035
     -4.60961      0.77775     17.91739        -0.005654     -0.003228      0.009681
     -4.59444      3.32786     17.17748        -0.008019      0.000256      0.006710
      3.11512      4.18548      2.77196         0.001815      0.004444      0.003739
     -1.86321      4.59459     12.70407        -0.010002     -0.001629      0.009595
     -1.52904      1.56135      6.72465         0.003286      0.008945     -0.015826
      0.07867      3.02603      0.48696         0.005688     -0.000875      0.010468
     -2.47961      4.56747     17.96865        -0.003618     -0.005799      0.010967
     -2.97255      5.12873     14.19792         0.007689     -0.002603     -0.010463
      1.82485      0.75445      5.41187        -0.000216     -0.004378      0.016442
     -0.22637      3.23605      4.13323        -0.004312      0.001989      0.009136
     -0.92362      2.63874     15.53047         0.001549     -0.000584     -0.009715
     -2.80235      2.14513      9.78897         0.007410     -0.002303     -0.002811
      2.73229      2.73737      1.51586        -0.004012      0.003884      0.002770
     -0.20716      0.59615     10.90195         0.000614     -0.006243     -0.015943
     -1.00875      0.71303      8.53175         0.013688     -0.002170      0.001401
 -----------------------------------------------------------------------------------
    total drift:                                0.023106      0.021996     -0.011003
```

Its bands cross the Fermi level, so it has no gap.

Step 6:

```
point 1
DAV:  41    -0.421957463086E+03   -0.13357E-05   -0.71020E-07  4422   0.103E-02
   1 F= -.42195746E+03 E0= -.42195457E+03  d E =-.579108E-02  mag=     0.0106
  in kB     -10.58805    -6.85454    18.59702    -0.94152     0.16359   144.14339
  largest force 1066.4 meV/Å
point 2
DAV:  43    -0.422259961867E+03   -0.77995E-06   -0.22094E-06  4344   0.152E-02
   1 F= -.42225996E+03 E0= -.42225740E+03  d E =-.512451E-02  mag=     0.0075
  in kB      -8.36051    -5.82836     0.52761     0.54053     0.17328   104.71110
  largest force 154.8 meV/Å
point 3
DAV:  72    -0.422338962791E+03   -0.10407E-05   -0.55791E-07  3952   0.608E-03
   1 F= -.42233896E+03 E0= -.42233674E+03  d E =-.445025E-02  mag=     0.0054
  in kB      -6.72881    -6.48077    -4.88085     0.90731     0.49788    90.32162
  largest force 280.8 meV/Å
point 4
DAV:  20    -0.422450297290E+03    0.27345E-06   -0.14443E-05  7528   0.367E-02
   1 F= -.42245030E+03 E0= -.42244877E+03  d E =-.305144E-02  mag=     0.5011
  in kB      -6.45636    -8.48483   -12.05702     0.56829     1.51202    79.81461
  largest force 240.2 meV/Å
point 5
DAV:  18    -0.422550112658E+03   -0.90399E-06   -0.19343E-06  4568   0.169E-02
   1 F= -.42255011E+03 E0= -.42254855E+03  d E =-.312516E-02  mag=     0.4998
  in kB      -9.16946   -11.97679   -19.42396     0.14687     1.82612    71.03110
  largest force 347.9 meV/Å
point 6
DAV:  18    -0.422645164751E+03   -0.76024E-06   -0.38474E-06  5304   0.205E-02
   1 F= -.42264516E+03 E0= -.42264358E+03  d E =-.316869E-02  mag=     0.5000
  in kB     -18.29180   -20.41360   -25.51812    -2.39589     2.11781    71.53739
  largest force 912.5 meV/Å
point 7
DAV:  18    -0.422752846842E+03   -0.13471E-05   -0.57924E-06  5592   0.224E-02
   1 F= -.42275285E+03 E0= -.42275085E+03  d E =-.398797E-02  mag=     0.5000
  in kB     -16.14571   -18.90598   -29.02819    -1.18850     1.04843    64.95562
  largest force 428.4 meV/Å
point 8
DAV:  19    -0.422917821413E+03   -0.11575E-05   -0.28532E-06  4808   0.212E-02
   1 F= -.42291782E+03 E0= -.42291563E+03  d E =-.438769E-02  mag=     0.4999
  in kB     -13.98650   -17.48170   -25.47090     1.08728    -0.78499    61.28501
  largest force 880.1 meV/Å
point 9
DAV:  22    -0.423135720111E+03   -0.15040E-05   -0.40091E-06  5296   0.229E-02
   1 F= -.42313572E+03 E0= -.42313371E+03  d E =-.401951E-02  mag=     0.5004
  in kB     -12.60753   -14.76763   -22.70912     1.35938    -0.18818    60.76860
  largest force 699.0 meV/Å
point 10
DAV:  18    -0.423279265956E+03   -0.88757E-06   -0.81552E-06  6200   0.264E-02
   1 F= -.42327927E+03 E0= -.42327782E+03  d E =-.289441E-02  mag=     0.6112
  in kB      -3.53884    -2.62114     3.88478     1.90980     3.91850    60.44999
  largest force 477.4 meV/Å
point 11
DAV:  17    -0.423452274131E+03    0.15611E-05   -0.24339E-06  4928   0.308E-02
   1 F= -.42345227E+03 E0= -.42345075E+03  d E =-.304041E-02  mag=     0.6165
  in kB      -6.52279    -5.30163    -8.75821     1.25527     1.94723    56.40175
  largest force 576.9 meV/Å
point 12
DAV:  14    -0.423641082967E+03   -0.39137E-06   -0.72568E-06  6744   0.583E-02
   1 F= -.42364108E+03 E0= -.42363957E+03  d E =-.302609E-02  mag=     0.5820
  in kB      -7.77575    -6.41743   -13.81990     1.10687     0.33849    51.51174
  largest force 622.2 meV/Å
point 13
DAV:  18    -0.423840272346E+03   -0.62574E-06   -0.16779E-06  4464   0.233E-02
   1 F= -.42384027E+03 E0= -.42383892E+03  d E =-.270264E-02  mag=     0.5564
  in kB     -12.26688   -11.82554   -21.49951    -0.11781    -0.68633    44.33033
  largest force 574.1 meV/Å
point 14
DAV:  14    -0.424032196735E+03   -0.40827E-06   -0.12138E-05  7624   0.397E-02
   1 F= -.42403220E+03 E0= -.42403161E+03  d E =-.117562E-02  mag=     0.5008
  in kB     -12.74049   -12.34308   -21.96827    -0.19351    -1.04153    38.20453
  largest force 394.1 meV/Å
point 15
DAV:  15    -0.424217744786E+03    0.24294E-07   -0.57588E-06  6552   0.321E-02
   1 F= -.42421774E+03 E0= -.42421654E+03  d E =-.241221E-02  mag=     0.4057
  in kB      -6.52756    -7.54378   -12.08302     0.28714     0.11190    34.85408
  largest force 259.6 meV/Å
point 16
DAV:  16    -0.424327013148E+03    0.51492E-07   -0.34989E-06  5584   0.284E-02
   1 F= -.42432701E+03 E0= -.42432561E+03  d E =-.279810E-02  mag=     0.3512
  in kB      -7.88082    -8.82053   -14.95405    -1.28874    -0.97267    36.86363
  largest force 500.0 meV/Å
point 17
DAV:  19    -0.424326151464E+03   -0.14242E-05   -0.32220E-06  4976   0.243E-02
   1 F= -.42432615E+03 E0= -.42432414E+03  d E =-.401882E-02  mag=     0.2111
  in kB      -2.20464    -7.67391    -7.99372    -3.92224     3.15829    39.94030
  largest force 1254.1 meV/Å
point 18
DAV:  18    -0.424376259582E+03   -0.16681E-05   -0.34787E-06  5448   0.365E-02
   1 F= -.42437626E+03 E0= -.42437494E+03  d E =-.263149E-02  mag=     0.3435
  in kB      -8.21736    -8.67963   -12.03604     1.00460    -0.71014    37.94367
  largest force 178.7 meV/Å
```

The last point's cell, positions and forces are:

```
  volume of cell :      401.88
      direct lattice vectors                 reciprocal lattice vectors
     4.436646349  0.024957595  0.005902277     0.225312165 -0.004236789  0.080535754
    -0.047956402  4.824308318  0.387961051    -0.001155580  0.208224114 -0.011838159
    -6.719141387  1.034522250 18.852339076    -0.000046760 -0.004283704  0.053262218

 POSITION                                       TOTAL-FORCE (eV/Angst)
 -----------------------------------------------------------------------------------
     -6.26837      4.70952     18.03938         0.000087      0.015090     -0.006407
     -3.98973      1.59618     17.74831         0.006858     -0.010280     -0.000548
     -0.65757      3.75688      5.49415         0.006306     -0.026234      0.036663
      1.59638      2.09416      5.50465        -0.021506     -0.000339      0.049187
     -0.96002      1.66736     15.15237        -0.019500      0.008224     -0.010571
     -3.19041      4.79505     15.35470        -0.026098      0.003844     -0.007567
     -0.52137      1.49763      4.20810         0.013057     -0.016342      0.054359
      1.67985      4.64609      4.19136        -0.006312     -0.048323     -0.002798
     -3.17393      2.48405     13.91670        -0.012143      0.008970     -0.005661
     -0.97218      4.16760     14.10870        -0.021497      0.011153     -0.012670
      1.41250      4.41821      6.72607        -0.034471     -0.130197     -0.006410
     -0.95778      1.87457     12.57991        -0.024107      0.024436     -0.017220
     -3.03466      2.98176     11.07234        -0.011093      0.020435     -0.007471
     -0.88804      4.57348     11.08924        -0.022681      0.007642     -0.039337
      0.63193      4.82008      8.98272        -0.058046      0.014517     -0.006767
     -1.51828      3.21176      8.42512         0.044826      0.027836     -0.007861
     -3.35427      2.47546     16.63307        -0.030932     -0.010908      0.023474
      1.71688      2.32273      2.75787        -0.092229     -0.005142      0.152971
      2.91018      1.08379      0.35168         0.006624     -0.004034      0.015624
     -5.50369      1.25137     17.73005         0.022045     -0.006851      0.007009
     -5.65920      3.91835     16.85023        -0.021395     -0.005674     -0.033143
     -0.48655      3.94638      2.84136         0.022547     -0.039555     -0.000370
     -3.24985      5.22164     12.60736        -0.039913      0.020093     -0.017637
     -1.10610      1.02959      7.11464        -0.130531      0.078186      0.050655
      0.54139      2.80822      0.48119         0.017862     -0.003645      0.004445
     -3.33902      5.04081     17.94893         0.011431      0.004468      0.010247
     -4.25093      0.90130     13.73852        -0.021903      0.007657     -0.050507
     -1.75859      0.46428      5.34720         0.121584      0.067908      0.070225
      0.58175      3.08020      4.21042         0.080391     -0.076882     -0.012864
     -2.11805      3.21038     15.33031         0.018365      0.028748     -0.052618
     -0.06335      2.98226      9.74124        -0.038224     -0.046266     -0.008726
      3.33931      2.56795      1.61062         0.097998     -0.002866     -0.036848
     -1.80813      1.42286     10.79422         0.050727      0.050807     -0.039578
     -2.71769      1.59153      8.43557         0.111874      0.033522     -0.091280
 -----------------------------------------------------------------------------------
    total drift:                                0.007735     -0.001487      0.002773
```

Its bands cross the Fermi level, so it has no gap.

The table follows the longest of each kind of bond that the unstrained crystal has, which are the contacts within 1.2 times an atom's nearest distance and under 1 Å longer than the sum of the covalent radii, or else under 1.1 times that sum, counting only a cation's distances to anions. Together, the steps are:

| strain (%) | stress (GPa) | energy (meV/atom) | volume (Å³/atom) | space group | gap on the mesh (eV) | cell's moment (μB) | largest atom's moment (μB) | longest Be–F (Å) | longest Cr–F (Å) | longest Pt–F (Å) |
| --- | --- | --- | --- | --- | --- | --- | --- | --- | --- | --- |
| 0.00 | 0.003 | 0.00 | 11.958 | P1 | 0.104 | 0.00 | 2.42 | 1.554 | 1.934 | 2.179 |
| 5.32 | 0.884 | 1.94 | 11.981 | P1 | 0.079 | 0.00 | 2.41 | 1.556 | 1.939 | 2.179 |
| 10.64 | 2.525 | 8.22 | 11.875 | P1 | 0.024 | 0.03 | 2.40 | 1.564 | 1.943 | 2.176 |
| 15.89 | 4.768 | 22.48 | 11.800 | P1 | none | 0.00 | 2.39 | 1.567 | 1.969 | 2.203 |
| 21.08 | 7.077 | 45.58 | 11.753 | P1 | none | 0.00 | 2.38 | 1.575 | 2.004 | 2.266 |
| 26.25 | 8.812 | 76.94 | 11.786 | P1 | none | 0.23 | 2.38 | 1.588 | 2.059 | 2.517 |
| 32.20 | 3.794 | 52.17 | 11.820 | P1 | none | 0.34 | 2.34 | 1.560 | 1.993 | 5.084 |

At step 6 the atoms were still moving when the relaxation stopped, with a force of 179 meV/Å, so that row is no relaxed state. In the relaxed steps the other five stresses stay within 0.032 GPa of the unstrained cell's. The first step's rise in stress over its strain is 16.6 GPa, where the elastic tensor, calculated separately, gives 30.6 for a very small one. The work of a step is the mean of stress times volume at its two ends, times its logarithmic strain, summed over the components. Up to step 5 that comes to 76.7 meV per atom, against a rise in energy of 76.9.

The stress was at its highest in the last relaxed step, and the next step did not settle, so that stress, 8.81 GPa at a strain of 26.2%, is only a lower bound on this path's strength.

### All the loads

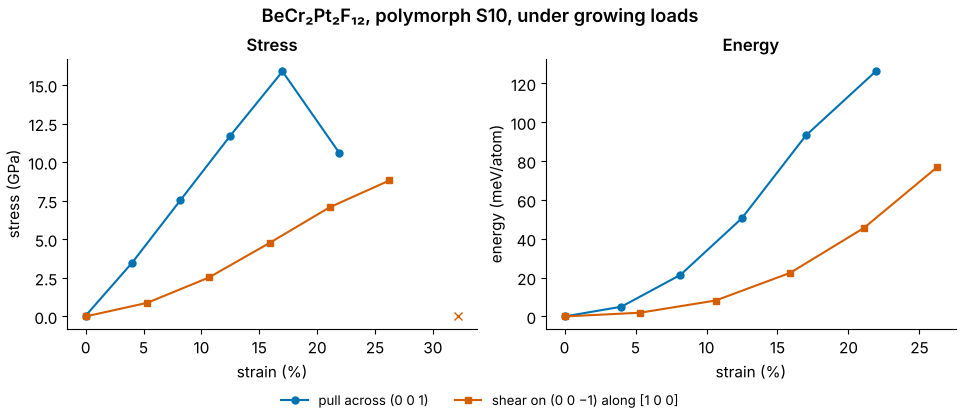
The stress (left) and the energy (right) of polymorph S10 along each load, with the other strains and the atoms relaxed at every step. A curve's peak, which lies near its highest point, is its ideal strength. A curve that ends without a peak gives only a lower bound on its strength. A cross at zero stress marks the strain of a further step, which isn't drawn since its atoms didn't settle.

In the pull across (0 0 1) the gap on the mesh is under 0.1 eV by a strain of 8.2%, while the mesh and the smearing stay an insulator's, so that strength is less certain than its range. In the pull across (0 0 1), step 5 stopped short of the limits, with a force of 40 meV/Å. In the shear on (0 0 −1) along [1 0 0] the gap on the mesh is under 0.1 eV by a strain of 10.6%, while the mesh and the smearing stay an insulator's, so that strength is less certain than its range. In the shear on (0 0 −1) along [1 0 0], the atoms were still moving when the last step stopped, with a force of 179 meV/Å. These strengths are for a perfect crystal at 0 K, with its symmetry kept, and along these loads alone. The weakest direction may be another, and vibrations and flaws would lower them all. Their ranges come from the steps' size alone, and leave out the k-mesh and the functional's error.

## Vibrations at the zone centre, in DFT: polymorph S10 of BeCr2Pt2F12

### The relaxed cell

A calculation with spin can converge on a state that isn't the lowest. With a U, here 3.2 eV on Cr and 3.31 eV on Pt, several fillings of a partly filled shell can each be self-consistent too. So a single point in r²SCAN+rVV10+U came before the relaxation, on a coarse k-mesh and with scf.lower_state_search set to standard. At that setting our DFT code can try other magnetic orders of the same cell and keep a lower one. It doesn't always try any, and no setting proves that a state is the lowest.

That run ended at an energy of -83276.7391 eV, with a net moment of 0.00 μB in its cell. The magnetic atoms kept the relative signs that they started with. The relaxed cell has a net moment of 0.00 μB, with opposed moments (2 Cr up, 2 Cr down). The table has each atom that was given a starting moment or ended either run with at least 0.3 μB. These moments needn't add up to the cell's.

| Atom | Start (μB) | After the single point (μB) | Relaxed (μB) |
|---|---:|---:|---:|
| Cr1 | 2.42 | 2.40 | 2.40 |
| Cr2 | -2.42 | -2.40 | -2.40 |
| Cr3 | 2.42 | 2.43 | 2.42 |
| Cr4 | -2.42 | -2.42 | -2.42 |

Frequencies are curvatures of the energy at its minimum, and a low one moves a lot with a small error in the structure. So the cell and the atoms were relaxed again with the settings that give the forces: r²SCAN+rVV10 with a Hubbard U of 3.2 eV on Cr and 3.31 eV on Pt in our DFT code, with projector-augmented waves up to 500 eV and a mesh of 7×6×2 k-points through Γ. All the runs here are without spin–orbit coupling. Our DFT code's steps follow, between which the energy can also shift slightly as the basis follows the cell. The aim was forces under 0.004 eV/Å and stresses under 0.01 GPa.

| Step | Energy above the lowest (meV/atom) | Largest force component (eV/Å) | Pressure (GPa) |
| --- | --- | --- | --- |
| 1 | 0.387 | 0.0366 | -0.515 |
| 2 | 0.131 | 0.0919 | -0.052 |
| 3 | 0.074 | 0.0282 | 0.033 |
| 4 | 0.058 | 0.0642 | -0.085 |
| 5 | 0.031 | 0.0187 | -0.009 |
| 6 | 0.018 | 0.0092 | 0.005 |
| 7 | 0.003 | 0.0131 | -0.003 |
| 8 | 0.000 | 0.0089 | 0.002 |
| 9 | 0.000 | 0.0011 | -0.001 |
| 10 | 0.126 | 0.0011 | 0.007 |
| 11 | 0.127 | 0.0006 | 0.000 |
| 12 | 0.126 | 0.0006 | 0.000 |

The volume went from 12.037 to 11.916 Å³ per atom. The total energy at rest is -2449.3161 eV per atom, which compares only with runs of the same build and settings and the same U. The space group is P1 and the point group 1. The gap on this mesh is 0.95 eV. The primitive cell that it returned, averaged over that symmetry, has these vectors, as rows in Å. They fix the Cartesian axes x, y and z of every tensor below:

```
 4.4845   0.0016   0.0101
-0.0171   4.8262  -0.0197
-0.6201  -0.6328  18.7202
```

| Atom | Fractional coordinates in the primitive cell | Moment (μB) |
| --- | --- | --- |
| Be1 | 0.88890 0.92307 0.93882 | 0.00 |
| Be2 | 0.39216 0.26742 0.93887 | 0.00 |
| F1 | 0.13834 0.67613 0.28911 | 0.00 |
| F2 | 0.63296 0.31808 0.28792 | 0.00 |
| F3 | 0.95369 0.24710 0.79640 | 0.00 |
| F4 | 0.44505 0.88855 0.79240 | 0.00 |
| F5 | 0.11241 0.16191 0.21569 | 0.00 |
| F6 | 0.62367 0.80402 0.22161 | 0.00 |
| F7 | 0.43728 0.38326 0.72617 | 0.00 |
| F8 | 0.92844 0.73962 0.72508 | 0.00 |
| F9 | 0.68817 0.86538 0.37184 | 0.00 |
| F10 | 0.91597 0.23005 0.65948 | 0.00 |
| F11 | 0.38762 0.41712 0.57390 | 0.00 |
| F12 | 0.88738 0.74733 0.56994 | 0.00 |
| F13 | 0.18346 0.72786 0.44301 | 0.00 |
| F14 | 0.68326 0.39905 0.43935 | 0.00 |
| F15 | 0.47398 0.41591 0.87045 | -0.01 |
| F16 | 0.60022 0.30593 0.14523 | 0.00 |
| F17 | 0.47069 0.44924 0.00625 | 0.00 |
| F18 | 0.05469 0.20492 0.93789 | 0.00 |
| F19 | 0.94555 0.74667 0.86965 | -0.01 |
| F20 | 0.13449 0.65142 0.14513 | 0.01 |
| F21 | 0.38282 0.90349 0.64209 | 0.00 |
| F22 | 0.15567 0.18661 0.35353 | 0.00 |
| F23 | 0.00301 0.77619 0.00584 | 0.00 |
| F24 | 0.55396 0.98574 0.94297 | 0.00 |
| Cr1 | 0.18337 0.06062 0.72394 | 2.40 |
| Cr2 | 0.88648 -0.00253 0.28929 | -2.40 |
| Cr3 | 0.36922 0.48162 0.21812 | 2.42 |
| Cr4 | 0.69875 0.56803 0.79634 | -2.42 |
| Pt1 | 0.03546 0.38812 0.50654 | 0.00 |
| Pt2 | 0.80447 0.54012 0.07562 | 0.00 |
| Pt3 | 0.66446 0.08795 0.56838 | -0.02 |
| Pt4 | 0.40577 0.07058 0.44466 | 0.02 |

The spins are collinear and not all parallel, with 0.0 μB in the cell: opposed moments (2 Cr up, 2 Cr down); started from the lowest order of the magnetic calculations.

The U is the same as in the magnetic calculations, where it is calculated by linear response. A U belongs to its program's projectors, so this one is our DFT code's alone.

The tensors are averaged over the crystal's symmetry without its spins, which this order may break slightly.

### Displaced cells and force constants

Each atom that symmetry doesn't relate to an earlier one was moved by 0.015 Å, in as many directions as its site's symmetry needs, and in both senses unless symmetry turns one into the other. That takes 204 cells, where there would be 204 without symmetry. Runs that left the spin state of the relaxed cell were repeated with whole bands and the net moment held, and only runs in that state are used. Our DFT code returned these energies in eV (at zero smearing) and forces along x, y and z in eV/Å, with the shifts in Å:

```
at rest; energy -83276.747948
Be1 -0.00044 -0.00025 0.00010
Be2 0.00012 -0.00017 0.00022
F1 0.00001 -0.00005 0.00001
F2 0.00003 0.00009 0.00008
F3 0.00006 -0.00013 -0.00004
F4 -0.00009 0.00013 -0.00009
F5 -0.00001 0.00004 -0.00012
F6 -0.00010 -0.00008 -0.00006
F7 -0.00005 -0.00008 -0.00008
F8 0.00007 0.00007 -0.00007
F9 -0.00046 0.00007 0.00043
F10 -0.00021 0.00005 -0.00031
F11 0.00008 -0.00007 -0.00003
F12 -0.00008 0.00002 -0.00012
F13 -0.00018 -0.00057 0.00023
F14 0.00006 -0.00002 0.00014
F15 -0.00009 -0.00003 -0.00001
F16 0.00005 -0.00005 -0.00008
F17 0.00002 0.00002 -0.00006
F18 0.00009 0.00022 -0.00010
F19 0.00012 -0.00005 -0.00017
F20 -0.00011 0.00005 -0.00003
F21 0.00024 0.00021 -0.00032
F22 0.00001 0.00012 0.00007
F23 0.00014 -0.00013 0.00013
F24 0.00010 0.00011 -0.00006
Cr1 0.00022 -0.00008 0.00015
Cr2 -0.00003 -0.00003 0.00011
Cr3 0.00007 0.00013 0.00023
Cr4 -0.00001 0.00002 0.00020
Pt1 -0.00012 0.00028 -0.00019
Pt2 0.00000 0.00006 -0.00014
Pt3 0.00027 0.00000 0.00043
Pt4 0.00023 0.00010 -0.00031

Be1 moved by 0.01500 0.00001 0.00003; energy -83276.745936
Be1 -0.26468 0.00122 -0.00927
Be2 0.05555 -0.02444 0.00171
F1 0.00015 -0.00024 -0.00025
F2 -0.00007 0.00021 -0.00018
F3 0.00066 -0.00027 0.00064
F4 -0.00105 -0.00015 -0.00315
F5 0.00015 0.00020 -0.00036
F6 -0.00023 -0.00025 -0.00038
F7 0.00125 0.00100 0.00051
F8 0.00017 0.00006 -0.00016
F9 -0.00028 0.00007 0.00002
F10 -0.00066 0.00021 -0.00089
F11 0.00006 -0.00009 -0.00008
F12 -0.00006 -0.00004 -0.00018
F13 -0.00016 -0.00051 0.00017
F14 0.00004 -0.00002 0.00010
F15 -0.00212 0.00518 -0.00669
F16 0.00224 0.00187 -0.00246
F17 -0.00234 0.00523 0.00686
F18 0.03759 0.05364 -0.00195
F19 0.02996 -0.01178 -0.01742
F20 0.00014 0.00012 0.00024
F21 0.00047 0.00026 -0.00087
F22 -0.00024 0.00006 -0.00038
F23 0.03672 -0.01718 0.03323
F24 0.12508 -0.00828 -0.00709
Cr1 0.00202 -0.00109 0.00149
Cr2 0.00005 0.00000 0.00097
Cr3 -0.00026 0.00048 0.00111
Cr4 -0.01005 -0.00026 0.00480
Pt1 -0.00003 0.00026 0.00003
Pt2 -0.01047 -0.00562 -0.00116
Pt3 0.00023 0.00001 0.00090
Pt4 0.00019 0.00011 0.00024

Be1 moved by -0.01500 -0.00001 -0.00003; energy -83276.745852
Be1 0.28309 -0.00987 0.00757
Be2 -0.05581 0.02484 -0.00128
F1 -0.00014 0.00012 0.00027
F2 0.00014 -0.00002 0.00033
F3 -0.00055 -0.00001 -0.00076
F4 0.00087 0.00045 0.00305
F5 -0.00015 -0.00012 0.00013
F6 0.00001 0.00009 0.00025
F7 -0.00140 -0.00116 -0.00069
F8 -0.00001 0.00006 -0.00003
F9 -0.00068 0.00009 0.00087
F10 0.00020 -0.00015 0.00023
F11 0.00010 -0.00006 0.00001
F12 -0.00010 0.00009 -0.00007
F13 -0.00020 -0.00063 0.00030
F14 0.00008 -0.00004 0.00019
F15 0.00190 -0.00534 0.00683
F16 -0.00218 -0.00198 0.00232
F17 0.00239 -0.00527 -0.00712
F18 -0.03668 -0.05007 0.00171
F19 -0.03061 0.01208 0.01760
F20 -0.00040 -0.00002 -0.00032
F21 0.00006 0.00018 0.00020
F22 0.00030 0.00016 0.00056
F23 -0.03739 0.01674 -0.03254
F24 -0.14302 0.01260 0.00791
Cr1 -0.00163 0.00095 -0.00117
Cr2 -0.00011 -0.00007 -0.00082
Cr3 0.00041 -0.00023 -0.00064
Cr4 0.01036 0.00037 -0.00439
Pt1 -0.00020 0.00028 -0.00040
Pt2 0.01076 0.00581 0.00094
Pt3 0.00033 0.00000 -0.00008
Pt4 0.00026 0.00010 -0.00081

Be1 moved by -0.00005 0.01500 -0.00006; energy -83276.745941
Be1 0.00105 -0.26882 0.00239
Be2 0.02270 0.02858 0.00018
F1 0.00000 -0.00004 -0.00001
F2 0.00003 0.00012 0.00008
F3 0.00048 -0.00192 0.00403
F4 -0.00064 0.00218 0.00020
F5 0.00000 0.00003 -0.00015
F6 -0.00013 -0.00009 -0.00017
F7 -0.00214 -0.00235 -0.00135
F8 0.00019 0.00043 -0.00168
F9 -0.00045 0.00007 0.00039
F10 -0.00017 0.00002 -0.00006
F11 0.00006 -0.00007 -0.00006
F12 -0.00007 0.00002 -0.00017
F13 -0.00018 -0.00056 0.00023
F14 0.00005 -0.00003 0.00013
F15 -0.00714 -0.01280 0.01157
F16 -0.00109 -0.00233 0.00146
F17 -0.00632 -0.00949 -0.00922
F18 0.04082 0.11264 -0.00328
F19 -0.01728 0.04567 0.04341
F20 -0.00083 -0.00043 -0.00090
F21 0.00010 0.00035 -0.00011
F22 0.00000 0.00009 0.00006
F23 -0.02172 0.04503 -0.04838
F24 -0.02906 0.03202 0.00057
Cr1 0.00085 -0.00247 -0.00207
Cr2 -0.00003 0.00000 0.00017
Cr3 0.00026 -0.00010 0.00032
Cr4 0.01248 0.01778 0.01013
Pt1 -0.00010 0.00030 -0.00013
Pt2 0.00782 0.01607 -0.00771
Pt3 0.00024 0.00000 0.00046
Pt4 0.00022 0.00013 -0.00022

Be1 moved by 0.00005 -0.01500 0.00006; energy -83276.745993
Be1 -0.01190 0.25935 -0.00172
Be2 -0.02237 -0.02916 0.00030
F1 0.00000 -0.00009 0.00003
F2 0.00006 0.00009 0.00007
F3 -0.00040 0.00162 -0.00409
F4 0.00045 -0.00187 -0.00038
F5 0.00003 0.00005 -0.00006
F6 -0.00010 -0.00005 0.00002
F7 0.00198 0.00220 0.00118
F8 -0.00001 -0.00032 0.00151
F9 -0.00053 0.00008 0.00049
F10 -0.00029 0.00002 -0.00061
F11 0.00009 -0.00007 -0.00001
F12 -0.00008 0.00003 -0.00008
F13 -0.00018 -0.00057 0.00024
F14 0.00007 -0.00003 0.00015
F15 0.00698 0.01272 -0.01147
F16 0.00114 0.00221 -0.00159
F17 0.00636 0.00954 0.00900
F18 -0.03358 -0.10078 0.00288
F19 0.01828 -0.04699 -0.04725
F20 0.00057 0.00050 0.00082
F21 0.00044 0.00009 -0.00054
F22 0.00003 0.00010 0.00013
F23 0.02312 -0.04618 0.05181
F24 0.02995 -0.03208 -0.00076
Cr1 -0.00038 0.00228 0.00241
Cr2 -0.00001 -0.00006 -0.00004
Cr3 -0.00011 0.00034 0.00014
Cr4 -0.01238 -0.01755 -0.00988
Pt1 -0.00012 0.00025 -0.00025
Pt2 -0.00763 -0.01585 0.00764
Pt3 0.00032 0.00003 0.00036
Pt4 0.00022 0.00009 -0.00034

Be1 moved by -0.00050 -0.00051 0.01498; energy -83276.745770
Be1 -0.00305 0.01719 -0.29050
Be2 -0.00257 0.00103 -0.04371
F1 0.00321 -0.00348 -0.00628
F2 -0.00309 0.00334 -0.00632
F3 0.00345 -0.00241 -0.00567
F4 -0.00407 0.00426 -0.00538
F5 0.00301 0.00334 -0.00669
F6 -0.00334 -0.00382 -0.00679
F7 -0.00468 -0.00466 -0.00679
F8 0.00226 0.00244 -0.00640
F9 0.00499 -0.00018 -0.01030
F10 -0.00719 0.00076 -0.01269
F11 -0.00044 -0.00041 -0.00125
F12 0.00041 -0.00142 -0.00180
F13 0.00032 0.00089 -0.00143
F14 -0.00046 0.00030 -0.00107
F15 -0.00713 -0.00911 0.01870
F16 0.00710 0.00280 -0.01233
F17 0.00455 0.00714 0.01636
F18 -0.00335 -0.00696 0.03112
F19 -0.02801 0.04250 0.09365
F20 -0.00466 0.00131 -0.00797
F21 0.00578 0.00039 -0.01111
F22 -0.00686 -0.00070 -0.01223
F23 0.04354 -0.05307 0.11217
F24 -0.00931 -0.00080 0.03459
Cr1 -0.00028 -0.00236 0.02360
Cr2 0.00131 0.00105 0.02331
Cr3 -0.00095 0.00050 0.02391
Cr4 0.02083 0.01881 0.02633
Pt1 0.00206 0.00026 0.00542
Pt2 -0.01280 -0.01917 0.02189
Pt3 -0.00017 0.00003 0.01324
Pt4 -0.00040 0.00019 0.01252

Be1 moved by 0.00050 0.00051 -0.01498; energy -83276.745769
Be1 -0.00515 -0.00193 0.29040
Be2 0.00271 -0.00171 0.04418
F1 -0.00323 0.00333 0.00632
F2 0.00321 -0.00312 0.00645
F3 -0.00336 0.00205 0.00557
F4 0.00391 -0.00395 0.00522
F5 -0.00295 -0.00328 0.00651
F6 0.00312 0.00372 0.00661
F7 0.00452 0.00452 0.00661
F8 -0.00207 -0.00231 0.00622
F9 -0.00599 0.00035 0.01114
F10 0.00674 -0.00070 0.01205
F11 0.00059 0.00027 0.00118
F12 -0.00057 0.00148 0.00155
F13 -0.00068 -0.00202 0.00190
F14 0.00058 -0.00036 0.00135
F15 0.00702 0.00916 -0.01892
F16 -0.00706 -0.00290 0.01219
F17 -0.00443 -0.00700 -0.01631
F18 0.00291 0.00606 -0.03116
F19 0.03046 -0.04931 -0.10293
F20 0.00443 -0.00122 0.00795
F21 -0.00526 0.00006 0.01047
F22 0.00689 0.00087 0.01244
F23 -0.03928 0.04604 -0.10260
F24 0.01114 0.00060 -0.03498
Cr1 0.00076 0.00222 -0.02332
Cr2 -0.00134 -0.00111 -0.02319
Cr3 0.00110 -0.00025 -0.02345
Cr4 -0.02089 -0.01899 -0.02594
Pt1 -0.00229 0.00029 -0.00579
Pt2 0.01293 0.01912 -0.02207
Pt3 0.00074 -0.00001 -0.01242
Pt4 0.00084 0.00002 -0.01310

Be2 moved by 0.01500 0.00001 0.00003; energy -83276.745998
Be1 0.05497 0.02210 -0.00002
Be2 -0.25708 -0.00280 0.00068
F1 -0.00007 0.00003 0.00015
F2 0.00010 0.00003 0.00021
F3 -0.00119 0.00121 -0.00279
F4 0.00070 -0.00050 0.00145
F5 -0.00009 -0.00002 0.00005
F6 -0.00002 0.00000 0.00014
F7 -0.00019 0.00006 0.00088
F8 -0.00080 -0.00055 0.00027
F9 -0.00061 0.00009 0.00070
F10 -0.00006 -0.00001 -0.00023
F11 0.00010 -0.00006 0.00001
F12 -0.00009 0.00006 -0.00008
F13 -0.00019 -0.00061 0.00027
F14 0.00008 -0.00004 0.00018
F15 0.02039 0.01374 -0.02185
F16 -0.00088 -0.00045 0.00080
F17 0.02081 0.01217 0.01686
F18 0.11976 0.00919 0.00293
F19 -0.00731 -0.00491 -0.00603
F20 -0.00013 -0.00025 -0.00007
F21 0.00025 0.00015 -0.00018
F22 0.00019 0.00013 0.00037
F23 -0.00483 -0.00548 0.00559
F24 0.03538 -0.05199 0.00350
Cr1 -0.00202 0.00059 0.00097
Cr2 -0.00006 -0.00006 -0.00048
Cr3 0.00013 0.00001 -0.00015
Cr4 0.01359 0.00363 -0.00541
Pt1 -0.00018 0.00027 -0.00033
Pt2 0.00880 0.00414 0.00220
Pt3 0.00037 0.00000 0.00008
Pt4 0.00023 0.00010 -0.00057

Be2 moved by -0.01500 -0.00001 -0.00003; energy -83276.745901
Be1 -0.05636 -0.02338 0.00024
Be2 0.27603 0.01044 0.00031
F1 0.00008 -0.00014 -0.00013
F2 -0.00003 0.00015 -0.00006
F3 0.00132 -0.00149 0.00278
F4 -0.00090 0.00077 -0.00165
F5 0.00008 0.00011 -0.00029
F6 -0.00019 -0.00017 -0.00027
F7 0.00010 -0.00023 -0.00107
F8 0.00098 0.00072 -0.00044
F9 -0.00033 0.00007 0.00017
F10 -0.00039 0.00010 -0.00041
F11 0.00006 -0.00008 -0.00008
F12 -0.00006 -0.00002 -0.00016
F13 -0.00017 -0.00053 0.00019
F14 0.00004 -0.00002 0.00011
F15 -0.02104 -0.01383 0.02177
F16 0.00100 0.00035 -0.00097
F17 -0.02123 -0.01252 -0.01749
F18 -0.13723 -0.01274 -0.00340
F19 0.00766 0.00490 0.00584
F20 -0.00003 0.00036 0.00004
F21 0.00025 0.00028 -0.00049
F22 -0.00014 0.00009 -0.00020
F23 0.00517 0.00534 -0.00546
F24 -0.03455 0.04923 -0.00346
Cr1 0.00252 -0.00078 -0.00064
Cr2 0.00000 -0.00001 0.00064
Cr3 0.00000 0.00026 0.00061
Cr4 -0.01394 -0.00362 0.00575
Pt1 -0.00005 0.00028 -0.00004
Pt2 -0.00906 -0.00404 -0.00233
Pt3 0.00019 0.00002 0.00074
Pt4 0.00022 0.00011 0.00000

Be2 moved by -0.00005 0.01500 -0.00006; energy -83276.746005
Be1 -0.02525 0.02856 0.00181
Be2 -0.01051 -0.25737 -0.00086
F1 0.00006 -0.00015 -0.00019
F2 -0.00011 0.00029 -0.00014
F3 -0.00077 0.00195 -0.00076
F4 0.00042 -0.00166 -0.00374
F5 0.00010 0.00017 -0.00017
F6 -0.00024 -0.00027 -0.00029
F7 -0.00001 0.00015 0.00117
F8 -0.00171 -0.00221 0.00096
F9 -0.00034 0.00007 0.00014
F10 -0.00065 0.00024 -0.00089
F11 0.00008 -0.00007 -0.00004
F12 -0.00007 -0.00001 -0.00015
F13 -0.00017 -0.00052 0.00018
F14 0.00005 -0.00001 0.00011
F15 0.01052 0.04266 -0.04844
F16 -0.00049 -0.00033 0.00051
F17 0.00686 0.05331 0.05770
F18 0.02474 0.03076 0.00052
F19 0.00236 -0.01220 -0.01150
F20 -0.00322 -0.00121 -0.00302
F21 0.00045 0.00024 -0.00082
F22 -0.00019 0.00008 -0.00025
F23 0.00387 -0.01272 0.01131
F24 -0.03270 0.10499 -0.00645
Cr1 0.00084 -0.00210 0.00330
Cr2 0.00001 0.00010 0.00065
Cr3 0.00071 -0.00073 0.00127
Cr4 0.01152 0.01634 -0.00597
Pt1 -0.00007 0.00027 -0.00006
Pt2 0.01345 0.01131 0.00346
Pt3 0.00025 -0.00003 0.00078
Pt4 0.00021 0.00008 0.00002

Be2 moved by 0.00005 -0.01500 0.00006; energy -83276.745963
Be1 0.02446 -0.02884 -0.00162
Be2 0.00034 0.26644 -0.00036
F1 -0.00006 0.00002 0.00021
F2 0.00019 -0.00009 0.00028
F3 0.00089 -0.00224 0.00065
F4 -0.00061 0.00195 0.00363
F5 -0.00009 -0.00009 -0.00005
F6 0.00003 0.00013 0.00014
F7 -0.00010 -0.00030 -0.00134
F8 0.00190 0.00237 -0.00114
F9 -0.00060 0.00008 0.00070
F10 0.00023 -0.00015 0.00028
F11 0.00008 -0.00006 -0.00003
F12 -0.00009 0.00006 -0.00009
F13 -0.00020 -0.00062 0.00028
F14 0.00007 -0.00004 0.00016
F15 -0.00951 -0.04192 0.04533
F16 0.00059 0.00023 -0.00067
F17 -0.00556 -0.05208 -0.05395
F18 -0.02379 -0.03007 -0.00070
F19 -0.00204 0.01214 0.01128
F20 0.00304 0.00131 0.00300
F21 0.00005 0.00019 0.00018
F22 0.00020 0.00013 0.00040
F23 -0.00350 0.01249 -0.01114
F24 0.04005 -0.11659 0.00716
Cr1 -0.00042 0.00197 -0.00301
Cr2 -0.00006 -0.00015 -0.00045
Cr3 -0.00057 0.00100 -0.00081
Cr4 -0.01165 -0.01647 0.00632
Pt1 -0.00016 0.00029 -0.00031
Pt2 -0.01361 -0.01121 -0.00367
Pt3 0.00030 0.00002 0.00011
Pt4 0.00025 0.00011 -0.00065

Be2 moved by -0.00050 -0.00051 0.01498; energy -83276.745836
Be1 0.00009 -0.00204 -0.04385
Be2 0.00618 -0.00048 -0.28148
F1 0.00319 -0.00344 -0.00639
F2 -0.00326 0.00355 -0.00647
F3 0.00284 -0.00420 -0.00516
F4 -0.00267 0.00257 -0.00534
F5 0.00308 0.00343 -0.00673
F6 -0.00345 -0.00397 -0.00691
F7 -0.00225 -0.00259 -0.00665
F8 0.00498 0.00493 -0.00714
F9 0.00509 -0.00019 -0.01048
F10 -0.00720 0.00072 -0.01276
F11 -0.00045 -0.00042 -0.00129
F12 0.00042 -0.00145 -0.00180
F13 0.00032 0.00091 -0.00146
F14 -0.00047 0.00032 -0.00110
F15 -0.01752 -0.04495 0.09702
F16 0.00387 -0.00042 -0.00804
F17 0.01247 0.06008 0.10499
F18 -0.00312 -0.00113 0.03157
F19 0.00125 0.01038 0.01876
F20 -0.00849 0.00054 -0.01293
F21 0.00583 0.00036 -0.01128
F22 -0.00699 -0.00070 -0.01244
F23 0.00251 -0.00697 0.01591
F24 0.00126 -0.00713 0.03273
Cr1 0.00288 0.00085 0.02435
Cr2 0.00130 0.00116 0.02364
Cr3 0.00009 -0.00082 0.02501
Cr4 -0.02139 -0.01780 0.02452
Pt1 0.00211 0.00025 0.00551
Pt2 0.01812 0.00840 0.01962
Pt3 -0.00025 0.00006 0.01349
Pt4 -0.00039 0.00018 0.01269

Be2 moved by 0.00050 0.00051 -0.01498; energy -83276.745815
Be1 -0.00108 0.00188 0.04406
Be2 -0.01357 -0.01580 0.28404
F1 -0.00320 0.00331 0.00643
F2 0.00335 -0.00335 0.00663
F3 -0.00269 0.00391 0.00508
F4 0.00244 -0.00223 0.00517
F5 -0.00307 -0.00336 0.00649
F6 0.00324 0.00383 0.00676
F7 0.00213 0.00241 0.00647
F8 -0.00479 -0.00476 0.00695
F9 -0.00606 0.00035 0.01133
F10 0.00677 -0.00063 0.01215
F11 0.00061 0.00028 0.00123
F12 -0.00058 0.00151 0.00156
F13 -0.00069 -0.00205 0.00192
F14 0.00059 -0.00037 0.00137
F15 0.02120 0.05187 -0.10709
F16 -0.00381 0.00028 0.00790
F17 -0.00961 -0.05339 -0.09688
F18 0.00494 0.00199 -0.03181
F19 -0.00101 -0.01061 -0.01929
F20 0.00834 -0.00045 0.01290
F21 -0.00535 0.00006 0.01064
F22 0.00702 0.00090 0.01262
F23 -0.00220 0.00659 -0.01546
F24 -0.00171 0.00874 -0.03309
Cr1 -0.00246 -0.00105 -0.02411
Cr2 -0.00135 -0.00123 -0.02348
Cr3 0.00004 0.00110 -0.02454
Cr4 0.02143 0.01802 -0.02408
Pt1 -0.00234 0.00029 -0.00589
Pt2 -0.01818 -0.00805 -0.01990
Pt3 0.00080 -0.00005 -0.01266
Pt4 0.00084 0.00003 -0.01328

F1 moved by 0.01500 0.00001 0.00003; energy -83276.746916
Be1 -0.00030 -0.00024 0.00332
Be2 0.00004 -0.00010 0.00342
F1 -0.13756 0.08969 0.05197
F2 0.02177 -0.01839 0.00782
F3 0.00053 -0.00061 -0.00117
F4 -0.00060 0.00063 -0.00114
F5 -0.00960 -0.00519 0.00705
F6 0.03150 0.00488 0.00240
F7 -0.00054 -0.00058 -0.00108
F8 0.00056 0.00056 -0.00106
F9 0.01003 -0.00157 -0.00458
F10 -0.00129 0.00014 -0.00223
F11 0.00008 -0.00015 -0.00018
F12 0.00009 -0.00047 -0.00045
F13 -0.00038 -0.00030 0.00036
F14 0.00009 0.00008 0.00014
F15 0.00051 0.00066 -0.00211
F16 0.00602 -0.00562 -0.01078
F17 -0.00054 -0.00057 -0.00180
F18 0.00012 0.00020 -0.00120
F19 -0.00016 -0.00076 -0.00222
F20 -0.00302 0.00144 0.00076
F21 0.00116 0.00025 -0.00208
F22 -0.00494 -0.00036 -0.00123
F23 0.00041 0.00118 -0.00186
F24 0.00009 0.00011 -0.00107
Cr1 0.00039 -0.00018 0.00396
Cr2 0.04645 -0.04265 -0.00858
Cr3 0.04053 -0.02091 -0.04601
Cr4 -0.00003 0.00005 0.00418
Pt1 0.00023 0.00044 0.00041
Pt2 -0.00099 -0.00188 0.00188
Pt3 0.00008 0.00016 0.00228
Pt4 -0.00073 0.00005 0.00102

F1 moved by -0.01500 -0.00001 -0.00003; energy -83276.746914
Be1 -0.00059 -0.00026 -0.00310
Be2 0.00020 -0.00025 -0.00296
F1 0.13802 -0.09190 -0.04886
F2 -0.02175 0.01848 -0.00773
F3 -0.00041 0.00035 0.00107
F4 0.00041 -0.00036 0.00096
F5 0.00960 0.00522 -0.00719
F6 -0.03163 -0.00473 -0.00314
F7 0.00044 0.00043 0.00091
F8 -0.00041 -0.00042 0.00091
F9 -0.01111 0.00189 0.00574
F10 0.00084 -0.00005 0.00158
F11 0.00007 0.00001 0.00011
F12 -0.00025 0.00053 0.00021
F13 0.00001 -0.00084 0.00005
F14 0.00003 -0.00013 0.00014
F15 -0.00069 -0.00072 0.00207
F16 -0.00588 0.00545 0.01044
F17 0.00058 0.00061 0.00168
F18 0.00006 0.00024 0.00099
F19 0.00041 0.00065 0.00186
F20 0.00273 -0.00127 -0.00069
F21 -0.00065 0.00018 0.00142
F22 0.00504 0.00051 0.00134
F23 -0.00013 -0.00144 0.00212
F24 0.00010 0.00012 0.00094
Cr1 0.00006 0.00001 -0.00360
Cr2 -0.04887 0.04639 0.00875
Cr3 -0.03847 0.01920 0.04379
Cr4 0.00001 0.00000 -0.00376
Pt1 -0.00048 0.00008 -0.00076
Pt2 0.00095 0.00197 -0.00212
Pt3 0.00049 -0.00015 -0.00144
Pt4 0.00127 0.00018 -0.00159

F1 moved by -0.00005 0.01500 -0.00006; energy -83276.746690
Be1 -0.00062 -0.00024 -0.00331
Be2 0.00021 -0.00027 -0.00314
F1 0.09351 -0.16845 -0.02911
F2 -0.01896 0.02612 -0.00810
F3 -0.00047 0.00036 0.00112
F4 0.00046 -0.00037 0.00104
F5 0.00536 0.02408 -0.00587
F6 -0.00380 -0.01088 -0.01085
F7 0.00043 0.00049 0.00098
F8 -0.00041 -0.00048 0.00096
F9 -0.00395 -0.00092 0.00651
F10 0.00083 -0.00012 0.00159
F11 0.00007 0.00000 0.00013
F12 -0.00027 0.00054 0.00023
F13 -0.00020 -0.00123 0.00049
F14 -0.00003 -0.00013 0.00022
F15 -0.00072 -0.00075 0.00220
F16 -0.00874 0.00052 0.01005
F17 0.00064 0.00068 0.00180
F18 0.00006 0.00023 0.00106
F19 0.00043 0.00068 0.00198
F20 0.00140 -0.00223 0.00064
F21 -0.00070 0.00020 0.00156
F22 0.00079 0.02085 0.00239
F23 -0.00010 -0.00165 0.00229
F24 0.00011 0.00012 0.00099
Cr1 0.00007 0.00000 -0.00381
Cr2 -0.05263 0.08068 0.00834
Cr3 -0.01441 0.03039 0.03018
Cr4 0.00000 -0.00001 -0.00400
Pt1 -0.00034 0.00012 -0.00070
Pt2 0.00039 0.00242 -0.00256
Pt3 0.00048 -0.00012 -0.00167
Pt4 0.00113 -0.00065 -0.00352

F1 moved by 0.00005 -0.01500 0.00006; energy -83276.746721
Be1 -0.00028 -0.00025 0.00350
Be2 0.00003 -0.00009 0.00358
F1 -0.08897 0.16249 0.03060
F2 0.01872 -0.02563 0.00809
F3 0.00055 -0.00065 -0.00122
F4 -0.00062 0.00066 -0.00119
F5 -0.00521 -0.02403 0.00527
F6 0.00357 0.01057 0.01075
F7 -0.00057 -0.00061 -0.00113
F8 0.00058 0.00058 -0.00112
F9 0.00294 0.00092 -0.00563
F10 -0.00125 0.00018 -0.00220
F11 0.00008 -0.00014 -0.00020
F12 0.00012 -0.00050 -0.00048
F13 -0.00016 0.00009 -0.00008
F14 0.00014 0.00008 0.00006
F15 0.00054 0.00069 -0.00221
F16 0.00888 -0.00049 -0.01031
F17 -0.00058 -0.00064 -0.00190
F18 0.00012 0.00021 -0.00126
F19 -0.00017 -0.00080 -0.00233
F20 -0.00171 0.00238 -0.00057
F21 0.00123 0.00025 -0.00221
F22 -0.00072 -0.02067 -0.00165
F23 0.00037 0.00137 -0.00200
F24 0.00009 0.00011 -0.00111
Cr1 0.00036 -0.00015 0.00411
Cr2 0.04682 -0.07369 -0.00804
Cr3 0.01610 -0.03143 -0.03139
Cr4 -0.00003 0.00005 0.00439
Pt1 0.00010 0.00041 0.00034
Pt2 -0.00042 -0.00232 0.00226
Pt3 0.00008 0.00012 0.00252
Pt4 -0.00073 0.00090 0.00287

F1 moved by -0.00050 -0.00051 0.01498; energy -83276.746960
Be1 -0.00069 -0.00029 -0.00618
Be2 0.00027 -0.00041 -0.00617
F1 0.04993 -0.02578 -0.13053
F2 -0.00756 0.00698 -0.01532
F3 -0.00092 0.00081 0.00215
F4 0.00093 -0.00082 0.00201
F5 0.00696 0.00334 -0.00592
F6 -0.00662 -0.01021 -0.00405
F7 0.00088 0.00096 0.00190
F8 -0.00086 -0.00094 0.00187
F9 -0.00348 0.00654 0.00188
F10 0.00168 -0.00031 0.00319
F11 0.00020 0.00002 0.00038
F12 -0.00034 0.00053 0.00045
F13 -0.00010 -0.00073 0.00614
F14 0.00049 0.00029 0.00001
F15 -0.00129 -0.00138 0.00415
F16 -0.00816 0.00534 0.00560
F17 0.00163 0.00125 0.00365
F18 0.00006 0.00031 0.00207
F19 0.00069 0.00133 0.00386
F20 -0.00066 0.00196 0.01262
F21 -0.00168 0.00013 0.00339
F22 -0.00241 0.00117 0.00049
F23 -0.00012 -0.00212 0.00386
F24 0.00009 0.00014 0.00192
Cr1 0.00000 0.00002 -0.00730
Cr2 0.01311 -0.01736 0.04699
Cr3 -0.03946 0.02889 0.09072
Cr4 0.00002 -0.00002 -0.00768
Pt1 -0.00014 0.00153 -0.00248
Pt2 -0.00187 0.00173 -0.00586
Pt3 0.00064 0.00030 -0.00384
Pt4 -0.00122 -0.00320 -0.00391

F1 moved by 0.00050 0.00051 -0.01498; energy -83276.746943
Be1 -0.00020 -0.00020 0.00641
Be2 -0.00003 0.00005 0.00664
F1 -0.05440 0.02954 0.13376
F2 0.00781 -0.00687 0.01557
F3 0.00103 -0.00109 -0.00226
F4 -0.00111 0.00111 -0.00219
F5 -0.00702 -0.00326 0.00578
F6 0.00647 0.01020 0.00402
F7 -0.00100 -0.00111 -0.00208
F8 0.00102 0.00107 -0.00204
F9 0.00239 -0.00625 -0.00100
F10 -0.00215 0.00037 -0.00387
F11 -0.00005 -0.00016 -0.00045
F12 0.00018 -0.00048 -0.00070
F13 -0.00026 -0.00039 -0.00549
F14 -0.00036 -0.00034 0.00026
F15 0.00111 0.00133 -0.00420
F16 0.00844 -0.00557 -0.00586
F17 -0.00159 -0.00121 -0.00377
F18 0.00013 0.00013 -0.00228
F19 -0.00045 -0.00145 -0.00423
F20 0.00048 -0.00191 -0.01328
F21 0.00221 0.00031 -0.00406
F22 0.00240 -0.00098 -0.00039
F23 0.00039 0.00186 -0.00359
F24 0.00010 0.00009 -0.00205
Cr1 0.00044 -0.00019 0.00767
Cr2 -0.01261 0.01657 -0.04639
Cr3 0.04329 -0.03178 -0.09385
Cr4 -0.00005 0.00007 0.00812
Pt1 -0.00008 -0.00096 0.00212
Pt2 0.00192 -0.00162 0.00559
Pt3 -0.00007 -0.00027 0.00467
Pt4 0.00164 0.00337 0.00338

F2 moved by 0.01500 0.00001 0.00003; energy -83276.746841
Be1 -0.00055 -0.00027 -0.00306
Be2 0.00019 -0.00035 -0.00310
F1 0.02182 -0.01883 -0.00767
F2 -0.14748 0.08940 -0.04560
F3 -0.00042 0.00035 0.00108
F4 0.00042 -0.00038 0.00097
F5 0.02619 0.00359 -0.00719
F6 -0.01012 -0.00521 -0.00649
F7 0.00044 0.00044 0.00093
F8 -0.00042 -0.00043 0.00092
F9 -0.00354 -0.00021 0.00299
F10 0.00092 -0.00006 0.00168
F11 0.00008 0.00000 0.00013
F12 -0.00020 0.00039 0.00018
F13 -0.00030 -0.00077 0.00022
F14 -0.00025 -0.00011 0.00077
F15 -0.00070 -0.00073 0.00212
F16 -0.00289 0.00142 -0.00085
F17 0.00102 0.00104 0.00199
F18 0.00010 0.00028 0.00100
F19 0.00040 0.00066 0.00188
F20 0.00677 -0.00536 0.01042
F21 -0.00062 0.00019 0.00138
F22 0.02372 0.00248 -0.00123
F23 0.00014 -0.00097 0.00189
F24 0.00009 0.00014 0.00095
Cr1 0.00005 0.00006 -0.00363
Cr2 0.04638 -0.04494 0.01038
Cr3 0.03973 -0.02038 0.04699
Cr4 0.00002 0.00000 -0.00382
Pt1 -0.00054 0.00012 -0.00097
Pt2 -0.00207 -0.00128 -0.00201
Pt3 0.00031 -0.00008 -0.00154
Pt4 0.00132 -0.00021 -0.00156

F2 moved by -0.01500 -0.00001 -0.00003; energy -83276.746839
Be1 -0.00034 -0.00022 0.00327
Be2 0.00005 -0.00001 0.00355
F1 -0.02177 0.01878 0.00766
F2 0.14766 -0.08714 0.04859
F3 0.00051 -0.00064 -0.00119
F4 -0.00060 0.00066 -0.00114
F5 -0.02608 -0.00377 0.00654
F6 0.00992 0.00510 0.00647
F7 -0.00057 -0.00058 -0.00109
F8 0.00058 0.00055 -0.00109
F9 0.00251 0.00045 -0.00218
F10 -0.00135 0.00014 -0.00231
F11 0.00006 -0.00014 -0.00020
F12 0.00005 -0.00034 -0.00042
F13 -0.00006 -0.00035 0.00024
F14 0.00035 0.00007 -0.00054
F15 0.00052 0.00067 -0.00215
F16 0.00305 -0.00161 0.00083
F17 -0.00098 -0.00100 -0.00211
F18 0.00009 0.00015 -0.00121
F19 -0.00016 -0.00077 -0.00224
F20 -0.00707 0.00555 -0.01068
F21 0.00114 0.00024 -0.00204
F22 -0.02385 -0.00263 0.00200
F23 0.00013 0.00070 -0.00161
F24 0.00011 0.00009 -0.00107
Cr1 0.00040 -0.00021 0.00396
Cr2 -0.04405 0.04110 -0.01008
Cr3 -0.04195 0.02275 -0.04967
Cr4 -0.00004 0.00005 0.00424
Pt1 0.00035 0.00043 0.00062
Pt2 0.00215 0.00143 0.00176
Pt3 0.00024 0.00008 0.00241
Pt4 -0.00097 0.00040 0.00099

F2 moved by -0.00005 0.01500 -0.00006; energy -83276.746768
Be1 -0.00034 -0.00022 0.00338
Be2 0.00005 0.00003 0.00371
F1 -0.01839 0.02574 0.00721
F2 0.08670 -0.15593 0.03669
F3 0.00056 -0.00063 -0.00122
F4 -0.00064 0.00066 -0.00120
F5 -0.00563 -0.01020 0.00999
F6 0.00450 0.02972 0.00302
F7 -0.00055 -0.00062 -0.00113
F8 0.00057 0.00059 -0.00110
F9 0.00011 0.00991 -0.00530
F10 -0.00147 0.00014 -0.00248
F11 0.00018 -0.00015 -0.00015
F12 0.00005 -0.00033 -0.00041
F13 -0.00021 -0.00035 0.00020
F14 0.00040 -0.00008 0.00059
F15 0.00054 0.00069 -0.00224
F16 0.00151 -0.00258 -0.00067
F17 -0.00108 -0.00110 -0.00231
F18 0.00008 0.00014 -0.00126
F19 -0.00017 -0.00079 -0.00231
F20 -0.00969 0.00062 -0.01004
F21 0.00111 0.00022 -0.00205
F22 -0.00043 -0.00280 -0.00661
F23 0.00016 0.00078 -0.00171
F24 0.00011 0.00008 -0.00111
Cr1 0.00044 -0.00025 0.00409
Cr2 -0.04589 0.07300 -0.00990
Cr3 -0.01473 0.03101 -0.02841
Cr4 -0.00004 0.00005 0.00439
Pt1 -0.00014 0.00054 0.00029
Pt2 0.00214 0.00146 0.00249
Pt3 0.00021 0.00020 0.00247
Pt4 -0.00001 0.00043 0.00323

F2 moved by 0.00005 -0.01500 0.00006; energy -83276.746736
Be1 -0.00055 -0.00028 -0.00318
Be2 0.00019 -0.00038 -0.00327
F1 0.01874 -0.02614 -0.00731
F2 -0.09127 0.16203 -0.03521
F3 -0.00046 0.00036 0.00113
F4 0.00046 -0.00039 0.00103
F5 0.00563 0.01045 -0.01015
F6 -0.00482 -0.02975 -0.00374
F7 0.00044 0.00048 0.00097
F8 -0.00042 -0.00047 0.00096
F9 -0.00109 -0.00987 0.00650
F10 0.00102 -0.00007 0.00185
F11 -0.00004 0.00001 0.00008
F12 -0.00021 0.00040 0.00018
F13 -0.00015 -0.00079 0.00026
F14 -0.00029 0.00003 -0.00036
F15 -0.00073 -0.00075 0.00222
F16 -0.00137 0.00241 0.00065
F17 0.00112 0.00114 0.00220
F18 0.00011 0.00030 0.00105
F19 0.00042 0.00068 0.00196
F20 0.00941 -0.00060 0.00990
F21 -0.00061 0.00022 0.00140
F22 0.00054 0.00326 0.00679
F23 0.00011 -0.00106 0.00199
F24 0.00009 0.00015 0.00099
Cr1 0.00001 0.00009 -0.00376
Cr2 0.05154 -0.07997 0.01031
Cr3 0.01349 -0.02971 0.02752
Cr4 0.00002 0.00000 -0.00400
Pt1 -0.00008 0.00000 -0.00064
Pt2 -0.00209 -0.00131 -0.00277
Pt3 0.00036 -0.00018 -0.00166
Pt4 0.00050 -0.00029 -0.00378

F2 moved by -0.00050 -0.00051 0.01498; energy -83276.746975
Be1 -0.00069 -0.00028 -0.00629
Be2 0.00027 -0.00041 -0.00632
F1 0.00764 -0.00837 -0.01539
F2 -0.04255 0.03605 -0.12962
F3 -0.00090 0.00084 0.00220
F4 0.00093 -0.00087 0.00203
F5 0.00194 0.01067 -0.00469
F6 -0.00656 -0.00657 -0.00571
F7 0.00093 0.00096 0.00194
F8 -0.00090 -0.00093 0.00191
F9 0.00241 -0.00589 0.00141
F10 0.00190 -0.00025 0.00347
F11 0.00073 -0.00005 0.00059
F12 -0.00010 0.00021 0.00030
F13 -0.00062 -0.00147 0.00032
F14 0.00105 -0.00034 0.00592
F15 -0.00131 -0.00142 0.00424
F16 0.00084 -0.00323 0.01358
F17 0.00146 0.00151 0.00385
F18 0.00007 0.00030 0.00210
F19 0.00069 0.00137 0.00394
F20 0.00892 -0.00452 0.00593
F21 -0.00153 0.00017 0.00316
F22 -0.00529 -0.00818 0.00265
F23 -0.00036 -0.00213 0.00390
F24 0.00008 0.00014 0.00196
Cr1 -0.00007 0.00013 -0.00742
Cr2 -0.00858 0.01466 0.04740
Cr3 0.03859 -0.02669 0.08773
Cr4 0.00003 -0.00003 -0.00784
Pt1 -0.00220 0.00013 -0.00259
Pt2 0.00026 0.00092 -0.00585
Pt3 0.00016 0.00038 -0.00374
Pt4 0.00274 0.00317 -0.00501

F2 moved by 0.00050 0.00051 -0.01498; energy -83276.746957
Be1 -0.00020 -0.00021 0.00652
Be2 -0.00003 0.00006 0.00679
F1 -0.00778 0.00836 0.01550
F2 0.04721 -0.03925 0.13286
F3 0.00103 -0.00110 -0.00230
F4 -0.00113 0.00114 -0.00222
F5 -0.00189 -0.01071 0.00455
F6 0.00640 0.00649 0.00568
F7 -0.00102 -0.00112 -0.00212
F8 0.00104 0.00108 -0.00206
F9 -0.00326 0.00583 -0.00056
F10 -0.00233 0.00035 -0.00410
F11 -0.00056 -0.00009 -0.00065
F12 -0.00005 -0.00017 -0.00054
F13 0.00025 0.00032 0.00013
F14 -0.00090 0.00030 -0.00542
F15 0.00113 0.00136 -0.00428
F16 -0.00080 0.00321 -0.01440
F17 -0.00141 -0.00148 -0.00397
F18 0.00011 0.00014 -0.00231
F19 -0.00045 -0.00148 -0.00430
F20 -0.00932 0.00473 -0.00608
F21 0.00202 0.00024 -0.00381
F22 0.00518 0.00826 -0.00258
F23 0.00064 0.00187 -0.00364
F24 0.00011 0.00009 -0.00209
Cr1 0.00052 -0.00030 0.00775
Cr2 0.00801 -0.01400 -0.04680
Cr3 -0.04225 0.02969 -0.09062
Cr4 -0.00005 0.00008 0.00827
Pt1 0.00194 0.00042 0.00223
Pt2 -0.00028 -0.00081 0.00559
Pt3 0.00038 -0.00037 0.00463
Pt4 -0.00223 -0.00295 0.00443

F3 moved by 0.01500 0.00001 0.00003; energy -83276.746934
Be1 0.00012 0.00020 0.00354
Be2 -0.00111 -0.00097 0.00289
F1 0.00047 -0.00058 -0.00094
F2 -0.00043 0.00061 -0.00090
F3 -0.13522 0.08299 0.04836
F4 0.02179 -0.01880 0.00822
F5 0.00048 0.00054 -0.00107
F6 -0.00060 -0.00063 -0.00111
F7 0.02786 0.00565 0.00288
F8 -0.00994 -0.00555 0.00723
F9 0.00042 0.00003 -0.00132
F10 -0.00379 0.00152 0.00206
F11 0.00007 -0.00024 -0.00006
F12 0.00002 -0.00032 -0.00022
F13 0.00007 0.00008 -0.00016
F14 0.00001 0.00003 -0.00003
F15 0.01566 0.00012 -0.00328
F16 0.00083 0.00013 -0.00156
F17 -0.00072 -0.00057 -0.00194
F18 -0.00086 0.00019 0.00051
F19 -0.00347 -0.00174 -0.00312
F20 -0.00106 0.00017 -0.00155
F21 0.00617 -0.00403 -0.01244
F22 -0.00081 -0.00009 -0.00147
F23 0.00031 0.00069 -0.00170
F24 0.00028 0.00018 -0.00103
Cr1 0.03942 -0.01953 -0.04625
Cr2 0.00012 0.00006 0.00357
Cr3 0.00000 0.00007 0.00384
Cr4 0.04527 -0.03844 -0.00960
Pt1 0.00025 0.00016 0.00060
Pt2 0.00044 -0.00051 0.00285
Pt3 -0.00196 -0.00160 0.00169
Pt4 -0.00009 0.00018 0.00160

F3 moved by -0.01500 -0.00001 -0.00003; energy -83276.746931
Be1 -0.00104 -0.00072 -0.00329
Be2 0.00142 0.00067 -0.00249
F1 -0.00048 0.00044 0.00096
F2 0.00052 -0.00039 0.00104
F3 0.13576 -0.08546 -0.04566
F4 -0.02201 0.01901 -0.00844
F5 -0.00044 -0.00046 0.00088
F6 0.00038 0.00050 0.00093
F7 -0.02792 -0.00550 -0.00355
F8 0.01013 0.00563 -0.00729
F9 -0.00141 0.00013 0.00216
F10 0.00329 -0.00140 -0.00253
F11 0.00008 0.00009 -0.00001
F12 -0.00017 0.00036 -0.00003
F13 -0.00043 -0.00120 0.00062
F14 0.00011 -0.00008 0.00031
F15 -0.01593 0.00004 0.00369
F16 -0.00073 -0.00022 0.00139
F17 0.00076 0.00060 0.00183
F18 0.00101 0.00025 -0.00081
F19 0.00382 0.00161 0.00276
F20 0.00082 -0.00008 0.00148
F21 -0.00559 0.00443 0.01160
F22 0.00083 0.00026 0.00167
F23 -0.00004 -0.00095 0.00195
F24 -0.00008 0.00005 0.00091
Cr1 -0.03702 0.01748 0.04387
Cr2 -0.00014 -0.00011 -0.00342
Cr3 0.00014 0.00018 -0.00335
Cr4 -0.04771 0.04219 0.01003
Pt1 -0.00046 0.00038 -0.00096
Pt2 -0.00043 0.00063 -0.00310
Pt3 0.00245 0.00160 -0.00085
Pt4 0.00052 0.00004 -0.00215

F3 moved by -0.00005 0.01500 -0.00006; energy -83276.746785
Be1 -0.00059 -0.00211 -0.00223
Be2 0.00151 0.00192 -0.00369
F1 -0.00046 0.00045 0.00096
F2 0.00050 -0.00040 0.00104
F3 0.08699 -0.15569 -0.02925
F4 -0.01949 0.02654 -0.00805
F5 -0.00046 -0.00046 0.00085
F6 0.00037 0.00047 0.00096
F7 -0.00404 -0.01045 -0.01087
F8 0.00546 0.02597 -0.00483
F9 -0.00140 0.00014 0.00222
F10 0.00119 -0.00311 -0.00043
F11 0.00000 0.00003 -0.00017
F12 -0.00020 0.00034 -0.00008
F13 -0.00049 -0.00137 0.00068
F14 0.00006 -0.00010 0.00030
F15 -0.00271 -0.00377 0.00702
F16 -0.00074 -0.00023 0.00141
F17 0.00069 0.00057 0.00205
F18 -0.00033 -0.00062 -0.00110
F19 0.00114 0.01707 0.00500
F20 0.00083 -0.00008 0.00150
F21 -0.00768 -0.00015 0.01048
F22 0.00080 0.00030 0.00160
F23 -0.00006 -0.00096 0.00200
F24 -0.00010 0.00003 0.00083
Cr1 -0.01282 0.02939 0.02847
Cr2 -0.00015 -0.00011 -0.00343
Cr3 0.00014 0.00018 -0.00338
Cr4 -0.04990 0.07324 0.00716
Pt1 -0.00040 0.00044 -0.00078
Pt2 -0.00047 0.00063 -0.00315
Pt3 0.00214 0.00181 -0.00085
Pt4 0.00067 0.00009 -0.00209

F3 moved by 0.00005 -0.01500 0.00006; energy -83276.746816
Be1 -0.00030 0.00151 0.00235
Be2 -0.00123 -0.00227 0.00415
F1 0.00047 -0.00058 -0.00094
F2 -0.00042 0.00061 -0.00090
F3 -0.08239 0.14987 0.03057
F4 0.01897 -0.02597 0.00774
F5 0.00049 0.00054 -0.00107
F6 -0.00060 -0.00062 -0.00111
F7 0.00386 0.01011 0.01076
F8 -0.00519 -0.02590 0.00419
F9 0.00045 0.00002 -0.00137
F10 -0.00168 0.00323 0.00000
F11 0.00015 -0.00017 0.00011
F12 0.00004 -0.00029 -0.00018
F13 0.00013 0.00025 -0.00021
F14 0.00006 0.00005 -0.00002
F15 0.00248 0.00348 -0.00696
F16 0.00083 0.00014 -0.00156
F17 -0.00065 -0.00053 -0.00217
F18 0.00050 0.00110 0.00080
F19 -0.00091 -0.01711 -0.00490
F20 -0.00107 0.00017 -0.00155
F21 0.00822 0.00072 -0.01118
F22 -0.00077 -0.00009 -0.00143
F23 0.00034 0.00069 -0.00170
F24 0.00028 0.00023 -0.00094
Cr1 0.01468 -0.03070 -0.02964
Cr2 0.00011 0.00004 0.00359
Cr3 0.00001 0.00007 0.00384
Cr4 0.04437 -0.06648 -0.00667
Pt1 0.00018 0.00011 0.00041
Pt2 0.00048 -0.00050 0.00288
Pt3 -0.00163 -0.00183 0.00167
Pt4 -0.00022 0.00013 0.00151

F3 moved by -0.00050 -0.00051 0.01498; energy -83276.746816
Be1 0.00025 0.00387 -0.00536
Be2 -0.00268 -0.00097 -0.00493
F1 -0.00112 0.00111 0.00221
F2 0.00116 -0.00106 0.00233
F3 0.04671 -0.02616 -0.14975
F4 -0.00728 0.00671 -0.01539
F5 -0.00105 -0.00112 0.00218
F6 0.00105 0.00128 0.00232
F7 -0.00698 -0.01000 -0.00410
F8 0.00711 0.00433 -0.00574
F9 -0.00233 0.00016 0.00406
F10 0.00075 0.00281 0.02124
F11 0.00010 0.00007 0.00012
F12 -0.00023 0.00045 0.00017
F13 -0.00035 -0.00108 0.00081
F14 0.00010 -0.00018 0.00045
F15 -0.00151 0.00705 0.00068
F16 -0.00181 -0.00045 0.00338
F17 0.00187 0.00152 0.00376
F18 0.00302 -0.00204 0.01400
F19 -0.00308 0.00108 0.00016
F20 0.00208 -0.00023 0.00351
F21 -0.00817 0.00488 0.00774
F22 0.00258 0.00030 0.00465
F23 -0.00034 -0.00238 0.00378
F24 -0.00007 -0.00051 0.00100
Cr1 -0.03953 0.02756 0.09243
Cr2 -0.00055 -0.00051 -0.00805
Cr3 0.00025 0.00028 -0.00819
Cr4 0.01190 -0.01905 0.04799
Pt1 -0.00055 0.00047 -0.00171
Pt2 -0.00082 0.00124 -0.00699
Pt3 -0.00106 0.00021 -0.00394
Pt4 0.00061 0.00036 -0.00473

F3 moved by 0.00050 0.00051 -0.01498; energy -83276.746799
Be1 -0.00113 -0.00430 0.00564
Be2 0.00287 0.00059 0.00546
F1 0.00113 -0.00123 -0.00221
F2 -0.00110 0.00125 -0.00217
F3 -0.05123 0.02982 0.15335
F4 0.00725 -0.00656 0.01530
F5 0.00105 0.00121 -0.00243
F6 -0.00127 -0.00144 -0.00245
F7 0.00698 0.00996 0.00403
F8 -0.00704 -0.00422 0.00569
F9 0.00139 0.00000 -0.00321
F10 -0.00124 -0.00281 -0.02291
F11 0.00006 -0.00022 -0.00019
F12 0.00007 -0.00040 -0.00041
F13 -0.00001 -0.00005 -0.00035
F14 0.00003 0.00013 -0.00017
F15 0.00122 -0.00695 -0.00077
F16 0.00191 0.00034 -0.00354
F17 -0.00182 -0.00148 -0.00389
F18 -0.00270 0.00237 -0.01361
F19 0.00327 -0.00115 -0.00057
F20 -0.00230 0.00034 -0.00358
F21 0.00884 -0.00455 -0.00856
F22 -0.00256 -0.00009 -0.00452
F23 0.00062 0.00211 -0.00353
F24 0.00027 0.00073 -0.00114
Cr1 0.04386 -0.03092 -0.09600
Cr2 0.00050 0.00045 0.00825
Cr3 -0.00012 -0.00001 0.00869
Cr4 -0.01145 0.01845 -0.04711
Pt1 0.00032 0.00007 0.00133
Pt2 0.00083 -0.00112 0.00675
Pt3 0.00167 -0.00019 0.00477
Pt4 -0.00017 -0.00016 0.00417

F4 moved by 0.01500 0.00001 0.00003; energy -83276.746846
Be1 -0.00137 -0.00082 -0.00397
Be2 0.00091 0.00033 -0.00228
F1 -0.00049 0.00048 0.00101
F2 0.00054 -0.00045 0.00111
F3 0.02199 -0.01928 -0.00729
F4 -0.14679 0.09311 -0.05345
F5 -0.00048 -0.00048 0.00093
F6 0.00042 0.00054 0.00105
F7 -0.01030 -0.00524 -0.00689
F8 0.03220 0.00362 -0.00662
F9 -0.00120 0.00008 0.00194
F10 0.00814 -0.00665 0.01152
F11 0.00007 -0.00006 -0.00007
F12 -0.00019 0.00013 -0.00021
F13 -0.00016 -0.00058 0.00043
F14 0.00001 -0.00010 0.00022
F15 -0.00390 -0.00188 0.00304
F16 -0.00080 -0.00024 0.00152
F17 0.00077 0.00067 0.00187
F18 0.00020 0.00029 0.00067
F19 0.01373 -0.00018 0.00326
F20 0.00089 -0.00009 0.00160
F21 -0.00214 0.00162 0.00005
F22 0.00139 0.00013 0.00241
F23 -0.00006 -0.00107 0.00214
F24 -0.00038 0.00047 0.00180
Cr1 0.04119 -0.02232 0.04757
Cr2 -0.00036 -0.00034 -0.00364
Cr3 0.00016 0.00020 -0.00364
Cr4 0.04765 -0.04216 0.01156
Pt1 -0.00014 0.00045 -0.00066
Pt2 -0.00044 0.00070 -0.00331
Pt3 -0.00121 -0.00150 -0.00127
Pt4 0.00018 0.00059 -0.00227

F4 moved by -0.01500 -0.00001 -0.00003; energy -83276.746849
Be1 0.00052 0.00029 0.00412
Be2 -0.00071 -0.00066 0.00277
F1 0.00051 -0.00062 -0.00100
F2 -0.00047 0.00066 -0.00097
F3 -0.02188 0.01908 0.00715
F4 0.14640 -0.09103 0.05643
F5 0.00051 0.00057 -0.00117
F6 -0.00066 -0.00069 -0.00120
F7 0.01019 0.00518 0.00686
F8 -0.03194 -0.00385 0.00588
F9 0.00025 0.00007 -0.00110
F10 -0.00869 0.00681 -0.01239
F11 0.00009 -0.00008 0.00000
F12 0.00004 -0.00008 -0.00005
F13 -0.00020 -0.00055 0.00003
F14 0.00012 0.00005 0.00006
F15 0.00362 0.00185 -0.00307
F16 0.00090 0.00015 -0.00168
F17 -0.00072 -0.00064 -0.00200
F18 0.00000 0.00014 -0.00087
F19 -0.01342 -0.00011 -0.00322
F20 -0.00114 0.00018 -0.00167
F21 0.00272 -0.00124 -0.00063
F22 -0.00139 0.00007 -0.00228
F23 0.00033 0.00080 -0.00185
F24 0.00054 -0.00024 -0.00198
Cr1 -0.04301 0.02437 -0.05036
Cr2 0.00032 0.00028 0.00384
Cr3 -0.00001 0.00005 0.00414
Cr4 -0.04528 0.03850 -0.01092
Pt1 -0.00008 0.00009 0.00029
Pt2 0.00045 -0.00057 0.00308
Pt3 0.00181 0.00154 0.00214
Pt4 0.00027 -0.00038 0.00171

F4 moved by -0.00005 0.01500 -0.00006; energy -83276.746758
Be1 -0.00071 0.00180 0.00432
Be2 -0.00052 -0.00192 0.00253
F1 0.00050 -0.00061 -0.00098
F2 -0.00046 0.00065 -0.00096
F3 -0.01884 0.02603 0.00689
F4 0.09059 -0.15739 0.03700
F5 0.00050 0.00055 -0.00115
F6 -0.00065 -0.00068 -0.00118
F7 0.00501 0.03016 0.00533
F8 -0.00531 -0.01042 0.01076
F9 0.00019 0.00009 -0.00101
F10 -0.01063 0.00165 -0.01132
F11 0.00012 -0.00010 0.00002
F12 0.00000 -0.00003 0.00012
F13 -0.00023 -0.00060 0.00005
F14 0.00016 0.00007 0.00009
F15 0.00202 0.01476 -0.00530
F16 0.00089 0.00016 -0.00166
F17 -0.00070 -0.00057 -0.00202
F18 0.00010 0.00010 -0.00090
F19 -0.00114 -0.00364 -0.00663
F20 -0.00112 0.00018 -0.00165
F21 0.00171 -0.00145 -0.00123
F22 -0.00148 0.00012 -0.00237
F23 0.00036 0.00075 -0.00203
F24 0.00070 -0.00032 -0.00021
Cr1 -0.01800 0.03221 -0.03228
Cr2 0.00036 0.00031 0.00380
Cr3 -0.00001 0.00005 0.00408
Cr4 -0.04557 0.06750 -0.00914
Pt1 -0.00010 0.00003 0.00009
Pt2 0.00041 -0.00059 0.00306
Pt3 0.00148 0.00167 0.00241
Pt4 0.00040 -0.00050 0.00154

F4 moved by 0.00005 -0.01500 0.00006; energy -83276.746725
Be1 -0.00015 -0.00229 -0.00410
Be2 0.00078 0.00166 -0.00215
F1 -0.00049 0.00047 0.00100
F2 0.00054 -0.00044 0.00110
F3 0.01927 -0.02660 -0.00711
F4 -0.09506 0.16335 -0.03583
F5 -0.00048 -0.00048 0.00093
F6 0.00042 0.00053 0.00104
F7 -0.00526 -0.03031 -0.00604
F8 0.00548 0.01075 -0.01087
F9 -0.00115 0.00007 0.00187
F10 0.01014 -0.00169 0.01059
F11 0.00004 -0.00004 -0.00009
F12 -0.00016 0.00008 -0.00037
F13 -0.00014 -0.00054 0.00042
F14 -0.00004 -0.00012 0.00019
F15 -0.00222 -0.01490 0.00567
F16 -0.00080 -0.00024 0.00150
F17 0.00075 0.00060 0.00192
F18 0.00009 0.00031 0.00071
F19 0.00142 0.00376 0.00634
F20 0.00088 -0.00009 0.00159
F21 -0.00115 0.00185 0.00066
F22 0.00150 0.00009 0.00252
F23 -0.00009 -0.00101 0.00230
F24 -0.00052 0.00052 0.00003
Cr1 0.01689 -0.03118 0.03099
Cr2 -0.00040 -0.00037 -0.00363
Cr3 0.00016 0.00021 -0.00361
Cr4 0.05112 -0.07428 0.01005
Pt1 -0.00012 0.00051 -0.00046
Pt2 -0.00041 0.00072 -0.00333
Pt3 -0.00091 -0.00163 -0.00156
Pt4 0.00006 0.00071 -0.00213

F4 moved by -0.00050 -0.00051 0.01498; energy -83276.747029
Be1 -0.00350 -0.00003 -0.00526
Be2 0.00169 -0.00386 -0.00507
F1 -0.00105 0.00105 0.00210
F2 0.00109 -0.00100 0.00220
F3 0.00826 -0.00824 -0.01532
F4 -0.05078 0.03641 -0.12252
F5 -0.00099 -0.00106 0.00205
F6 0.00097 0.00119 0.00219
F7 -0.00633 -0.00443 -0.00579
F8 0.00187 0.01113 -0.00471
F9 -0.00228 0.00016 0.00395
F10 0.00968 -0.00575 0.00633
F11 0.00012 -0.00001 0.00014
F12 -0.00020 0.00057 0.00015
F13 -0.00036 -0.00112 0.00081
F14 0.00016 -0.00014 0.00049
F15 0.00279 -0.00269 0.00060
F16 -0.00168 -0.00043 0.00317
F17 0.00140 0.00149 0.00350
F18 -0.00007 0.00092 0.00086
F19 0.00042 -0.00642 0.00097
F20 0.00192 -0.00023 0.00329
F21 0.00048 -0.00192 0.00800
F22 0.00236 0.00034 0.00422
F23 -0.00002 -0.00215 0.00376
F24 0.00195 0.00175 0.00809
Cr1 0.04073 -0.02958 0.08712
Cr2 -0.00049 -0.00045 -0.00764
Cr3 0.00025 0.00026 -0.00773
Cr4 -0.00820 0.01249 0.04691
Pt1 -0.00079 0.00045 -0.00187
Pt2 -0.00090 0.00135 -0.00663
Pt3 0.00114 -0.00035 -0.00370
Pt4 0.00035 0.00027 -0.00452

F4 moved by 0.00050 0.00051 -0.01498; energy -83276.747019
Be1 0.00257 -0.00045 0.00552
Be2 -0.00143 0.00345 0.00558
F1 0.00107 -0.00117 -0.00209
F2 -0.00103 0.00119 -0.00206
F3 -0.00830 0.00806 0.01530
F4 0.05499 -0.03966 0.12497
F5 0.00099 0.00114 -0.00230
F6 -0.00120 -0.00136 -0.00231
F7 0.00627 0.00435 0.00574
F8 -0.00164 -0.01114 0.00469
F9 0.00134 0.00000 -0.00309
F10 -0.01034 0.00594 -0.00708
F11 0.00003 -0.00014 -0.00021
F12 0.00004 -0.00052 -0.00039
F13 0.00000 -0.00001 -0.00034
F14 -0.00004 0.00008 -0.00020
F15 -0.00292 0.00253 -0.00065
F16 0.00178 0.00033 -0.00333
F17 -0.00136 -0.00145 -0.00363
F18 0.00026 -0.00048 -0.00109
F19 -0.00012 0.00617 -0.00135
F20 -0.00217 0.00034 -0.00336
F21 0.00000 0.00243 -0.00901
F22 -0.00232 -0.00012 -0.00407
F23 0.00030 0.00189 -0.00351
F24 -0.00169 -0.00147 -0.00792
Cr1 -0.04403 0.03228 -0.08997
Cr2 0.00043 0.00037 0.00781
Cr3 -0.00011 0.00000 0.00822
Cr4 0.00767 -0.01177 -0.04614
Pt1 0.00056 0.00009 0.00150
Pt2 0.00092 -0.00123 0.00640
Pt3 -0.00061 0.00037 0.00454
Pt4 0.00010 -0.00006 0.00395

F5 moved by 0.01500 0.00001 0.00003; energy -83276.746918
Be1 -0.00031 -0.00023 0.00308
Be2 0.00003 -0.00008 0.00327
F1 -0.00961 0.00519 0.00678
F2 0.02612 -0.00527 0.00290
F3 0.00051 -0.00059 -0.00109
F4 -0.00057 0.00060 -0.00108
F5 -0.13750 -0.08796 0.04385
F6 0.02140 0.01926 0.00799
F7 -0.00050 -0.00056 -0.00102
F8 0.00052 0.00054 -0.00101
F9 0.00504 0.00401 -0.01127
F10 -0.00104 0.00022 -0.00188
F11 0.00003 -0.00012 -0.00020
F12 0.00016 -0.00059 -0.00050
F13 -0.00009 -0.00023 0.00012
F14 0.00006 0.00014 0.00010
F15 0.00048 0.00061 -0.00199
F16 0.01713 0.00039 -0.00188
F17 -0.00073 -0.00068 -0.00180
F18 0.00010 0.00018 -0.00114
F19 -0.00015 -0.00072 -0.00210
F20 -0.00487 0.00026 -0.00215
F21 0.00115 0.00024 -0.00207
F22 -0.00337 -0.00134 0.00231
F23 0.00026 0.00091 -0.00180
F24 0.00010 0.00010 -0.00100
Cr1 0.00031 -0.00011 0.00369
Cr2 0.03643 0.01622 -0.04243
Cr3 0.04995 0.04791 -0.00741
Cr4 -0.00003 0.00004 0.00395
Pt1 0.00024 0.00037 0.00061
Pt2 0.00070 -0.00032 0.00204
Pt3 0.00000 -0.00005 0.00231
Pt4 -0.00196 0.00166 0.00092

F5 moved by -0.01500 -0.00001 -0.00003; energy -83276.746920
Be1 -0.00058 -0.00026 -0.00288
Be2 0.00021 -0.00028 -0.00283
F1 0.00960 -0.00534 -0.00686
F2 -0.02613 0.00572 -0.00228
F3 -0.00039 0.00032 0.00101
F4 0.00038 -0.00034 0.00089
F5 0.13702 0.08554 -0.04677
F6 -0.02158 -0.01947 -0.00806
F7 0.00041 0.00040 0.00086
F8 -0.00038 -0.00040 0.00085
F9 -0.00603 -0.00390 0.01230
F10 0.00060 -0.00012 0.00124
F11 0.00013 -0.00003 0.00014
F12 -0.00033 0.00065 0.00026
F13 -0.00028 -0.00091 0.00034
F14 0.00007 -0.00020 0.00018
F15 -0.00066 -0.00068 0.00196
F16 -0.01702 -0.00020 0.00128
F17 0.00078 0.00072 0.00169
F18 0.00009 0.00025 0.00094
F19 0.00038 0.00061 0.00175
F20 0.00454 -0.00018 0.00211
F21 -0.00066 0.00019 0.00142
F22 0.00344 0.00161 -0.00231
F23 0.00001 -0.00118 0.00207
F24 0.00009 0.00013 0.00088
Cr1 0.00014 -0.00006 -0.00337
Cr2 -0.03827 -0.01807 0.04519
Cr3 -0.04738 -0.04378 0.00795
Cr4 0.00001 0.00001 -0.00355
Pt1 -0.00048 0.00018 -0.00098
Pt2 -0.00076 0.00042 -0.00233
Pt3 0.00056 0.00007 -0.00148
Pt4 0.00248 -0.00146 -0.00150

F5 moved by -0.00005 0.01500 -0.00006; energy -83276.746750
Be1 -0.00030 -0.00025 0.00344
Be2 0.00005 -0.00002 0.00365
F1 -0.00526 0.02398 0.00418
F2 0.00364 -0.01030 0.01054
F3 0.00056 -0.00064 -0.00124
F4 -0.00063 0.00066 -0.00119
F5 -0.08890 -0.16086 0.02703
F6 0.01953 0.02584 0.00798
F7 -0.00056 -0.00061 -0.00115
F8 0.00059 0.00059 -0.00113
F9 0.00729 -0.00048 -0.01029
F10 -0.00115 0.00020 -0.00210
F11 0.00007 -0.00015 -0.00021
F12 0.00023 -0.00079 -0.00058
F13 -0.00005 -0.00024 0.00015
F14 0.00013 0.00008 0.00026
F15 0.00054 0.00069 -0.00224
F16 0.00167 -0.00203 -0.00598
F17 -0.00073 -0.00076 -0.00206
F18 0.00010 0.00017 -0.00126
F19 -0.00018 -0.00079 -0.00233
F20 -0.00136 0.01621 -0.00263
F21 0.00132 0.00026 -0.00232
F22 -0.00155 -0.00290 -0.00007
F23 0.00037 0.00112 -0.00205
F24 0.00010 0.00010 -0.00111
Cr1 0.00031 -0.00010 0.00418
Cr2 0.01156 0.02800 -0.02755
Cr3 0.05405 0.08196 -0.00633
Cr4 -0.00004 0.00005 0.00440
Pt1 0.00021 0.00042 0.00051
Pt2 0.00015 -0.00133 0.00406
Pt3 -0.00012 0.00002 0.00243
Pt4 -0.00164 0.00190 0.00115

F5 moved by 0.00005 -0.01500 0.00006; energy -83276.746778
Be1 -0.00059 -0.00025 -0.00322
Be2 0.00019 -0.00032 -0.00319
F1 0.00515 -0.02418 -0.00370
F2 -0.00350 0.01032 -0.01045
F3 -0.00046 0.00037 0.00113
F4 0.00045 -0.00038 0.00102
F5 0.08413 0.15518 -0.02868
F6 -0.01942 -0.02570 -0.00801
F7 0.00045 0.00048 0.00097
F8 -0.00042 -0.00047 0.00097
F9 -0.00832 0.00075 0.01119
F10 0.00068 -0.00015 0.00142
F11 0.00009 0.00001 0.00014
F12 -0.00039 0.00085 0.00033
F13 -0.00031 -0.00090 0.00032
F14 -0.00001 -0.00013 0.00002
F15 -0.00073 -0.00075 0.00221
F16 -0.00153 0.00172 0.00580
F17 0.00075 0.00079 0.00192
F18 0.00008 0.00026 0.00104
F19 0.00042 0.00068 0.00198
F20 0.00112 -0.01611 0.00214
F21 -0.00078 0.00019 0.00166
F22 0.00162 0.00311 0.00008
F23 -0.00010 -0.00138 0.00231
F24 0.00009 0.00013 0.00099
Cr1 0.00013 -0.00006 -0.00381
Cr2 -0.01291 -0.02914 0.02914
Cr3 -0.04817 -0.07484 0.00690
Cr4 0.00001 0.00001 -0.00399
Pt1 -0.00045 0.00012 -0.00087
Pt2 -0.00008 0.00149 -0.00432
Pt3 0.00070 0.00001 -0.00161
Pt4 0.00212 -0.00171 -0.00168

F5 moved by -0.00050 -0.00051 0.01498; energy -83276.746832
Be1 -0.00069 -0.00032 -0.00674
Be2 0.00032 -0.00028 -0.00663
F1 0.00766 -0.00666 -0.00623
F2 -0.00783 0.01073 -0.00493
F3 -0.00094 0.00089 0.00234
F4 0.00100 -0.00096 0.00215
F5 0.05561 0.03780 -0.14662
F6 -0.00878 -0.00935 -0.01620
F7 0.00099 0.00101 0.00204
F8 -0.00096 -0.00098 0.00202
F9 -0.00947 -0.00449 0.00941
F10 0.00223 -0.00013 0.00405
F11 0.00010 0.00008 0.00026
F12 -0.00027 0.00058 0.00045
F13 -0.00034 -0.00098 0.00048
F14 0.00006 -0.00019 0.00025
F15 -0.00138 -0.00150 0.00446
F16 -0.00013 -0.00801 0.00211
F17 0.00145 0.00102 0.00368
F18 0.00005 0.00025 0.00221
F19 0.00072 0.00146 0.00420
F20 -0.00278 -0.00194 0.00062
F21 -0.00155 0.00019 0.00320
F22 0.00107 -0.00226 0.02096
F23 0.00003 -0.00196 0.00407
F24 0.00008 0.00011 0.00209
Cr1 -0.00019 0.00023 -0.00780
Cr2 -0.04379 -0.03219 0.10112
Cr3 0.01019 0.01567 0.04833
Cr4 0.00004 -0.00004 -0.00829
Pt1 -0.00053 0.00007 -0.00160
Pt2 -0.00176 0.00273 -0.00708
Pt3 0.00066 -0.00028 -0.00388
Pt4 -0.00087 -0.00032 -0.00437

F5 moved by 0.00050 0.00051 -0.01498; energy -83276.746862
Be1 -0.00020 -0.00018 0.00690
Be2 -0.00008 -0.00008 0.00703
F1 -0.00756 0.00645 0.00614
F2 0.00783 -0.01041 0.00495
F3 0.00106 -0.00115 -0.00241
F4 -0.00118 0.00121 -0.00232
F5 -0.05055 -0.03355 0.14136
F6 0.00841 0.00910 0.01592
F7 -0.00108 -0.00116 -0.00220
F8 0.00109 0.00111 -0.00216
F9 0.00832 0.00455 -0.00838
F10 -0.00266 0.00023 -0.00466
F11 0.00005 -0.00022 -0.00033
F12 0.00011 -0.00052 -0.00069
F13 -0.00003 -0.00016 -0.00002
F14 0.00006 0.00013 0.00002
F15 0.00118 0.00143 -0.00445
F16 0.00028 0.00803 -0.00223
F17 -0.00139 -0.00096 -0.00376
F18 0.00013 0.00019 -0.00240
F19 -0.00047 -0.00155 -0.00451
F20 0.00263 0.00215 -0.00063
F21 0.00204 0.00024 -0.00384
F22 -0.00100 0.00240 -0.01984
F23 0.00024 0.00168 -0.00378
F24 0.00011 0.00011 -0.00220
Cr1 0.00063 -0.00040 0.00808
Cr2 0.03942 0.02865 -0.09627
Cr3 -0.01057 -0.01609 -0.04832
Cr4 -0.00006 0.00009 0.00865
Pt1 0.00030 0.00048 0.00124
Pt2 0.00178 -0.00261 0.00677
Pt3 -0.00009 0.00028 0.00470
Pt4 0.00128 0.00052 0.00376

F6 moved by 0.01500 0.00001 0.00003; energy -83276.746824
Be1 -0.00057 -0.00028 -0.00317
Be2 0.00021 -0.00033 -0.00316
F1 0.03155 -0.00384 -0.00533
F2 -0.00999 0.00475 -0.00668
F3 -0.00042 0.00035 0.00112
F4 0.00044 -0.00040 0.00099
F5 0.02154 0.01962 -0.00734
F6 -0.14946 -0.09596 -0.05833
F7 0.00046 0.00045 0.00095
F8 -0.00042 -0.00044 0.00093
F9 -0.00294 -0.00137 0.00072
F10 0.00119 0.00005 0.00207
F11 0.00002 0.00000 0.00004
F12 -0.00006 0.00004 0.00008
F13 -0.00030 -0.00066 0.00017
F14 0.00005 -0.00004 0.00011
F15 -0.00072 -0.00075 0.00217
F16 -0.00360 -0.00047 0.00166
F17 0.00096 0.00068 0.00201
F18 0.00010 0.00027 0.00104
F19 0.00041 0.00068 0.00193
F20 0.01501 0.00070 0.00378
F21 -0.00052 0.00023 0.00122
F22 0.00847 0.00704 0.01216
F23 -0.00002 -0.00120 0.00198
F24 0.00009 0.00013 0.00098
Cr1 -0.00005 0.00016 -0.00370
Cr2 0.04665 0.02749 0.05357
Cr3 0.04419 0.04105 0.00964
Cr4 0.00002 -0.00001 -0.00392
Pt1 -0.00013 0.00009 -0.00068
Pt2 -0.00101 0.00081 -0.00328
Pt3 0.00021 -0.00049 -0.00160
Pt4 -0.00134 0.00162 -0.00203

F6 moved by -0.01500 -0.00001 -0.00003; energy -83276.746827
Be1 -0.00033 -0.00021 0.00334
Be2 0.00003 -0.00003 0.00358
F1 -0.03162 0.00340 0.00593
F2 0.01005 -0.00449 0.00669
F3 0.00056 -0.00061 -0.00119
F4 -0.00063 0.00064 -0.00118
F5 -0.02154 -0.01947 0.00716
F6 0.14937 0.09743 0.05492
F7 -0.00054 -0.00062 -0.00112
F8 0.00056 0.00058 -0.00108
F9 0.00188 0.00148 0.00009
F10 -0.00163 0.00005 -0.00269
F11 0.00013 -0.00015 -0.00012
F12 -0.00010 0.00001 -0.00033
F13 -0.00006 -0.00047 0.00030
F14 0.00007 -0.00002 0.00017
F15 0.00053 0.00067 -0.00218
F16 0.00377 0.00041 -0.00180
F17 -0.00091 -0.00064 -0.00211
F18 0.00009 0.00017 -0.00123
F19 -0.00017 -0.00077 -0.00226
F20 -0.01538 -0.00079 -0.00427
F21 0.00101 0.00020 -0.00189
F22 -0.00832 -0.00677 -0.01174
F23 0.00028 0.00092 -0.00168
F24 0.00011 0.00010 -0.00109
Cr1 0.00051 -0.00033 0.00403
Cr2 -0.04437 -0.02519 -0.05024
Cr3 -0.04637 -0.04449 -0.00934
Cr4 -0.00004 0.00006 0.00430
Pt1 -0.00009 0.00045 0.00031
Pt2 0.00110 -0.00067 0.00302
Pt3 0.00035 0.00051 0.00239
Pt4 0.00172 -0.00137 0.00146

F6 moved by -0.00005 0.01500 -0.00006; energy -83276.746734
Be1 -0.00061 -0.00028 -0.00363
Be2 0.00022 -0.00040 -0.00366
F1 0.00469 -0.01069 -0.01042
F2 -0.00496 0.02981 -0.00532
F3 -0.00052 0.00042 0.00130
F4 0.00054 -0.00047 0.00118
F5 0.01915 0.02562 -0.00764
F6 -0.09382 -0.16120 -0.03872
F7 0.00052 0.00056 0.00111
F8 -0.00048 -0.00054 0.00109
F9 -0.00206 -0.00148 0.00168
F10 0.00148 0.00005 0.00251
F11 -0.00001 0.00003 0.00005
F12 -0.00005 0.00004 0.00011
F13 -0.00028 -0.00065 0.00003
F14 0.00004 -0.00007 0.00012
F15 -0.00082 -0.00085 0.00252
F16 -0.00037 0.01117 0.00292
F17 0.00104 0.00092 0.00240
F18 0.00006 0.00032 0.00123
F19 0.00047 0.00078 0.00226
F20 0.00252 -0.00225 0.00479
F21 -0.00060 0.00026 0.00144
F22 0.01075 0.00189 0.01149
F23 -0.00001 -0.00136 0.00235
F24 0.00009 0.00014 0.00111
Cr1 -0.00013 0.00021 -0.00433
Cr2 0.01968 0.03318 0.03410
Cr3 0.04647 0.07212 0.00968
Cr4 0.00003 -0.00002 -0.00456
Pt1 -0.00018 0.00002 -0.00062
Pt2 -0.00198 0.00159 -0.00197
Pt3 0.00011 -0.00062 -0.00179
Pt4 -0.00094 0.00174 -0.00267

F6 moved by 0.00005 -0.01500 0.00006; energy -83276.746708
Be1 -0.00029 -0.00022 0.00383
Be2 0.00002 0.00004 0.00409
F1 -0.00470 0.01073 0.01038
F2 0.00519 -0.02957 0.00599
F3 0.00059 -0.00071 -0.00140
F4 -0.00070 0.00076 -0.00134
F5 -0.01942 -0.02581 0.00758
F6 0.09784 0.16689 0.03714
F7 -0.00066 -0.00068 -0.00127
F8 0.00066 0.00063 -0.00125
F9 0.00100 0.00159 -0.00091
F10 -0.00193 0.00000 -0.00315
F11 0.00016 -0.00017 -0.00012
F12 -0.00011 0.00001 -0.00036
F13 -0.00009 -0.00047 0.00043
F14 0.00009 0.00002 0.00017
F15 0.00063 0.00079 -0.00253
F16 0.00051 -0.01132 -0.00347
F17 -0.00099 -0.00088 -0.00251
F18 0.00012 0.00012 -0.00144
F19 -0.00021 -0.00089 -0.00260
F20 -0.00280 0.00252 -0.00489
F21 0.00113 0.00021 -0.00209
F22 -0.01068 -0.00186 -0.01118
F23 0.00029 0.00110 -0.00209
F24 0.00010 0.00008 -0.00123
Cr1 0.00058 -0.00036 0.00466
Cr2 -0.01809 -0.03202 -0.03234
Cr3 -0.05190 -0.07873 -0.00962
Cr4 -0.00005 0.00006 0.00496
Pt1 -0.00004 0.00051 0.00025
Pt2 0.00194 -0.00151 0.00171
Pt3 0.00045 0.00063 0.00262
Pt4 0.00135 -0.00149 0.00209

F6 moved by -0.00050 -0.00051 0.01498; energy -83276.747063
Be1 -0.00072 -0.00038 -0.00639
Be2 0.00033 -0.00040 -0.00636
F1 0.00154 -0.01042 -0.00380
F2 -0.00596 0.00222 -0.00534
F3 -0.00093 0.00086 0.00225
F4 0.00095 -0.00090 0.00210
F5 0.00673 0.00652 -0.01518
F6 -0.05019 -0.03158 -0.12108
F7 0.00095 0.00099 0.00199
F8 -0.00091 -0.00096 0.00196
F9 -0.00016 0.00255 0.00910
F10 0.00207 -0.00021 0.00371
F11 0.00019 0.00003 0.00032
F12 -0.00027 0.00060 0.00045
F13 -0.00030 -0.00113 0.00054
F14 0.00011 -0.00010 0.00032
F15 -0.00134 -0.00146 0.00434
F16 0.00364 0.00160 -0.00104
F17 0.00153 0.00144 0.00406
F18 -0.00004 0.00041 0.00228
F19 0.00070 0.00141 0.00405
F20 0.00098 0.00580 0.00050
F21 -0.00152 0.00018 0.00320
F22 0.00945 0.00604 0.00604
F23 -0.00049 -0.00184 0.00412
F24 0.00010 0.00016 0.00197
Cr1 -0.00014 0.00019 -0.00758
Cr2 0.04461 0.03219 0.08844
Cr3 -0.01062 -0.01561 0.04430
Cr4 0.00003 -0.00002 -0.00805
Pt1 -0.00080 0.00012 -0.00189
Pt2 -0.00117 0.00154 -0.00102
Pt3 0.00040 -0.00013 -0.00382
Pt4 0.00126 0.00028 -0.00434

F6 moved by 0.00050 0.00051 -0.01498; energy -83276.747075
Be1 -0.00017 -0.00011 0.00659
Be2 -0.00009 0.00005 0.00681
F1 -0.00162 0.01018 0.00372
F2 0.00599 -0.00208 0.00541
F3 0.00104 -0.00113 -0.00237
F4 -0.00115 0.00118 -0.00226
F5 -0.00659 -0.00633 0.01487
F6 0.04591 0.02812 0.11876
F7 -0.00106 -0.00113 -0.00216
F8 0.00108 0.00109 -0.00212
F9 -0.00076 -0.00231 -0.00789
F10 -0.00252 0.00026 -0.00439
F11 -0.00004 -0.00018 -0.00039
F12 0.00011 -0.00054 -0.00070
F13 -0.00006 -0.00001 -0.00007
F14 0.00001 0.00004 -0.00004
F15 0.00116 0.00140 -0.00436
F16 -0.00362 -0.00178 0.00095
F17 -0.00148 -0.00141 -0.00418
F18 0.00023 0.00003 -0.00249
F19 -0.00047 -0.00152 -0.00440
F20 -0.00122 -0.00580 -0.00052
F21 0.00207 0.00026 -0.00386
F22 -0.00925 -0.00574 -0.00581
F23 0.00077 0.00156 -0.00385
F24 0.00009 0.00006 -0.00209
Cr1 0.00057 -0.00034 0.00796
Cr2 -0.04129 -0.02955 -0.08563
Cr3 0.01129 0.01660 -0.04430
Cr4 -0.00006 0.00007 0.00846
Pt1 0.00057 0.00042 0.00152
Pt2 0.00120 -0.00147 0.00056
Pt3 0.00018 0.00016 0.00462
Pt4 -0.00079 -0.00006 0.00379

F7 moved by 0.01500 0.00001 0.00003; energy -83276.746844
Be1 0.00088 -0.00234 -0.00457
Be2 -0.00003 -0.00014 -0.00197
F1 -0.00047 0.00046 0.00097
F2 0.00052 -0.00042 0.00106
F3 0.02794 -0.00419 -0.00605
F4 -0.01036 0.00526 -0.00665
F5 -0.00046 -0.00047 0.00088
F6 0.00039 0.00050 0.00099
F7 -0.14699 -0.08797 -0.04962
F8 0.02223 0.01967 -0.00822
F9 -0.00127 0.00010 0.00205
F10 0.02207 -0.00220 -0.00153
F11 -0.00019 0.00003 0.00059
F12 -0.00019 0.00023 -0.00015
F13 -0.00030 -0.00092 0.00052
F14 0.00007 -0.00009 0.00030
F15 -0.00300 -0.00229 0.00092
F16 -0.00078 -0.00025 0.00146
F17 0.00070 0.00054 0.00152
F18 0.00014 0.00086 0.00077
F19 0.00376 0.00842 0.01251
F20 0.00083 -0.00009 0.00152
F21 -0.00276 0.00048 0.00217
F22 0.00108 0.00024 0.00196
F23 -0.00011 -0.00108 0.00251
F24 -0.00031 0.00045 0.00062
Cr1 0.04313 0.04044 0.01037
Cr2 -0.00024 -0.00023 -0.00346
Cr3 0.00015 0.00018 -0.00346
Cr4 0.04280 0.02314 0.04924
Pt1 -0.00055 0.00045 -0.00093
Pt2 -0.00026 0.00079 -0.00317
Pt3 0.00132 0.00024 -0.00081
Pt4 0.00029 0.00016 -0.00220

F7 moved by -0.01500 -0.00001 -0.00003; energy -83276.746846
Be1 -0.00176 0.00184 0.00473
Be2 0.00025 -0.00023 0.00243
F1 0.00048 -0.00059 -0.00095
F2 -0.00043 0.00062 -0.00091
F3 -0.02793 0.00361 0.00640
F4 0.01016 -0.00494 0.00635
F5 0.00049 0.00054 -0.00110
F6 -0.00062 -0.00065 -0.00113
F7 0.14675 0.08980 0.04658
F8 -0.02208 -0.01948 0.00810
F9 0.00032 0.00005 -0.00118
F10 -0.02240 0.00191 0.00032
F11 0.00037 -0.00016 -0.00061
F12 0.00003 -0.00017 -0.00009
F13 -0.00006 -0.00022 -0.00005
F14 0.00006 0.00004 -0.00001
F15 0.00273 0.00216 -0.00105
F16 0.00087 0.00016 -0.00160
F17 -0.00065 -0.00051 -0.00164
F18 0.00006 -0.00042 -0.00096
F19 -0.00350 -0.00842 -0.01266
F20 -0.00107 0.00018 -0.00157
F21 0.00336 0.00005 -0.00277
F22 -0.00107 -0.00003 -0.00181
F23 0.00038 0.00080 -0.00222
F24 0.00050 -0.00021 -0.00075
Cr1 -0.04496 -0.04428 -0.01019
Cr2 0.00020 0.00017 0.00362
Cr3 0.00000 0.00007 0.00391
Cr4 -0.04053 -0.02095 -0.04575
Pt1 0.00030 0.00009 0.00054
Pt2 0.00027 -0.00066 0.00289
Pt3 -0.00068 -0.00024 0.00163
Pt4 0.00016 0.00004 0.00160

F7 moved by -0.00005 0.01500 -0.00006; energy -83276.746766
Be1 0.00065 -0.00252 -0.00448
Be2 0.00026 0.00002 -0.00222
F1 -0.00050 0.00048 0.00101
F2 0.00054 -0.00044 0.00109
F3 0.00554 -0.01028 -0.01017
F4 -0.00518 0.03035 -0.00329
F5 -0.00048 -0.00049 0.00093
F6 0.00041 0.00054 0.00103
F7 -0.08585 -0.15693 -0.03572
F8 0.01934 0.02592 -0.00790
F9 -0.00128 0.00010 0.00206
F10 0.00041 -0.00270 0.00618
F11 -0.00024 -0.00012 -0.00042
F12 -0.00005 0.00025 -0.00012
F13 -0.00030 -0.00090 0.00052
F14 -0.00004 -0.00011 0.00025
F15 -0.00202 -0.00339 0.00182
F16 -0.00081 -0.00025 0.00151
F17 0.00071 0.00057 0.00165
F18 0.00005 0.00073 0.00061
F19 0.00684 0.00417 0.01161
F20 0.00086 -0.00009 0.00158
F21 -0.00041 0.00995 0.00497
F22 0.00120 0.00021 0.00216
F23 -0.00012 -0.00109 0.00258
F24 -0.00028 0.00042 0.00074
Cr1 0.04497 0.07254 0.01015
Cr2 -0.00028 -0.00026 -0.00360
Cr3 0.00016 0.00019 -0.00361
Cr4 0.01554 0.03125 0.02839
Pt1 -0.00010 0.00054 -0.00064
Pt2 -0.00030 0.00081 -0.00330
Pt3 0.00045 0.00022 -0.00299
Pt4 0.00031 0.00028 -0.00226

F7 moved by 0.00005 -0.01500 0.00006; energy -83276.746739
Be1 -0.00154 0.00202 0.00468
Be2 -0.00003 -0.00040 0.00269
F1 0.00051 -0.00062 -0.00099
F2 -0.00046 0.00065 -0.00096
F3 -0.00544 0.01019 0.01001
F4 0.00512 -0.02995 0.00370
F5 0.00051 0.00057 -0.00115
F6 -0.00064 -0.00068 -0.00118
F7 0.09026 0.16265 0.03421
F8 -0.01950 -0.02608 0.00787
F9 0.00034 0.00005 -0.00122
F10 -0.00093 0.00301 -0.00684
F11 0.00040 -0.00002 0.00040
F12 -0.00011 -0.00020 -0.00014
F13 -0.00006 -0.00021 -0.00005
F14 0.00016 0.00006 0.00003
F15 0.00176 0.00329 -0.00195
F16 0.00090 0.00017 -0.00167
F17 -0.00066 -0.00054 -0.00178
F18 0.00014 -0.00029 -0.00083
F19 -0.00654 -0.00436 -0.01189
F20 -0.00111 0.00019 -0.00164
F21 0.00095 -0.00962 -0.00596
F22 -0.00119 -0.00001 -0.00200
F23 0.00039 0.00082 -0.00231
F24 0.00047 -0.00018 -0.00086
Cr1 -0.05013 -0.07961 -0.01012
Cr2 0.00024 0.00020 0.00379
Cr3 -0.00001 0.00006 0.00409
Cr4 -0.01418 -0.03014 -0.02662
Pt1 -0.00014 0.00000 0.00025
Pt2 0.00031 -0.00068 0.00305
Pt3 0.00007 -0.00028 0.00382
Pt4 0.00013 -0.00007 0.00168

F7 moved by -0.00050 -0.00051 0.01498; energy -83276.746998
Be1 0.00010 -0.00139 -0.00632
Be2 0.00112 0.00106 -0.00612
F1 -0.00096 0.00097 0.00193
F2 0.00101 -0.00092 0.00204
F3 0.00212 -0.01054 -0.00386
F4 -0.00645 0.00459 -0.00560
F5 -0.00092 -0.00098 0.00187
F6 0.00088 0.00108 0.00202
F7 -0.04207 -0.02900 -0.12946
F8 0.00674 0.00665 -0.01553
F9 -0.00214 0.00015 0.00373
F10 -0.00466 0.00821 0.00175
F11 0.00102 0.00032 0.00520
F12 -0.00051 0.00088 -0.00004
F13 -0.00020 -0.00073 0.00063
F14 0.00069 -0.00004 0.00074
F15 0.00161 0.00017 0.01414
F16 -0.00156 -0.00040 0.00292
F17 0.00142 0.00118 0.00398
F18 -0.00008 0.00054 0.00164
F19 0.00667 0.00741 0.00693
F20 0.00179 -0.00021 0.00306
F21 0.00307 0.00496 0.00008
F22 0.00200 0.00042 0.00367
F23 -0.00024 -0.00187 0.00380
F24 -0.00005 0.00003 0.00152
Cr1 -0.01142 -0.01904 0.04619
Cr2 -0.00040 -0.00036 -0.00701
Cr3 0.00022 0.00025 -0.00711
Cr4 0.04140 0.02834 0.09029
Pt1 -0.00213 0.00041 -0.00252
Pt2 -0.00087 0.00120 -0.00618
Pt3 0.00263 -0.00303 -0.00401
Pt4 0.00015 -0.00032 -0.00430

F7 moved by 0.00050 0.00051 -0.01498; energy -83276.747012
Be1 -0.00099 0.00088 0.00651
Be2 -0.00086 -0.00138 0.00655
F1 0.00095 -0.00109 -0.00191
F2 -0.00092 0.00110 -0.00188
F3 -0.00205 0.01016 0.00367
F4 0.00621 -0.00432 0.00532
F5 0.00092 0.00105 -0.00209
F6 -0.00109 -0.00123 -0.00215
F7 0.03777 0.02557 0.12656
F8 -0.00643 -0.00641 0.01531
F9 0.00118 0.00001 -0.00286
F10 0.00430 -0.00829 -0.00232
F11 -0.00091 -0.00045 -0.00553
F12 0.00036 -0.00084 -0.00020
F13 -0.00016 -0.00041 -0.00016
F14 -0.00058 -0.00002 -0.00046
F15 -0.00173 -0.00020 -0.01358
F16 0.00165 0.00029 -0.00306
F17 -0.00136 -0.00114 -0.00406
F18 0.00026 -0.00010 -0.00185
F19 -0.00631 -0.00739 -0.00719
F20 -0.00200 0.00032 -0.00311
F21 -0.00263 -0.00469 -0.00072
F22 -0.00196 -0.00023 -0.00349
F23 0.00052 0.00159 -0.00351
F24 0.00024 0.00019 -0.00164
Cr1 0.01237 0.01962 -0.04636
Cr2 0.00035 0.00030 0.00716
Cr3 -0.00008 0.00002 0.00756
Cr4 -0.03796 -0.02564 -0.08686
Pt1 0.00193 0.00014 0.00216
Pt2 0.00087 -0.00107 0.00590
Pt3 -0.00211 0.00309 0.00480
Pt4 0.00031 0.00053 0.00370

F8 moved by 0.01500 0.00001 0.00003; energy -83276.746912
Be1 -0.00035 -0.00012 0.00227
Be2 -0.00077 -0.00197 0.00498
F1 0.00047 -0.00058 -0.00093
F2 -0.00043 0.00061 -0.00090
F3 -0.01001 0.00515 0.00682
F4 0.03193 -0.00494 0.00287
F5 0.00048 0.00053 -0.00108
F6 -0.00061 -0.00063 -0.00111
F7 0.02206 0.01942 0.00791
F8 -0.13831 -0.09153 0.05126
F9 0.00034 0.00004 -0.00121
F10 -0.00515 0.00023 -0.00168
F11 0.00010 -0.00017 -0.00002
F12 -0.00026 -0.00022 0.00000
F13 -0.00002 -0.00010 -0.00008
F14 0.00007 0.00005 0.00001
F15 0.00493 0.00814 -0.01256
F16 0.00082 0.00012 -0.00155
F17 -0.00073 -0.00060 -0.00232
F18 0.00068 0.00051 -0.00090
F19 -0.00255 -0.00224 -0.00079
F20 -0.00108 0.00016 -0.00156
F21 0.01070 0.00180 -0.00525
F22 -0.00099 -0.00002 -0.00172
F23 0.00030 0.00066 -0.00143
F24 -0.00009 0.00060 -0.00082
Cr1 0.04809 0.04537 -0.00952
Cr2 0.00019 0.00012 0.00358
Cr3 0.00000 0.00006 0.00385
Cr4 0.03999 0.01978 -0.04432
Pt1 0.00021 0.00009 0.00035
Pt2 0.00054 -0.00041 0.00284
Pt3 -0.00057 0.00007 0.00165
Pt4 0.00000 -0.00002 0.00150

F8 moved by -0.01500 -0.00001 -0.00003; energy -83276.746912
Be1 -0.00055 -0.00035 -0.00206
Be2 0.00103 0.00162 -0.00457
F1 -0.00047 0.00045 0.00096
F2 0.00052 -0.00041 0.00104
F3 0.01009 -0.00549 -0.00702
F4 -0.03219 0.00556 -0.00242
F5 -0.00045 -0.00046 0.00087
F6 0.00038 0.00049 0.00097
F7 -0.02217 -0.01964 -0.00800
F8 0.13807 0.08957 -0.05453
F9 -0.00130 0.00012 0.00207
F10 0.00464 -0.00023 0.00109
F11 0.00006 0.00002 -0.00005
F12 0.00010 0.00027 -0.00020
F13 -0.00034 -0.00103 0.00055
F14 0.00005 -0.00010 0.00028
F15 -0.00513 -0.00828 0.01272
F16 -0.00074 -0.00021 0.00140
F17 0.00079 0.00064 0.00222
F18 -0.00050 -0.00008 0.00070
F19 0.00289 0.00219 0.00034
F20 0.00084 -0.00008 0.00151
F21 -0.01005 -0.00119 0.00431
F22 0.00101 0.00022 0.00189
F23 -0.00003 -0.00093 0.00170
F24 0.00029 -0.00038 0.00071
Cr1 -0.04527 -0.04174 0.00975
Cr2 -0.00024 -0.00018 -0.00342
Cr3 0.00015 0.00019 -0.00340
Cr4 -0.04197 -0.02173 0.04752
Pt1 -0.00042 0.00043 -0.00074
Pt2 -0.00054 0.00054 -0.00311
Pt3 0.00104 -0.00004 -0.00081
Pt4 0.00045 0.00023 -0.00210

F8 moved by -0.00005 0.01500 -0.00006; energy -83276.746695
Be1 -0.00047 0.00015 0.00251
Be2 -0.00052 -0.00244 0.00499
F1 0.00050 -0.00061 -0.00098
F2 -0.00045 0.00064 -0.00095
F3 -0.00561 0.02578 0.00513
F4 0.00355 -0.01050 0.01079
F5 0.00050 0.00056 -0.00113
F6 -0.00063 -0.00066 -0.00116
F7 0.01959 0.02613 0.00811
F8 -0.09244 -0.16827 0.03230
F9 0.00041 0.00003 -0.00133
F10 -0.00111 0.01977 -0.00284
F11 0.00017 -0.00016 -0.00009
F12 -0.00007 -0.00058 -0.00036
F13 0.00000 -0.00008 -0.00010
F14 0.00008 0.00005 -0.00001
F15 0.00781 0.00472 -0.01231
F16 0.00086 0.00013 -0.00163
F17 -0.00079 -0.00061 -0.00242
F18 0.00068 0.00057 -0.00099
F19 -0.00157 -0.00347 -0.00204
F20 -0.00113 0.00017 -0.00164
F21 0.00341 -0.00096 -0.00616
F22 -0.00099 -0.00005 -0.00172
F23 0.00032 0.00070 -0.00157
F24 0.00008 0.00048 -0.00072
Cr1 0.05170 0.07873 -0.00933
Cr2 0.00018 0.00011 0.00376
Cr3 0.00000 0.00006 0.00403
Cr4 0.01582 0.03063 -0.03044
Pt1 0.00009 0.00012 0.00029
Pt2 0.00055 -0.00044 0.00299
Pt3 -0.00053 -0.00071 0.00348
Pt4 0.00002 -0.00001 0.00167

F8 moved by 0.00005 -0.01500 0.00006; energy -83276.746721
Be1 -0.00042 -0.00061 -0.00228
Be2 0.00076 0.00209 -0.00454
F1 -0.00048 0.00047 0.00100
F2 0.00053 -0.00043 0.00108
F3 0.00560 -0.02607 -0.00479
F4 -0.00370 0.01058 -0.01104
F5 -0.00048 -0.00048 0.00089
F6 0.00039 0.00051 0.00101
F7 -0.01939 -0.02600 -0.00814
F8 0.08819 0.16270 -0.03383
F9 -0.00136 0.00012 0.00219
F10 0.00061 -0.01970 0.00167
F11 -0.00001 0.00001 0.00002
F12 -0.00009 0.00063 0.00016
F13 -0.00036 -0.00106 0.00058
F14 0.00005 -0.00010 0.00030
F15 -0.00804 -0.00470 0.01237
F16 -0.00077 -0.00022 0.00146
F17 0.00084 0.00064 0.00231
F18 -0.00049 -0.00014 0.00078
F19 0.00191 0.00340 0.00157
F20 0.00088 -0.00008 0.00157
F21 -0.00287 0.00125 0.00548
F22 0.00099 0.00026 0.00184
F23 -0.00005 -0.00097 0.00183
F24 0.00011 -0.00025 0.00059
Cr1 -0.04561 -0.07205 0.00936
Cr2 -0.00022 -0.00017 -0.00357
Cr3 0.00015 0.00019 -0.00354
Cr4 -0.01738 -0.03179 0.03253
Pt1 -0.00031 0.00041 -0.00068
Pt2 -0.00055 0.00057 -0.00323
Pt3 0.00113 0.00077 -0.00260
Pt4 0.00043 0.00021 -0.00226

F8 moved by -0.00050 -0.00051 0.01498; energy -83276.746885
Be1 -0.00050 -0.00191 -0.00643
Be2 0.00054 0.00099 -0.00711
F1 -0.00101 0.00102 0.00204
F2 0.00106 -0.00097 0.00213
F3 0.00788 -0.00575 -0.00613
F4 -0.00755 0.01152 -0.00516
F5 -0.00097 -0.00104 0.00197
F6 0.00092 0.00114 0.00213
F7 -0.00967 -0.00961 -0.01662
F8 0.06340 0.04343 -0.13896
F9 -0.00243 0.00022 0.00418
F10 -0.00258 -0.00264 0.00045
F11 0.00049 -0.00036 -0.00013
F12 -0.00004 0.00026 0.00510
F13 -0.00045 -0.00110 0.00083
F14 0.00019 -0.00012 0.00056
F15 -0.00843 -0.00862 0.00956
F16 -0.00164 -0.00042 0.00308
F17 0.00152 0.00126 0.00386
F18 -0.00038 0.00014 0.00175
F19 -0.00219 0.00039 0.01379
F20 0.00187 -0.00022 0.00320
F21 -0.00253 -0.00593 0.00152
F22 0.00197 0.00047 0.00369
F23 -0.00019 -0.00193 0.00425
F24 -0.00015 0.00010 0.00168
Cr1 0.00867 0.01108 0.04695
Cr2 -0.00035 -0.00028 -0.00741
Cr3 0.00023 0.00024 -0.00748
Cr4 -0.04617 -0.03480 0.09986
Pt1 -0.00018 -0.00086 -0.00247
Pt2 -0.00083 0.00131 -0.00649
Pt3 -0.00112 0.00317 -0.00349
Pt4 0.00063 -0.00022 -0.00464

F8 moved by 0.00050 0.00051 -0.01498; energy -83276.746909
Be1 -0.00039 0.00138 0.00660
Be2 -0.00029 -0.00133 0.00751
F1 0.00101 -0.00116 -0.00200
F2 -0.00097 0.00117 -0.00198
F3 -0.00772 0.00537 0.00592
F4 0.00731 -0.01108 0.00485
F5 0.00100 0.00111 -0.00218
F6 -0.00115 -0.00127 -0.00227
F7 0.00935 0.00940 0.01634
F8 -0.05816 -0.03915 0.13467
F9 0.00147 -0.00006 -0.00331
F10 0.00219 0.00280 -0.00102
F11 -0.00034 0.00023 0.00008
F12 -0.00012 -0.00020 -0.00557
F13 0.00009 -0.00004 -0.00036
F14 -0.00007 0.00006 -0.00028
F15 0.00804 0.00838 -0.00941
F16 0.00173 0.00034 -0.00323
F17 -0.00147 -0.00122 -0.00395
F18 0.00057 0.00029 -0.00195
F19 0.00239 -0.00051 -0.01356
F20 -0.00212 0.00032 -0.00326
F21 0.00317 0.00650 -0.00219
F22 -0.00192 -0.00026 -0.00350
F23 0.00047 0.00166 -0.00395
F24 0.00033 0.00013 -0.00180
Cr1 -0.00871 -0.01185 -0.04697
Cr2 0.00030 0.00020 0.00754
Cr3 -0.00008 0.00001 0.00792
Cr4 0.04182 0.03129 -0.09505
Pt1 -0.00006 0.00143 0.00208
Pt2 0.00084 -0.00118 0.00620
Pt3 0.00168 -0.00321 0.00429
Pt4 -0.00019 0.00043 0.00403

F9 moved by 0.01500 0.00001 0.00003; energy -83276.747061
Be1 -0.00024 -0.00019 0.00556
Be2 -0.00002 -0.00002 0.00576
F1 0.01064 -0.00350 -0.00283
F2 -0.00301 0.00063 0.00289
F3 0.00096 -0.00107 -0.00188
F4 -0.00083 0.00081 -0.00186
F5 0.00549 0.00783 -0.00858
F6 -0.00251 -0.00161 0.00018
F7 -0.00085 -0.00091 -0.00180
F8 0.00091 0.00096 -0.00197
F9 -0.11779 0.00700 0.08214
F10 0.00239 0.00109 0.00161
F11 0.00204 -0.00184 0.00013
F12 0.00538 -0.01219 -0.00354
F13 0.01219 -0.00307 0.00529
F14 -0.00038 0.00220 0.00351
F15 0.00096 0.00116 -0.00364
F16 0.00150 0.00037 -0.00253
F17 -0.00123 -0.00105 -0.00328
F18 0.00013 0.00015 -0.00198
F19 -0.00037 -0.00127 -0.00370
F20 -0.00155 0.00026 -0.00243
F21 0.00346 0.00050 -0.00604
F22 0.02649 0.00851 0.01286
F23 0.00041 0.00145 -0.00307
F24 0.00010 0.00010 -0.00179
Cr1 -0.00079 0.00159 0.00693
Cr2 0.02969 0.00996 -0.03854
Cr3 -0.00208 -0.00122 0.00159
Cr4 -0.00001 -0.00009 0.00711
Pt1 -0.00420 0.00707 -0.00815
Pt2 0.00077 -0.00102 0.00525
Pt3 -0.00896 0.00079 -0.00019
Pt4 0.04135 -0.02340 -0.04288

F9 moved by -0.01500 -0.00001 -0.00003; energy -83276.747072
Be1 -0.00066 -0.00030 -0.00541
Be2 0.00027 -0.00034 -0.00536
F1 -0.01053 0.00326 0.00255
F2 0.00309 -0.00048 -0.00263
F3 -0.00086 0.00082 0.00180
F4 0.00065 -0.00054 0.00171
F5 -0.00549 -0.00768 0.00829
F6 0.00227 0.00145 -0.00021
F7 0.00075 0.00077 0.00165
F8 -0.00076 -0.00085 0.00183
F9 0.11756 -0.00934 -0.08199
F10 -0.00285 -0.00102 -0.00227
F11 -0.00191 0.00174 -0.00019
F12 -0.00560 0.01237 0.00334
F13 -0.01241 0.00179 -0.00441
F14 0.00056 -0.00224 -0.00340
F15 -0.00115 -0.00123 0.00364
F16 -0.00142 -0.00049 0.00240
F17 0.00130 0.00110 0.00320
F18 0.00005 0.00029 0.00180
F19 0.00062 0.00117 0.00338
F20 0.00135 -0.00016 0.00240
F21 -0.00300 -0.00007 0.00547
F22 -0.02639 -0.00782 -0.01300
F23 -0.00015 -0.00174 0.00339
F24 0.00009 0.00013 0.00168
Cr1 0.00125 -0.00178 -0.00666
Cr2 -0.02874 -0.00926 0.03672
Cr3 0.00213 0.00147 -0.00120
Cr4 -0.00001 0.00014 -0.00676
Pt1 0.00398 -0.00633 0.00796
Pt2 -0.00077 0.00115 -0.00558
Pt3 0.00957 -0.00081 0.00106
Pt4 -0.04279 0.02481 0.04493

F9 moved by -0.00005 0.01500 -0.00006; energy -83276.747136
Be1 -0.00046 -0.00025 -0.00015
Be2 0.00013 -0.00019 -0.00003
F1 -0.00175 -0.00098 0.00632
F2 -0.00028 0.01008 -0.00566
F3 -0.00002 -0.00009 0.00001
F4 -0.00008 0.00017 -0.00001
F5 0.00400 -0.00058 -0.00450
F6 -0.00153 -0.00157 0.00221
F7 -0.00005 -0.00003 -0.00001
F8 0.00006 0.00000 0.00004
F9 0.00800 -0.10811 0.01979
F10 -0.00141 -0.00016 -0.00139
F11 -0.00110 0.00033 -0.00061
F12 -0.00131 0.00406 0.00008
F13 -0.00024 -0.00203 -0.00630
F14 -0.00187 0.01139 -0.00266
F15 -0.00014 -0.00008 0.00015
F16 -0.00016 0.00024 0.00016
F17 0.00009 0.00007 0.00010
F18 0.00009 0.00022 -0.00002
F19 0.00015 0.00000 -0.00002
F20 -0.00017 0.00010 0.00020
F21 -0.00008 -0.00004 0.00037
F22 0.00592 0.00562 -0.00377
F23 0.00012 -0.00021 0.00028
F24 0.00010 0.00012 0.00001
Cr1 0.00049 -0.00054 -0.00019
Cr2 0.02389 0.04457 -0.04049
Cr3 0.00039 -0.00388 -0.00292
Cr4 -0.00002 0.00006 -0.00012
Pt1 -0.00143 -0.01175 0.00731
Pt2 -0.00004 0.00007 -0.00036
Pt3 0.00386 0.00084 0.00233
Pt4 -0.03514 0.05256 0.02995

F9 moved by 0.00005 -0.01500 0.00006; energy -83276.747132
Be1 -0.00044 -0.00024 0.00034
Be2 0.00012 -0.00017 0.00047
F1 0.00179 0.00088 -0.00634
F2 0.00033 -0.00974 0.00547
F3 0.00012 -0.00019 -0.00012
F4 -0.00011 0.00011 -0.00016
F5 -0.00401 0.00062 0.00433
F6 0.00132 0.00147 -0.00236
F7 -0.00007 -0.00011 -0.00016
F8 0.00011 0.00012 -0.00020
F9 -0.00848 0.10853 -0.01920
F10 0.00096 0.00022 0.00073
F11 0.00128 -0.00049 0.00056
F12 0.00119 -0.00406 -0.00034
F13 -0.00018 0.00093 0.00675
F14 0.00192 -0.01170 0.00340
F15 -0.00004 0.00002 -0.00018
F16 0.00025 -0.00035 -0.00032
F17 -0.00004 -0.00003 -0.00021
F18 0.00009 0.00022 -0.00019
F19 0.00009 -0.00010 -0.00033
F20 -0.00006 0.00001 -0.00027
F21 0.00061 0.00048 -0.00103
F22 -0.00574 -0.00541 0.00390
F23 0.00016 -0.00006 0.00000
F24 0.00009 0.00011 -0.00014
Cr1 -0.00004 0.00039 0.00054
Cr2 -0.02325 -0.04507 0.03941
Cr3 -0.00018 0.00415 0.00344
Cr4 -0.00001 -0.00001 0.00053
Pt1 0.00103 0.01231 -0.00767
Pt2 0.00005 0.00006 0.00011
Pt3 -0.00334 -0.00079 -0.00152
Pt4 0.03449 -0.05214 -0.02912

F9 moved by -0.00050 -0.00051 0.01498; energy -83276.746814
Be1 -0.00086 -0.00035 -0.01081
Be2 0.00041 -0.00051 -0.01084
F1 -0.00543 0.00606 0.00142
F2 0.00274 -0.00607 0.00108
F3 -0.00174 0.00169 0.00364
F4 0.00145 -0.00129 0.00349
F5 -0.01192 -0.01083 0.00841
F6 0.00031 0.00137 0.00822
F7 0.00156 0.00163 0.00338
F8 -0.00159 -0.00173 0.00360
F9 0.08447 0.02018 -0.14749
F10 -0.00320 -0.00193 -0.00201
F11 -0.00062 0.00032 -0.00003
F12 -0.00634 0.01563 0.00557
F13 0.00296 -0.00597 0.00254
F14 -0.00270 -0.00611 -0.00064
F15 -0.00218 -0.00240 0.00723
F16 -0.00260 -0.00095 0.00470
F17 0.00254 0.00218 0.00641
F18 0.00002 0.00036 0.00367
F19 0.00110 0.00237 0.00686
F20 0.00286 -0.00022 0.00478
F21 -0.00556 -0.00034 0.01012
F22 -0.01714 -0.00569 -0.03223
F23 -0.00044 -0.00330 0.00657
F24 0.00008 0.00015 0.00339
Cr1 0.00180 -0.00260 -0.01323
Cr2 -0.02477 -0.01893 0.09259
Cr3 -0.00005 -0.00017 -0.00499
Cr4 -0.00002 0.00019 -0.01357
Pt1 -0.00153 -0.00636 -0.00247
Pt2 -0.00141 0.00210 -0.01092
Pt3 0.01143 0.00159 -0.00327
Pt4 -0.02363 0.01993 0.06497

F9 moved by 0.00050 0.00051 -0.01498; energy -83276.746778
Be1 -0.00004 -0.00014 0.01102
Be2 -0.00017 0.00015 0.01129
F1 0.00551 -0.00630 -0.00131
F2 -0.00267 0.00637 -0.00085
F3 0.00183 -0.00197 -0.00374
F4 -0.00163 0.00158 -0.00365
F5 0.01224 0.01115 -0.00874
F6 -0.00054 -0.00152 -0.00869
F7 -0.00168 -0.00176 -0.00355
F8 0.00175 0.00184 -0.00376
F9 -0.08745 -0.02500 0.15274
F10 0.00273 0.00200 0.00132
F11 0.00080 -0.00048 -0.00005
F12 0.00615 -0.01543 -0.00572
F13 -0.00323 0.00481 -0.00214
F14 0.00277 0.00587 0.00082
F15 0.00200 0.00235 -0.00726
F16 0.00268 0.00086 -0.00484
F17 -0.00249 -0.00213 -0.00652
F18 0.00017 0.00008 -0.00388
F19 -0.00085 -0.00248 -0.00721
F20 -0.00309 0.00032 -0.00482
F21 0.00604 0.00078 -0.01071
F22 0.01698 0.00572 0.03242
F23 0.00071 0.00302 -0.00629
F24 0.00011 0.00008 -0.00351
Cr1 -0.00134 0.00242 0.01355
Cr2 0.02929 0.02210 -0.09919
Cr3 0.00017 0.00039 0.00526
Cr4 -0.00001 -0.00014 0.01399
Pt1 0.00102 0.00705 0.00203
Pt2 0.00141 -0.00198 0.01065
Pt3 -0.01085 -0.00159 0.00416
Pt4 0.02168 -0.01803 -0.06267

F10 moved by 0.01500 0.00001 0.00003; energy -83276.746956
Be1 -0.00086 -0.00022 -0.00689
Be2 0.00031 -0.00065 -0.00680
F1 -0.00106 0.00099 0.00193
F2 0.00116 -0.00115 0.00219
F3 -0.00352 0.00130 0.00081
F4 0.00835 -0.01027 0.00996
F5 -0.00083 -0.00088 0.00230
F6 0.00130 0.00166 0.00233
F7 0.02210 0.00081 -0.00350
F8 -0.00484 -0.00082 -0.00274
F9 0.00214 -0.00111 -0.00248
F10 -0.13209 0.04456 -0.10574
F11 0.00325 0.00029 -0.00459
F12 0.00018 -0.00486 -0.00502
F13 0.00248 0.00533 -0.00110
F14 -0.00219 -0.00028 -0.00189
F15 -0.00117 -0.00136 0.00396
F16 -0.00177 -0.00047 0.00333
F17 0.00165 0.00143 0.00407
F18 0.00006 0.00036 0.00229
F19 0.00074 0.00114 0.00386
F20 0.00204 -0.00024 0.00347
F21 0.02718 -0.00582 -0.01655
F22 0.01039 -0.00193 0.01376
F23 -0.00023 -0.00219 0.00425
F24 0.00014 0.00020 0.00227
Cr1 0.06202 -0.03763 0.06650
Cr2 -0.00335 -0.00409 -0.00694
Cr3 0.00044 0.00054 -0.00808
Cr4 -0.00143 0.00260 -0.00159
Pt1 0.00192 0.00129 0.00765
Pt2 -0.00092 0.00138 -0.00701
Pt3 0.01732 -0.00031 0.05049
Pt4 -0.01091 0.01038 -0.00440

F10 moved by -0.01500 -0.00001 -0.00003; energy -83276.746971
Be1 -0.00004 -0.00027 0.00712
Be2 -0.00007 0.00028 0.00727
F1 0.00106 -0.00112 -0.00191
F2 -0.00110 0.00135 -0.00203
F3 0.00356 -0.00153 -0.00116
F4 -0.00849 0.01040 -0.00999
F5 0.00084 0.00096 -0.00252
F6 -0.00151 -0.00180 -0.00248
F7 -0.02236 -0.00068 0.00393
F8 0.00494 0.00096 0.00242
F9 -0.00313 0.00127 0.00337
F10 0.12994 -0.04112 0.10275
F11 -0.00303 -0.00037 0.00436
F12 -0.00030 0.00499 0.00492
F13 -0.00286 -0.00651 0.00157
F14 0.00232 0.00024 0.00218
F15 0.00100 0.00130 -0.00402
F16 0.00187 0.00035 -0.00349
F17 -0.00160 -0.00139 -0.00419
F18 0.00013 0.00009 -0.00251
F19 -0.00050 -0.00125 -0.00423
F20 -0.00226 0.00035 -0.00354
F21 -0.02648 0.00580 0.01585
F22 -0.01047 0.00216 -0.01364
F23 0.00050 0.00192 -0.00398
F24 0.00005 0.00003 -0.00241
Cr1 -0.05876 0.03481 -0.06214
Cr2 0.00332 0.00405 0.00714
Cr3 -0.00030 -0.00028 0.00857
Cr4 0.00125 -0.00250 0.00208
Pt1 -0.00213 -0.00072 -0.00801
Pt2 0.00093 -0.00127 0.00677
Pt3 -0.01797 -0.00026 -0.05143
Pt4 0.01165 -0.01028 0.00349

F10 moved by -0.00005 0.01500 -0.00006; energy -83276.747171
Be1 -0.00027 -0.00025 0.00089
Be2 0.00007 0.00003 0.00096
F1 0.00012 -0.00021 -0.00033
F2 -0.00009 0.00019 -0.00024
F3 0.00149 -0.00331 0.00254
F4 -0.00689 0.00187 -0.00615
F5 0.00018 0.00023 -0.00030
F6 -0.00012 -0.00007 -0.00032
F7 -0.00220 -0.00297 0.00801
F8 0.00037 0.01980 -0.00185
F9 0.00057 -0.00011 -0.00150
F10 0.04247 -0.10330 0.01768
F11 0.00097 -0.00137 -0.00359
F12 0.00243 0.00141 0.00264
F13 -0.00003 0.00009 -0.00033
F14 -0.00004 0.00001 -0.00012
F15 0.00007 0.00010 -0.00020
F16 0.00026 -0.00001 -0.00047
F17 -0.00015 -0.00014 -0.00050
F18 0.00011 0.00018 -0.00030
F19 0.00016 0.00021 -0.00029
F20 -0.00036 0.00009 -0.00043
F21 -0.00769 0.00582 0.00473
F22 0.00205 0.00071 0.00302
F23 0.00017 0.00010 -0.00032
F24 0.00006 0.00005 -0.00043
Cr1 -0.04610 0.05965 -0.04972
Cr2 -0.00088 -0.00111 0.00138
Cr3 0.00011 0.00019 0.00123
Cr4 0.00048 -0.00484 -0.00412
Pt1 -0.00060 0.00020 0.00282
Pt2 0.00011 -0.00009 0.00065
Pt3 0.01505 0.03255 0.03059
Pt4 -0.00186 -0.00575 -0.00553

F10 moved by 0.00005 -0.01500 0.00006; energy -83276.747170
Be1 -0.00062 -0.00025 -0.00072
Be2 0.00018 -0.00038 -0.00055
F1 -0.00011 0.00010 0.00036
F2 0.00016 -0.00002 0.00040
F3 -0.00140 0.00302 -0.00274
F4 0.00671 -0.00155 0.00601
F5 -0.00019 -0.00015 0.00009
F6 -0.00008 -0.00008 0.00020
F7 0.00212 0.00275 -0.00819
F8 -0.00017 -0.01969 0.00225
F9 -0.00148 0.00024 0.00231
F10 -0.04492 0.10347 -0.02030
F11 -0.00085 0.00121 0.00348
F12 -0.00262 -0.00146 -0.00315
F13 -0.00031 -0.00119 0.00078
F14 0.00012 -0.00007 0.00037
F15 -0.00027 -0.00017 0.00020
F16 -0.00018 -0.00010 0.00034
F17 0.00021 0.00019 0.00041
F18 0.00007 0.00026 0.00011
F19 0.00008 -0.00031 -0.00003
F20 0.00015 0.00002 0.00039
F21 0.00843 -0.00542 -0.00552
F22 -0.00193 -0.00053 -0.00271
F23 0.00010 -0.00038 0.00062
F24 0.00013 0.00017 0.00032
Cr1 0.04853 -0.06005 0.05218
Cr2 0.00079 0.00100 -0.00127
Cr3 0.00004 0.00007 -0.00081
Cr4 -0.00044 0.00491 0.00442
Pt1 0.00038 0.00039 -0.00299
Pt2 -0.00010 0.00022 -0.00094
Pt3 -0.01482 -0.03241 -0.03004
Pt4 0.00228 0.00614 0.00487

F10 moved by -0.00050 -0.00051 0.01498; energy -83276.746420
Be1 -0.00096 -0.00001 -0.01202
Be2 0.00024 -0.00081 -0.01200
F1 -0.00187 0.00179 0.00348
F2 0.00198 -0.00199 0.00377
F3 0.00239 -0.00022 0.02251
F4 0.01188 -0.01051 0.00655
F5 -0.00152 -0.00167 0.00406
F6 0.00219 0.00272 0.00404
F7 -0.00173 0.00655 0.00192
F8 -0.00113 -0.00285 0.00062
F9 0.00127 -0.00093 -0.00099
F10 -0.10132 0.02224 -0.20600
F11 -0.00416 -0.00217 -0.00194
F12 0.00107 -0.00452 -0.00377
F13 0.00320 0.00662 -0.00158
F14 -0.00269 -0.00040 -0.00208
F15 -0.00196 -0.00212 0.00706
F16 -0.00312 -0.00076 0.00584
F17 0.00285 0.00246 0.00712
F18 0.00010 0.00034 0.00432
F19 0.00100 0.00213 0.00679
F20 0.00362 -0.00047 0.00605
F21 0.01278 0.00375 -0.03210
F22 0.01299 -0.00273 0.02050
F23 -0.00051 -0.00371 0.00726
F24 0.00010 0.00015 0.00380
Cr1 0.04483 -0.03129 0.09383
Cr2 -0.00454 -0.00519 -0.01269
Cr3 0.00065 0.00073 -0.01423
Cr4 0.00147 -0.00188 -0.00756
Pt1 0.00336 0.00193 0.01710
Pt2 -0.00159 0.00234 -0.01206
Pt3 0.02092 0.00711 0.10496
Pt4 -0.00179 0.01336 -0.01243

F10 moved by 0.00050 0.00051 -0.01498; energy -83276.746423
Be1 0.00007 -0.00047 0.01232
Be2 -0.00001 0.00045 0.01255
F1 0.00188 -0.00194 -0.00347
F2 -0.00191 0.00222 -0.00365
F3 -0.00219 -0.00008 -0.02154
F4 -0.01188 0.01065 -0.00669
F5 0.00156 0.00175 -0.00431
F6 -0.00243 -0.00288 -0.00424
F7 0.00151 -0.00662 -0.00223
F8 0.00130 0.00295 -0.00091
F9 -0.00232 0.00110 0.00195
F10 0.10035 -0.01741 0.20682
F11 0.00448 0.00210 0.00201
F12 -0.00127 0.00482 0.00372
F13 -0.00365 -0.00792 0.00211
F14 0.00291 0.00040 0.00241
F15 0.00180 0.00209 -0.00717
F16 0.00324 0.00067 -0.00605
F17 -0.00283 -0.00244 -0.00730
F18 0.00009 0.00010 -0.00456
F19 -0.00076 -0.00227 -0.00722
F20 -0.00389 0.00057 -0.00616
F21 -0.01250 -0.00317 0.03180
F22 -0.01321 0.00302 -0.02069
F23 0.00079 0.00346 -0.00705
F24 0.00009 0.00008 -0.00395
Cr1 -0.04015 0.02819 -0.09011
Cr2 0.00459 0.00522 0.01292
Cr3 -0.00050 -0.00048 0.01481
Cr4 -0.00150 0.00195 0.00829
Pt1 -0.00369 -0.00141 -0.01826
Pt2 0.00162 -0.00225 0.01192
Pt3 -0.02369 -0.00901 -0.10962
Pt4 0.00213 -0.01347 0.01169

F11 moved by 0.01500 0.00001 0.00003; energy -83276.746449
Be1 -0.00046 -0.00027 -0.00040
Be2 0.00014 -0.00018 -0.00029
F1 -0.00001 -0.00009 0.00015
F2 0.00007 0.00023 0.00070
F3 0.00003 -0.00023 -0.00004
F4 -0.00010 0.00020 -0.00003
F5 -0.00001 0.00001 -0.00007
F6 -0.00017 -0.00013 0.00001
F7 -0.00037 -0.00038 0.00085
F8 0.00012 0.00014 0.00033
F9 0.00148 -0.00111 -0.00030
F10 0.00291 0.00089 -0.00446
F11 -0.19897 0.06039 -0.07632
F12 0.01358 -0.02289 -0.00199
F13 0.00123 0.00195 -0.00191
F14 0.01906 0.00105 0.01489
F15 -0.00020 -0.00016 0.00037
F16 -0.00009 -0.00008 0.00019
F17 0.00014 0.00012 0.00024
F18 0.00009 0.00023 0.00007
F19 0.00019 0.00007 0.00019
F20 0.00005 0.00001 0.00024
F21 -0.00018 0.00198 -0.00312
F22 -0.00222 0.00015 -0.00280
F23 0.00010 -0.00028 0.00043
F24 0.00010 0.00012 0.00009
Cr1 0.00039 -0.00034 0.00044
Cr2 0.00082 0.00011 -0.00034
Cr3 -0.00015 0.00022 -0.00057
Cr4 -0.00012 0.00006 -0.00073
Pt1 0.10363 0.01907 0.07751
Pt2 -0.00006 0.00015 -0.00063
Pt3 0.06648 -0.05498 -0.00336
Pt4 -0.00751 -0.00606 0.00078

F11 moved by -0.01500 -0.00001 -0.00003; energy -83276.746424
Be1 -0.00043 -0.00023 0.00064
Be2 0.00010 -0.00017 0.00077
F1 0.00001 -0.00005 -0.00013
F2 0.00002 -0.00002 -0.00059
F3 0.00007 -0.00005 -0.00007
F4 -0.00008 0.00009 -0.00014
F5 0.00005 0.00006 -0.00015
F6 -0.00005 0.00000 -0.00017
F7 0.00023 0.00024 -0.00107
F8 0.00005 -0.00002 -0.00049
F9 -0.00242 0.00126 0.00108
F10 -0.00336 -0.00088 0.00393
F11 0.20374 -0.05538 0.08416
F12 -0.01369 0.02248 0.00159
F13 -0.00155 -0.00307 0.00245
F14 -0.01937 -0.00119 -0.01537
F15 0.00002 0.00010 -0.00042
F16 0.00019 -0.00002 -0.00037
F17 -0.00010 -0.00009 -0.00038
F18 0.00010 0.00020 -0.00028
F19 0.00005 -0.00019 -0.00055
F20 -0.00030 0.00009 -0.00032
F21 0.00064 -0.00153 0.00246
F22 0.00224 0.00003 0.00296
F23 0.00016 0.00003 -0.00018
F24 0.00010 0.00012 -0.00023
Cr1 0.00002 0.00016 -0.00009
Cr2 -0.00088 -0.00017 0.00056
Cr3 0.00030 0.00003 0.00108
Cr4 0.00011 -0.00001 0.00119
Pt1 -0.11203 -0.01909 -0.08492
Pt2 0.00007 -0.00004 0.00039
Pt3 -0.06208 0.05066 0.00384
Pt4 0.00807 0.00665 -0.00107

F11 moved by -0.00005 0.01500 -0.00006; energy -83276.746592
Be1 -0.00046 -0.00025 -0.00023
Be2 0.00013 -0.00019 -0.00013
F1 -0.00007 0.00002 0.00009
F2 0.00010 0.00000 0.00009
F3 -0.00011 -0.00003 0.00010
F4 -0.00009 0.00010 -0.00003
F5 -0.00005 -0.00003 0.00003
F6 -0.00003 0.00003 0.00004
F7 0.00004 -0.00013 0.00027
F8 -0.00002 -0.00002 -0.00037
F9 -0.00226 0.00048 0.00078
F10 0.00011 -0.00120 -0.00246
F11 0.05541 -0.17956 -0.04570
F12 -0.02274 0.02023 -0.00262
F13 -0.00286 -0.00271 0.00053
F14 -0.00121 -0.01690 -0.00268
F15 -0.00014 -0.00009 0.00021
F16 -0.00004 -0.00007 0.00009
F17 0.00010 0.00009 0.00015
F18 0.00009 0.00022 0.00001
F19 0.00017 0.00004 0.00004
F20 -0.00001 0.00004 0.00014
F21 -0.00202 0.01164 0.00515
F22 0.00025 0.00017 0.00047
F23 0.00012 -0.00023 0.00034
F24 0.00010 0.00011 0.00005
Cr1 0.00170 0.00025 -0.00056
Cr2 -0.00019 -0.00011 -0.00032
Cr3 0.00011 0.00013 -0.00014
Cr4 -0.00033 -0.00019 -0.00023
Pt1 0.01652 0.04052 0.01508
Pt2 -0.00004 0.00013 -0.00047
Pt3 -0.04469 0.12077 0.02243
Pt4 0.00244 0.00672 0.00999

F11 moved by 0.00005 -0.01500 0.00006; energy -83276.746559
Be1 -0.00044 -0.00025 0.00043
Be2 0.00011 -0.00017 0.00056
F1 0.00007 -0.00014 -0.00007
F2 -0.00002 0.00019 0.00006
F3 0.00021 -0.00024 -0.00019
F4 -0.00010 0.00017 -0.00014
F5 0.00007 0.00011 -0.00025
F6 -0.00018 -0.00017 -0.00019
F7 -0.00015 -0.00003 -0.00046
F8 0.00017 0.00015 0.00023
F9 0.00132 -0.00034 0.00006
F10 -0.00057 0.00136 0.00184
F11 -0.06287 0.18636 0.04617
F12 0.02326 -0.02062 0.00243
F13 0.00247 0.00161 -0.00015
F14 0.00122 0.01690 0.00284
F15 -0.00004 0.00003 -0.00023
F16 0.00013 -0.00003 -0.00023
F17 -0.00005 -0.00004 -0.00025
F18 0.00010 0.00022 -0.00022
F19 0.00008 -0.00015 -0.00039
F20 -0.00021 0.00006 -0.00019
F21 0.00253 -0.01090 -0.00541
F22 -0.00026 0.00005 -0.00031
F23 0.00015 -0.00004 -0.00005
F24 0.00010 0.00011 -0.00017
Cr1 -0.00123 -0.00045 0.00086
Cr2 0.00014 0.00005 0.00051
Cr3 0.00003 0.00013 0.00058
Cr4 0.00031 0.00025 0.00063
Pt1 -0.01610 -0.03941 -0.01487
Pt2 0.00005 0.00000 0.00019
Pt3 0.05157 -0.12814 -0.02273
Pt4 -0.00184 -0.00664 -0.01079

F11 moved by -0.00050 -0.00051 0.01498; energy -83276.746847
Be1 -0.00049 -0.00027 -0.00110
Be2 0.00017 -0.00019 -0.00101
F1 -0.00016 0.00008 0.00044
F2 0.00023 0.00000 0.00066
F3 0.00002 -0.00029 0.00009
F4 -0.00011 0.00021 0.00010
F5 -0.00013 -0.00015 0.00019
F6 -0.00003 0.00004 0.00026
F7 0.00054 -0.00044 0.00539
F8 0.00012 -0.00001 -0.00020
F9 -0.00035 -0.00048 0.00043
F10 -0.00484 -0.00355 -0.00233
F11 -0.07191 -0.04231 -0.15027
F12 0.00069 -0.00472 -0.01781
F13 0.00148 0.00154 0.00011
F14 0.01444 0.00319 -0.00449
F15 -0.00029 -0.00027 0.00087
F16 -0.00028 -0.00011 0.00052
F17 0.00030 0.00026 0.00067
F18 0.00008 0.00024 0.00030
F19 0.00032 0.00030 0.00066
F20 0.00026 -0.00001 0.00059
F21 0.00378 0.00260 -0.00122
F22 -0.00193 0.00033 -0.00213
F23 0.00007 -0.00049 0.00085
F24 0.00009 0.00011 0.00031
Cr1 0.00169 0.00187 -0.00097
Cr2 0.00053 0.00027 -0.00143
Cr3 -0.00001 0.00016 -0.00135
Cr4 -0.00090 -0.00066 -0.00160
Pt1 0.07000 0.01658 0.11062
Pt2 -0.00015 0.00029 -0.00132
Pt3 -0.01162 0.01878 0.04888
Pt4 -0.00158 0.00708 0.01535

F11 moved by 0.00050 0.00051 -0.01498; energy -83276.746834
Be1 -0.00041 -0.00022 0.00129
Be2 0.00007 -0.00017 0.00145
F1 0.00015 -0.00022 -0.00040
F2 -0.00013 0.00021 -0.00051
F3 0.00009 0.00001 -0.00021
F4 -0.00007 0.00008 -0.00026
F5 0.00016 0.00022 -0.00039
F6 -0.00018 -0.00017 -0.00042
F7 -0.00063 0.00029 -0.00527
F8 0.00006 0.00013 0.00003
F9 -0.00064 0.00064 0.00045
F10 0.00432 0.00353 0.00171
F11 0.07818 0.04277 0.15310
F12 -0.00088 0.00467 0.01750
F13 -0.00188 -0.00268 0.00031
F14 -0.01464 -0.00331 0.00461
F15 0.00011 0.00021 -0.00089
F16 0.00037 0.00000 -0.00067
F17 -0.00025 -0.00022 -0.00077
F18 0.00011 0.00020 -0.00050
F19 -0.00008 -0.00040 -0.00100
F20 -0.00049 0.00011 -0.00064
F21 -0.00320 -0.00220 0.00054
F22 0.00200 -0.00015 0.00236
F23 0.00020 0.00021 -0.00056
F24 0.00010 0.00012 -0.00043
Cr1 -0.00124 -0.00198 0.00132
Cr2 -0.00057 -0.00033 0.00156
Cr3 0.00015 0.00010 0.00179
Cr4 0.00085 0.00069 0.00198
Pt1 -0.07551 -0.01680 -0.11411
Pt2 0.00017 -0.00017 0.00105
Pt3 0.01173 -0.01805 -0.04730
Pt4 0.00200 -0.00716 -0.01650

F12 moved by 0.01500 0.00001 0.00003; energy -83276.746953
Be1 -0.00043 -0.00024 0.00060
Be2 0.00011 -0.00017 0.00073
F1 0.00018 -0.00025 -0.00025
F2 -0.00008 0.00023 0.00005
F3 0.00014 -0.00025 -0.00021
F4 -0.00020 0.00022 -0.00021
F5 0.00025 0.00035 -0.00028
F6 -0.00009 -0.00004 -0.00025
F7 -0.00017 -0.00004 -0.00052
F8 -0.00010 0.00007 -0.00005
F9 0.00502 -0.00118 -0.00567
F10 0.00002 0.00252 0.00095
F11 0.01359 -0.02301 0.00035
F12 -0.13235 0.14079 0.00022
F13 0.00314 -0.00106 -0.00489
F14 0.00147 0.00270 0.00180
F15 -0.00001 0.00007 -0.00035
F16 0.00018 -0.00003 -0.00031
F17 -0.00009 -0.00008 -0.00035
F18 0.00010 0.00021 -0.00027
F19 0.00007 -0.00018 -0.00051
F20 -0.00026 0.00007 -0.00027
F21 0.01242 0.00053 0.00347
F22 0.00270 -0.00005 0.00365
F23 0.00016 0.00001 -0.00015
F24 0.00010 0.00011 -0.00022
Cr1 -0.00009 -0.00041 0.00055
Cr2 -0.00148 -0.00216 0.00131
Cr3 0.00009 0.00029 0.00073
Cr4 0.00020 0.00017 0.00091
Pt1 0.00729 -0.00649 -0.00714
Pt2 0.00007 -0.00003 0.00036
Pt3 0.09713 -0.10621 0.01095
Pt4 -0.00906 -0.00649 -0.00460

F12 moved by -0.01500 -0.00001 -0.00003; energy -83276.746950
Be1 -0.00046 -0.00025 -0.00038
Be2 0.00014 -0.00019 -0.00027
F1 -0.00018 0.00012 0.00027
F2 0.00017 -0.00003 0.00009
F3 -0.00005 -0.00002 0.00011
F4 0.00003 0.00006 0.00004
F5 -0.00023 -0.00028 0.00006
F6 -0.00013 -0.00010 0.00010
F7 0.00005 -0.00009 0.00036
F8 0.00026 0.00005 -0.00014
F9 -0.00595 0.00133 0.00651
F10 -0.00041 -0.00254 -0.00153
F11 -0.01367 0.02289 -0.00049
F12 0.13339 -0.14642 -0.00070
F13 -0.00349 -0.00012 0.00524
F14 -0.00137 -0.00269 -0.00153
F15 -0.00017 -0.00013 0.00032
F16 -0.00009 -0.00007 0.00016
F17 0.00014 0.00012 0.00023
F18 0.00009 0.00023 0.00006
F19 0.00018 0.00007 0.00015
F20 0.00003 0.00003 0.00021
F21 -0.01181 0.00017 -0.00369
F22 -0.00267 0.00025 -0.00348
F23 0.00011 -0.00028 0.00042
F24 0.00010 0.00011 0.00009
Cr1 0.00056 0.00026 -0.00019
Cr2 0.00144 0.00209 -0.00114
Cr3 0.00005 -0.00003 -0.00027
Cr4 -0.00024 -0.00013 -0.00048
Pt1 -0.00728 0.00687 0.00693
Pt2 -0.00006 0.00015 -0.00061
Pt3 -0.09797 0.11194 -0.01018
Pt4 0.00948 0.00658 0.00387

F12 moved by -0.00005 0.01500 -0.00006; energy -83276.746001
Be1 -0.00050 -0.00026 -0.00132
Be2 0.00016 -0.00022 -0.00123
F1 -0.00049 0.00045 0.00050
F2 0.00039 -0.00027 0.00027
F3 -0.00025 0.00018 0.00038
F4 0.00000 0.00006 0.00044
F5 -0.00062 -0.00075 0.00039
F6 -0.00008 -0.00006 0.00049
F7 0.00016 0.00013 0.00078
F8 -0.00017 -0.00051 0.00005
F9 -0.01264 0.00408 0.01548
F10 -0.00500 0.00140 -0.00495
F11 -0.02305 0.02041 -0.00480
F12 0.14925 -0.26140 -0.01803
F13 0.00013 0.00165 -0.00030
F14 -0.00246 -0.00203 -0.00188
F15 -0.00035 -0.00034 0.00094
F16 -0.00033 -0.00014 0.00061
F17 0.00036 0.00031 0.00080
F18 0.00008 0.00024 0.00039
F19 0.00025 0.00028 0.00074
F20 0.00033 0.00001 0.00067
F21 0.00264 -0.00146 0.00511
F22 -0.00577 0.00074 -0.00726
F23 0.00006 -0.00055 0.00098
F24 0.00009 0.00012 0.00039
Cr1 0.00247 -0.00163 -0.00270
Cr2 0.00365 0.00486 -0.00302
Cr3 -0.00006 -0.00017 -0.00121
Cr4 -0.00036 -0.00003 -0.00152
Pt1 -0.01972 0.02631 0.02367
Pt2 -0.00019 0.00033 -0.00153
Pt3 -0.10357 0.21138 -0.00412
Pt4 0.01562 -0.00313 0.00089

F12 moved by 0.00005 -0.01500 0.00006; energy -83276.746067
Be1 -0.00039 -0.00023 0.00159
Be2 0.00008 -0.00013 0.00173
F1 0.00051 -0.00059 -0.00050
F2 -0.00033 0.00047 -0.00012
F3 0.00040 -0.00045 -0.00049
F4 -0.00019 0.00019 -0.00065
F5 0.00064 0.00087 -0.00062
F6 -0.00012 -0.00009 -0.00065
F7 -0.00025 -0.00030 -0.00096
F8 0.00033 0.00067 -0.00030
F9 0.01201 -0.00409 -0.01508
F10 0.00479 -0.00138 0.00460
F11 0.02241 -0.02042 0.00459
F12 -0.13943 0.24810 0.02017
F13 -0.00063 -0.00281 0.00090
F14 0.00259 0.00206 0.00220
F15 0.00019 0.00029 -0.00101
F16 0.00044 0.00003 -0.00079
F17 -0.00032 -0.00027 -0.00094
F18 0.00010 0.00020 -0.00061
F19 -0.00002 -0.00040 -0.00114
F20 -0.00056 0.00011 -0.00075
F21 -0.00204 0.00167 -0.00588
F22 0.00592 -0.00056 0.00763
F23 0.00021 0.00030 -0.00074
F24 0.00010 0.00011 -0.00054
Cr1 -0.00206 0.00161 0.00319
Cr2 -0.00379 -0.00504 0.00324
Cr3 0.00021 0.00044 0.00173
Cr4 0.00032 0.00006 0.00202
Pt1 0.02065 -0.02855 -0.02571
Pt2 0.00020 -0.00022 0.00134
Pt3 0.09321 -0.19524 0.00433
Pt4 -0.01514 0.00361 -0.00163

F12 moved by -0.00050 -0.00051 0.01498; energy -83276.747409
Be1 -0.00050 -0.00030 -0.00155
Be2 0.00017 -0.00021 -0.00144
F1 -0.00032 0.00028 0.00058
F2 0.00034 -0.00019 0.00049
F3 -0.00003 -0.00009 0.00023
F4 -0.00017 0.00039 0.00018
F5 -0.00036 -0.00041 0.00043
F6 0.00010 0.00018 0.00050
F7 -0.00009 -0.00007 -0.00002
F8 0.00018 -0.00017 0.00538
F9 -0.00370 0.00020 0.00566
F10 -0.00503 0.00285 -0.00399
F11 -0.00138 -0.00253 -0.01770
F12 -0.00069 -0.01406 -0.07228
F13 -0.00525 0.00007 0.00611
F14 -0.00201 -0.00025 0.00009
F15 -0.00050 -0.00048 0.00115
F16 -0.00039 -0.00014 0.00072
F17 0.00041 0.00035 0.00092
F18 0.00008 0.00025 0.00045
F19 0.00023 0.00030 0.00099
F20 0.00039 -0.00001 0.00079
F21 0.00476 0.00675 0.00155
F22 -0.00113 0.00064 -0.00159
F23 0.00005 -0.00062 0.00111
F24 0.00009 0.00012 0.00045
Cr1 -0.00038 -0.00293 -0.00140
Cr2 0.00102 0.00141 -0.00213
Cr3 0.00009 0.00003 -0.00165
Cr4 0.00088 0.00089 -0.00231
Pt1 -0.01099 0.02789 0.03834
Pt2 -0.00021 0.00037 -0.00174
Pt3 0.01906 -0.02125 0.04965
Pt4 0.00532 0.00071 -0.00791

F12 moved by 0.00050 0.00051 -0.01498; energy -83276.747415
Be1 -0.00039 -0.00019 0.00175
Be2 0.00008 -0.00014 0.00187
F1 0.00032 -0.00040 -0.00055
F2 -0.00025 0.00038 -0.00033
F3 0.00014 -0.00018 -0.00034
F4 -0.00002 -0.00010 -0.00035
F5 0.00037 0.00047 -0.00064
F6 -0.00031 -0.00031 -0.00064
F7 -0.00003 -0.00007 -0.00016
F8 -0.00001 0.00027 -0.00526
F9 0.00272 -0.00005 -0.00477
F10 0.00454 -0.00262 0.00337
F11 0.00149 0.00252 0.01761
F12 -0.00106 0.01702 0.07166
F13 0.00513 -0.00121 -0.00595
F14 0.00217 0.00015 0.00018
F15 0.00032 0.00042 -0.00117
F16 0.00047 0.00004 -0.00086
F17 -0.00035 -0.00030 -0.00102
F18 0.00011 0.00019 -0.00065
F19 0.00001 -0.00041 -0.00133
F20 -0.00061 0.00011 -0.00083
F21 -0.00423 -0.00620 -0.00223
F22 0.00116 -0.00043 0.00178
F23 0.00022 0.00034 -0.00083
F24 0.00011 0.00010 -0.00057
Cr1 0.00077 0.00273 0.00175
Cr2 -0.00107 -0.00148 0.00227
Cr3 0.00006 0.00023 0.00209
Cr4 -0.00088 -0.00082 0.00270
Pt1 0.01116 -0.02898 -0.03919
Pt2 0.00022 -0.00025 0.00147
Pt3 -0.01752 0.01972 -0.04789
Pt4 -0.00483 -0.00058 0.00728

F13 moved by 0.01500 0.00001 0.00003; energy -83276.746955
Be1 -0.00042 -0.00024 0.00060
Be2 0.00011 -0.00016 0.00072
F1 -0.00019 -0.00008 0.00011
F2 -0.00008 0.00007 -0.00037
F3 0.00031 -0.00044 -0.00022
F4 -0.00007 0.00009 -0.00027
F5 0.00010 0.00017 -0.00026
F6 -0.00023 -0.00017 -0.00020
F7 -0.00016 -0.00020 -0.00011
F8 0.00023 0.00025 -0.00033
F9 0.01179 0.00021 0.00371
F10 0.00245 0.00021 0.00322
F11 0.00147 -0.00270 0.00161
F12 0.00323 0.00038 -0.00512
F13 -0.13228 -0.14720 0.00220
F14 0.01378 0.02331 0.00036
F15 0.00001 0.00008 -0.00034
F16 0.00016 -0.00001 -0.00033
F17 -0.00009 -0.00008 -0.00035
F18 0.00010 0.00021 -0.00027
F19 0.00008 -0.00016 -0.00049
F20 -0.00028 0.00009 -0.00028
F21 0.00557 0.00135 -0.00635
F22 0.00019 -0.00242 0.00129
F23 0.00016 0.00001 -0.00015
F24 0.00009 0.00011 -0.00022
Cr1 -0.00125 0.00204 0.00135
Cr2 -0.00035 0.00031 0.00048
Cr3 0.00029 -0.00002 0.00090
Cr4 0.00002 -0.00013 0.00075
Pt1 0.00714 0.00743 -0.00755
Pt2 0.00006 -0.00003 0.00035
Pt3 -0.00875 0.00661 -0.00391
Pt4 0.09682 0.11109 0.00961

F13 moved by -0.01500 -0.00001 -0.00003; energy -83276.746966
Be1 -0.00046 -0.00025 -0.00040
Be2 0.00014 -0.00019 -0.00028
F1 0.00021 -0.00003 -0.00006
F2 0.00014 0.00012 0.00052
F3 -0.00019 0.00018 0.00013
F4 -0.00012 0.00018 0.00009
F5 -0.00010 -0.00008 0.00002
F6 0.00001 0.00001 0.00007
F7 0.00007 0.00004 -0.00006
F8 -0.00009 -0.00011 0.00018
F9 -0.01280 0.00019 -0.00331
F10 -0.00287 -0.00012 -0.00383
F11 -0.00130 0.00262 -0.00167
F12 -0.00340 -0.00037 0.00500
F13 0.13087 0.14054 -0.00144
F14 -0.01345 -0.02334 -0.00001
F15 -0.00019 -0.00015 0.00032
F16 -0.00007 -0.00009 0.00018
F17 0.00014 0.00012 0.00023
F18 0.00009 0.00023 0.00007
F19 0.00016 0.00006 0.00015
F20 0.00006 0.00002 0.00023
F21 -0.00512 -0.00094 0.00572
F22 -0.00023 0.00257 -0.00120
F23 0.00011 -0.00028 0.00043
F24 0.00009 0.00011 0.00010
Cr1 0.00170 -0.00221 -0.00105
Cr2 0.00027 -0.00035 -0.00028
Cr3 -0.00014 0.00027 -0.00045
Cr4 -0.00004 0.00018 -0.00035
Pt1 -0.00762 -0.00703 0.00701
Pt2 -0.00006 0.00015 -0.00062
Pt3 0.00932 -0.00672 0.00491
Pt4 -0.09511 -0.10534 -0.01022

F13 moved by -0.00005 0.01500 -0.00006; energy -83276.745985
Be1 -0.00039 -0.00023 0.00153
Be2 0.00008 -0.00013 0.00168
F1 0.00028 -0.00072 -0.00015
F2 -0.00017 0.00031 -0.00082
F3 0.00069 -0.00093 -0.00056
F4 -0.00011 0.00010 -0.00064
F5 0.00033 0.00037 -0.00050
F6 -0.00020 -0.00017 -0.00063
F7 -0.00039 -0.00042 -0.00026
F8 0.00053 0.00055 -0.00057
F9 -0.00298 -0.00153 -0.00508
F10 0.00563 0.00074 0.00711
F11 0.00258 -0.00216 0.00207
F12 -0.00047 0.00224 0.00050
F13 -0.14860 -0.26391 0.02051
F14 0.02336 0.02097 0.00472
F15 0.00018 0.00028 -0.00095
F16 0.00042 0.00003 -0.00079
F17 -0.00031 -0.00027 -0.00090
F18 0.00011 0.00020 -0.00059
F19 0.00000 -0.00036 -0.00108
F20 -0.00057 0.00013 -0.00075
F21 0.01226 0.00401 -0.01547
F22 0.00475 0.00138 0.00489
F23 0.00021 0.00028 -0.00071
F24 0.00010 0.00011 -0.00052
Cr1 -0.00355 0.00491 0.00314
Cr2 -0.00229 -0.00159 0.00298
Cr3 0.00040 0.00007 0.00188
Cr4 0.00015 -0.00028 0.00176
Pt1 0.01956 0.02705 -0.02471
Pt2 0.00018 -0.00021 0.00127
Pt3 -0.01465 -0.00309 -0.00096
Pt4 0.10288 0.21226 0.00274

F13 moved by 0.00005 -0.01500 0.00006; energy -83276.746069
Be1 -0.00051 -0.00026 -0.00139
Be2 0.00016 -0.00023 -0.00129
F1 -0.00028 0.00060 0.00028
F2 0.00025 -0.00012 0.00097
F3 -0.00060 0.00069 0.00048
F4 -0.00007 0.00017 0.00048
F5 -0.00033 -0.00030 0.00029
F6 -0.00002 0.00002 0.00050
F7 0.00030 0.00028 0.00011
F8 -0.00039 -0.00044 0.00043
F9 0.00195 0.00145 0.00603
F10 -0.00619 -0.00067 -0.00791
F11 -0.00243 0.00211 -0.00216
F12 0.00046 -0.00222 -0.00089
F13 0.13840 0.24935 -0.02240
F14 -0.02245 -0.02088 -0.00431
F15 -0.00038 -0.00035 0.00096
F16 -0.00034 -0.00014 0.00067
F17 0.00037 0.00032 0.00083
F18 0.00008 0.00024 0.00041
F19 0.00025 0.00026 0.00076
F20 0.00036 -0.00002 0.00073
F21 -0.01210 -0.00374 0.01529
F22 -0.00497 -0.00125 -0.00504
F23 0.00005 -0.00057 0.00102
F24 0.00010 0.00012 0.00041
Cr1 0.00409 -0.00520 -0.00290
Cr2 0.00228 0.00168 -0.00294
Cr3 -0.00023 0.00015 -0.00150
Cr4 -0.00018 0.00034 -0.00142
Pt1 -0.02096 -0.02934 0.02609
Pt2 -0.00018 0.00034 -0.00159
Pt3 0.01515 0.00336 0.00200
Pt4 -0.09161 -0.19580 -0.00287

F13 moved by -0.00050 -0.00051 0.01498; energy -83276.747378
Be1 -0.00052 -0.00026 -0.00162
Be2 0.00016 -0.00024 -0.00152
F1 0.00013 0.00024 0.00567
F2 0.00007 0.00008 0.00020
F3 -0.00038 0.00034 0.00055
F4 0.00011 -0.00004 0.00052
F5 -0.00009 -0.00007 0.00017
F6 -0.00017 -0.00025 0.00023
F7 0.00024 0.00024 0.00033
F8 -0.00025 -0.00030 0.00051
F9 0.00400 -0.00630 0.00279
F10 -0.00186 -0.00057 -0.00263
F11 -0.00226 0.00040 -0.00032
F12 -0.00537 -0.00065 0.00602
F13 0.01191 0.03564 -0.07474
F14 -0.00304 0.00085 -0.01792
F15 -0.00042 -0.00040 0.00112
F16 -0.00051 -0.00006 0.00083
F17 0.00043 0.00037 0.00097
F18 0.00008 0.00024 0.00049
F19 0.00027 0.00032 0.00092
F20 0.00040 0.00000 0.00095
F21 -0.00385 -0.00012 0.00611
F22 -0.00510 -0.00245 -0.00406
F23 0.00004 -0.00065 0.00115
F24 0.00010 0.00012 0.00048
Cr1 0.00161 -0.00198 -0.00225
Cr2 -0.00040 0.00291 -0.00164
Cr3 0.00095 -0.00072 -0.00228
Cr4 -0.00004 0.00016 -0.00186
Pt1 -0.01333 -0.03201 0.04207
Pt2 -0.00025 0.00038 -0.00184
Pt3 0.00645 -0.00063 -0.00702
Pt4 0.01090 0.00538 0.04768

F13 moved by 0.00050 0.00051 -0.01498; energy -83276.747372
Be1 -0.00038 -0.00023 0.00185
Be2 0.00008 -0.00012 0.00199
F1 -0.00014 -0.00041 -0.00601
F2 0.00003 0.00013 -0.00005
F3 0.00049 -0.00061 -0.00066
F4 -0.00030 0.00031 -0.00070
F5 0.00012 0.00013 -0.00038
F6 -0.00004 0.00012 -0.00039
F7 -0.00035 -0.00038 -0.00051
F8 0.00041 0.00043 -0.00067
F9 -0.00501 0.00659 -0.00190
F10 0.00137 0.00063 0.00193
F11 0.00236 -0.00059 0.00025
F12 0.00497 0.00071 -0.00596
F13 -0.01047 -0.03349 0.07500
F14 0.00322 -0.00076 0.01825
F15 0.00024 0.00035 -0.00116
F16 0.00061 -0.00004 -0.00099
F17 -0.00038 -0.00033 -0.00109
F18 0.00010 0.00020 -0.00071
F19 -0.00003 -0.00043 -0.00129
F20 -0.00063 0.00011 -0.00102
F21 0.00439 0.00056 -0.00677
F22 0.00518 0.00282 0.00422
F23 0.00023 0.00037 -0.00089
F24 0.00010 0.00011 -0.00062
Cr1 -0.00116 0.00180 0.00266
Cr2 0.00041 -0.00300 0.00175
Cr3 -0.00084 0.00100 0.00276
Cr4 0.00002 -0.00011 0.00230
Pt1 0.01252 0.03052 -0.04162
Pt2 0.00026 -0.00027 0.00160
Pt3 -0.00590 0.00056 0.00781
Pt4 -0.01144 -0.00670 -0.04900

F14 moved by 0.01500 0.00001 0.00003; energy -83276.746423
Be1 -0.00046 -0.00026 -0.00043
Be2 0.00014 -0.00019 -0.00033
F1 0.00004 -0.00014 0.00043
F2 -0.00026 0.00044 0.00110
F3 0.00001 -0.00013 -0.00001
F4 -0.00015 0.00023 0.00002
F5 -0.00001 0.00011 -0.00011
F6 -0.00011 -0.00011 -0.00001
F7 -0.00004 -0.00018 0.00056
F8 0.00008 0.00008 0.00006
F9 -0.00089 -0.00184 -0.00240
F10 -0.00246 -0.00005 -0.00319
F11 0.01951 -0.00121 0.01550
F12 0.00134 -0.00250 -0.00229
F13 0.01342 0.02218 -0.00164
F14 -0.20399 -0.05625 -0.08421
F15 -0.00019 -0.00015 0.00037
F16 -0.00011 -0.00008 0.00024
F17 0.00015 0.00013 0.00027
F18 0.00009 0.00022 0.00008
F19 0.00019 0.00009 0.00019
F20 0.00008 0.00002 0.00028
F21 0.00217 0.00137 -0.00102
F22 0.00305 -0.00074 -0.00409
F23 0.00011 -0.00029 0.00046
F24 0.00010 0.00011 0.00011
Cr1 0.00107 -0.00022 -0.00035
Cr2 0.00016 0.00019 0.00038
Cr3 -0.00005 0.00010 -0.00072
Cr4 -0.00024 -0.00008 -0.00068
Pt1 0.11239 -0.01876 0.08490
Pt2 -0.00006 0.00016 -0.00067
Pt3 -0.00749 0.00646 0.00128
Pt4 0.06248 0.05126 -0.00395

F14 moved by -0.01500 -0.00001 -0.00003; energy -83276.746445
Be1 -0.00043 -0.00023 0.00061
Be2 0.00010 -0.00017 0.00074
F1 -0.00002 0.00003 -0.00042
F2 0.00034 -0.00026 -0.00089
F3 0.00011 -0.00013 -0.00007
F4 -0.00004 0.00003 -0.00019
F5 0.00000 -0.00003 -0.00012
F6 -0.00009 -0.00005 -0.00011
F7 -0.00005 0.00002 -0.00071
F8 0.00006 0.00005 -0.00020
F9 0.00001 0.00199 0.00325
F10 0.00204 0.00014 0.00258
F11 -0.01892 0.00099 -0.01480
F12 -0.00153 0.00256 0.00197
F13 -0.01381 -0.02376 0.00225
F14 0.19939 0.06132 0.07652
F15 0.00001 0.00008 -0.00038
F16 0.00019 -0.00003 -0.00036
F17 -0.00009 -0.00008 -0.00036
F18 0.00010 0.00021 -0.00027
F19 0.00006 -0.00019 -0.00053
F20 -0.00029 0.00009 -0.00031
F21 -0.00170 -0.00096 0.00045
F22 -0.00302 0.00090 0.00413
F23 0.00016 0.00001 -0.00016
F24 0.00010 0.00011 -0.00022
Cr1 -0.00061 0.00005 0.00061
Cr2 -0.00018 -0.00027 -0.00022
Cr3 0.00018 0.00017 0.00114
Cr4 0.00022 0.00012 0.00104
Pt1 -0.10440 0.01876 -0.07819
Pt2 0.00007 -0.00003 0.00036
Pt3 0.00792 -0.00608 -0.00074
Pt4 -0.06583 -0.05540 0.00374

F14 moved by -0.00005 0.01500 -0.00006; energy -83276.746579
Be1 -0.00044 -0.00024 0.00045
Be2 0.00011 -0.00017 0.00057
F1 0.00011 -0.00015 0.00031
F2 -0.00006 0.00002 -0.00026
F3 0.00013 -0.00020 -0.00022
F4 -0.00019 0.00022 -0.00020
F5 0.00016 0.00016 -0.00026
F6 -0.00010 -0.00013 -0.00014
F7 -0.00011 -0.00017 -0.00012
F8 0.00016 0.00015 -0.00017
F9 0.00170 0.01178 -0.00527
F10 -0.00047 0.00008 -0.00075
F11 0.00113 -0.01692 0.00270
F12 0.00262 -0.00197 -0.00026
F13 0.02275 0.02013 0.00258
F14 -0.05399 -0.18136 0.04808
F15 -0.00002 0.00004 -0.00025
F16 0.00012 -0.00003 -0.00025
F17 -0.00005 -0.00005 -0.00025
F18 0.00009 0.00022 -0.00022
F19 0.00007 -0.00012 -0.00040
F20 -0.00021 0.00010 -0.00020
F21 0.00209 0.00061 -0.00078
F22 -0.00025 -0.00113 0.00224
F23 0.00015 -0.00004 -0.00006
F24 0.00009 0.00011 -0.00017
Cr1 0.00036 -0.00014 0.00062
Cr2 -0.00148 0.00034 0.00081
Cr3 0.00038 -0.00008 0.00067
Cr4 -0.00004 0.00003 0.00060
Pt1 -0.01798 0.04048 -0.01669
Pt2 0.00004 0.00000 0.00022
Pt3 -0.00193 0.00654 -0.00974
Pt4 0.04507 0.12188 -0.02309

F14 moved by 0.00005 -0.01500 0.00006; energy -83276.746545
Be1 -0.00046 -0.00025 -0.00023
Be2 0.00013 -0.00019 -0.00011
F1 -0.00011 0.00003 -0.00030
F2 0.00013 0.00016 0.00044
F3 0.00000 -0.00006 0.00009
F4 -0.00002 0.00005 0.00002
F5 -0.00016 -0.00007 0.00004
F6 -0.00010 -0.00003 0.00000
F7 0.00001 0.00001 -0.00007
F8 0.00001 -0.00001 0.00001
F9 -0.00271 -0.01131 0.00576
F10 0.00002 -0.00001 0.00005
F11 -0.00086 0.01682 -0.00266
F12 -0.00275 0.00205 0.00010
F13 -0.02378 -0.02172 -0.00217
F14 0.06169 0.18828 -0.04838
F15 -0.00015 -0.00010 0.00020
F16 -0.00003 -0.00008 0.00010
F17 0.00010 0.00009 0.00014
F18 0.00009 0.00022 0.00001
F19 0.00015 0.00001 0.00003
F20 0.00001 0.00002 0.00014
F21 -0.00154 -0.00018 0.00010
F22 0.00035 0.00140 -0.00203
F23 0.00011 -0.00024 0.00033
F24 0.00010 0.00011 0.00004
Cr1 0.00007 -0.00003 -0.00023
Cr2 0.00142 -0.00043 -0.00069
Cr3 -0.00025 0.00035 -0.00019
Cr4 0.00002 0.00003 -0.00018
Pt1 0.01710 -0.03939 0.01575
Pt2 -0.00003 0.00012 -0.00046
Pt3 0.00238 -0.00663 0.01072
Pt4 -0.05095 -0.12908 0.02375

F14 moved by -0.00050 -0.00051 0.01498; energy -83276.746782
Be1 -0.00049 -0.00026 -0.00110
Be2 0.00016 -0.00021 -0.00099
F1 0.00000 0.00002 -0.00013
F2 0.00067 0.00057 0.00558
F3 -0.00011 0.00002 0.00026
F4 -0.00002 0.00008 0.00025
F5 -0.00005 0.00015 0.00000
F6 -0.00014 -0.00010 0.00012
F7 0.00011 0.00004 0.00050
F8 -0.00007 -0.00009 0.00033
F9 0.00292 -0.00326 -0.00001
F10 -0.00217 -0.00022 -0.00253
F11 0.01470 -0.00220 -0.00469
F12 0.00146 -0.00185 -0.00008
F13 -0.00119 0.00236 -0.01771
F14 -0.07425 0.05575 -0.15680
F15 -0.00032 -0.00030 0.00080
F16 -0.00025 -0.00016 0.00060
F17 0.00030 0.00026 0.00066
F18 0.00009 0.00023 0.00031
F19 0.00024 0.00023 0.00061
F20 0.00035 -0.00007 0.00062
F21 0.00023 0.00073 -0.00026
F22 -0.00430 0.00363 -0.00221
F23 0.00007 -0.00049 0.00085
F24 0.00009 0.00012 0.00032
Cr1 0.00077 -0.00040 -0.00139
Cr2 0.00155 -0.00197 -0.00098
Cr3 -0.00082 0.00081 -0.00149
Cr4 -0.00011 0.00000 -0.00144
Pt1 0.07683 -0.01919 0.11492
Pt2 -0.00013 0.00029 -0.00132
Pt3 -0.00121 -0.00763 0.01731
Pt4 -0.01491 -0.02695 0.04914

F14 moved by 0.00050 0.00051 -0.01498; energy -83276.746792
Be1 -0.00040 -0.00023 0.00132
Be2 0.00009 -0.00015 0.00146
F1 0.00001 -0.00013 0.00016
F2 -0.00064 -0.00041 -0.00579
F3 0.00022 -0.00029 -0.00038
F4 -0.00018 0.00020 -0.00043
F5 0.00004 -0.00007 -0.00023
F6 -0.00007 -0.00006 -0.00024
F7 -0.00022 -0.00019 -0.00067
F8 0.00023 0.00022 -0.00049
F9 -0.00389 0.00344 0.00089
F10 0.00169 0.00029 0.00185
F11 -0.01421 0.00203 0.00478
F12 -0.00158 0.00191 -0.00013
F13 0.00084 -0.00359 0.01819
F14 0.06826 -0.05511 0.15408
F15 0.00015 0.00024 -0.00084
F16 0.00034 0.00006 -0.00075
F17 -0.00026 -0.00022 -0.00078
F18 0.00010 0.00020 -0.00052
F19 0.00000 -0.00034 -0.00098
F20 -0.00058 0.00017 -0.00068
F21 0.00029 -0.00030 -0.00041
F22 0.00439 -0.00347 0.00234
F23 0.00020 0.00022 -0.00058
F24 0.00010 0.00011 -0.00044
Cr1 -0.00033 0.00024 0.00175
Cr2 -0.00162 0.00195 0.00115
Cr3 0.00098 -0.00057 0.00198
Cr4 0.00009 0.00005 0.00186
Pt1 -0.07170 0.01897 -0.11211
Pt2 0.00014 -0.00017 0.00107
Pt3 0.00178 0.00731 -0.01582
Pt4 0.01576 0.02769 -0.05049

F15 moved by 0.01500 0.00001 0.00003; energy -83276.747077
Be1 -0.00237 -0.00733 -0.00732
Be2 0.02090 0.00968 -0.01777
F1 0.00060 -0.00071 -0.00118
F2 -0.00056 0.00075 -0.00116
F3 0.01585 -0.00279 -0.00118
F4 -0.00386 0.00228 0.00278
F5 0.00060 0.00067 -0.00134
F6 -0.00074 -0.00079 -0.00139
F7 -0.00297 -0.00197 0.00151
F8 0.00516 0.00800 -0.00796
F9 0.00056 0.00003 -0.00163
F10 -0.00130 0.00017 -0.00225
F11 -0.00003 -0.00012 -0.00024
F12 0.00001 -0.00025 -0.00054
F13 -0.00008 -0.00029 -0.00009
F14 -0.00004 0.00004 -0.00009
F15 -0.11647 -0.06102 0.10140
F16 0.00096 0.00009 -0.00189
F17 -0.00585 -0.00131 -0.00535
F18 0.02313 0.01541 -0.01195
F19 0.01704 0.00982 0.00616
F20 -0.00151 0.00012 -0.00206
F21 0.00136 0.00038 -0.00221
F22 -0.00129 -0.00007 -0.00224
F23 0.00066 0.00102 -0.00002
F24 -0.00454 -0.00049 0.00272
Cr1 -0.00231 -0.00281 -0.00144
Cr2 0.00024 0.00019 0.00450
Cr3 0.00001 0.00001 0.00482
Cr4 0.05474 0.03061 -0.06131
Pt1 0.00028 0.00032 0.00091
Pt2 0.00148 0.00036 0.00290
Pt3 0.00027 -0.00016 0.00285
Pt4 0.00009 0.00015 0.00217

F15 moved by -0.01500 -0.00001 -0.00003; energy -83276.747086
Be1 0.00164 0.00682 0.00738
Be2 -0.02052 -0.01015 0.01839
F1 -0.00059 0.00056 0.00119
F2 0.00064 -0.00052 0.00127
F3 -0.01571 0.00228 0.00067
F4 0.00365 -0.00195 -0.00283
F5 -0.00055 -0.00059 0.00111
F6 0.00050 0.00065 0.00120
F7 0.00280 0.00180 -0.00158
F8 -0.00490 -0.00775 0.00764
F9 -0.00152 0.00013 0.00244
F10 0.00085 -0.00011 0.00157
F11 0.00019 -0.00002 0.00017
F12 -0.00016 0.00029 0.00029
F13 -0.00028 -0.00084 0.00054
F14 0.00016 -0.00008 0.00037
F15 0.11497 0.05913 -0.09809
F16 -0.00086 -0.00019 0.00171
F17 0.00592 0.00133 0.00493
F18 -0.02335 -0.01544 0.01230
F19 -0.01662 -0.00940 -0.00643
F20 0.00124 -0.00002 0.00196
F21 -0.00082 0.00006 0.00153
F22 0.00128 0.00025 0.00237
F23 -0.00040 -0.00131 0.00032
F24 0.00462 0.00095 -0.00299
Cr1 0.00265 0.00265 0.00178
Cr2 -0.00027 -0.00024 -0.00424
Cr3 0.00014 0.00024 -0.00428
Cr4 -0.05344 -0.02878 0.05848
Pt1 -0.00050 0.00023 -0.00127
Pt2 -0.00141 -0.00022 -0.00309
Pt3 0.00029 0.00017 -0.00194
Pt4 0.00036 0.00006 -0.00273

F15 moved by -0.00005 0.01500 -0.00006; energy -83276.747056
Be1 0.00483 -0.01304 -0.00937
Be2 0.01347 0.04172 -0.04503
F1 0.00070 -0.00079 -0.00138
F2 -0.00067 0.00082 -0.00133
F3 0.00005 -0.00374 0.00687
F4 -0.00196 0.01501 -0.00247
F5 0.00065 0.00077 -0.00155
F6 -0.00082 -0.00092 -0.00156
F7 -0.00228 -0.00344 -0.00011
F8 0.00838 0.00480 -0.00821
F9 0.00076 0.00001 -0.00195
F10 -0.00156 0.00017 -0.00249
F11 -0.00005 -0.00013 -0.00029
F12 0.00002 -0.00029 -0.00058
F13 -0.00007 -0.00025 -0.00014
F14 -0.00006 0.00005 -0.00014
F15 -0.06043 -0.11840 0.11748
F16 0.00112 0.00008 -0.00213
F17 -0.00136 -0.00446 -0.00250
F18 0.01246 0.00695 -0.00747
F19 0.00691 0.01213 0.00746
F20 -0.00153 0.00026 -0.00231
F21 0.00124 0.00058 -0.00222
F22 -0.00149 -0.00007 -0.00262
F23 -0.00026 0.00147 0.00011
F24 -0.00681 0.02918 -0.01517
Cr1 -0.00026 -0.00440 -0.00157
Cr2 0.00026 0.00022 0.00520
Cr3 -0.00003 0.00003 0.00551
Cr4 0.02689 0.03548 -0.04060
Pt1 0.00035 0.00033 0.00110
Pt2 0.00128 -0.00018 0.00382
Pt3 0.00019 -0.00010 0.00325
Pt4 0.00010 0.00014 0.00251

F15 moved by 0.00005 -0.01500 0.00006; energy -83276.747052
Be1 -0.00581 0.01254 0.00953
Be2 -0.01433 -0.04290 0.04863
F1 -0.00070 0.00065 0.00140
F2 0.00076 -0.00061 0.00146
F3 0.00006 0.00347 -0.00690
F4 0.00178 -0.01462 0.00192
F5 -0.00062 -0.00070 0.00133
F6 0.00060 0.00078 0.00139
F7 0.00212 0.00328 0.00004
F8 -0.00811 -0.00468 0.00795
F9 -0.00172 0.00015 0.00279
F10 0.00110 -0.00010 0.00183
F11 0.00021 -0.00001 0.00022
F12 -0.00018 0.00034 0.00033
F13 -0.00029 -0.00089 0.00060
F14 0.00018 -0.00010 0.00041
F15 0.06015 0.11925 -0.11950
F16 -0.00103 -0.00018 0.00196
F17 0.00139 0.00451 0.00207
F18 -0.01237 -0.00639 0.00739
F19 -0.00646 -0.01214 -0.00780
F20 0.00128 -0.00017 0.00223
F21 -0.00072 -0.00014 0.00155
F22 0.00150 0.00026 0.00277
F23 0.00056 -0.00176 0.00020
F24 0.00718 -0.02953 0.01578
Cr1 0.00074 0.00415 0.00192
Cr2 -0.00030 -0.00027 -0.00501
Cr3 0.00018 0.00023 -0.00501
Cr4 -0.02604 -0.03519 0.03963
Pt1 -0.00058 0.00022 -0.00145
Pt2 -0.00122 0.00033 -0.00407
Pt3 0.00036 0.00011 -0.00238
Pt4 0.00036 0.00006 -0.00310

F15 moved by -0.00050 -0.00051 0.01498; energy -83276.745900
Be1 -0.00733 0.01198 0.01973
Be2 -0.02496 -0.05197 0.10710
F1 -0.00215 0.00219 0.00427
F2 0.00221 -0.00215 0.00442
F3 -0.00395 0.00700 0.00066
F4 0.00311 -0.00584 0.00050
F5 -0.00201 -0.00221 0.00431
F6 0.00211 0.00254 0.00451
F7 0.00106 0.00203 0.01353
F8 -0.01286 -0.01256 0.00905
F9 -0.00423 0.00026 0.00770
F10 0.00383 -0.00015 0.00704
F11 0.00047 0.00016 0.00088
F12 -0.00042 0.00102 0.00108
F13 -0.00052 -0.00154 0.00135
F14 0.00044 -0.00025 0.00098
F15 0.10541 0.12546 -0.26643
F16 -0.00297 -0.00041 0.00618
F17 0.00402 0.00307 0.04133
F18 -0.01740 -0.01463 0.00300
F19 -0.00339 -0.00922 -0.02703
F20 0.00482 -0.00026 0.00726
F21 -0.00314 -0.00013 0.00626
F22 0.00464 0.00062 0.00841
F23 -0.00022 -0.00133 -0.00073
F24 0.00695 -0.02092 0.00433
Cr1 -0.00102 0.00018 -0.00627
Cr2 -0.00090 -0.00081 -0.01565
Cr3 0.00028 0.00058 -0.01613
Cr4 -0.04388 -0.03138 0.10279
Pt1 -0.00163 0.00023 -0.00407
Pt2 -0.00767 -0.00158 -0.01296
Pt3 0.00067 -0.00001 -0.00832
Pt4 0.00063 0.00000 -0.00896

F15 moved by 0.00050 0.00051 -0.01498; energy -83276.745923
Be1 0.00648 -0.01247 -0.01935
Be2 0.02145 0.04472 -0.09676
F1 0.00213 -0.00234 -0.00425
F2 -0.00212 0.00237 -0.00428
F3 0.00405 -0.00738 -0.00063
F4 -0.00335 0.00624 -0.00054
F5 0.00205 0.00229 -0.00450
F6 -0.00233 -0.00266 -0.00469
F7 -0.00120 -0.00219 -0.01426
F8 0.01333 0.01294 -0.00933
F9 0.00324 -0.00010 -0.00686
F10 -0.00426 0.00018 -0.00769
F11 -0.00032 -0.00030 -0.00095
F12 0.00026 -0.00098 -0.00133
F13 0.00016 0.00041 -0.00089
F14 -0.00032 0.00019 -0.00070
F15 -0.10685 -0.12211 0.26183
F16 0.00308 0.00032 -0.00635
F17 -0.00400 -0.00303 -0.04019
F18 0.01741 0.01492 -0.00331
F19 0.00355 0.00895 0.02689
F20 -0.00505 0.00036 -0.00732
F21 0.00368 0.00057 -0.00690
F22 -0.00463 -0.00046 -0.00822
F23 0.00050 0.00111 0.00091
F24 -0.00674 0.02093 -0.00457
Cr1 0.00144 -0.00037 0.00640
Cr2 0.00088 0.00076 0.01579
Cr3 -0.00013 -0.00032 0.01662
Cr4 0.04891 0.03524 -0.10848
Pt1 0.00141 0.00031 0.00370
Pt2 0.00758 0.00163 0.01275
Pt3 -0.00010 0.00003 0.00916
Pt4 -0.00019 0.00022 0.00840

F16 moved by 0.01500 0.00001 0.00003; energy -83276.746931
Be1 0.00176 -0.00133 0.00719
Be2 -0.00083 -0.00071 0.00398
F1 0.00593 -0.00878 -0.00832
F2 -0.00291 0.00150 0.00080
F3 0.00084 -0.00092 -0.00189
F4 -0.00094 0.00097 -0.00181
F5 0.01707 0.00157 0.00054
F6 -0.00376 -0.00050 0.00336
F7 -0.00086 -0.00094 -0.00173
F8 0.00085 0.00088 -0.00170
F9 0.00099 -0.00014 -0.00216
F10 -0.00201 0.00024 -0.00352
F11 -0.00006 -0.00016 -0.00036
F12 0.00006 -0.00035 -0.00056
F13 -0.00006 -0.00019 -0.00031
F14 -0.00009 0.00005 -0.00016
F15 0.00082 0.00103 -0.00295
F16 -0.13574 -0.01432 0.11086
F17 -0.00428 -0.00413 0.00080
F18 0.00058 0.00087 -0.00234
F19 -0.00053 -0.00133 -0.00407
F20 0.01846 -0.00794 0.00907
F21 0.00170 0.00025 -0.00317
F22 -0.00149 -0.00007 -0.00266
F23 -0.00732 0.00989 -0.01231
F24 -0.00041 0.00047 -0.00140
Cr1 0.00047 -0.00028 0.00634
Cr2 -0.00188 0.00207 0.00050
Cr3 0.04982 -0.02421 -0.05376
Cr4 0.00020 0.00024 0.00676
Pt1 0.00042 0.00021 0.00133
Pt2 0.06292 0.04575 -0.05305
Pt3 0.00014 -0.00002 0.00380
Pt4 0.00015 0.00028 0.00302

F16 moved by -0.01500 -0.00001 -0.00003; energy -83276.746926
Be1 -0.00263 0.00083 -0.00700
Be2 0.00106 0.00035 -0.00357
F1 -0.00596 0.00882 0.00847
F2 0.00303 -0.00136 -0.00080
F3 -0.00073 0.00066 0.00181
F4 0.00075 -0.00070 0.00164
F5 -0.01708 -0.00172 -0.00029
F6 0.00362 0.00035 -0.00362
F7 0.00077 0.00079 0.00157
F8 -0.00071 -0.00074 0.00157
F9 -0.00193 0.00028 0.00303
F10 0.00160 -0.00015 0.00292
F11 0.00022 0.00002 0.00029
F12 -0.00021 0.00041 0.00031
F13 -0.00030 -0.00095 0.00077
F14 0.00021 -0.00010 0.00044
F15 -0.00101 -0.00110 0.00295
F16 0.13652 0.01007 -0.11204
F17 0.00428 0.00409 -0.00091
F18 -0.00039 -0.00043 0.00214
F19 0.00077 0.00123 0.00374
F20 -0.01901 0.00845 -0.00927
F21 -0.00123 0.00017 0.00254
F22 0.00151 0.00029 0.00282
F23 0.00743 -0.00982 0.01228
F24 0.00060 -0.00024 0.00130
Cr1 -0.00003 0.00012 -0.00607
Cr2 0.00194 -0.00216 -0.00028
Cr3 -0.05151 0.02606 0.05750
Cr4 -0.00022 -0.00019 -0.00640
Pt1 -0.00066 0.00034 -0.00170
Pt2 -0.06142 -0.04362 0.05059
Pt3 0.00041 0.00002 -0.00295
Pt4 0.00031 -0.00009 -0.00366

F16 moved by -0.00005 0.01500 -0.00006; energy -83276.746753
Be1 0.00149 -0.00251 0.00300
Be2 -0.00028 -0.00048 -0.00014
F1 -0.00552 0.00037 0.00531
F2 0.00159 -0.00238 -0.00328
F3 0.00025 -0.00031 -0.00044
F4 -0.00029 0.00032 -0.00048
F5 0.00024 -0.00181 -0.00821
F6 -0.00058 0.01115 0.00217
F7 -0.00024 -0.00030 -0.00047
F8 0.00024 0.00026 -0.00045
F9 -0.00004 0.00038 -0.00046
F10 -0.00066 0.00008 -0.00108
F11 0.00004 -0.00009 -0.00011
F12 -0.00006 -0.00005 -0.00022
F13 -0.00014 -0.00048 0.00022
F14 0.00004 0.00000 0.00004
F15 0.00005 0.00011 -0.00038
F16 -0.01305 -0.15956 0.03340
F17 -0.00261 -0.00218 0.00031
F18 0.00022 0.00081 -0.00031
F19 -0.00026 -0.00040 -0.00162
F20 -0.00520 0.00424 0.00289
F21 0.00057 0.00022 -0.00097
F22 -0.00038 0.00010 -0.00095
F23 0.00708 -0.00552 -0.01148
F24 -0.00035 0.00066 -0.00023
Cr1 0.00028 -0.00016 0.00157
Cr2 0.00099 -0.00465 0.00590
Cr3 -0.03780 0.05701 0.04732
Cr4 0.00020 0.00024 0.00170
Pt1 0.00004 0.00031 0.00013
Pt2 0.05374 0.10460 -0.07424
Pt3 0.00026 0.00003 0.00115
Pt4 0.00016 -0.00001 0.00052

F16 moved by 0.00005 -0.01500 0.00006; energy -83276.746769
Be1 -0.00235 0.00199 -0.00274
Be2 0.00052 0.00008 0.00057
F1 0.00553 -0.00060 -0.00528
F2 -0.00149 0.00262 0.00336
F3 -0.00011 0.00006 0.00034
F4 0.00009 -0.00007 0.00028
F5 -0.00027 0.00195 0.00800
F6 0.00032 -0.01131 -0.00196
F7 0.00016 0.00013 0.00028
F8 -0.00010 -0.00010 0.00030
F9 -0.00093 -0.00020 0.00133
F10 0.00019 0.00000 0.00041
F11 0.00011 -0.00005 0.00003
F12 -0.00010 0.00010 -0.00003
F13 -0.00022 -0.00066 0.00025
F14 0.00008 -0.00006 0.00025
F15 -0.00023 -0.00018 0.00035
F16 0.01138 0.15656 -0.03106
F17 0.00265 0.00223 -0.00031
F18 -0.00002 -0.00035 0.00011
F19 0.00047 0.00030 0.00124
F20 0.00479 -0.00406 -0.00294
F21 -0.00006 0.00020 0.00028
F22 0.00044 0.00009 0.00113
F23 -0.00650 0.00530 0.01127
F24 0.00053 -0.00042 0.00010
Cr1 0.00016 -0.00002 -0.00119
Cr2 -0.00109 0.00459 -0.00582
Cr3 0.03670 -0.05658 -0.04526
Cr4 -0.00021 -0.00018 -0.00127
Pt1 -0.00027 0.00022 -0.00049
Pt2 -0.05073 -0.10184 0.06999
Pt3 0.00031 0.00000 -0.00033
Pt4 0.00028 0.00023 -0.00107

F16 moved by -0.00050 -0.00051 0.01498; energy -83276.746316
Be1 -0.00293 0.00130 -0.01253
Be2 0.00106 0.00041 -0.00786
F1 -0.01076 0.01051 0.00589
F2 -0.00078 -0.00049 0.01444
F3 -0.00147 0.00138 0.00348
F4 0.00152 -0.00145 0.00326
F5 -0.00218 -0.00589 0.00204
F6 0.00181 0.00278 -0.00117
F7 0.00149 0.00157 0.00310
F8 -0.00143 -0.00151 0.00305
F9 -0.00305 0.00033 0.00525
F10 0.00327 -0.00035 0.00586
F11 0.00036 0.00009 0.00060
F12 -0.00032 0.00074 0.00071
F13 -0.00044 -0.00132 0.00113
F14 0.00037 -0.00020 0.00084
F15 -0.00194 -0.00211 0.00625
F16 0.11687 0.03307 -0.21277
F17 -0.00121 -0.00105 0.00485
F18 -0.00048 -0.00069 0.00365
F19 0.00116 0.00227 0.00669
F20 -0.01256 0.00383 -0.02747
F21 -0.00252 0.00014 0.00515
F22 0.00283 0.00013 0.00552
F23 -0.00714 -0.01343 0.00698
F24 0.00050 -0.00042 0.00285
Cr1 -0.00030 0.00032 -0.01174
Cr2 -0.00077 0.00096 -0.00434
Cr3 -0.04310 0.02922 0.10136
Cr4 -0.00015 -0.00020 -0.01245
Pt1 -0.00126 0.00032 -0.00308
Pt2 -0.03755 -0.06041 0.11344
Pt3 0.00053 0.00004 -0.00607
Pt4 0.00057 0.00010 -0.00678

F16 moved by 0.00050 0.00051 -0.01498; energy -83276.746317
Be1 0.00208 -0.00185 0.01272
Be2 -0.00083 -0.00077 0.00820
F1 0.01047 -0.01037 -0.00574
F2 0.00090 0.00067 -0.01363
F3 0.00155 -0.00165 -0.00356
F4 -0.00170 0.00173 -0.00340
F5 0.00216 0.00585 -0.00230
F6 -0.00194 -0.00285 0.00085
F7 -0.00160 -0.00170 -0.00324
F8 0.00159 0.00161 -0.00319
F9 0.00201 -0.00017 -0.00439
F10 -0.00369 0.00040 -0.00648
F11 -0.00021 -0.00024 -0.00066
F12 0.00017 -0.00069 -0.00095
F13 0.00008 0.00018 -0.00066
F14 -0.00024 0.00014 -0.00055
F15 0.00174 0.00203 -0.00623
F16 -0.11664 -0.04187 0.21250
F17 0.00131 0.00123 -0.00511
F18 0.00067 0.00115 -0.00383
F19 -0.00091 -0.00236 -0.00700
F20 0.01234 -0.00388 0.02726
F21 0.00304 0.00031 -0.00577
F22 -0.00282 0.00000 -0.00527
F23 0.00776 0.01372 -0.00684
F24 -0.00032 0.00066 -0.00294
Cr1 0.00074 -0.00047 0.01203
Cr2 0.00077 -0.00101 0.00462
Cr3 0.03887 -0.02591 -0.09600
Cr4 0.00013 0.00026 0.01279
Pt1 0.00102 0.00022 0.00270
Pt2 0.04159 0.06551 -0.11880
Pt3 0.00005 -0.00002 0.00684
Pt4 -0.00013 0.00012 0.00617

F17 moved by 0.01500 0.00001 0.00003; energy -83276.746635
Be1 -0.00272 -0.00661 0.00439
Be2 0.02119 0.00639 0.01256
F1 -0.00059 0.00056 0.00165
F2 0.00107 -0.00101 0.00155
F3 -0.00068 0.00057 0.00182
F4 0.00064 -0.00061 0.00132
F5 -0.00076 -0.00071 0.00128
F6 0.00084 0.00097 0.00153
F7 0.00065 0.00062 0.00137
F8 -0.00071 -0.00075 0.00141
F9 -0.00179 0.00017 0.00296
F10 0.00142 -0.00013 0.00260
F11 0.00020 0.00001 0.00025
F12 -0.00020 0.00037 0.00027
F13 -0.00030 -0.00091 0.00064
F14 0.00018 -0.00011 0.00043
F15 -0.00603 -0.00144 0.00405
F16 -0.00427 -0.00275 -0.00163
F17 -0.17572 -0.04285 -0.13500
F18 0.02232 0.01725 0.01356
F19 0.00073 0.00114 0.00106
F20 0.00309 0.00209 0.01387
F21 -0.00106 0.00018 0.00224
F22 0.00165 0.00026 0.00301
F23 0.01294 -0.00170 -0.00780
F24 -0.00413 -0.00269 -0.00361
Cr1 0.00005 -0.00003 -0.00546
Cr2 -0.00017 -0.00056 -0.00527
Cr3 -0.00301 0.00350 -0.00504
Cr4 0.00049 0.00102 -0.00539
Pt1 -0.00063 0.00028 -0.00152
Pt2 0.13456 0.02737 0.10296
Pt3 0.00040 0.00001 -0.00264
Pt4 0.00036 0.00009 -0.00332

F17 moved by -0.01500 -0.00001 -0.00003; energy -83276.746664
Be1 0.00200 0.00608 -0.00409
Be2 -0.02087 -0.00652 -0.01178
F1 0.00056 -0.00067 -0.00159
F2 -0.00094 0.00118 -0.00134
F3 0.00079 -0.00080 -0.00191
F4 -0.00083 0.00086 -0.00145
F5 0.00076 0.00077 -0.00146
F6 -0.00103 -0.00108 -0.00165
F7 -0.00073 -0.00076 -0.00152
F8 0.00084 0.00087 -0.00152
F9 0.00076 0.00001 -0.00202
F10 -0.00182 0.00018 -0.00322
F11 -0.00004 -0.00015 -0.00032
F12 0.00003 -0.00031 -0.00051
F13 -0.00006 -0.00023 -0.00016
F14 -0.00006 0.00005 -0.00014
F15 0.00579 0.00134 -0.00368
F16 0.00429 0.00256 0.00135
F17 0.16987 0.04007 0.12686
F18 -0.02261 -0.01733 -0.01434
F19 -0.00053 -0.00124 -0.00142
F20 -0.00293 -0.00182 -0.01318
F21 0.00157 0.00024 -0.00284
F22 -0.00157 -0.00009 -0.00273
F23 -0.01301 0.00188 0.00796
F24 0.00415 0.00312 0.00361
Cr1 0.00036 -0.00012 0.00570
Cr2 0.00014 0.00049 0.00527
Cr3 0.00303 -0.00312 0.00536
Cr4 -0.00043 -0.00091 0.00562
Pt1 0.00039 0.00027 0.00112
Pt2 -0.12810 -0.02494 -0.09592
Pt3 0.00018 0.00002 0.00338
Pt4 0.00008 0.00013 0.00267

F17 moved by -0.00005 0.01500 -0.00006; energy -83276.747137
Be1 0.00470 -0.00965 0.00695
Be2 0.01162 0.05199 0.05668
F1 -0.00057 0.00060 0.00122
F2 0.00104 -0.00101 0.00154
F3 -0.00053 0.00040 0.00142
F4 0.00056 -0.00042 0.00136
F5 -0.00070 -0.00072 0.00079
F6 0.00053 0.00080 0.00140
F7 0.00045 0.00049 0.00110
F8 -0.00053 -0.00056 0.00110
F9 -0.00151 0.00013 0.00252
F10 0.00116 -0.00012 0.00213
F11 0.00018 -0.00001 0.00020
F12 -0.00018 0.00032 0.00020
F13 -0.00028 -0.00085 0.00057
F14 0.00016 -0.00009 0.00038
F15 -0.00139 -0.00448 0.00281
F16 -0.00405 -0.00225 -0.00143
F17 -0.03915 -0.10834 -0.10505
F18 0.01294 0.00646 0.00686
F19 -0.00054 0.00122 0.00052
F20 0.00831 -0.01220 0.00805
F21 -0.00084 0.00020 0.00182
F22 0.00136 0.00027 0.00246
F23 -0.00573 0.00908 -0.00481
F24 -0.00889 0.03367 0.01451
Cr1 -0.00004 0.00005 -0.00458
Cr2 -0.00045 -0.00042 -0.00422
Cr3 -0.00083 0.00239 -0.00436
Cr4 0.00079 0.00045 -0.00435
Pt1 -0.00055 0.00028 -0.00129
Pt2 0.02224 0.03223 0.01852
Pt3 0.00037 0.00000 -0.00209
Pt4 0.00036 0.00009 -0.00282

F17 moved by 0.00005 -0.01500 0.00006; energy -83276.747127
Be1 -0.00574 0.00917 -0.00675
Be2 -0.01251 -0.05348 -0.06024
F1 0.00058 -0.00073 -0.00120
F2 -0.00095 0.00120 -0.00140
F3 0.00061 -0.00070 -0.00153
F4 -0.00072 0.00072 -0.00154
F5 0.00072 0.00080 -0.00102
F6 -0.00076 -0.00095 -0.00155
F7 -0.00059 -0.00062 -0.00126
F8 0.00071 0.00065 -0.00127
F9 0.00057 0.00002 -0.00166
F10 -0.00161 0.00017 -0.00278
F11 -0.00003 -0.00014 -0.00027
F12 0.00002 -0.00026 -0.00045
F13 -0.00008 -0.00028 -0.00010
F14 -0.00004 0.00004 -0.00010
F15 0.00118 0.00444 -0.00255
F16 0.00413 0.00220 0.00130
F17 0.04088 0.11026 0.10990
F18 -0.01289 -0.00599 -0.00720
F19 0.00081 -0.00136 -0.00091
F20 -0.00834 0.01217 -0.00793
F21 0.00137 0.00026 -0.00247
F22 -0.00135 -0.00007 -0.00231
F23 0.00587 -0.00931 0.00520
F24 0.00936 -0.03409 -0.01544
Cr1 0.00049 -0.00020 0.00492
Cr2 0.00040 0.00035 0.00440
Cr3 0.00099 -0.00213 0.00485
Cr4 -0.00078 -0.00036 0.00477
Pt1 0.00033 0.00026 0.00091
Pt2 -0.02288 -0.03223 -0.01939
Pt3 0.00018 0.00001 0.00295
Pt4 0.00009 0.00012 0.00223

F17 moved by -0.00050 -0.00051 0.01498; energy -83276.746157
Be1 0.00642 -0.00872 0.01590
Be2 0.01461 0.05085 0.09722
F1 -0.00171 0.00174 0.00363
F2 0.00202 -0.00204 0.00387
F3 -0.00179 0.00193 0.00367
F4 0.00179 -0.00176 0.00339
F5 -0.00169 -0.00190 0.00341
F6 0.00189 0.00235 0.00408
F7 0.00147 0.00163 0.00395
F8 -0.00214 -0.00224 0.00358
F9 -0.00365 0.00024 0.00662
F10 0.00380 -0.00036 0.00683
F11 0.00038 0.00013 0.00068
F12 -0.00036 0.00087 0.00084
F13 -0.00047 -0.00141 0.00120
F14 0.00036 -0.00022 0.00084
F15 -0.00504 -0.00201 0.03962
F16 0.00126 0.00044 0.00511
F17 -0.12459 -0.10113 -0.24570
F18 0.01690 0.01392 0.00172
F19 -0.00045 -0.00012 -0.00068
F20 0.01680 0.00147 0.00699
F21 -0.00295 0.00014 0.00595
F22 0.00400 0.00056 0.00722
F23 -0.00004 0.00970 -0.02394
F24 -0.00570 0.01632 0.00131
Cr1 -0.00074 -0.00008 -0.01333
Cr2 -0.00081 -0.00100 -0.01327
Cr3 -0.00174 0.00334 -0.01428
Cr4 0.00594 0.00496 -0.01477
Pt1 -0.00139 0.00029 -0.00344
Pt2 0.07647 0.01205 0.11666
Pt3 0.00056 -0.00003 -0.00701
Pt4 0.00059 0.00005 -0.00774

F17 moved by 0.00050 0.00051 -0.01498; energy -83276.746136
Be1 -0.00727 0.00824 -0.01588
Be2 -0.01707 -0.05779 -0.10481
F1 0.00170 -0.00189 -0.00360
F2 -0.00192 0.00226 -0.00373
F3 0.00191 -0.00222 -0.00377
F4 -0.00198 0.00204 -0.00356
F5 0.00173 0.00197 -0.00362
F6 -0.00210 -0.00248 -0.00426
F7 -0.00159 -0.00178 -0.00414
F8 0.00232 0.00238 -0.00375
F9 0.00267 -0.00008 -0.00578
F10 -0.00425 0.00043 -0.00749
F11 -0.00023 -0.00027 -0.00076
F12 0.00021 -0.00082 -0.00109
F13 0.00011 0.00028 -0.00073
F14 -0.00024 0.00016 -0.00056
F15 0.00494 0.00187 -0.04098
F16 -0.00098 -0.00055 -0.00511
F17 0.12160 0.10660 0.25027
F18 -0.01688 -0.01367 -0.00181
F19 0.00070 0.00005 0.00042
F20 -0.01645 -0.00121 -0.00691
F21 0.00347 0.00030 -0.00662
F22 -0.00399 -0.00039 -0.00704
F23 0.00035 -0.01002 0.02414
F24 0.00586 -0.01613 -0.00121
Cr1 0.00119 -0.00008 0.01370
Cr2 0.00078 0.00095 0.01346
Cr3 0.00185 -0.00304 0.01477
Cr4 -0.00607 -0.00501 0.01520
Pt1 0.00116 0.00026 0.00308
Pt2 -0.07136 -0.01061 -0.11273
Pt3 0.00000 0.00004 0.00787
Pt4 -0.00014 0.00016 0.00716

F18 moved by 0.01500 0.00001 0.00003; energy -83276.745826
Be1 0.03606 0.03542 -0.00045
Be2 0.13703 0.02654 0.00147
F1 0.00002 -0.00011 -0.00001
F2 0.00006 0.00010 0.00005
F3 -0.00089 -0.00057 0.00284
F4 0.00001 0.00016 -0.00025
F5 0.00004 0.00004 -0.00013
F6 -0.00011 -0.00009 -0.00022
F7 -0.00003 -0.00010 -0.00025
F8 0.00069 0.00064 -0.00052
F9 -0.00046 0.00008 0.00036
F10 -0.00026 0.00004 -0.00032
F11 0.00007 -0.00007 -0.00005
F12 -0.00007 0.00001 -0.00014
F13 -0.00018 -0.00056 0.00022
F14 0.00006 -0.00003 0.00013
F15 0.02332 0.01259 -0.01650
F16 0.00054 0.00008 -0.00064
F17 0.02265 0.01329 0.01829
F18 -0.28571 -0.09987 -0.00436
F19 -0.00002 0.00832 0.00655
F20 0.00063 -0.00008 0.00073
F21 0.00024 0.00028 -0.00033
F22 -0.00003 0.00008 0.00002
F23 -0.00189 0.00727 -0.00506
F24 0.07778 0.00030 0.00006
Cr1 0.00113 -0.00032 0.00026
Cr2 0.00003 -0.00001 0.00023
Cr3 -0.00014 0.00032 0.00021
Cr4 -0.00577 -0.00249 0.00105
Pt1 -0.00009 0.00027 -0.00015
Pt2 -0.00514 -0.00170 -0.00329
Pt3 0.00025 0.00001 0.00050
Pt4 0.00021 0.00012 -0.00021

F18 moved by -0.01500 -0.00001 -0.00003; energy -83276.745905
Be1 -0.03822 -0.03911 0.00072
Be2 -0.11996 -0.02310 -0.00078
F1 -0.00002 -0.00003 0.00004
F2 0.00002 0.00011 0.00009
F3 0.00102 0.00026 -0.00285
F4 -0.00019 0.00013 0.00006
F5 -0.00001 0.00004 -0.00008
F6 -0.00011 -0.00005 0.00006
F7 -0.00009 -0.00004 0.00009
F8 -0.00051 -0.00051 0.00035
F9 -0.00050 0.00008 0.00049
F10 -0.00018 0.00003 -0.00032
F11 0.00009 -0.00007 -0.00002
F12 -0.00008 0.00004 -0.00011
F13 -0.00018 -0.00058 0.00024
F14 0.00007 -0.00003 0.00015
F15 -0.02317 -0.01225 0.01597
F16 -0.00043 -0.00017 0.00046
F17 -0.02227 -0.01288 -0.01792
F18 0.26962 0.09982 0.00371
F19 0.00050 -0.00821 -0.00671
F20 -0.00085 0.00018 -0.00077
F21 0.00027 0.00016 -0.00031
F22 0.00005 0.00012 0.00014
F23 0.00236 -0.00723 0.00509
F24 -0.07777 -0.00140 -0.00007
Cr1 -0.00065 0.00016 0.00005
Cr2 -0.00006 -0.00005 -0.00006
Cr3 0.00029 -0.00006 0.00025
Cr4 0.00559 0.00248 -0.00059
Pt1 -0.00014 0.00027 -0.00022
Pt2 0.00501 0.00178 0.00301
Pt3 0.00030 0.00000 0.00036
Pt4 0.00023 0.00009 -0.00039

F18 moved by -0.00005 0.01500 -0.00006; energy -83276.746444
Be1 0.04782 0.10115 -0.00112
Be2 0.01034 0.03017 -0.00008
F1 -0.00002 -0.00006 0.00010
F2 0.00012 0.00004 0.00014
F3 0.00003 -0.00103 -0.00232
F4 -0.00002 0.00005 0.00062
F5 -0.00001 -0.00001 -0.00007
F6 -0.00006 0.00004 0.00010
F7 0.00056 0.00044 0.00027
F8 0.00039 0.00042 -0.00015
F9 -0.00057 0.00009 0.00056
F10 -0.00011 -0.00001 -0.00022
F11 0.00008 -0.00007 -0.00002
F12 -0.00009 0.00004 -0.00010
F13 -0.00019 -0.00059 0.00025
F14 0.00007 -0.00003 0.00015
F15 0.01538 0.00656 -0.01405
F16 0.00069 0.00053 -0.00096
F17 0.01721 0.00624 0.01451
F18 -0.09486 -0.19910 0.00617
F19 0.00795 0.02844 0.01763
F20 0.00082 0.00028 0.00123
F21 0.00026 0.00018 -0.00023
F22 0.00010 0.00010 0.00025
F23 0.00713 0.03311 -0.02242
F24 -0.00167 0.00300 -0.00119
Cr1 -0.00026 0.00093 -0.00020
Cr2 -0.00006 -0.00010 -0.00020
Cr3 -0.00016 0.00059 -0.00013
Cr4 -0.00482 -0.00683 0.00055
Pt1 -0.00015 0.00027 -0.00026
Pt2 -0.00644 -0.00497 0.00150
Pt3 0.00031 0.00001 0.00025
Pt4 0.00023 0.00010 -0.00044

F18 moved by 0.00005 -0.01500 0.00006; energy -83276.746378
Be1 -0.05574 -0.11239 0.00152
Be2 -0.01047 -0.03054 0.00052
F1 0.00002 -0.00007 -0.00007
F2 -0.00002 0.00017 0.00001
F3 0.00008 0.00072 0.00227
F4 -0.00018 0.00025 -0.00076
F5 0.00004 0.00008 -0.00011
F6 -0.00015 -0.00016 -0.00027
F7 -0.00070 -0.00059 -0.00044
F8 -0.00022 -0.00029 -0.00002
F9 -0.00043 0.00005 0.00031
F10 -0.00034 0.00006 -0.00045
F11 0.00007 -0.00008 -0.00005
F12 -0.00007 0.00001 -0.00015
F13 -0.00017 -0.00055 0.00022
F14 0.00005 -0.00003 0.00013
F15 -0.01547 -0.00676 0.01397
F16 -0.00063 -0.00063 0.00084
F17 -0.01703 -0.00631 -0.01455
F18 0.10275 0.21138 -0.00682
F19 -0.00801 -0.02901 -0.01854
F20 -0.00106 -0.00018 -0.00128
F21 0.00028 0.00026 -0.00042
F22 -0.00007 0.00007 -0.00003
F23 -0.00713 -0.03400 0.02339
F24 0.00175 -0.00255 0.00108
Cr1 0.00070 -0.00109 0.00056
Cr2 0.00003 0.00005 0.00031
Cr3 0.00032 -0.00034 0.00059
Cr4 0.00489 0.00693 -0.00010
Pt1 -0.00009 0.00028 -0.00012
Pt2 0.00654 0.00512 -0.00183
Pt3 0.00026 0.00001 0.00056
Pt4 0.00021 0.00012 -0.00013

F18 moved by -0.00050 -0.00051 0.01498; energy -83276.747413
Be1 -0.00504 -0.00747 0.03106
Be2 -0.00212 -0.00132 0.03203
F1 -0.00109 0.00111 0.00218
F2 0.00113 -0.00105 0.00228
F3 0.00067 -0.00094 0.01344
F4 0.00067 -0.00066 0.00088
F5 -0.00104 -0.00110 0.00211
F6 0.00102 0.00127 0.00240
F7 0.00080 0.00064 0.00171
F8 -0.00077 -0.00084 0.00174
F9 -0.00236 0.00017 0.00413
F10 0.00217 -0.00013 0.00420
F11 0.00025 0.00005 0.00038
F12 -0.00025 0.00052 0.00044
F13 -0.00035 -0.00107 0.00080
F14 0.00024 -0.00014 0.00055
F15 -0.01336 -0.00804 0.00348
F16 -0.00225 -0.00028 0.00364
F17 0.01270 0.00651 0.00130
F18 0.00916 0.01610 -0.07023
F19 0.00549 0.01151 0.00181
F20 0.00199 -0.00024 0.00353
F21 -0.00180 0.00025 0.00351
F22 0.00241 0.00038 0.00436
F23 -0.00505 -0.01861 0.00496
F24 -0.00224 -0.00093 -0.01370
Cr1 0.00150 -0.00122 -0.00859
Cr2 -0.00053 -0.00047 -0.00796
Cr3 0.00033 0.00026 -0.00797
Cr4 -0.00234 0.00315 -0.00516
Pt1 -0.00086 0.00029 -0.00211
Pt2 0.00012 0.00221 -0.00234
Pt3 0.00037 -0.00002 -0.00401
Pt4 0.00045 0.00008 -0.00474

F18 moved by 0.00050 0.00051 -0.01498; energy -83276.747413
Be1 0.00470 0.00810 -0.03103
Be2 0.00092 0.00087 -0.03155
F1 0.00109 -0.00123 -0.00217
F2 -0.00105 0.00124 -0.00213
F3 -0.00063 0.00078 -0.01413
F4 -0.00087 0.00092 -0.00104
F5 0.00105 0.00118 -0.00234
F6 -0.00123 -0.00142 -0.00254
F7 -0.00087 -0.00080 -0.00188
F8 0.00091 0.00099 -0.00188
F9 0.00140 0.00000 -0.00328
F10 -0.00260 0.00021 -0.00485
F11 -0.00010 -0.00019 -0.00045
F12 0.00009 -0.00047 -0.00069
F13 -0.00001 -0.00007 -0.00034
F14 -0.00011 0.00009 -0.00027
F15 0.01344 0.00813 -0.00355
F16 0.00233 0.00017 -0.00377
F17 -0.01248 -0.00634 -0.00145
F18 -0.00819 -0.01672 0.07074
F19 -0.00531 -0.01175 -0.00212
F20 -0.00220 0.00036 -0.00358
F21 0.00231 0.00016 -0.00416
F22 -0.00238 -0.00019 -0.00419
F23 0.00528 0.01798 -0.00467
F24 0.00230 0.00128 0.01353
Cr1 -0.00110 0.00109 0.00893
Cr2 0.00048 0.00041 0.00812
Cr3 -0.00019 0.00000 0.00842
Cr4 0.00234 -0.00314 0.00549
Pt1 0.00063 0.00026 0.00174
Pt2 -0.00013 -0.00205 0.00219
Pt3 0.00019 0.00003 0.00485
Pt4 0.00000 0.00013 0.00414

F19 moved by 0.01500 0.00001 0.00003; energy -83276.747011
Be1 0.03035 -0.01798 -0.02857
Be2 -0.00737 0.00198 0.00119
F1 -0.00030 0.00024 0.00059
F2 0.00034 -0.00020 0.00065
F3 -0.00360 0.00086 -0.00325
F4 0.01350 -0.00103 0.00041
F5 -0.00026 -0.00027 0.00049
F6 0.00019 0.00029 0.00054
F7 0.00357 0.00665 0.00672
F8 -0.00263 -0.00169 -0.00246
F9 -0.00099 0.00010 0.00140
F10 0.00039 0.00008 0.00059
F11 0.00014 -0.00002 0.00015
F12 -0.00014 0.00017 -0.00002
F13 -0.00022 -0.00069 0.00038
F14 0.00013 -0.00005 0.00026
F15 0.01671 0.00649 -0.00277
F16 -0.00062 -0.00041 0.00094
F17 0.00067 -0.00065 -0.00063
F18 -0.00025 0.00823 0.00555
F19 -0.12479 -0.01681 -0.02720
F20 0.00036 -0.00006 0.00082
F21 -0.00005 0.00033 0.00038
F22 0.00063 0.00016 0.00121
F23 -0.00422 -0.00159 0.00695
F24 0.01708 -0.01430 -0.01475
Cr1 -0.00270 -0.00279 0.00328
Cr2 -0.00014 -0.00013 -0.00202
Cr3 0.00016 0.00014 -0.00193
Cr4 0.06271 0.03119 0.05575
Pt1 -0.00037 0.00030 -0.00071
Pt2 0.00101 0.00152 -0.00151
Pt3 0.00045 -0.00017 -0.00078
Pt4 0.00027 0.00008 -0.00144

F19 moved by -0.01500 -0.00001 -0.00003; energy -83276.747003
Be1 -0.03028 0.01733 0.02853
Be2 0.00765 -0.00231 -0.00084
F1 0.00029 -0.00039 -0.00056
F2 -0.00024 0.00042 -0.00052
F3 0.00368 -0.00119 0.00324
F4 -0.01365 0.00148 -0.00095
F5 0.00031 0.00034 -0.00070
F6 -0.00041 -0.00041 -0.00072
F7 -0.00374 -0.00686 -0.00698
F8 0.00282 0.00183 0.00235
F9 0.00001 0.00006 -0.00056
F10 -0.00086 -0.00002 -0.00126
F11 0.00001 -0.00012 -0.00023
F12 -0.00002 -0.00013 -0.00024
F13 -0.00014 -0.00044 0.00009
F14 -0.00001 0.00000 0.00002
F15 -0.01701 -0.00705 0.00275
F16 0.00071 0.00033 -0.00112
F17 -0.00062 0.00069 0.00053
F18 0.00027 -0.00786 -0.00579
F19 0.12595 0.01891 0.03053
F20 -0.00060 0.00015 -0.00089
F21 0.00058 0.00012 -0.00104
F22 -0.00062 0.00001 -0.00103
F23 0.00444 0.00131 -0.00690
F24 -0.01714 0.01491 0.01510
Cr1 0.00322 0.00262 -0.00291
Cr2 0.00011 0.00008 0.00221
Cr3 0.00000 0.00012 0.00243
Cr4 -0.06409 -0.03307 -0.05864
Pt1 0.00015 0.00025 0.00036
Pt2 -0.00104 -0.00143 0.00130
Pt3 0.00010 0.00018 0.00164
Pt4 0.00017 0.00013 0.00089

F19 moved by -0.00005 0.01500 -0.00006; energy -83276.746985
Be1 -0.01289 0.04670 0.04860
Be2 -0.00480 -0.01229 0.01005
F1 -0.00071 0.00067 0.00138
F2 0.00073 -0.00062 0.00149
F3 -0.00157 0.01691 0.00139
F4 -0.00020 -0.00358 -0.00651
F5 -0.00066 -0.00068 0.00132
F6 0.00061 0.00076 0.00142
F7 0.00826 0.00416 0.00764
F8 -0.00212 -0.00334 0.00018
F9 -0.00170 0.00014 0.00279
F10 0.00094 0.00032 0.00188
F11 0.00021 0.00002 0.00032
F12 -0.00020 0.00036 0.00023
F13 -0.00029 -0.00088 0.00059
F14 0.00020 -0.00010 0.00042
F15 0.00936 0.01199 -0.00827
F16 -0.00121 -0.00040 0.00215
F17 0.00122 0.00132 -0.00003
F18 0.00842 0.02921 0.01310
F19 -0.01597 -0.12897 -0.11843
F20 0.00114 -0.00017 0.00208
F21 -0.00083 0.00022 0.00163
F22 0.00153 0.00027 0.00278
F23 -0.00068 -0.00568 0.00339
F24 -0.01371 0.00763 0.00959
Cr1 -0.00058 -0.00377 0.00163
Cr2 -0.00031 -0.00028 -0.00502
Cr3 0.00022 0.00018 -0.00501
Cr4 0.02498 0.03809 0.03803
Pt1 -0.00065 0.00027 -0.00146
Pt2 0.00045 0.00158 -0.00372
Pt3 0.00047 -0.00011 -0.00245
Pt4 0.00034 0.00006 -0.00309

F19 moved by 0.00005 -0.01500 0.00006; energy -83276.746992
Be1 0.01132 -0.04601 -0.04488
Be2 0.00495 0.01193 -0.00966
F1 0.00072 -0.00079 -0.00138
F2 -0.00068 0.00081 -0.00133
F3 0.00171 -0.01726 -0.00191
F4 -0.00002 0.00384 0.00638
F5 0.00065 0.00077 -0.00157
F6 -0.00083 -0.00093 -0.00155
F7 -0.00844 -0.00431 -0.00790
F8 0.00231 0.00350 -0.00025
F9 0.00076 0.00001 -0.00194
F10 -0.00140 -0.00025 -0.00255
F11 -0.00005 -0.00016 -0.00039
F12 0.00005 -0.00031 -0.00049
F13 -0.00008 -0.00026 -0.00013
F14 -0.00008 0.00004 -0.00014
F15 -0.00972 -0.01216 0.00825
F16 0.00131 0.00029 -0.00230
F17 -0.00115 -0.00126 -0.00004
F18 -0.00799 -0.02822 -0.01264
F19 0.01799 0.12787 0.11587
F20 -0.00135 0.00028 -0.00214
F21 0.00136 0.00021 -0.00231
F22 -0.00150 -0.00006 -0.00264
F23 0.00095 0.00537 -0.00338
F24 0.01382 -0.00757 -0.00959
Cr1 0.00098 0.00369 -0.00127
Cr2 0.00026 0.00021 0.00522
Cr3 -0.00008 0.00009 0.00550
Cr4 -0.02592 -0.03845 -0.03910
Pt1 0.00042 0.00027 0.00111
Pt2 -0.00047 -0.00149 0.00348
Pt3 0.00009 0.00013 0.00330
Pt4 0.00011 0.00015 0.00253

F19 moved by -0.00050 -0.00051 0.01498; energy -83276.746132
Be1 -0.01994 0.04776 0.10311
Be2 -0.00542 -0.01116 0.01839
F1 -0.00201 0.00206 0.00400
F2 0.00206 -0.00198 0.00412
F3 -0.00269 0.00418 0.00048
F4 0.00272 -0.00611 0.00120
F5 -0.00189 -0.00206 0.00403
F6 0.00194 0.00234 0.00422
F7 0.01198 0.01128 0.00727
F8 -0.00036 -0.00151 0.01330
F9 -0.00398 0.00025 0.00725
F10 0.00373 -0.00007 0.00670
F11 0.00044 0.00014 0.00079
F12 -0.00040 0.00095 0.00103
F13 -0.00049 -0.00147 0.00128
F14 0.00041 -0.00023 0.00093
F15 0.00541 0.00695 -0.02608
F16 -0.00381 -0.00145 0.00649
F17 0.00119 0.00070 -0.00057
F18 0.00643 0.01713 0.00199
F19 -0.02020 -0.11530 -0.24756
F20 0.00333 -0.00072 0.00596
F21 -0.00283 -0.00003 0.00577
F22 0.00437 0.00061 0.00788
F23 -0.00061 -0.00317 0.03878
F24 -0.01708 0.01618 0.00362
Cr1 0.00053 0.00131 -0.00648
Cr2 -0.00087 -0.00075 -0.01467
Cr3 0.00049 0.00024 -0.01492
Cr4 0.03477 0.02649 0.09440
Pt1 -0.00153 0.00022 -0.00383
Pt2 0.00312 0.00719 -0.01259
Pt3 0.00060 0.00000 -0.00779
Pt4 0.00060 0.00002 -0.00840

F19 moved by 0.00050 0.00051 -0.01498; energy -83276.746162
Be1 0.01680 -0.04166 -0.09412
Be2 0.00568 0.01081 -0.01776
F1 0.00201 -0.00219 -0.00398
F2 -0.00198 0.00217 -0.00397
F3 0.00283 -0.00446 -0.00050
F4 -0.00289 0.00647 -0.00127
F5 0.00189 0.00215 -0.00426
F6 -0.00215 -0.00249 -0.00437
F7 -0.01231 -0.01162 -0.00749
F8 0.00048 0.00164 -0.01404
F9 0.00300 -0.00009 -0.00638
F10 -0.00417 0.00011 -0.00737
F11 -0.00029 -0.00029 -0.00087
F12 0.00024 -0.00090 -0.00128
F13 0.00013 0.00033 -0.00081
F14 -0.00029 0.00018 -0.00064
F15 -0.00551 -0.00686 0.02618
F16 0.00389 0.00132 -0.00664
F17 -0.00117 -0.00069 0.00037
F18 -0.00625 -0.01659 -0.00236
F19 0.02673 0.11132 0.24243
F20 -0.00355 0.00083 -0.00604
F21 0.00337 0.00046 -0.00641
F22 -0.00432 -0.00042 -0.00769
F23 0.00092 0.00298 -0.03730
F24 0.01714 -0.01581 -0.00387
Cr1 -0.00011 -0.00146 0.00669
Cr2 0.00082 0.00069 0.01480
Cr3 -0.00035 0.00002 0.01538
Cr4 -0.03865 -0.02954 -0.09855
Pt1 0.00129 0.00032 0.00346
Pt2 -0.00303 -0.00699 0.01236
Pt3 -0.00003 0.00003 0.00858
Pt4 -0.00016 0.00021 0.00785

F20 moved by 0.01500 0.00001 0.00003; energy -83276.746612
Be1 -0.00019 -0.00096 -0.00450
Be2 0.00010 -0.00331 -0.00828
F1 -0.00290 0.00150 -0.00063
F2 0.00700 -0.00947 0.00918
F3 -0.00090 0.00081 0.00213
F4 0.00092 -0.00083 0.00197
F5 -0.00470 -0.00126 -0.00308
F6 0.01517 0.00275 0.00180
F7 0.00086 0.00094 0.00189
F8 -0.00087 -0.00095 0.00185
F9 -0.00197 0.00005 0.00338
F10 0.00192 -0.00021 0.00350
F11 0.00026 0.00003 0.00035
F12 -0.00023 0.00046 0.00038
F13 -0.00035 -0.00104 0.00073
F14 0.00024 -0.00015 0.00061
F15 -0.00147 -0.00143 0.00482
F16 0.01898 -0.00517 -0.01214
F17 0.00288 0.00827 0.01661
F18 0.00083 0.00116 0.00206
F19 0.00060 0.00120 0.00334
F20 -0.17695 0.00014 -0.14232
F21 -0.00145 0.00019 0.00303
F22 0.00206 0.00014 0.00364
F23 -0.00327 -0.00305 0.00041
F24 -0.00022 0.00073 0.00170
Cr1 -0.00012 0.00014 -0.00716
Cr2 -0.00228 0.00203 -0.00104
Cr3 0.04192 -0.02162 0.05446
Cr4 0.00027 0.00020 -0.00763
Pt1 -0.00085 0.00027 -0.00198
Pt2 0.10378 0.02815 0.07892
Pt3 0.00042 0.00003 -0.00360
Pt4 0.00052 0.00025 -0.00432

F20 moved by -0.01500 -0.00001 -0.00003; energy -83276.746594
Be1 -0.00072 0.00049 0.00468
Be2 0.00016 0.00303 0.00882
F1 0.00284 -0.00158 0.00050
F2 -0.00685 0.00954 -0.00889
F3 0.00100 -0.00109 -0.00225
F4 -0.00110 0.00112 -0.00215
F5 0.00469 0.00129 0.00271
F6 -0.01524 -0.00272 -0.00156
F7 -0.00099 -0.00107 -0.00207
F8 0.00104 0.00106 -0.00202
F9 0.00098 0.00011 -0.00251
F10 -0.00240 0.00026 -0.00419
F11 -0.00011 -0.00018 -0.00043
F12 0.00007 -0.00041 -0.00063
F13 -0.00001 -0.00010 -0.00027
F14 -0.00012 0.00009 -0.00033
F15 0.00130 0.00138 -0.00489
F16 -0.01858 0.00477 0.01201
F17 -0.00310 -0.00857 -0.01747
F18 -0.00067 -0.00074 -0.00228
F19 -0.00034 -0.00132 -0.00370
F20 0.18096 0.00442 0.14609
F21 0.00200 0.00026 -0.00372
F22 -0.00201 0.00004 -0.00344
F23 0.00367 0.00284 -0.00001
F24 0.00042 -0.00052 -0.00183
Cr1 0.00056 -0.00030 0.00759
Cr2 0.00211 -0.00206 0.00124
Cr3 -0.04017 0.02029 -0.05129
Cr4 -0.00031 -0.00016 0.00808
Pt1 0.00062 0.00027 0.00161
Pt2 -0.10975 -0.03046 -0.08546
Pt3 0.00015 0.00000 0.00441
Pt4 -0.00008 -0.00002 0.00379

F20 moved by -0.00005 0.01500 -0.00006; energy -83276.747178
Be1 -0.00038 -0.00071 0.00140
Be2 -0.00019 -0.00142 0.00073
F1 0.00136 -0.00238 0.00184
F2 -0.00548 0.00076 -0.00478
F3 0.00019 -0.00027 -0.00036
F4 -0.00024 0.00028 -0.00039
F5 0.00025 0.01621 -0.00134
F6 0.00057 -0.00247 0.00566
F7 -0.00020 -0.00023 -0.00037
F8 0.00021 0.00020 -0.00036
F9 -0.00026 0.00012 0.00014
F10 -0.00052 0.00008 -0.00086
F11 0.00004 -0.00008 -0.00010
F12 -0.00006 -0.00003 -0.00019
F13 -0.00015 -0.00049 0.00018
F14 0.00003 0.00001 0.00001
F15 0.00000 0.00019 -0.00035
F16 -0.00815 0.00407 0.00376
F17 0.00185 -0.01220 0.00079
F18 -0.00003 0.00045 -0.00042
F19 0.00002 -0.00031 -0.00099
F20 -0.00170 -0.10265 0.02015
F21 0.00050 0.00022 -0.00081
F22 -0.00009 0.00039 -0.00022
F23 -0.00431 -0.00219 -0.00232
F24 0.00004 0.00034 -0.00047
Cr1 0.00026 -0.00013 0.00122
Cr2 0.00071 -0.00381 -0.00326
Cr3 -0.03161 0.05386 -0.04901
Cr4 0.00007 0.00013 0.00133
Pt1 0.00002 0.00029 0.00009
Pt2 0.04685 0.05176 0.02809
Pt3 0.00026 -0.00002 0.00103
Pt4 0.00015 -0.00001 0.00028

F20 moved by 0.00005 -0.01500 0.00006; energy -83276.747180
Be1 -0.00051 0.00021 -0.00121
Be2 0.00043 0.00105 -0.00033
F1 -0.00136 0.00222 -0.00189
F2 0.00555 -0.00052 0.00492
F3 -0.00008 0.00000 0.00028
F4 0.00006 -0.00001 0.00023
F5 -0.00025 -0.01613 0.00162
F6 -0.00076 0.00230 -0.00580
F7 0.00010 0.00008 0.00021
F8 -0.00006 -0.00007 0.00022
F9 -0.00070 0.00002 0.00072
F10 0.00011 0.00001 0.00026
F11 0.00012 -0.00006 0.00003
F12 -0.00010 0.00009 -0.00005
F13 -0.00022 -0.00065 0.00028
F14 0.00009 -0.00006 0.00026
F15 -0.00018 -0.00026 0.00034
F16 0.00846 -0.00420 -0.00400
F17 -0.00193 0.01228 -0.00101
F18 0.00022 0.00000 0.00022
F19 0.00023 0.00020 0.00065
F20 0.00011 0.10207 -0.02245
F21 -0.00001 0.00020 0.00018
F22 0.00011 -0.00018 0.00039
F23 0.00456 0.00186 0.00257
F24 0.00015 -0.00011 0.00035
Cr1 0.00018 -0.00004 -0.00095
Cr2 -0.00069 0.00378 0.00337
Cr3 0.03319 -0.05372 0.05157
Cr4 -0.00009 -0.00008 -0.00096
Pt1 -0.00026 0.00027 -0.00046
Pt2 -0.04705 -0.05079 -0.02834
Pt3 0.00029 0.00002 -0.00016
Pt4 0.00032 0.00020 -0.00093

F20 moved by -0.00050 -0.00051 0.01498; energy -83276.746464
Be1 -0.00016 -0.00110 -0.00782
Be2 0.00012 -0.00306 -0.01254
F1 0.00073 0.00062 0.01328
F2 0.01069 -0.00963 0.00602
F3 -0.00143 0.00138 0.00345
F4 0.00150 -0.00144 0.00320
F5 -0.00200 -0.00289 0.00044
F6 0.00342 0.00484 0.00044
F7 0.00146 0.00153 0.00305
F8 -0.00143 -0.00150 0.00302
F9 -0.00289 0.00034 0.00507
F10 0.00322 -0.00034 0.00580
F11 0.00035 0.00009 0.00059
F12 -0.00032 0.00073 0.00069
F13 -0.00044 -0.00130 0.00117
F14 0.00035 -0.00019 0.00079
F15 -0.00208 -0.00226 0.00701
F16 0.00893 0.00285 -0.02685
F17 0.01308 0.00809 0.00695
F18 0.00081 0.00145 0.00347
F19 0.00093 0.00207 0.00586
F20 -0.13729 0.02600 -0.20193
F21 -0.00250 0.00015 0.00507
F22 0.00301 0.00013 0.00555
F23 0.00322 -0.00045 0.00534
F24 -0.00018 0.00076 0.00288
Cr1 -0.00031 0.00027 -0.01160
Cr2 0.00080 -0.00139 -0.00432
Cr3 0.03967 -0.03695 0.10166
Cr4 0.00024 0.00012 -0.01233
Pt1 -0.00121 0.00034 -0.00306
Pt2 0.05872 0.01065 0.10244
Pt3 0.00052 0.00003 -0.00599
Pt4 0.00050 0.00005 -0.00669

F20 moved by 0.00050 0.00051 -0.01498; energy -83276.746472
Be1 -0.00074 0.00061 0.00790
Be2 0.00014 0.00275 0.01294
F1 -0.00075 -0.00074 -0.01263
F2 -0.01029 0.00957 -0.00575
F3 0.00153 -0.00164 -0.00353
F4 -0.00168 0.00170 -0.00335
F5 0.00197 0.00290 -0.00080
F6 -0.00356 -0.00485 -0.00068
F7 -0.00156 -0.00166 -0.00320
F8 0.00159 0.00161 -0.00314
F9 0.00189 -0.00015 -0.00420
F10 -0.00365 0.00039 -0.00642
F11 -0.00020 -0.00024 -0.00065
F12 0.00016 -0.00067 -0.00094
F13 0.00007 0.00016 -0.00069
F14 -0.00022 0.00013 -0.00050
F15 0.00188 0.00217 -0.00699
F16 -0.00882 -0.00287 0.02652
F17 -0.01356 -0.00829 -0.00719
F18 -0.00064 -0.00103 -0.00365
F19 -0.00070 -0.00215 -0.00615
F20 0.13792 -0.02095 0.20063
F21 0.00301 0.00030 -0.00569
F22 -0.00298 0.00003 -0.00534
F23 -0.00311 0.00017 -0.00526
F24 0.00037 -0.00055 -0.00297
Cr1 0.00075 -0.00043 0.01187
Cr2 -0.00086 0.00136 0.00464
Cr3 -0.03524 0.03388 -0.09626
Cr4 -0.00026 -0.00007 0.01265
Pt1 0.00098 0.00021 0.00266
Pt2 -0.06344 -0.01184 -0.10658
Pt3 0.00005 -0.00002 0.00677
Pt4 -0.00006 0.00016 0.00608

F21 moved by 0.01500 0.00001 0.00003; energy -83276.747076
Be1 -0.00026 -0.00039 0.00563
Be2 0.00010 0.00003 0.00583
F1 0.00091 -0.00103 -0.00195
F2 -0.00084 0.00096 -0.00170
F3 0.00594 -0.00804 -0.00859
F4 -0.00250 0.00155 0.00009
F5 0.00091 0.00108 -0.00186
F6 -0.00087 -0.00096 -0.00191
F7 -0.00312 -0.00075 0.00259
F8 0.01040 0.00315 -0.00233
F9 0.00282 -0.00029 -0.00532
F10 0.02652 -0.00764 0.01303
F11 -0.00038 -0.00230 0.00345
F12 0.01195 0.00238 0.00467
F13 0.00519 0.01166 -0.00331
F14 0.00201 0.00181 0.00025
F15 0.00099 0.00096 -0.00337
F16 0.00151 0.00026 -0.00280
F17 -0.00127 -0.00109 -0.00334
F18 0.00007 0.00020 -0.00215
F19 -0.00018 -0.00117 -0.00332
F20 -0.00183 0.00028 -0.00283
F21 -0.11679 -0.00579 0.08198
F22 0.00253 -0.00093 0.00191
F23 0.00044 0.00150 -0.00312
F24 0.00011 0.00013 -0.00178
Cr1 0.03025 -0.01053 -0.03851
Cr2 -0.00095 -0.00158 0.00691
Cr3 -0.00004 0.00019 0.00694
Cr4 -0.00197 0.00140 0.00197
Pt1 -0.00424 -0.00650 -0.00814
Pt2 0.00073 -0.00097 0.00533
Pt3 0.04075 0.02303 -0.04312
Pt4 -0.00889 -0.00062 -0.00098

F21 moved by -0.01500 -0.00001 -0.00003; energy -83276.747071
Be1 -0.00063 -0.00010 -0.00538
Be2 0.00014 -0.00039 -0.00533
F1 -0.00090 0.00090 0.00195
F2 0.00090 -0.00076 0.00184
F3 -0.00579 0.00785 0.00855
F4 0.00233 -0.00130 -0.00038
F5 -0.00090 -0.00098 0.00161
F6 0.00065 0.00079 0.00176
F7 0.00303 0.00055 -0.00290
F8 -0.01034 -0.00311 0.00250
F9 -0.00372 0.00045 0.00609
F10 -0.02704 0.00820 -0.01338
F11 0.00048 0.00218 -0.00335
F12 -0.01225 -0.00247 -0.00533
F13 -0.00549 -0.01266 0.00373
F14 -0.00186 -0.00182 0.00003
F15 -0.00118 -0.00102 0.00330
F16 -0.00141 -0.00037 0.00264
F17 0.00131 0.00113 0.00321
F18 0.00012 0.00024 0.00193
F19 0.00040 0.00106 0.00294
F20 0.00160 -0.00017 0.00275
F21 0.11672 0.00374 -0.08217
F22 -0.00249 0.00112 -0.00173
F23 -0.00016 -0.00175 0.00337
F24 0.00008 0.00009 0.00164
Cr1 -0.03085 0.01121 0.04093
Cr2 0.00088 0.00150 -0.00667
Cr3 0.00017 0.00007 -0.00641
Cr4 0.00205 -0.00135 -0.00149
Pt1 0.00398 0.00722 0.00760
Pt2 -0.00072 0.00109 -0.00555
Pt3 -0.03842 -0.02193 0.04145
Pt4 0.00930 0.00080 0.00035

F21 moved by -0.00005 0.01500 -0.00006; energy -83276.747144
Be1 -0.00040 -0.00011 0.00030
Be2 0.00005 -0.00015 0.00040
F1 0.00004 -0.00009 -0.00010
F2 0.00001 0.00011 0.00003
F3 -0.00415 -0.00060 0.00450
F4 0.00136 -0.00152 -0.00232
F5 0.00003 0.00009 -0.00015
F6 -0.00010 -0.00006 -0.00011
F7 0.00017 0.00978 0.00523
F8 0.00153 -0.00104 -0.00627
F9 -0.00016 -0.00020 -0.00017
F10 -0.00614 0.00569 0.00326
F11 0.00187 0.01109 0.00257
F12 0.00005 -0.00152 0.00630
F13 0.00095 0.00331 0.00005
F14 0.00121 0.00037 0.00070
F15 0.00006 0.00034 -0.00035
F16 0.00009 -0.00005 -0.00016
F17 -0.00001 -0.00001 -0.00015
F18 0.00015 0.00017 -0.00007
F19 0.00023 -0.00005 -0.00043
F20 -0.00016 0.00006 -0.00011
F21 -0.00456 -0.10735 -0.02048
F22 0.00114 -0.00005 0.00111
F23 0.00014 -0.00009 0.00003
F24 0.00009 0.00008 -0.00016
Cr1 -0.02508 0.04569 0.04152
Cr2 -0.00027 -0.00047 0.00035
Cr3 0.00007 0.00017 0.00044
Cr4 -0.00024 -0.00403 0.00344
Pt1 0.00116 -0.01167 -0.00746
Pt2 0.00002 0.00003 0.00003
Pt3 0.03405 0.05115 -0.02938
Pt4 -0.00318 0.00091 -0.00228

F21 moved by 0.00005 -0.01500 0.00006; energy -83276.747136
Be1 -0.00049 -0.00038 -0.00010
Be2 0.00020 -0.00020 0.00005
F1 -0.00003 -0.00003 0.00011
F2 0.00005 0.00008 0.00012
F3 0.00431 0.00030 -0.00462
F4 -0.00155 0.00181 0.00211
F5 -0.00004 -0.00001 -0.00009
F6 -0.00011 -0.00010 -0.00001
F7 -0.00023 -0.00982 -0.00507
F8 -0.00144 0.00121 0.00615
F9 -0.00079 0.00036 0.00104
F10 0.00554 -0.00555 -0.00384
F11 -0.00164 -0.01147 -0.00309
F12 -0.00015 0.00161 -0.00653
F13 -0.00135 -0.00450 0.00043
F14 -0.00112 -0.00044 -0.00044
F15 -0.00025 -0.00041 0.00033
F16 0.00000 -0.00007 0.00001
F17 0.00006 0.00005 0.00004
F18 0.00004 0.00026 -0.00014
F19 0.00001 -0.00005 0.00009
F20 -0.00005 0.00006 0.00006
F21 0.00466 0.10805 0.01999
F22 -0.00110 0.00026 -0.00095
F23 0.00013 -0.00018 0.00025
F24 0.00011 0.00015 0.00004
Cr1 0.02482 -0.04628 -0.03991
Cr2 0.00021 0.00040 -0.00019
Cr3 0.00007 0.00009 0.00002
Cr4 0.00016 0.00408 -0.00310
Pt1 -0.00121 0.01222 0.00709
Pt2 -0.00002 0.00010 -0.00030
Pt3 -0.03245 -0.05096 0.02884
Pt4 0.00368 -0.00067 0.00172

F21 moved by -0.00050 -0.00051 0.01498; energy -83276.746804
Be1 -0.00095 -0.00007 -0.01086
Be2 0.00031 -0.00073 -0.01094
F1 -0.00178 0.00187 0.00380
F2 0.00177 -0.00164 0.00362
F3 -0.01215 0.01107 0.00826
F4 0.00027 -0.00077 0.00863
F5 -0.00178 -0.00198 0.00335
F6 0.00146 0.00175 0.00362
F7 0.00252 0.00510 0.00026
F8 -0.00514 -0.00587 0.00169
F9 -0.00634 0.00080 0.01084
F10 -0.01692 0.00497 -0.03316
F11 -0.00272 0.00482 -0.00098
F12 0.00305 0.00550 0.00173
F13 -0.00641 -0.01637 0.00601
F14 -0.00078 -0.00054 0.00015
F15 -0.00201 -0.00193 0.00655
F16 -0.00287 -0.00067 0.00535
F17 0.00259 0.00224 0.00648
F18 0.00007 0.00034 0.00379
F19 0.00082 0.00198 0.00610
F20 0.00330 -0.00042 0.00554
F21 0.08739 -0.01908 -0.15067
F22 -0.00299 0.00207 -0.00159
F23 -0.00045 -0.00338 0.00661
F24 0.00013 0.00014 0.00349
Cr1 -0.02855 0.01994 0.09811
Cr2 0.00136 0.00227 -0.01324
Cr3 0.00028 0.00007 -0.01306
Cr4 -0.00031 0.00065 -0.00589
Pt1 -0.00117 0.00829 -0.00188
Pt2 -0.00145 0.00213 -0.01098
Pt3 -0.02236 -0.02095 0.06326
Pt4 0.01182 -0.00161 -0.00384

F21 moved by 0.00050 0.00051 -0.01498; energy -83276.746832
Be1 0.00006 -0.00042 0.01108
Be2 -0.00008 0.00037 0.01140
F1 0.00179 -0.00199 -0.00378
F2 -0.00170 0.00183 -0.00348
F3 0.01199 -0.01112 -0.00826
F4 -0.00043 0.00104 -0.00848
F5 0.00178 0.00205 -0.00360
F6 -0.00168 -0.00190 -0.00376
F7 -0.00262 -0.00521 -0.00053
F8 0.00522 0.00590 -0.00190
F9 0.00546 -0.00066 -0.01006
F10 0.01668 -0.00506 0.03258
F11 0.00295 -0.00509 0.00104
F12 -0.00330 -0.00548 -0.00188
F13 0.00610 0.01543 -0.00566
F14 0.00088 0.00048 0.00014
F15 0.00183 0.00189 -0.00660
F16 0.00297 0.00057 -0.00552
F17 -0.00255 -0.00220 -0.00661
F18 0.00012 0.00010 -0.00400
F19 -0.00057 -0.00211 -0.00648
F20 -0.00355 0.00052 -0.00561
F21 -0.08537 0.01445 0.14636
F22 0.00306 -0.00185 0.00180
F23 0.00073 0.00312 -0.00635
F24 0.00006 0.00008 -0.00361
Cr1 0.02466 -0.01694 -0.09153
Cr2 -0.00145 -0.00237 0.01347
Cr3 -0.00013 0.00019 0.01354
Cr4 0.00031 -0.00062 0.00650
Pt1 0.00122 -0.00763 0.00156
Pt2 0.00146 -0.00201 0.01074
Pt3 0.02552 0.02280 -0.06556
Pt4 -0.01141 0.00180 0.00318

F22 moved by 0.01500 0.00001 0.00003; energy -83276.746955
Be1 -0.00071 -0.00029 -0.00684
Be2 0.00029 -0.00040 -0.00681
F1 -0.00496 0.00068 -0.00244
F2 0.02392 -0.00019 -0.00472
F3 -0.00077 0.00066 0.00253
F4 0.00129 -0.00135 0.00225
F5 -0.00335 -0.00154 0.00090
F6 0.00827 0.01066 0.00989
F7 0.00103 0.00114 0.00200
F8 -0.00094 -0.00092 0.00181
F9 0.02595 0.00571 -0.01564
F10 0.01028 0.00214 0.01331
F11 -0.00215 0.00018 -0.00206
F12 0.00262 -0.00585 -0.00137
F13 0.00002 0.00433 -0.00483
F14 0.00306 -0.00029 -0.00404
F15 -0.00139 -0.00152 0.00455
F16 -0.00147 -0.00047 0.00271
F17 0.00163 0.00141 0.00407
F18 0.00005 0.00031 0.00231
F19 0.00073 0.00148 0.00427
F20 0.00193 -0.00002 0.00305
F21 0.00278 0.00135 -0.00323
F22 -0.13178 -0.04269 -0.10193
F23 -0.00023 -0.00213 0.00422
F24 0.00009 0.00013 0.00213
Cr1 -0.00303 0.00386 -0.00708
Cr2 0.05897 0.03578 0.06185
Cr3 -0.00089 -0.00227 -0.00108
Cr4 0.00021 -0.00030 -0.00842
Pt1 0.00180 -0.00081 0.00754
Pt2 -0.00088 0.00125 -0.00691
Pt3 -0.01108 -0.01019 -0.00323
Pt4 0.01873 0.00013 0.05137

F22 moved by -0.01500 -0.00001 -0.00003; energy -83276.746947
Be1 -0.00018 -0.00020 0.00702
Be2 -0.00005 0.00004 0.00724
F1 0.00504 -0.00079 0.00263
F2 -0.02366 0.00067 0.00421
F3 0.00089 -0.00093 -0.00262
F4 -0.00148 0.00161 -0.00241
F5 0.00343 0.00166 -0.00091
F6 -0.00854 -0.01096 -0.01016
F7 -0.00112 -0.00129 -0.00216
F8 0.00109 0.00105 -0.00195
F9 -0.02707 -0.00601 0.01653
F10 -0.01060 -0.00202 -0.01386
F11 0.00230 -0.00030 0.00199
F12 -0.00275 0.00586 0.00112
F13 -0.00042 -0.00540 0.00514
F14 -0.00300 0.00031 0.00447
F15 0.00120 0.00145 -0.00457
F16 0.00155 0.00036 -0.00285
F17 -0.00158 -0.00136 -0.00418
F18 0.00014 0.00013 -0.00251
F19 -0.00048 -0.00158 -0.00460
F20 -0.00215 0.00013 -0.00310
F21 -0.00227 -0.00092 0.00257
F22 0.13346 0.04629 0.10442
F23 0.00051 0.00186 -0.00393
F24 0.00010 0.00009 -0.00225
Cr1 0.00346 -0.00400 0.00735
Cr2 -0.06185 -0.03856 -0.06562
Cr3 0.00118 0.00258 0.00145
Cr4 -0.00023 0.00034 0.00880
Pt1 -0.00206 0.00139 -0.00792
Pt2 0.00089 -0.00112 0.00662
Pt3 0.01134 0.01009 0.00441
Pt4 -0.01706 -0.00051 -0.05022

F22 moved by -0.00005 0.01500 -0.00006; energy -83276.747168
Be1 -0.00047 -0.00026 -0.00059
Be2 0.00014 -0.00020 -0.00048
F1 -0.00044 0.02070 0.00152
F2 0.00252 -0.00298 -0.00817
F3 -0.00012 0.00003 0.00012
F4 -0.00010 0.00019 0.00013
F5 -0.00145 -0.00301 -0.00262
F6 0.00671 0.00182 0.00603
F7 0.00004 0.00001 0.00020
F8 -0.00001 -0.00006 0.00024
F9 0.00742 0.00557 -0.00457
F10 -0.00239 0.00061 -0.00342
F11 0.00019 -0.00002 0.00026
F12 -0.00027 0.00075 0.00045
F13 -0.00266 0.00065 -0.00227
F14 -0.00075 -0.00129 0.00366
F15 -0.00023 -0.00019 0.00046
F16 -0.00010 -0.00004 -0.00008
F17 0.00019 0.00016 0.00036
F18 0.00008 0.00023 0.00014
F19 0.00019 0.00010 0.00028
F20 -0.00009 0.00034 -0.00001
F21 -0.00084 0.00004 0.00166
F22 -0.04251 -0.10425 -0.01606
F23 0.00010 -0.00032 0.00054
F24 0.00009 0.00012 0.00016
Cr1 0.00114 -0.00123 -0.00108
Cr2 0.04605 0.06009 0.04882
Cr3 -0.00041 -0.00469 0.00482
Cr4 -0.00006 0.00009 -0.00073
Pt1 0.00039 0.00026 -0.00333
Pt2 -0.00009 0.00012 -0.00082
Pt3 0.00247 -0.00575 0.00581
Pt4 -0.01473 0.03240 -0.03130

F22 moved by 0.00005 -0.01500 0.00006; energy -83276.747165
Be1 -0.00042 -0.00023 0.00084
Be2 0.00010 -0.00016 0.00097
F1 0.00037 -0.02084 -0.00205
F2 -0.00245 0.00312 0.00833
F3 0.00022 -0.00030 -0.00027
F4 -0.00011 0.00010 -0.00030
F5 0.00152 0.00306 0.00253
F6 -0.00693 -0.00190 -0.00624
F7 -0.00016 -0.00016 -0.00038
F8 0.00018 0.00019 -0.00040
F9 -0.00864 -0.00546 0.00555
F10 0.00187 -0.00059 0.00263
F11 0.00000 -0.00013 -0.00030
F12 0.00009 -0.00066 -0.00069
F13 0.00233 -0.00186 0.00299
F14 0.00090 0.00122 -0.00334
F15 0.00005 0.00013 -0.00052
F16 0.00022 -0.00006 -0.00010
F17 -0.00015 -0.00012 -0.00051
F18 0.00010 0.00021 -0.00036
F19 0.00005 -0.00022 -0.00066
F20 -0.00015 -0.00024 -0.00008
F21 0.00133 0.00037 -0.00226
F22 0.04452 0.10454 0.01819
F23 0.00018 0.00007 -0.00030
F24 0.00010 0.00011 -0.00030
Cr1 -0.00068 0.00104 0.00147
Cr2 -0.04805 -0.06037 -0.05074
Cr3 0.00049 0.00498 -0.00425
Cr4 0.00003 -0.00004 0.00118
Pt1 -0.00065 0.00034 0.00276
Pt2 0.00011 -0.00001 0.00059
Pt3 -0.00187 0.00595 -0.00489
Pt4 0.01551 -0.03209 0.03100

F22 moved by -0.00050 -0.00051 0.01498; energy -83276.746451
Be1 -0.00090 -0.00033 -0.01206
Be2 0.00043 -0.00055 -0.01210
F1 -0.00111 0.00126 0.00055
F2 -0.00239 -0.00643 0.00290
F3 -0.00148 0.00138 0.00446
F4 0.00222 -0.00227 0.00397
F5 0.00238 0.00021 0.01989
F6 0.01122 0.01081 0.00610
F7 0.00182 0.00200 0.00358
F8 -0.00172 -0.00169 0.00335
F9 0.01152 -0.00417 -0.03112
F10 0.01330 0.00300 0.02070
F11 -0.00278 0.00032 -0.00233
F12 0.00344 -0.00732 -0.00194
F13 0.00116 0.00431 -0.00355
F14 -0.00419 0.00217 -0.00224
F15 -0.00238 -0.00264 0.00800
F16 -0.00266 -0.00107 0.00515
F17 0.00283 0.00242 0.00714
F18 0.00002 0.00037 0.00412
F19 0.00119 0.00263 0.00762
F20 0.00335 -0.00023 0.00545
F21 0.00207 0.00122 -0.00194
F22 -0.09690 -0.01094 -0.20387
F23 -0.00050 -0.00365 0.00728
F24 0.00008 0.00015 0.00378
Cr1 -0.00434 0.00504 -0.01295
Cr2 0.03686 0.02446 0.08611
Cr3 0.00186 0.00280 -0.00755
Cr4 0.00032 -0.00044 -0.01495
Pt1 0.00342 -0.00155 0.01813
Pt2 -0.00162 0.00234 -0.01210
Pt3 -0.00179 -0.01303 -0.01189
Pt4 0.02530 -0.01063 0.11242

F22 moved by 0.00050 0.00051 -0.01498; energy -83276.746461
Be1 0.00000 -0.00016 0.01215
Be2 -0.00018 0.00019 0.01243
F1 0.00112 -0.00130 -0.00039
F2 0.00259 0.00668 -0.00263
F3 0.00158 -0.00164 -0.00451
F4 -0.00237 0.00251 -0.00410
F5 -0.00249 -0.00017 -0.02113
F6 -0.01157 -0.01107 -0.00624
F7 -0.00191 -0.00213 -0.00372
F8 0.00186 0.00180 -0.00347
F9 -0.01223 0.00443 0.03158
F10 -0.01347 -0.00282 -0.02092
F11 0.00284 -0.00042 0.00221
F12 -0.00351 0.00720 0.00164
F13 -0.00148 -0.00520 0.00382
F14 0.00415 -0.00214 0.00237
F15 0.00217 0.00255 -0.00795
F16 0.00272 0.00097 -0.00523
F17 -0.00275 -0.00236 -0.00719
F18 0.00017 0.00007 -0.00428
F19 -0.00094 -0.00272 -0.00789
F20 -0.00354 0.00033 -0.00544
F21 -0.00150 -0.00077 0.00119
F22 0.09661 0.01560 0.20163
F23 0.00077 0.00335 -0.00694
F24 0.00011 0.00008 -0.00387
Cr1 0.00469 -0.00511 0.01316
Cr2 -0.04056 -0.02716 -0.08877
Cr3 -0.00172 -0.00254 0.00770
Cr4 -0.00034 0.00048 0.01521
Pt1 -0.00353 0.00207 -0.01772
Pt2 0.00162 -0.00220 0.01172
Pt3 0.00243 0.01273 0.01288
Pt4 -0.02133 0.00887 -0.10717

F23 moved by 0.01500 0.00001 0.00003; energy -83276.746975
Be1 0.03711 -0.02232 0.04193
Be2 -0.00484 0.00349 0.00259
F1 0.00029 -0.00028 -0.00024
F2 0.00004 0.00011 -0.00042
F3 0.00022 -0.00034 -0.00052
F4 -0.00027 0.00036 -0.00024
F5 0.00011 0.00027 -0.00021
F6 -0.00026 -0.00024 -0.00069
F7 -0.00030 -0.00032 -0.00047
F8 0.00025 0.00023 -0.00039
F9 -0.00018 0.00005 -0.00012
F10 -0.00058 0.00006 -0.00097
F11 0.00005 -0.00009 -0.00010
F12 -0.00005 -0.00005 -0.00021
F13 -0.00015 -0.00049 0.00015
F14 0.00003 -0.00001 0.00008
F15 0.00044 -0.00043 -0.00038
F16 -0.00732 0.00654 -0.00741
F17 0.01317 -0.00597 -0.00001
F18 -0.00211 0.00725 -0.00506
F19 -0.00417 -0.00088 -0.00091
F20 -0.00360 -0.00437 0.00289
F21 0.00055 0.00022 -0.00089
F22 -0.00035 0.00008 -0.00056
F23 -0.12991 -0.02586 0.00936
F24 0.02223 -0.01438 0.01197
Cr1 0.00018 -0.00001 0.00135
Cr2 0.00039 -0.00003 0.00129
Cr3 -0.00278 0.00115 0.00178
Cr4 0.00032 0.00003 0.00135
Pt1 0.00000 0.00028 0.00011
Pt2 0.08105 0.05581 -0.05641
Pt3 0.00025 0.00001 0.00110
Pt4 0.00019 0.00010 0.00036

F23 moved by -0.01500 -0.00001 -0.00003; energy -83276.746972
Be1 -0.03697 0.02209 -0.04223
Be2 0.00515 -0.00390 -0.00210
F1 -0.00030 0.00015 0.00027
F2 0.00005 0.00009 0.00057
F3 -0.00011 0.00007 0.00042
F4 0.00009 -0.00008 0.00007
F5 -0.00010 -0.00020 -0.00002
F6 0.00004 0.00009 0.00056
F7 0.00019 0.00018 0.00030
F8 -0.00008 -0.00011 0.00024
F9 -0.00078 0.00012 0.00099
F10 0.00014 0.00000 0.00032
F11 0.00010 -0.00006 0.00003
F12 -0.00011 0.00010 -0.00004
F13 -0.00021 -0.00065 0.00032
F14 0.00009 -0.00005 0.00021
F15 -0.00063 0.00038 0.00033
F16 0.00745 -0.00687 0.00752
F17 -0.01276 0.00556 0.00001
F18 0.00215 -0.00687 0.00493
F19 0.00444 0.00079 0.00079
F20 0.00336 0.00452 -0.00294
F21 -0.00003 0.00022 0.00024
F22 0.00038 0.00012 0.00074
F23 0.12990 0.02777 -0.01094
F24 -0.02245 0.01516 -0.01266
Cr1 0.00026 -0.00015 -0.00103
Cr2 -0.00044 -0.00003 -0.00113
Cr3 0.00293 -0.00090 -0.00134
Cr4 -0.00039 -0.00001 -0.00097
Pt1 -0.00023 0.00027 -0.00048
Pt2 -0.08169 -0.05792 0.05836
Pt3 0.00031 0.00001 -0.00027
Pt4 0.00026 0.00011 -0.00097

F23 moved by -0.00005 0.01500 -0.00006; energy -83276.746742
Be1 -0.01814 0.04586 -0.05067
Be2 -0.00531 -0.01288 -0.00723
F1 0.00132 -0.00156 -0.00199
F2 -0.00081 0.00099 -0.00192
F3 0.00089 -0.00096 -0.00229
F4 -0.00103 0.00100 -0.00212
F5 0.00104 0.00129 -0.00187
F6 -0.00116 -0.00133 -0.00185
F7 -0.00098 -0.00105 -0.00188
F8 0.00087 0.00090 -0.00182
F9 0.00114 -0.00001 -0.00269
F10 -0.00227 0.00027 -0.00396
F11 -0.00007 -0.00017 -0.00039
F12 0.00007 -0.00040 -0.00060
F13 -0.00003 -0.00014 -0.00026
F14 -0.00009 0.00008 -0.00022
F15 0.00108 0.00159 -0.00114
F16 0.00978 -0.00543 -0.01324
F17 -0.00170 0.00925 0.01013
F18 0.00750 0.03420 -0.01747
F19 -0.00129 -0.00559 -0.00345
F20 -0.00304 -0.00193 -0.00060
F21 0.00187 0.00025 -0.00352
F22 -0.00198 -0.00010 -0.00352
F23 -0.02459 -0.15987 0.15823
F24 -0.01239 0.00679 -0.00837
Cr1 0.00048 -0.00033 0.00722
Cr2 0.00047 0.00017 0.00658
Cr3 -0.00249 0.00309 0.00680
Cr4 0.00093 0.00079 0.00695
Pt1 0.00052 0.00027 0.00146
Pt2 0.04923 0.08483 -0.07180
Pt3 0.00013 0.00001 0.00420
Pt4 0.00005 0.00012 0.00344

F23 moved by 0.00005 -0.01500 0.00006; energy -83276.746739
Be1 0.01614 -0.04539 0.04762
Be2 0.00547 0.01253 0.00772
F1 -0.00135 0.00145 0.00205
F2 0.00091 -0.00080 0.00209
F3 -0.00080 0.00070 0.00221
F4 0.00086 -0.00074 0.00198
F5 -0.00103 -0.00123 0.00169
F6 0.00096 0.00121 0.00171
F7 0.00089 0.00093 0.00174
F8 -0.00073 -0.00079 0.00169
F9 -0.00214 0.00017 0.00359
F10 0.00185 -0.00020 0.00337
F11 0.00023 0.00002 0.00032
F12 -0.00023 0.00046 0.00037
F13 -0.00033 -0.00100 0.00073
F14 0.00022 -0.00013 0.00050
F15 -0.00124 -0.00163 0.00110
F16 -0.01016 0.00539 0.01365
F17 0.00196 -0.00928 -0.01030
F18 -0.00712 -0.03296 0.01643
F19 0.00162 0.00550 0.00348
F20 0.00281 0.00208 0.00044
F21 -0.00139 0.00019 0.00290
F22 0.00204 0.00029 0.00375
F23 0.02881 0.16092 -0.15875
F24 0.01253 -0.00674 0.00814
Cr1 -0.00004 0.00018 -0.00695
Cr2 -0.00051 -0.00022 -0.00651
Cr3 0.00270 -0.00295 -0.00641
Cr4 -0.00101 -0.00081 -0.00664
Pt1 -0.00077 0.00028 -0.00185
Pt2 -0.05197 -0.08756 0.07579
Pt3 0.00043 0.00001 -0.00342
Pt4 0.00040 0.00009 -0.00408

F23 moved by -0.00050 -0.00051 0.01498; energy -83276.745956
Be1 0.02960 -0.04730 0.10261
Be2 0.00594 0.01144 0.01656
F1 -0.00205 0.00215 0.00382
F2 0.00180 -0.00176 0.00392
F3 -0.00181 0.00176 0.00369
F4 0.00193 -0.00203 0.00362
F5 -0.00198 -0.00219 0.00374
F6 0.00175 0.00222 0.00413
F7 0.00233 0.00243 0.00380
F8 -0.00153 -0.00166 0.00398
F9 -0.00378 0.00023 0.00689
F10 0.00395 -0.00041 0.00708
F11 0.00039 0.00013 0.00070
F12 -0.00038 0.00090 0.00088
F13 -0.00048 -0.00145 0.00123
F14 0.00037 -0.00023 0.00087
F15 -0.00033 -0.00014 -0.00074
F16 -0.01258 -0.01172 0.00682
F17 -0.00822 -0.00513 -0.02494
F18 -0.00515 -0.02384 0.00454
F19 0.00705 0.00371 0.03775
F20 0.00026 -0.00222 0.00519
F21 -0.00305 0.00012 0.00616
F22 0.00415 0.00057 0.00749
F23 0.02022 0.16301 -0.25913
F24 0.01327 -0.01264 0.00094
Cr1 -0.00013 0.00083 -0.01379
Cr2 -0.00108 -0.00054 -0.01383
Cr3 0.00356 -0.00209 -0.01436
Cr4 -0.00574 -0.00534 -0.01484
Pt1 -0.00143 0.00028 -0.00356
Pt2 -0.04800 -0.06919 0.12425
Pt3 0.00057 0.00001 -0.00734
Pt4 0.00059 0.00007 -0.00797

F23 moved by 0.00050 0.00051 -0.01498; energy -83276.745931
Be1 -0.03448 0.05343 -0.11150
Be2 -0.00572 -0.01178 -0.01630
F1 0.00207 -0.00226 -0.00380
F2 -0.00174 0.00195 -0.00378
F3 0.00194 -0.00203 -0.00379
F4 -0.00212 0.00232 -0.00379
F5 0.00197 0.00226 -0.00398
F6 -0.00197 -0.00238 -0.00428
F7 -0.00245 -0.00260 -0.00398
F8 0.00168 0.00180 -0.00415
F9 0.00285 -0.00009 -0.00604
F10 -0.00439 0.00048 -0.00773
F11 -0.00023 -0.00027 -0.00077
F12 0.00022 -0.00085 -0.00113
F13 0.00012 0.00031 -0.00077
F14 -0.00025 0.00018 -0.00060
F15 0.00012 0.00004 0.00080
F16 0.01219 0.01111 -0.00682
F17 0.00816 0.00536 0.02469
F18 0.00535 0.02466 -0.00468
F19 -0.00702 -0.00384 -0.03931
F20 -0.00057 0.00220 -0.00510
F21 0.00356 0.00031 -0.00682
F22 -0.00413 -0.00036 -0.00735
F23 -0.01145 -0.16440 0.26392
F24 -0.01306 0.01287 -0.00084
Cr1 0.00056 -0.00100 0.01416
Cr2 0.00102 0.00048 0.01403
Cr3 -0.00335 0.00229 0.01483
Cr4 0.00582 0.00548 0.01526
Pt1 0.00120 0.00027 0.00321
Pt2 0.04428 0.06390 -0.11904
Pt3 -0.00001 0.00001 0.00818
Pt4 -0.00014 0.00014 0.00740

F24 moved by 0.01500 0.00001 0.00003; energy -83276.745764
Be1 0.14221 -0.03135 -0.00710
Be2 0.03450 -0.03475 0.00163
F1 -0.00001 -0.00005 0.00001
F2 0.00003 0.00011 0.00007
F3 0.00022 -0.00032 -0.00024
F4 -0.00056 0.00076 0.00180
F5 0.00001 0.00005 -0.00011
F6 -0.00011 -0.00007 -0.00007
F7 -0.00046 -0.00045 -0.00025
F8 -0.00011 0.00004 -0.00032
F9 -0.00049 0.00008 0.00043
F10 -0.00017 -0.00002 -0.00032
F11 0.00007 -0.00007 -0.00004
F12 -0.00008 0.00003 -0.00013
F13 -0.00018 -0.00057 0.00024
F14 0.00006 -0.00003 0.00014
F15 -0.00463 -0.00719 0.00657
F16 -0.00047 -0.00050 0.00031
F17 -0.00403 -0.00924 -0.00638
F18 0.07775 -0.00057 0.00006
F19 0.01733 -0.01397 -0.01742
F20 -0.00043 0.00000 -0.00032
F21 0.00028 0.00021 -0.00028
F22 0.00001 0.00008 0.00010
F23 0.02264 -0.01270 0.01388
F24 -0.29416 0.10271 0.00705
Cr1 -0.00070 -0.00001 -0.00021
Cr2 -0.00002 -0.00003 0.00008
Cr3 0.00013 0.00005 0.00033
Cr4 0.00626 0.00349 0.00228
Pt1 -0.00012 0.00028 -0.00018
Pt2 0.00469 0.00387 -0.00160
Pt3 0.00031 0.00001 0.00042
Pt4 0.00022 0.00011 -0.00028

F24 moved by -0.01500 -0.00001 -0.00003; energy -83276.745845
Be1 -0.12589 0.02691 0.00636
Be2 -0.03543 0.03748 -0.00137
F1 0.00002 -0.00006 0.00000
F2 0.00003 0.00008 0.00009
F3 -0.00011 0.00006 0.00012
F4 0.00038 -0.00049 -0.00191
F5 -0.00001 0.00004 -0.00012
F6 -0.00010 -0.00008 -0.00006
F7 0.00035 0.00029 0.00008
F8 0.00025 0.00009 0.00017
F9 -0.00046 0.00007 0.00044
F10 -0.00026 0.00008 -0.00032
F11 0.00008 -0.00007 -0.00003
F12 -0.00008 0.00002 -0.00011
F13 -0.00018 -0.00057 0.00023
F14 0.00006 -0.00002 0.00014
F15 0.00454 0.00684 -0.00637
F16 0.00055 0.00038 -0.00045
F17 0.00423 0.00900 0.00606
F18 -0.07780 0.00232 -0.00038
F19 -0.01689 0.01352 0.01662
F20 0.00020 0.00011 0.00025
F21 0.00023 0.00022 -0.00036
F22 0.00001 0.00012 0.00008
F23 -0.02203 0.01199 -0.01312
F24 0.27755 -0.10171 -0.00600
Cr1 0.00111 -0.00014 0.00055
Cr2 -0.00002 -0.00003 0.00009
Cr3 0.00000 0.00021 0.00014
Cr4 -0.00613 -0.00340 -0.00189
Pt1 -0.00011 0.00027 -0.00019
Pt2 -0.00456 -0.00366 0.00131
Pt3 0.00025 0.00001 0.00042
Pt4 0.00023 0.00010 -0.00032

F24 moved by -0.00005 0.01500 -0.00006; energy -83276.746330
Be1 -0.01144 0.03188 0.00003
Be2 -0.05430 0.11613 -0.00621
F1 -0.00001 -0.00008 0.00004
F2 0.00008 0.00009 0.00008
F3 0.00010 -0.00026 -0.00067
F4 0.00027 -0.00025 0.00151
F5 0.00002 0.00002 -0.00010
F6 -0.00010 -0.00003 -0.00005
F7 0.00026 0.00024 -0.00016
F8 0.00060 0.00042 -0.00008
F9 -0.00052 0.00009 0.00046
F10 -0.00016 -0.00004 -0.00031
F11 0.00008 -0.00008 -0.00004
F12 -0.00008 0.00003 -0.00012
F13 -0.00018 -0.00057 0.00024
F14 0.00006 -0.00003 0.00014
F15 -0.00085 0.02957 -0.02034
F16 0.00041 0.00050 -0.00061
F17 -0.00304 0.03423 0.01758
F18 0.00061 0.00290 -0.00104
F19 -0.01441 0.00764 0.01559
F20 0.00049 0.00028 0.00065
F21 0.00030 0.00020 -0.00032
F22 0.00003 0.00008 0.00013
F23 -0.01465 0.00668 -0.01291
F24 0.10726 -0.21744 0.00658
Cr1 -0.00005 0.00106 0.00023
Cr2 -0.00002 -0.00005 0.00003
Cr3 -0.00004 0.00032 0.00009
Cr4 -0.00607 -0.00779 -0.00123
Pt1 -0.00012 0.00027 -0.00019
Pt2 -0.00505 -0.00614 0.00103
Pt3 0.00030 0.00002 0.00038
Pt4 0.00022 0.00011 -0.00030

F24 moved by 0.00005 -0.01500 0.00006; energy -83276.746389
Be1 0.01018 -0.03234 0.00020
Be2 0.04743 -0.10536 0.00588
F1 0.00000 -0.00006 0.00000
F2 0.00002 0.00012 0.00006
F3 -0.00002 -0.00003 0.00057
F4 -0.00043 0.00057 -0.00164
F5 0.00001 0.00005 -0.00010
F6 -0.00012 -0.00010 -0.00011
F7 -0.00039 -0.00037 -0.00002
F8 -0.00041 -0.00030 -0.00009
F9 -0.00048 0.00008 0.00042
F10 -0.00030 0.00008 -0.00035
F11 0.00008 -0.00008 -0.00003
F12 -0.00008 0.00002 -0.00013
F13 -0.00018 -0.00057 0.00023
F14 0.00006 -0.00003 0.00014
F15 0.00052 -0.02914 0.01970
F16 -0.00031 -0.00059 0.00046
F17 0.00282 -0.03360 -0.01704
F18 -0.00054 -0.00268 0.00082
F19 0.01487 -0.00761 -0.01607
F20 -0.00072 -0.00018 -0.00069
F21 0.00024 0.00026 -0.00035
F22 0.00002 0.00010 0.00008
F23 0.01508 -0.00679 0.01326
F24 -0.09927 0.20537 -0.00597
Cr1 0.00048 -0.00121 0.00015
Cr2 -0.00002 -0.00001 0.00008
Cr3 0.00019 -0.00006 0.00036
Cr4 0.00594 0.00778 0.00171
Pt1 -0.00012 0.00027 -0.00018
Pt2 0.00497 0.00624 -0.00136
Pt3 0.00028 0.00001 0.00041
Pt4 0.00022 0.00011 -0.00026

F24 moved by -0.00050 -0.00051 0.01498; energy -83276.747462
Be1 -0.01276 0.00045 0.03507
Be2 0.00434 -0.00991 0.03335
F1 -0.00101 0.00098 0.00200
F2 0.00105 -0.00093 0.00209
F3 -0.00093 0.00075 0.00106
F4 0.00176 0.00004 0.00773
F5 -0.00093 -0.00101 0.00197
F6 0.00092 0.00112 0.00202
F7 0.00062 0.00074 0.00156
F8 -0.00070 -0.00061 0.00162
F9 -0.00222 0.00016 0.00382
F10 0.00211 -0.00030 0.00363
F11 0.00024 0.00004 0.00035
F12 -0.00023 0.00049 0.00040
F13 -0.00034 -0.00103 0.00076
F14 0.00022 -0.00013 0.00052
F15 0.00290 -0.01606 0.00445
F16 -0.00130 -0.00021 0.00277
F17 -0.00338 0.01420 0.00117
F18 -0.00245 -0.00108 -0.01371
F19 -0.01471 0.00958 0.00342
F20 0.00163 -0.00034 0.00292
F21 -0.00147 0.00012 0.00317
F22 0.00218 0.00035 0.00398
F23 0.01228 -0.00821 0.00113
F24 0.01304 0.01042 -0.06400
Cr1 -0.00138 0.00129 -0.00750
Cr2 -0.00044 -0.00037 -0.00727
Cr3 0.00029 0.00017 -0.00736
Cr4 0.00216 -0.00262 -0.00592
Pt1 -0.00081 0.00029 -0.00196
Pt2 -0.00157 0.00155 -0.00509
Pt3 0.00046 -0.00001 -0.00362
Pt4 0.00042 0.00007 -0.00438

F24 moved by 0.00050 0.00051 -0.01498; energy -83276.747466
Be1 0.01048 -0.00086 -0.03451
Be2 -0.00358 0.00842 -0.03256
F1 0.00100 -0.00111 -0.00198
F2 -0.00097 0.00112 -0.00193
F3 0.00104 -0.00102 -0.00115
F4 -0.00201 0.00020 -0.00817
F5 0.00093 0.00110 -0.00219
F6 -0.00112 -0.00126 -0.00217
F7 -0.00073 -0.00089 -0.00173
F8 0.00086 0.00073 -0.00177
F9 0.00124 0.00000 -0.00295
F10 -0.00255 0.00037 -0.00429
F11 -0.00008 -0.00018 -0.00042
F12 0.00008 -0.00044 -0.00065
F13 -0.00002 -0.00010 -0.00029
F14 -0.00010 0.00007 -0.00024
F15 -0.00315 0.01631 -0.00452
F16 0.00139 0.00009 -0.00292
F17 0.00339 -0.01400 -0.00136
F18 0.00255 0.00138 0.01355
F19 0.01524 -0.00990 -0.00380
F20 -0.00184 0.00046 -0.00298
F21 0.00200 0.00031 -0.00383
F22 -0.00215 -0.00016 -0.00380
F23 -0.01183 0.00781 -0.00088
F24 -0.01224 -0.00911 0.06362
Cr1 0.00184 -0.00146 0.00783
Cr2 0.00040 0.00032 0.00744
Cr3 -0.00015 0.00009 0.00782
Cr4 -0.00219 0.00271 0.00627
Pt1 0.00058 0.00026 0.00159
Pt2 0.00158 -0.00143 0.00487
Pt3 0.00010 0.00002 0.00448
Pt4 0.00002 0.00013 0.00377

Cr1 moved by 0.01500 0.00001 0.00003; energy -83276.745201
Be1 0.00139 0.00037 -0.00026
Be2 -0.00215 0.00047 0.00293
F1 0.00018 -0.00022 -0.00023
F2 -0.00015 0.00032 -0.00025
F3 0.03721 -0.01279 -0.03933
F4 0.04323 -0.01825 0.04498
F5 0.00011 0.00015 -0.00054
F6 -0.00040 -0.00045 -0.00047
F7 0.04525 0.04965 -0.00868
F8 0.04542 0.04680 0.01205
F9 -0.00149 0.00034 0.00194
F10 0.05864 -0.04557 0.04070
F11 0.00026 0.00140 0.00150
F12 -0.00039 0.00228 -0.00061
F13 -0.00165 -0.00438 0.00143
F14 0.00091 0.00013 0.00073
F15 -0.00260 -0.00057 -0.00135
F16 0.00032 0.00001 -0.00062
F17 -0.00015 -0.00027 -0.00108
F18 0.00098 -0.00026 0.00117
F19 -0.00281 -0.00083 0.00001
F20 -0.00048 0.00010 -0.00060
F21 0.03132 -0.02506 -0.02775
F22 -0.00325 0.00098 -0.00455
F23 0.00010 0.00015 -0.00025
F24 -0.00080 -0.00016 -0.00174
Cr1 -0.36608 0.00840 -0.02595
Cr2 0.00103 0.00135 0.00101
Cr3 -0.00001 0.00000 0.00158
Cr4 0.08043 -0.01370 -0.00007
Pt1 -0.00426 0.00092 -0.00144
Pt2 0.00034 -0.00013 0.00100
Pt3 0.03760 0.01120 0.00436
Pt4 0.00198 -0.00241 0.00051

Cr1 moved by -0.01500 -0.00001 -0.00003; energy -83276.745185
Be1 -0.00226 -0.00088 0.00052
Be2 0.00240 -0.00081 -0.00242
F1 -0.00016 0.00010 0.00022
F2 0.00020 -0.00013 0.00038
F3 -0.03917 0.01465 0.04207
F4 -0.04101 0.01613 -0.04186
F5 -0.00010 -0.00005 0.00029
F6 0.00018 0.00028 0.00033
F7 -0.04290 -0.04572 0.00881
F8 -0.04784 -0.05086 -0.01195
F9 0.00055 -0.00019 -0.00110
F10 -0.06222 0.04852 -0.04556
F11 -0.00010 -0.00154 -0.00154
F12 0.00026 -0.00222 0.00041
F13 0.00130 0.00326 -0.00098
F14 -0.00077 -0.00017 -0.00043
F15 0.00237 0.00048 0.00133
F16 -0.00021 -0.00011 0.00044
F17 0.00019 0.00029 0.00093
F18 -0.00079 0.00069 -0.00140
F19 0.00309 0.00075 -0.00035
F20 0.00023 0.00001 0.00052
F21 -0.02974 0.02463 0.02467
F22 0.00325 -0.00075 0.00467
F23 0.00018 -0.00039 0.00048
F24 0.00099 0.00039 0.00160
Cr1 0.36842 -0.01021 0.02628
Cr2 -0.00108 -0.00141 -0.00078
Cr3 0.00015 0.00025 -0.00104
Cr4 -0.08042 0.01376 0.00078
Pt1 0.00403 -0.00037 0.00101
Pt2 -0.00032 0.00023 -0.00121
Pt3 -0.03715 -0.01118 -0.00390
Pt4 -0.00153 0.00256 -0.00112

Cr1 moved by -0.00005 0.01500 -0.00006; energy -83276.745109
Be1 -0.00146 -0.00262 -0.00237
Be2 0.00080 -0.00223 0.00104
F1 -0.00010 0.00002 0.00014
F2 0.00019 -0.00008 0.00031
F3 -0.01921 0.03037 0.03016
F4 -0.02288 0.03134 -0.03036
F5 -0.00003 0.00000 0.00024
F6 0.00015 0.00024 0.00024
F7 0.04519 0.07972 -0.01545
F8 0.04047 0.07177 0.01529
F9 0.00118 -0.00039 -0.00199
F10 -0.03793 0.06027 -0.03085
F11 -0.00018 0.00028 0.00191
F12 -0.00040 -0.00160 -0.00299
F13 0.00195 0.00449 -0.00142
F14 -0.00007 -0.00009 -0.00017
F15 -0.00283 -0.00430 0.00004
F16 -0.00018 -0.00012 0.00034
F17 0.00010 0.00017 0.00000
F18 -0.00015 0.00123 -0.00121
F19 -0.00255 -0.00378 0.00100
F20 0.00012 0.00000 0.00038
F21 -0.01024 0.04625 0.01841
F22 0.00398 -0.00099 0.00534
F23 0.00020 -0.00041 0.00109
F24 0.00016 0.00125 0.00139
Cr1 0.01151 -0.37839 0.01829
Cr2 -0.00139 -0.00168 -0.00058
Cr3 0.00017 0.00028 -0.00077
Cr4 0.01499 0.08690 -0.00047
Pt1 0.00050 0.00181 0.00034
Pt2 0.00000 0.00040 -0.00098
Pt3 -0.01847 -0.02300 -0.00579
Pt4 -0.00357 0.00290 -0.00043

Cr1 moved by 0.00005 -0.01500 0.00006; energy -83276.745115
Be1 0.00057 0.00214 0.00262
Be2 -0.00057 0.00186 -0.00055
F1 0.00010 -0.00017 -0.00011
F2 -0.00010 0.00030 -0.00019
F3 0.01783 -0.02969 -0.02867
F4 0.02438 -0.03200 0.03198
F5 0.00007 0.00007 -0.00045
F6 -0.00037 -0.00038 -0.00041
F7 -0.03926 -0.07218 0.01563
F8 -0.04636 -0.07918 -0.01517
F9 -0.00217 0.00055 0.00285
F10 0.03535 -0.05969 0.02809
F11 0.00033 -0.00043 -0.00194
F12 0.00026 0.00165 0.00279
F13 -0.00231 -0.00562 0.00187
F14 0.00020 0.00004 0.00046
F15 0.00260 0.00425 -0.00010
F16 0.00028 0.00003 -0.00051
F17 -0.00006 -0.00013 -0.00013
F18 0.00034 -0.00079 0.00099
F19 0.00287 0.00367 -0.00140
F20 -0.00037 0.00010 -0.00045
F21 0.01151 -0.04564 -0.02023
F22 -0.00396 0.00118 -0.00515
F23 0.00008 0.00015 -0.00084
F24 0.00004 -0.00103 -0.00152
Cr1 -0.00982 0.37752 -0.01901
Cr2 0.00135 0.00163 0.00074
Cr3 -0.00002 -0.00003 0.00126
Cr4 -0.01504 -0.08688 0.00133
Pt1 -0.00075 -0.00125 -0.00074
Pt2 0.00001 -0.00028 0.00075
Pt3 0.01901 0.02294 0.00648
Pt4 0.00401 -0.00271 -0.00016

Cr1 moved by -0.00050 -0.00051 0.01498; energy -83276.744583
Be1 0.00078 -0.00236 0.02365
Be2 0.00092 0.00315 0.02453
F1 0.00379 -0.00404 -0.00749
F2 -0.00375 0.00399 -0.00751
F3 -0.04806 0.03041 0.09613
F4 0.05019 -0.03308 0.09038
F5 0.00355 0.00401 -0.00785
F6 -0.00395 -0.00463 -0.00812
F7 0.00694 0.00573 0.04772
F8 -0.01239 -0.01293 0.04529
F9 0.00638 -0.00030 -0.01277
F10 0.06079 -0.04912 0.09003
F11 0.00035 -0.00083 -0.00126
F12 0.00031 -0.00291 -0.00162
F13 0.00100 0.00244 -0.00207
F14 -0.00043 0.00040 -0.00141
F15 -0.00158 -0.00169 -0.00637
F16 0.00628 0.00130 -0.01174
F17 -0.00552 -0.00480 -0.01389
F18 0.00019 -0.00021 -0.00887
F19 0.00349 0.00158 -0.00659
F20 -0.00747 0.00107 -0.01199
F21 -0.03800 0.03871 0.09149
F22 -0.00723 -0.00119 -0.01333
F23 0.00137 0.00693 -0.01363
F24 -0.00026 0.00009 -0.00772
Cr1 -0.01292 0.02898 -0.44836
Cr2 0.00121 0.00103 0.02752
Cr3 -0.00053 -0.00029 0.02871
Cr4 -0.00445 -0.00203 -0.04198
Pt1 0.00217 -0.00036 0.00720
Pt2 0.00309 -0.00438 0.02322
Pt3 -0.00516 -0.00580 0.02330
Pt4 -0.00110 0.00112 0.01555

Cr1 moved by 0.00050 0.00051 -0.01498; energy -83276.744564
Be1 -0.00167 0.00182 -0.02336
Be2 -0.00064 -0.00344 -0.02399
F1 -0.00377 0.00390 0.00748
F2 0.00382 -0.00377 0.00763
F3 0.04371 -0.02702 -0.09195
F4 -0.04608 0.03008 -0.08701
F5 -0.00352 -0.00392 0.00759
F6 0.00372 0.00448 0.00793
F7 -0.00760 -0.00669 -0.04785
F8 0.01307 0.01378 -0.04552
F9 -0.00731 0.00045 0.01356
F10 -0.06583 0.05248 -0.09388
F11 -0.00020 0.00071 0.00126
F12 -0.00043 0.00300 0.00144
F13 -0.00136 -0.00354 0.00251
F14 0.00056 -0.00043 0.00169
F15 0.00127 0.00151 0.00648
F16 -0.00616 -0.00139 0.01153
F17 0.00554 0.00482 0.01371
F18 0.00001 0.00064 0.00862
F19 -0.00311 -0.00156 0.00637
F20 0.00719 -0.00096 0.01188
F21 0.04313 -0.04181 -0.09869
F22 0.00718 0.00141 0.01340
F23 -0.00109 -0.00715 0.01384
F24 0.00044 0.00014 0.00758
Cr1 0.01352 -0.02924 0.45138
Cr2 -0.00124 -0.00109 -0.02723
Cr3 0.00067 0.00054 -0.02813
Cr4 0.00441 0.00203 0.04192
Pt1 -0.00235 0.00090 -0.00771
Pt2 -0.00307 0.00448 -0.02340
Pt3 0.00566 0.00583 -0.02272
Pt4 0.00156 -0.00099 -0.01620

Cr2 moved by 0.01500 0.00001 0.00003; energy -83276.745174
Be1 -0.00037 -0.00024 0.00146
Be2 0.00009 -0.00014 0.00157
F1 0.04890 -0.05159 0.01280
F2 0.04402 -0.04637 -0.00840
F3 0.00020 -0.00025 -0.00059
F4 -0.00042 0.00050 -0.00056
F5 0.03829 0.01321 -0.04127
F6 0.04418 0.01798 0.04360
F7 -0.00026 -0.00034 -0.00047
F8 0.00028 0.00026 -0.00038
F9 0.02820 0.02318 -0.02348
F10 -0.00353 -0.00081 -0.00503
F11 0.00091 -0.00022 0.00053
F12 -0.00154 0.00374 0.00100
F13 -0.00050 -0.00284 -0.00029
F14 0.00023 -0.00147 0.00166
F15 0.00016 0.00026 -0.00091
F16 -0.00184 0.00098 -0.00088
F17 -0.00013 -0.00040 -0.00088
F18 0.00014 0.00017 -0.00061
F19 -0.00001 -0.00035 -0.00105
F20 -0.00233 0.00075 0.00074
F21 -0.00066 -0.00003 0.00103
F22 0.06203 0.04918 0.04474
F23 0.00056 0.00037 -0.00089
F24 0.00009 0.00011 -0.00048
Cr1 0.00127 -0.00144 0.00140
Cr2 -0.36994 -0.01031 -0.03132
Cr3 0.07980 0.01411 -0.00042
Cr4 -0.00007 0.00013 0.00188
Pt1 -0.00426 -0.00030 -0.00127
Pt2 -0.00304 0.00055 0.00113
Pt3 0.00197 0.00240 0.00141
Pt4 0.03760 -0.01080 0.00439

Cr2 moved by -0.01500 -0.00001 -0.00003; energy -83276.745183
Be1 -0.00052 -0.00025 -0.00131
Be2 0.00015 -0.00022 -0.00118
F1 -0.04632 0.04726 -0.01294
F2 -0.04651 0.05071 0.00826
F3 -0.00008 0.00000 0.00052
F4 0.00024 -0.00025 0.00040
F5 -0.03640 -0.01113 0.03827
F6 -0.04685 -0.02068 -0.04712
F7 0.00018 0.00018 0.00032
F8 -0.00015 -0.00013 0.00026
F9 -0.03015 -0.02382 0.02663
F10 0.00315 0.00092 0.00447
F11 -0.00076 0.00009 -0.00060
F12 0.00138 -0.00367 -0.00123
F13 0.00011 0.00171 0.00070
F14 -0.00011 0.00142 -0.00142
F15 -0.00036 -0.00033 0.00091
F16 0.00197 -0.00112 0.00073
F17 0.00019 0.00045 0.00081
F18 0.00005 0.00026 0.00043
F19 0.00025 0.00026 0.00073
F20 0.00208 -0.00062 -0.00080
F21 0.00113 0.00045 -0.00164
F22 -0.05887 -0.04601 -0.04042
F23 -0.00029 -0.00065 0.00121
F24 0.00010 0.00012 0.00038
Cr1 -0.00083 0.00128 -0.00118
Cr2 0.36826 0.00869 0.03154
Cr3 -0.07971 -0.01382 0.00058
Cr4 0.00005 -0.00008 -0.00155
Pt1 0.00401 0.00086 0.00096
Pt2 0.00304 -0.00041 -0.00146
Pt3 -0.00143 -0.00247 -0.00049
Pt4 -0.03701 0.01098 -0.00465

Cr2 moved by -0.00005 0.01500 -0.00006; energy -83276.745088
Be1 -0.00042 -0.00021 0.00108
Be2 0.00010 -0.00005 0.00130
F1 -0.04160 0.07317 -0.01614
F2 -0.04636 0.08055 0.01525
F3 0.00012 -0.00018 -0.00049
F4 -0.00038 0.00045 -0.00046
F5 0.01796 0.02908 -0.03004
F6 0.02488 0.03204 0.03134
F7 -0.00023 -0.00029 -0.00039
F8 0.00021 0.00018 -0.00027
F9 0.00885 0.04503 -0.01797
F10 -0.00425 -0.00106 -0.00564
F11 0.00020 -0.00014 0.00026
F12 -0.00221 0.00498 0.00143
F13 0.00014 -0.00220 0.00313
F14 0.00029 0.00035 -0.00183
F15 0.00010 0.00019 -0.00071
F16 0.00219 -0.00469 0.00087
F17 -0.00047 -0.00034 -0.00099
F18 0.00011 0.00014 -0.00051
F19 0.00003 -0.00028 -0.00083
F20 0.00192 -0.00372 -0.00143
F21 -0.00130 -0.00021 0.00197
F22 0.03767 0.06047 0.02971
F23 0.00013 0.00003 -0.00030
F24 0.00010 0.00009 -0.00038
Cr1 0.00159 -0.00172 0.00112
Cr2 -0.00836 -0.38139 -0.01842
Cr3 -0.01470 0.08566 0.00013
Cr4 -0.00009 0.00016 0.00149
Pt1 -0.00073 0.00195 -0.00064
Pt2 0.00177 0.00206 0.00135
Pt3 0.00398 0.00274 0.00061
Pt4 0.01874 -0.02284 0.00655

Cr2 moved by 0.00005 -0.01500 0.00006; energy -83276.745091
Be1 -0.00047 -0.00028 -0.00090
Be2 0.00014 -0.00030 -0.00088
F1 0.04778 -0.08104 0.01607
F2 0.04031 -0.07267 -0.01542
F3 -0.00003 -0.00008 0.00040
F4 0.00021 -0.00018 0.00030
F5 -0.01652 -0.02810 0.02825
F6 -0.02685 -0.03317 -0.03336
F7 0.00012 0.00015 0.00023
F8 -0.00005 -0.00006 0.00012
F9 -0.01053 -0.04469 0.01994
F10 0.00380 0.00112 0.00499
F11 -0.00006 0.00000 -0.00034
F12 0.00205 -0.00492 -0.00166
F13 -0.00051 0.00106 -0.00270
F14 -0.00017 -0.00041 0.00207
F15 -0.00030 -0.00026 0.00071
F16 -0.00205 0.00458 -0.00099
F17 0.00053 0.00039 0.00090
F18 0.00007 0.00030 0.00031
F19 0.00022 0.00018 0.00050
F20 -0.00220 0.00384 0.00141
F21 0.00183 0.00066 -0.00263
F22 -0.03552 -0.05976 -0.02743
F23 0.00014 -0.00031 0.00059
F24 0.00009 0.00014 0.00026
Cr1 -0.00115 0.00155 -0.00077
Cr2 0.00715 0.38091 0.01955
Cr3 0.01488 -0.08544 -0.00011
Cr4 0.00006 -0.00011 -0.00112
Pt1 0.00051 -0.00139 0.00030
Pt2 -0.00177 -0.00192 -0.00167
Pt3 -0.00341 -0.00275 0.00020
Pt4 -0.01827 0.02297 -0.00699

Cr2 moved by -0.00050 -0.00051 0.01498; energy -83276.744599
Be1 0.00041 -0.00004 0.02328
Be2 -0.00048 0.00045 0.02364
F1 -0.00910 0.00773 0.04679
F2 0.01039 -0.01118 0.04694
F3 0.00354 -0.00368 -0.00814
F4 -0.00380 0.00380 -0.00774
F5 -0.04339 -0.02747 0.09596
F6 0.04724 0.03041 0.08570
F7 -0.00357 -0.00380 -0.00739
F8 0.00359 0.00370 -0.00729
F9 -0.04206 -0.04373 0.09876
F10 -0.00695 0.00138 -0.01291
F11 -0.00041 -0.00047 -0.00159
F12 0.00130 -0.00338 -0.00249
F13 0.00018 0.00251 -0.00146
F14 0.00035 0.00077 -0.00092
F15 0.00430 0.00498 -0.01533
F16 0.00049 0.00585 -0.00439
F17 -0.00518 -0.00434 -0.01368
F18 0.00027 -0.00007 -0.00811
F19 -0.00194 -0.00520 -0.01507
F20 -0.00128 -0.00313 -0.00469
F21 0.00711 0.00046 -0.01353
F22 0.06217 0.04826 0.09021
F23 0.00135 0.00629 -0.01344
F24 0.00012 0.00006 -0.00740
Cr1 0.00098 -0.00051 0.02736
Cr2 -0.01784 -0.00786 -0.44834
Cr3 -0.00413 -0.00565 -0.04318
Cr4 -0.00014 0.00017 0.02924
Pt1 0.00213 0.00077 0.00721
Pt2 0.00268 -0.00412 0.02407
Pt3 -0.00126 -0.00115 0.01611
Pt4 -0.00706 0.00816 0.02193

Cr2 moved by 0.00050 0.00051 -0.01498; energy -83276.744608
Be1 -0.00130 -0.00045 -0.02317
Be2 0.00073 -0.00081 -0.02329
F1 0.00852 -0.00709 -0.04679
F2 -0.00972 0.01058 -0.04676
F3 -0.00344 0.00341 0.00808
F4 0.00363 -0.00353 0.00761
F5 0.04833 0.03150 -0.10123
F6 -0.05132 -0.03361 -0.08887
F7 0.00348 0.00367 0.00724
F8 -0.00345 -0.00359 0.00716
F9 0.03619 0.04028 -0.09080
F10 0.00658 -0.00128 0.01239
F11 0.00055 0.00035 0.00152
F12 -0.00145 0.00346 0.00226
F13 -0.00058 -0.00361 0.00186
F14 -0.00022 -0.00080 0.00114
F15 -0.00450 -0.00506 0.01536
F16 -0.00028 -0.00605 0.00415
F17 0.00524 0.00439 0.01362
F18 -0.00008 0.00051 0.00794
F19 0.00220 0.00511 0.01479
F20 0.00094 0.00333 0.00453
F21 -0.00663 -0.00004 0.01294
F22 -0.05820 -0.04516 -0.08741
F23 -0.00107 -0.00658 0.01376
F24 0.00007 0.00016 0.00731
Cr1 -0.00055 0.00036 -0.02716
Cr2 0.01771 0.00750 0.44614
Cr3 0.00430 0.00594 0.04413
Cr4 0.00011 -0.00012 -0.02896
Pt1 -0.00241 -0.00023 -0.00744
Pt2 -0.00268 0.00425 -0.02443
Pt3 0.00180 0.00109 -0.01520
Pt4 0.00755 -0.00789 -0.02226

Cr3 moved by 0.01500 0.00001 0.00003; energy -83276.745193
Be1 -0.00077 -0.00007 -0.00087
Be2 0.00019 0.00047 0.00033
F1 0.03848 -0.01416 -0.03893
F2 0.04216 -0.01491 0.04326
F3 -0.00001 -0.00007 0.00012
F4 -0.00001 0.00005 0.00007
F5 0.04728 0.04919 0.01376
F6 0.04646 0.05132 -0.00757
F7 0.00003 0.00000 0.00005
F8 0.00000 0.00000 0.00007
F9 -0.00258 0.00033 0.00026
F10 0.00013 0.00009 0.00024
F11 -0.00015 -0.00003 -0.00013
F12 -0.00006 -0.00011 -0.00012
F13 0.00003 -0.00025 0.00113
F14 -0.00006 0.00029 -0.00076
F15 -0.00015 -0.00012 0.00016
F16 0.05175 -0.03813 -0.04216
F17 -0.00303 -0.00095 -0.00204
F18 -0.00013 -0.00003 0.00012
F19 0.00020 0.00009 0.00022
F20 0.04010 -0.03132 0.03639
F21 0.00015 0.00021 -0.00015
F22 -0.00100 -0.00030 0.00180
F23 -0.00272 -0.00267 0.00337
F24 0.00016 0.00000 0.00014
Cr1 0.00014 0.00001 -0.00038
Cr2 0.07973 -0.01453 -0.00194
Cr3 -0.36744 0.00438 -0.00181
Cr4 -0.00006 -0.00003 -0.00036
Pt1 0.00080 0.00078 -0.00012
Pt2 0.03375 0.01258 -0.00386
Pt3 0.00032 -0.00017 0.00010
Pt4 -0.00368 -0.00194 -0.00025

Cr3 moved by -0.01500 -0.00001 -0.00003; energy -83276.745195
Be1 -0.00011 -0.00043 0.00108
Be2 0.00006 -0.00081 0.00013
F1 -0.04047 0.01626 0.04187
F2 -0.03956 0.01280 -0.03981
F3 0.00013 -0.00020 -0.00021
F4 -0.00018 0.00022 -0.00025
F5 -0.04995 -0.05345 -0.01395
F6 -0.04416 -0.04733 0.00784
F7 -0.00012 -0.00016 -0.00022
F8 0.00014 0.00014 -0.00021
F9 0.00162 -0.00020 0.00063
F10 -0.00056 0.00001 -0.00086
F11 0.00031 -0.00011 0.00007
F12 -0.00010 0.00016 -0.00013
F13 -0.00040 -0.00089 -0.00068
F14 0.00017 -0.00033 0.00103
F15 -0.00004 0.00005 -0.00018
F16 -0.04951 0.03612 0.03855
F17 0.00302 0.00093 0.00188
F18 0.00031 0.00046 -0.00033
F19 0.00005 -0.00019 -0.00056
F20 -0.04205 0.03309 -0.03952
F21 0.00033 0.00021 -0.00050
F22 0.00108 0.00058 -0.00166
F23 0.00299 0.00247 -0.00312
F24 0.00003 0.00023 -0.00026
Cr1 0.00031 -0.00017 0.00069
Cr2 -0.07980 0.01442 0.00239
Cr3 0.36671 -0.00367 0.00217
Cr4 0.00003 0.00008 0.00077
Pt1 -0.00103 -0.00023 -0.00024
Pt2 -0.03363 -0.01236 0.00329
Pt3 0.00022 0.00016 0.00078
Pt4 0.00416 0.00212 -0.00036

Cr3 moved by -0.00005 0.01500 -0.00006; energy -83276.745051
Be1 -0.00009 -0.00047 0.00040
Be2 0.00000 -0.00106 -0.00086
F1 -0.02089 0.03137 0.03142
F2 -0.02103 0.03003 -0.02753
F3 0.00000 -0.00006 0.00012
F4 -0.00001 0.00003 0.00006
F5 0.04259 0.07474 0.01964
F6 0.04549 0.07899 -0.01213
F7 0.00002 -0.00001 0.00006
F8 -0.00001 0.00000 0.00006
F9 -0.00184 -0.00392 0.00000
F10 0.00021 0.00010 0.00034
F11 0.00018 -0.00007 0.00000
F12 0.00008 -0.00028 -0.00022
F13 -0.00033 -0.00062 -0.00063
F14 0.00003 -0.00025 0.00084
F15 -0.00022 -0.00015 0.00048
F16 -0.02445 0.05652 0.02751
F17 0.00334 0.00230 0.00337
F18 0.00028 0.00068 0.00008
F19 0.00013 0.00001 -0.00001
F20 -0.02213 0.05420 -0.03593
F21 0.00030 0.00025 -0.00035
F22 -0.00236 -0.00474 0.00251
F23 0.00118 0.00288 -0.00190
F24 0.00001 0.00030 0.00002
Cr1 0.00009 0.00007 -0.00033
Cr2 0.01359 0.08561 -0.00198
Cr3 0.00571 -0.38648 0.00046
Cr4 0.00007 0.00008 -0.00040
Pt1 -0.00053 -0.00027 -0.00021
Pt2 -0.01850 -0.02275 -0.00355
Pt3 0.00008 -0.00009 0.00015
Pt4 -0.00099 0.00303 -0.00139

Cr3 moved by 0.00005 -0.01500 0.00006; energy -83276.745049
Be1 -0.00080 -0.00002 -0.00017
Be2 0.00024 0.00070 0.00133
F1 0.01928 -0.03041 -0.02958
F2 0.02265 -0.03062 0.02928
F3 0.00013 -0.00020 -0.00022
F4 -0.00019 0.00023 -0.00025
F5 -0.04877 -0.08222 -0.02001
F6 -0.03975 -0.07162 0.01248
F7 -0.00012 -0.00016 -0.00024
F8 0.00015 0.00015 -0.00022
F9 0.00087 0.00407 0.00085
F10 -0.00066 -0.00001 -0.00100
F11 -0.00002 -0.00007 -0.00007
F12 -0.00023 0.00033 -0.00003
F13 -0.00003 -0.00052 0.00109
F14 0.00010 0.00020 -0.00056
F15 0.00005 0.00010 -0.00053
F16 0.02586 -0.05700 -0.02927
F17 -0.00332 -0.00230 -0.00352
F18 -0.00010 -0.00025 -0.00029
F19 0.00010 -0.00012 -0.00036
F20 0.02036 -0.05360 0.03376
F21 0.00021 0.00017 -0.00032
F22 0.00245 0.00497 -0.00243
F23 -0.00089 -0.00311 0.00213
F24 0.00018 -0.00008 -0.00014
Cr1 0.00035 -0.00024 0.00069
Cr2 -0.01372 -0.08567 0.00258
Cr3 -0.00497 0.38624 -0.00029
Cr4 -0.00009 -0.00003 0.00084
Pt1 0.00030 0.00082 -0.00014
Pt2 0.01846 0.02299 0.00321
Pt3 0.00047 0.00011 0.00070
Pt4 0.00146 -0.00282 0.00085

Cr3 moved by -0.00050 -0.00051 0.01498; energy -83276.744584
Be1 0.00038 -0.00006 0.02379
Be2 -0.00031 0.00097 0.02500
F1 -0.04787 0.03223 0.09416
F2 0.04974 -0.02948 0.09134
F3 0.00366 -0.00377 -0.00849
F4 -0.00396 0.00394 -0.00806
F5 -0.01066 -0.01040 0.04658
F6 0.00607 0.00524 0.04552
F7 -0.00372 -0.00396 -0.00768
F8 0.00372 0.00382 -0.00753
F9 0.00097 -0.00302 -0.00465
F10 -0.00853 0.00096 -0.01512
F11 -0.00074 -0.00044 -0.00163
F12 0.00042 -0.00143 -0.00201
F13 0.00050 0.00110 -0.00221
F14 -0.00086 0.00038 -0.00161
F15 0.00448 0.00517 -0.01606
F16 -0.05409 0.04392 0.09613
F17 -0.00517 -0.00472 -0.01496
F18 0.00009 -0.00017 -0.00832
F19 -0.00201 -0.00537 -0.01557
F20 0.04940 -0.04839 0.09630
F21 0.00695 0.00040 -0.01338
F22 -0.00103 0.00484 -0.00749
F23 0.00178 0.00641 -0.01423
F24 0.00020 -0.00005 -0.00765
Cr1 0.00148 -0.00098 0.02861
Cr2 -0.00357 -0.00254 -0.04371
Cr3 0.01092 0.01116 -0.44795
Cr4 -0.00021 0.00020 0.03037
Pt1 0.00271 -0.00008 0.00728
Pt2 -0.00094 -0.00532 0.03145
Pt3 -0.00018 -0.00036 0.01601
Pt4 0.00040 -0.00022 0.01590

Cr3 moved by 0.00050 0.00051 -0.01498; energy -83276.744562
Be1 -0.00127 -0.00043 -0.02365
Be2 0.00055 -0.00134 -0.02464
F1 0.04357 -0.02869 -0.09013
F2 -0.04521 0.02652 -0.08749
F3 -0.00359 0.00348 0.00841
F4 0.00380 -0.00365 0.00792
F5 0.01121 0.01119 -0.04684
F6 -0.00681 -0.00610 -0.04571
F7 0.00359 0.00384 0.00753
F8 -0.00355 -0.00373 0.00738
F9 -0.00207 0.00312 0.00567
F10 0.00810 -0.00090 0.01451
F11 0.00089 0.00030 0.00157
F12 -0.00058 0.00149 0.00178
F13 -0.00086 -0.00224 0.00267
F14 0.00098 -0.00043 0.00188
F15 -0.00468 -0.00524 0.01608
F16 0.05923 -0.04768 -0.10142
F17 0.00516 0.00473 0.01484
F18 0.00010 0.00061 0.00813
F19 0.00227 0.00527 0.01526
F20 -0.05460 0.05245 -0.10158
F21 -0.00645 0.00005 0.01278
F22 0.00122 -0.00451 0.00782
F23 -0.00151 -0.00663 0.01450
F24 -0.00001 0.00028 0.00754
Cr1 -0.00103 0.00083 -0.02834
Cr2 0.00345 0.00241 0.04333
Cr3 -0.01113 -0.01172 0.45140
Cr4 0.00018 -0.00015 -0.03004
Pt1 -0.00292 0.00061 -0.00765
Pt2 0.00116 0.00547 -0.03173
Pt3 0.00074 0.00037 -0.01520
Pt4 0.00007 0.00043 -0.01648

Cr4 moved by 0.01500 0.00001 0.00003; energy -83276.745171
Be1 -0.01067 0.01225 0.02113
Be2 0.01388 0.01137 -0.02029
F1 -0.00001 -0.00007 0.00004
F2 0.00007 0.00009 0.00008
F3 0.04777 -0.04908 0.01161
F4 0.04516 -0.04596 -0.00821
F5 0.00002 0.00002 -0.00007
F6 -0.00010 -0.00003 -0.00007
F7 0.04035 0.01404 0.04010
F8 0.04210 0.01768 -0.04353
F9 -0.00048 0.00008 0.00039
F10 -0.00160 0.00049 0.00110
F11 -0.00004 -0.00039 -0.00092
F12 0.00014 -0.00032 0.00074
F13 -0.00015 -0.00040 0.00021
F14 -0.00017 -0.00006 0.00002
F15 0.05310 0.02538 -0.04172
F16 0.00027 0.00017 -0.00023
F17 0.00046 0.00082 0.00596
F18 -0.00559 -0.00466 -0.00280
F19 0.06445 0.02692 0.04152
F20 0.00014 0.00013 0.00019
F21 -0.00171 0.00002 -0.00074
F22 0.00021 0.00004 0.00039
F23 0.00051 0.00082 -0.00563
F24 0.00630 -0.00586 0.00210
Cr1 0.08064 0.01523 -0.00131
Cr2 -0.00007 -0.00010 0.00001
Cr3 0.00003 0.00020 0.00011
Cr4 -0.37015 -0.01927 -0.00022
Pt1 0.00083 -0.00023 -0.00004
Pt2 -0.00238 -0.00160 -0.00013
Pt3 -0.00358 0.00200 0.00066
Pt4 0.00026 0.00026 -0.00038

Cr4 moved by -0.01500 -0.00001 -0.00003; energy -83276.745169
Be1 0.00983 -0.01276 -0.02092
Be2 -0.01371 -0.01173 0.02079
F1 0.00002 -0.00007 -0.00001
F2 0.00001 0.00012 0.00005
F3 -0.04511 0.04462 -0.01187
F4 -0.04785 0.05039 0.00763
F5 0.00000 0.00005 -0.00016
F6 -0.00014 -0.00011 -0.00008
F7 -0.04300 -0.01649 -0.04357
F8 -0.03984 -0.01536 0.04028
F9 -0.00047 0.00008 0.00047
F10 0.00109 -0.00041 -0.00178
F11 0.00020 0.00025 0.00086
F12 -0.00030 0.00037 -0.00099
F13 -0.00021 -0.00073 0.00026
F14 0.00029 0.00001 0.00025
F15 -0.05500 -0.02745 0.04530
F16 -0.00017 -0.00026 0.00006
F17 -0.00041 -0.00079 -0.00609
F18 0.00575 0.00511 0.00260
F19 -0.06242 -0.02498 -0.03837
F20 -0.00040 -0.00004 -0.00027
F21 0.00229 0.00042 0.00006
F22 -0.00018 0.00018 -0.00024
F23 -0.00024 -0.00109 0.00591
F24 -0.00610 0.00610 -0.00223
Cr1 -0.08019 -0.01541 0.00137
Cr2 0.00002 0.00003 0.00017
Cr3 0.00012 0.00005 0.00037
Cr4 0.37046 0.01942 0.00074
Pt1 -0.00105 0.00077 -0.00034
Pt2 0.00239 0.00173 -0.00011
Pt3 0.00413 -0.00200 0.00018
Pt4 0.00019 -0.00006 -0.00021

Cr4 moved by -0.00005 0.01500 -0.00006; energy -83276.745133
Be1 -0.00072 0.01733 0.01946
Be2 0.00374 0.01622 -0.01706
F1 0.00001 -0.00009 0.00001
F2 0.00005 0.00012 0.00004
F3 -0.03747 0.06591 -0.01811
F4 -0.04372 0.07495 0.01264
F5 0.00003 0.00004 -0.00013
F6 -0.00014 -0.00008 -0.00011
F7 0.02078 0.03028 0.02740
F8 0.02176 0.03175 -0.03255
F9 -0.00064 0.00012 0.00064
F10 0.00232 -0.00483 -0.00227
F11 0.00012 -0.00029 -0.00070
F12 0.00007 -0.00001 0.00075
F13 -0.00034 -0.00089 0.00036
F14 -0.00003 -0.00003 0.00012
F15 0.02909 0.03517 -0.03052
F16 0.00023 0.00016 -0.00025
F17 0.00100 0.00046 0.00503
F18 -0.00241 -0.00664 0.00276
F19 0.03235 0.03846 0.03060
F20 0.00008 0.00014 0.00012
F21 0.00167 -0.00384 0.00025
F22 -0.00028 0.00016 -0.00031
F23 0.00016 0.00061 -0.00515
F24 0.00352 -0.00764 -0.00289
Cr1 -0.01379 0.08671 0.00058
Cr2 0.00009 0.00010 0.00011
Cr3 0.00002 0.00018 0.00028
Cr4 -0.01788 -0.37548 0.00839
Pt1 0.00028 -0.00024 -0.00026
Pt2 -0.00175 -0.00167 -0.00002
Pt3 0.00140 0.00283 0.00119
Pt4 0.00042 0.00001 -0.00030

Cr4 moved by 0.00005 -0.01500 0.00006; energy -83276.745134
Be1 -0.00001 -0.01798 -0.01918
Be2 -0.00353 -0.01645 0.01750
F1 0.00000 -0.00004 0.00001
F2 0.00003 0.00008 0.00009
F3 0.04349 -0.07364 0.01788
F4 0.03755 -0.06708 -0.01343
F5 -0.00001 0.00004 -0.00009
F6 -0.00009 -0.00007 -0.00004
F7 -0.02245 -0.03117 -0.02914
F8 -0.01996 -0.03069 0.03055
F9 -0.00031 0.00003 0.00021
F10 -0.00282 0.00490 0.00168
F11 0.00004 0.00015 0.00063
F12 -0.00022 0.00006 -0.00100
F13 -0.00002 -0.00025 0.00010
F14 0.00016 -0.00003 0.00016
F15 -0.03050 -0.03558 0.03227
F16 -0.00014 -0.00025 0.00010
F17 -0.00095 -0.00043 -0.00512
F18 0.00254 0.00707 -0.00298
F19 -0.03083 -0.03804 -0.02908
F20 -0.00033 -0.00005 -0.00017
F21 -0.00111 0.00427 -0.00089
F22 0.00030 0.00005 0.00047
F23 0.00010 -0.00088 0.00546
F24 -0.00332 0.00787 0.00270
Cr1 0.01429 -0.08688 -0.00067
Cr2 -0.00013 -0.00017 0.00006
Cr3 0.00012 0.00008 0.00019
Cr4 0.01770 0.37506 -0.00713
Pt1 -0.00049 0.00079 -0.00011
Pt2 0.00175 0.00181 -0.00025
Pt3 -0.00087 -0.00282 -0.00037
Pt4 0.00003 0.00020 -0.00028

Cr4 moved by -0.00050 -0.00051 0.01498; energy -83276.744444
Be1 0.00454 0.00895 0.02539
Be2 -0.00616 -0.00722 0.02539
F1 0.00400 -0.00428 -0.00792
F2 -0.00398 0.00425 -0.00798
F3 -0.01028 0.00646 0.04762
F4 0.01110 -0.01033 0.04636
F5 0.00377 0.00422 -0.00834
F6 -0.00420 -0.00489 -0.00863
F7 0.04304 0.02490 0.08695
F8 -0.04562 -0.03077 0.09484
F9 0.00653 -0.00028 -0.01317
F10 -0.00217 -0.00406 -0.00851
F11 -0.00087 -0.00049 -0.00182
F12 0.00061 -0.00174 -0.00272
F13 0.00038 0.00103 -0.00178
F14 -0.00078 0.00036 -0.00152
F15 -0.06585 -0.04418 0.10801
F16 0.00664 0.00139 -0.01244
F17 -0.00549 -0.00466 -0.01578
F18 0.00118 0.00093 -0.00536
F19 0.05608 0.03874 0.09958
F20 -0.00797 0.00111 -0.01277
F21 0.00207 0.00357 -0.00643
F22 -0.00857 -0.00094 -0.01536
F23 0.00130 0.00655 -0.01429
F24 0.00189 -0.00094 -0.00610
Cr1 -0.00227 -0.00458 -0.04155
Cr2 0.00161 0.00139 0.02935
Cr3 -0.00056 -0.00038 0.03045
Cr4 0.01367 0.01903 -0.46739
Pt1 0.00282 0.00061 0.00759
Pt2 0.00368 -0.00457 0.02519
Pt3 0.00032 0.00019 0.01725
Pt4 -0.00045 0.00062 0.01600

Cr4 moved by 0.00050 0.00051 -0.01498; energy -83276.744455
Be1 -0.00523 -0.00927 -0.02518
Be2 0.00625 0.00678 -0.02497
F1 -0.00398 0.00414 0.00791
F2 0.00405 -0.00404 0.00811
F3 0.00991 -0.00607 -0.04773
F4 -0.01080 0.00995 -0.04643
F5 -0.00375 -0.00412 0.00810
F6 0.00398 0.00474 0.00844
F7 -0.04720 -0.02809 -0.09052
F8 0.05071 0.03496 -0.09980
F9 -0.00745 0.00042 0.01397
F10 0.00154 0.00427 0.00770
F11 0.00103 0.00035 0.00176
F12 -0.00077 0.00178 0.00248
F13 -0.00073 -0.00215 0.00224
F14 0.00091 -0.00041 0.00180
F15 0.05992 0.03978 -0.10161
F16 -0.00653 -0.00150 0.01225
F17 0.00554 0.00471 0.01562
F18 -0.00103 -0.00046 0.00522
F19 -0.05141 -0.03529 -0.09510
F20 0.00771 -0.00100 0.01267
F21 -0.00143 -0.00322 0.00562
F22 0.00856 0.00114 0.01547
F23 -0.00103 -0.00682 0.01455
F24 -0.00167 0.00111 0.00601
Cr1 0.00280 0.00443 0.04243
Cr2 -0.00166 -0.00145 -0.02911
Cr3 0.00071 0.00063 -0.02990
Cr4 -0.01335 -0.01932 0.46437
Pt1 -0.00305 -0.00007 -0.00795
Pt2 -0.00366 0.00468 -0.02538
Pt3 0.00022 -0.00018 -0.01638
Pt4 0.00090 -0.00042 -0.01655

Pt1 moved by 0.01500 0.00001 0.00003; energy -83276.744450
Be1 -0.00036 -0.00022 0.00229
Be2 0.00005 -0.00012 0.00246
F1 0.00037 -0.00027 -0.00002
F2 -0.00041 0.00004 -0.00201
F3 0.00041 -0.00042 -0.00048
F4 -0.00012 0.00013 -0.00076
F5 0.00035 0.00037 -0.00052
F6 -0.00013 -0.00015 -0.00076
F7 -0.00046 -0.00006 -0.00213
F8 0.00037 0.00026 -0.00011
F9 -0.00460 -0.00123 -0.00115
F10 0.00189 -0.00035 0.00328
F11 0.11224 0.01710 0.08107
F12 0.00725 -0.01974 -0.01146
F13 0.00717 0.01997 -0.01178
F14 0.10409 -0.01680 0.07398
F15 0.00029 0.00043 -0.00151
F16 0.00060 0.00010 -0.00120
F17 -0.00049 -0.00042 -0.00137
F18 0.00011 0.00019 -0.00085
F19 -0.00013 -0.00059 -0.00161
F20 -0.00085 0.00019 -0.00115
F21 -0.00384 0.00129 -0.00151
F22 0.00189 0.00072 0.00370
F23 0.00026 0.00051 -0.00116
F24 0.00009 0.00011 -0.00076
Cr1 -0.00390 0.00054 0.00232
Cr2 -0.00420 -0.00067 0.00224
Cr3 0.00097 -0.00027 0.00309
Cr4 0.00092 0.00042 0.00320
Pt1 -0.46612 0.00128 -0.05759
Pt2 0.00027 -0.00035 0.00202
Pt3 0.12134 0.01546 -0.03858
Pt4 0.12468 -0.01745 -0.04103

Pt1 moved by -0.01500 -0.00001 -0.00003; energy -83276.744453
Be1 -0.00052 -0.00027 -0.00209
Be2 0.00019 -0.00023 -0.00202
F1 -0.00035 0.00017 0.00003
F2 0.00047 0.00013 0.00216
F3 -0.00029 0.00015 0.00039
F4 -0.00007 0.00013 0.00059
F5 -0.00036 -0.00029 0.00028
F6 -0.00008 -0.00001 0.00063
F7 0.00036 -0.00009 0.00196
F8 -0.00023 -0.00013 -0.00003
F9 0.00360 0.00126 0.00179
F10 -0.00219 0.00057 -0.00395
F11 -0.10342 -0.01703 -0.07351
F12 -0.00735 0.02052 0.01139
F13 -0.00760 -0.02039 0.01207
F14 -0.11270 0.01695 -0.08135
F15 -0.00048 -0.00049 0.00149
F16 -0.00050 -0.00020 0.00104
F17 0.00053 0.00045 0.00125
F18 0.00008 0.00025 0.00065
F19 0.00037 0.00049 0.00127
F20 0.00062 -0.00008 0.00109
F21 0.00441 -0.00099 0.00108
F22 -0.00199 -0.00036 -0.00350
F23 0.00002 -0.00077 0.00143
F24 0.00010 0.00012 0.00064
Cr1 0.00440 -0.00071 -0.00201
Cr2 0.00409 0.00059 -0.00204
Cr3 -0.00084 0.00053 -0.00262
Cr4 -0.00094 -0.00037 -0.00280
Pt1 0.46598 0.00357 0.05721
Pt2 -0.00026 0.00047 -0.00229
Pt3 -0.12421 -0.01853 0.04209
Pt4 -0.12081 0.01458 0.03780

Pt1 moved by -0.00005 0.01500 -0.00006; energy -83276.745413
Be1 -0.00045 -0.00023 0.00006
Be2 0.00012 -0.00019 0.00017
F1 0.00018 -0.00021 0.00127
F2 -0.00011 0.00037 -0.00006
F3 -0.00007 0.00003 0.00017
F4 0.00010 -0.00010 0.00011
F5 0.00011 0.00018 -0.00029
F6 -0.00029 -0.00031 -0.00024
F7 0.00012 0.00020 0.00008
F8 -0.00009 -0.00009 -0.00123
F9 0.00646 -0.01202 -0.00665
F10 0.00078 -0.00003 0.00129
F11 0.01833 0.03995 0.01797
F12 -0.00770 0.02927 0.03028
F13 0.00798 0.02932 -0.03140
F14 -0.01934 0.03993 -0.01905
F15 -0.00005 0.00002 -0.00003
F16 -0.00003 -0.00001 -0.00001
F17 0.00004 0.00003 -0.00003
F18 0.00010 0.00022 -0.00008
F19 0.00015 -0.00005 -0.00020
F20 -0.00011 0.00006 0.00005
F21 -0.00674 -0.01174 0.00722
F22 -0.00117 0.00007 -0.00184
F23 0.00013 -0.00015 0.00016
F24 0.00010 0.00011 -0.00004
Cr1 0.00090 0.00144 -0.00045
Cr2 -0.00060 0.00164 0.00059
Cr3 0.00058 -0.00041 -0.00017
Cr4 -0.00052 -0.00049 0.00047
Pt1 0.00074 -0.33902 0.00322
Pt2 -0.00002 0.00007 -0.00018
Pt3 0.02706 0.11100 -0.04934
Pt4 -0.02668 0.11111 0.04828

Pt1 moved by 0.00005 -0.01500 0.00006; energy -83276.745430
Be1 -0.00044 -0.00027 0.00015
Be2 0.00012 -0.00016 0.00028
F1 -0.00017 0.00007 -0.00123
F2 0.00019 -0.00017 0.00019
F3 0.00017 -0.00030 -0.00026
F4 -0.00028 0.00038 -0.00028
F5 -0.00008 -0.00010 0.00007
F6 0.00007 0.00018 0.00008
F7 -0.00023 -0.00035 -0.00025
F8 0.00024 0.00021 0.00107
F9 -0.00707 0.01209 0.00711
F10 -0.00113 0.00016 -0.00194
F11 -0.01825 -0.04000 -0.01789
F12 0.00583 -0.02571 -0.02786
F13 -0.00663 -0.02691 0.02910
F14 0.01953 -0.03989 0.01918
F15 -0.00014 -0.00007 0.00001
F16 0.00012 -0.00009 -0.00015
F17 0.00001 0.00001 -0.00009
F18 0.00009 0.00022 -0.00013
F19 0.00010 -0.00006 -0.00015
F20 -0.00013 0.00005 -0.00011
F21 0.00691 0.01209 -0.00748
F22 0.00110 0.00017 0.00203
F23 0.00014 -0.00012 0.00011
F24 0.00009 0.00011 -0.00008
Cr1 -0.00042 -0.00163 0.00076
Cr2 0.00052 -0.00173 -0.00040
Cr3 -0.00043 0.00067 0.00061
Cr4 0.00049 0.00054 -0.00006
Pt1 -0.00096 0.33453 -0.00351
Pt2 0.00003 0.00005 -0.00008
Pt3 -0.02895 -0.11202 0.05182
Pt4 0.02958 -0.11195 -0.05052

Pt1 moved by -0.00050 -0.00051 0.01498; energy -83276.744750
Be1 -0.00024 -0.00017 0.00565
Be2 -0.00004 -0.00002 0.00585
F1 0.00058 -0.00057 -0.00233
F2 -0.00074 0.00053 -0.00226
F3 0.00084 -0.00073 -0.00155
F4 -0.00058 0.00041 -0.00176
F5 0.00077 0.00071 -0.00148
F6 -0.00059 -0.00052 -0.00177
F7 -0.00078 -0.00055 -0.00241
F8 0.00062 0.00054 -0.00227
F9 -0.00851 0.00790 -0.00162
F10 0.00748 0.00304 0.01778
F11 0.07958 0.01405 0.11396
F12 -0.00753 0.02573 0.03915
F13 -0.00765 -0.02603 0.04168
F14 0.07533 -0.01599 0.11222
F15 0.00099 0.00121 -0.00377
F16 0.00155 0.00024 -0.00287
F17 -0.00126 -0.00109 -0.00336
F18 0.00014 0.00014 -0.00201
F19 -0.00040 -0.00133 -0.00383
F20 -0.00187 0.00031 -0.00291
F21 -0.00735 -0.00679 -0.00265
F22 0.00764 -0.00287 0.01786
F23 0.00044 0.00149 -0.00314
F24 0.00010 0.00009 -0.00181
Cr1 -0.00089 0.00039 0.00753
Cr2 -0.00100 -0.00052 0.00729
Cr3 0.00006 0.00016 0.00760
Cr4 0.00011 0.00000 0.00786
Pt1 -0.04082 0.01159 -0.42749
Pt2 0.00074 -0.00098 0.00531
Pt3 -0.05059 -0.05040 0.04370
Pt4 -0.04610 0.04001 0.03799

Pt1 moved by 0.00050 0.00051 -0.01498; energy -83276.744754
Be1 -0.00065 -0.00032 -0.00546
Be2 0.00028 -0.00033 -0.00542
F1 -0.00058 0.00043 0.00236
F2 0.00084 -0.00033 0.00242
F3 -0.00072 0.00047 0.00147
F4 0.00040 -0.00015 0.00158
F5 -0.00075 -0.00064 0.00126
F6 0.00037 0.00038 0.00162
F7 0.00068 0.00040 0.00223
F8 -0.00047 -0.00042 0.00213
F9 0.00771 -0.00787 0.00234
F10 -0.00790 -0.00301 -0.01797
F11 -0.07363 -0.01356 -0.11081
F12 0.00675 -0.02332 -0.03836
F13 0.00805 0.02765 -0.04264
F14 -0.08108 0.01648 -0.11525
F15 -0.00118 -0.00127 0.00375
F16 -0.00146 -0.00035 0.00272
F17 0.00131 0.00113 0.00324
F18 0.00005 0.00030 0.00181
F19 0.00065 0.00122 0.00349
F20 0.00164 -0.00021 0.00285
F21 0.00764 0.00710 0.00218
F22 -0.00766 0.00300 -0.01814
F23 -0.00016 -0.00176 0.00341
F24 0.00009 0.00013 0.00169
Cr1 0.00136 -0.00060 -0.00721
Cr2 0.00096 0.00045 -0.00714
Cr3 0.00008 0.00011 -0.00715
Cr4 -0.00013 0.00006 -0.00746
Pt1 0.04085 -0.01407 0.42740
Pt2 -0.00073 0.00111 -0.00558
Pt3 0.04928 0.04883 -0.04208
Pt4 0.04813 -0.04105 -0.03919

Pt2 moved by 0.01500 0.00001 0.00003; energy -83276.744894
Be1 -0.01096 0.00735 -0.01281
Be2 0.00893 0.01347 0.01919
F1 -0.00099 0.00035 -0.00192
F2 -0.00205 0.00219 0.00037
F3 0.00049 -0.00061 -0.00092
F4 -0.00055 0.00055 -0.00100
F5 0.00072 0.00014 -0.00185
F6 -0.00112 -0.00202 -0.00138
F7 -0.00033 -0.00039 -0.00098
F8 0.00063 0.00061 -0.00088
F9 0.00028 0.00003 -0.00097
F10 -0.00115 0.00011 -0.00200
F11 0.00001 -0.00012 -0.00020
F12 -0.00001 -0.00017 -0.00034
F13 -0.00012 -0.00038 -0.00002
F14 0.00000 0.00001 0.00000
F15 0.00138 0.00119 -0.00757
F16 0.06128 0.05070 -0.03409
F17 0.12791 0.02207 0.07533
F18 -0.00503 -0.00627 -0.00040
F19 0.00113 0.00041 0.00292
F20 0.10985 0.04924 0.07009
F21 0.00102 0.00023 -0.00178
F22 -0.00088 -0.00003 -0.00156
F23 0.08202 0.05198 -0.04289
F24 0.00472 -0.00487 -0.00166
Cr1 0.00053 -0.00006 0.00333
Cr2 -0.00306 0.00176 0.00277
Cr3 0.03383 -0.01828 -0.00021
Cr4 -0.00240 -0.00171 0.00377
Pt1 0.00015 0.00025 0.00057
Pt2 -0.40666 -0.16796 -0.06631
Pt3 0.00022 0.00002 0.00212
Pt4 0.00021 0.00018 0.00141

Pt2 moved by -0.01500 -0.00001 -0.00003; energy -83276.744888
Be1 0.01024 -0.00790 0.01306
Be2 -0.00884 -0.01383 -0.01875
F1 0.00094 -0.00043 0.00194
F2 0.00218 -0.00203 -0.00017
F3 -0.00039 0.00034 0.00080
F4 0.00036 -0.00027 0.00085
F5 -0.00075 -0.00010 0.00165
F6 0.00100 0.00192 0.00120
F7 0.00022 0.00025 0.00082
F8 -0.00047 -0.00050 0.00074
F9 -0.00126 0.00012 0.00184
F10 0.00073 -0.00006 0.00136
F11 0.00014 -0.00002 0.00013
F12 -0.00015 0.00022 0.00010
F13 -0.00024 -0.00076 0.00049
F14 0.00013 -0.00006 0.00028
F15 -0.00156 -0.00126 0.00759
F16 -0.06297 -0.05366 0.03697
F17 -0.13483 -0.02479 -0.08353
F18 0.00514 0.00675 0.00014
F19 -0.00090 -0.00052 -0.00328
F20 -0.10373 -0.04618 -0.06304
F21 -0.00050 0.00020 0.00114
F22 0.00090 0.00021 0.00177
F23 -0.08064 -0.04916 0.04014
F24 -0.00454 0.00512 0.00155
Cr1 -0.00011 -0.00009 -0.00301
Cr2 0.00302 -0.00179 -0.00258
Cr3 -0.03357 0.01846 0.00076
Cr4 0.00238 0.00177 -0.00341
Pt1 -0.00039 0.00030 -0.00094
Pt2 0.40788 0.16773 0.06686
Pt3 0.00035 -0.00001 -0.00129
Pt4 0.00024 0.00002 -0.00204

Pt2 moved by -0.00005 0.01500 -0.00006; energy -83276.745910
Be1 -0.00600 0.01561 -0.01878
Be2 0.00412 0.01114 0.00882
F1 -0.00195 0.00233 0.00174
F2 -0.00130 0.00145 0.00097
F3 -0.00053 0.00045 0.00116
F4 0.00054 -0.00053 0.00124
F5 -0.00041 -0.00139 0.00255
F6 0.00068 0.00150 0.00149
F7 0.00068 0.00069 0.00113
F8 -0.00041 -0.00045 0.00117
F9 -0.00161 0.00009 0.00249
F10 0.00113 -0.00012 0.00206
F11 0.00018 -0.00001 0.00020
F12 -0.00017 0.00030 0.00020
F13 -0.00028 -0.00085 0.00055
F14 0.00016 -0.00009 0.00038
F15 0.00018 -0.00033 -0.00155
F16 0.04296 0.10188 -0.05603
F17 0.02506 0.03234 0.01234
F18 -0.00166 -0.00478 0.00181
F19 0.00157 0.00154 0.00708
F20 0.02888 0.05097 0.01355
F21 -0.00080 0.00019 0.00176
F22 0.00122 0.00016 0.00247
F23 0.05892 0.08767 -0.06457
F24 0.00385 -0.00604 0.00138
Cr1 0.00005 0.00025 -0.00436
Cr2 0.00049 0.00194 -0.00414
Cr3 0.01246 -0.02259 -0.00564
Cr4 -0.00165 -0.00173 -0.00466
Pt1 -0.00053 0.00027 -0.00127
Pt2 -0.16650 -0.27198 0.09943
Pt3 0.00038 0.00000 -0.00207
Pt4 0.00030 0.00011 -0.00276

Pt2 moved by 0.00005 -0.01500 0.00006; energy -83276.745910
Be1 0.00526 -0.01613 0.01893
Be2 -0.00394 -0.01135 -0.00839
F1 0.00194 -0.00242 -0.00171
F2 0.00137 -0.00129 -0.00081
F3 0.00063 -0.00072 -0.00126
F4 -0.00073 0.00081 -0.00141
F5 0.00035 0.00144 -0.00277
F6 -0.00085 -0.00167 -0.00166
F7 -0.00080 -0.00083 -0.00130
F8 0.00058 0.00057 -0.00132
F9 0.00066 0.00006 -0.00163
F10 -0.00157 0.00017 -0.00270
F11 -0.00002 -0.00014 -0.00027
F12 0.00001 -0.00025 -0.00044
F13 -0.00008 -0.00029 -0.00009
F14 -0.00004 0.00004 -0.00010
F15 -0.00036 0.00025 0.00151
F16 -0.04660 -0.10459 0.06071
F17 -0.02537 -0.03206 -0.01269
F18 0.00177 0.00526 -0.00202
F19 -0.00134 -0.00163 -0.00741
F20 -0.02815 -0.05134 -0.01299
F21 0.00132 0.00025 -0.00240
F22 -0.00120 0.00004 -0.00231
F23 -0.05495 -0.08485 0.05969
F24 -0.00366 0.00628 -0.00149
Cr1 0.00039 -0.00040 0.00469
Cr2 -0.00052 -0.00200 0.00433
Cr3 -0.01231 0.02295 0.00613
Cr4 0.00163 0.00178 0.00506
Pt1 0.00030 0.00027 0.00090
Pt2 0.16593 0.27166 -0.09970
Pt3 0.00018 0.00001 0.00290
Pt4 0.00015 0.00010 0.00217

Pt2 moved by -0.00050 -0.00051 0.01498; energy -83276.744146
Be1 -0.00088 -0.00847 0.02280
Be2 0.00179 0.00264 0.01922
F1 0.00209 -0.00254 -0.00572
F2 -0.00167 0.00253 -0.00563
F3 0.00302 -0.00318 -0.00693
F4 -0.00326 0.00331 -0.00659
F5 0.00213 0.00423 -0.00688
F6 -0.00325 -0.00180 -0.00081
F7 -0.00310 -0.00327 -0.00632
F8 0.00307 0.00313 -0.00623
F9 0.00498 -0.00018 -0.01019
F10 -0.00707 0.00074 -0.01251
F11 -0.00043 -0.00040 -0.00124
F12 0.00041 -0.00140 -0.00176
F13 0.00031 0.00087 -0.00142
F14 -0.00045 0.00031 -0.00106
F15 0.00288 0.00384 -0.01229
F16 -0.05787 -0.08003 0.11762
F17 0.09057 0.01711 0.11333
F18 -0.00276 0.00217 -0.00260
F19 -0.00133 -0.00379 -0.01314
F20 0.08009 0.02649 0.10752
F21 0.00572 0.00036 -0.01099
F22 -0.00670 -0.00064 -0.01210
F23 -0.05983 -0.07495 0.11803
F24 -0.00161 0.00163 -0.00504
Cr1 0.00126 -0.00084 0.02347
Cr2 0.00126 0.00143 0.02452
Cr3 -0.00509 -0.00174 0.03189
Cr4 0.00006 0.00035 0.02550
Pt1 0.00203 0.00026 0.00533
Pt2 -0.04576 0.11161 -0.50500
Pt3 -0.00021 0.00003 0.01306
Pt4 -0.00036 0.00019 0.01230

Pt2 moved by 0.00050 0.00051 -0.01498; energy -83276.744148
Be1 0.00021 0.00826 -0.02273
Be2 -0.00177 -0.00299 -0.01886
F1 -0.00215 0.00246 0.00577
F2 0.00185 -0.00241 0.00584
F3 -0.00293 0.00289 0.00685
F4 0.00309 -0.00303 0.00645
F5 -0.00220 -0.00418 0.00664
F6 0.00303 0.00189 0.00107
F7 0.00297 0.00315 0.00617
F8 -0.00289 -0.00303 0.00608
F9 -0.00596 0.00033 0.01108
F10 0.00664 -0.00068 0.01190
F11 0.00059 0.00026 0.00117
F12 -0.00057 0.00146 0.00151
F13 -0.00067 -0.00200 0.00189
F14 0.00057 -0.00036 0.00135
F15 -0.00304 -0.00390 0.01233
F16 0.05332 0.07396 -0.11259
F17 -0.09706 -0.01873 -0.11779
F18 0.00308 -0.00188 0.00214
F19 0.00156 0.00366 0.01285
F20 -0.07453 -0.02475 -0.10354
F21 -0.00521 0.00009 0.01038
F22 0.00676 0.00085 0.01231
F23 0.06460 0.08116 -0.12338
F24 0.00184 -0.00147 0.00493
Cr1 -0.00082 0.00070 -0.02321
Cr2 -0.00136 -0.00150 -0.02433
Cr3 0.00526 0.00202 -0.03127
Cr4 -0.00008 -0.00030 -0.02518
Pt1 -0.00227 0.00029 -0.00571
Pt2 0.04657 -0.11224 0.50514
Pt3 0.00076 -0.00002 -0.01226
Pt4 0.00082 0.00002 -0.01292

Pt3 moved by 0.01500 0.00001 0.00003; energy -83276.744855
Be1 -0.00050 -0.00029 -0.00030
Be2 0.00020 -0.00020 -0.00024
F1 -0.00021 0.00011 0.00035
F2 0.00008 0.00005 -0.00006
F3 -0.00215 0.00174 -0.00143
F4 -0.00159 0.00132 0.00077
F5 -0.00025 -0.00037 0.00022
F6 -0.00019 -0.00025 0.00000
F7 0.00095 0.00013 0.00231
F8 -0.00073 -0.00078 -0.00156
F9 -0.00977 0.00370 0.01131
F10 0.01835 0.01555 0.02447
F11 0.06221 -0.04539 -0.01107
F12 0.09817 -0.10102 0.01823
F13 -0.00930 -0.01550 0.00560
F14 -0.00770 -0.00230 -0.00160
F15 -0.00009 -0.00010 0.00033
F16 -0.00008 -0.00007 0.00013
F17 0.00012 0.00011 0.00021
F18 0.00007 0.00025 -0.00002
F19 0.00029 0.00012 0.00012
F20 0.00000 0.00004 0.00018
F21 0.03881 0.03279 -0.02024
F22 -0.01131 0.00229 -0.00252
F23 0.00012 -0.00026 0.00039
F24 0.00012 0.00012 0.00011
Cr1 0.03754 -0.01868 -0.00450
Cr2 0.00170 0.00368 -0.00117
Cr3 0.00012 -0.00008 -0.00018
Cr4 -0.00386 0.00115 0.00026
Pt1 0.12437 0.03051 -0.04632
Pt2 -0.00006 0.00014 -0.00055
Pt3 -0.41259 0.09884 -0.01881
Pt4 0.07719 -0.00738 0.04574

Pt3 moved by -0.01500 -0.00001 -0.00003; energy -83276.744846
Be1 -0.00039 -0.00021 0.00056
Be2 0.00004 -0.00015 0.00074
F1 0.00023 -0.00025 -0.00035
F2 -0.00001 0.00016 0.00020
F3 0.00225 -0.00199 0.00134
F4 0.00143 -0.00109 -0.00095
F5 0.00027 0.00045 -0.00048
F6 -0.00004 0.00009 -0.00016
F7 -0.00102 -0.00027 -0.00251
F8 0.00085 0.00090 0.00138
F9 0.00883 -0.00355 -0.01060
F10 -0.01705 -0.01479 -0.02283
F11 -0.06636 0.05026 0.01107
F12 -0.09684 0.09456 -0.01847
F13 0.00880 0.01432 -0.00513
F14 0.00768 0.00212 0.00197
F15 -0.00008 0.00004 -0.00038
F16 0.00018 -0.00003 -0.00031
F17 -0.00009 -0.00008 -0.00035
F18 0.00012 0.00019 -0.00020
F19 -0.00005 -0.00023 -0.00050
F20 -0.00025 0.00006 -0.00026
F21 -0.04026 -0.03376 0.02252
F22 0.01113 -0.00198 0.00235
F23 0.00016 0.00001 -0.00015
F24 0.00007 0.00010 -0.00025
Cr1 -0.03726 0.01863 0.00502
Cr2 -0.00173 -0.00373 0.00145
Cr3 0.00002 0.00033 0.00070
Cr4 0.00385 -0.00110 0.00025
Pt1 -0.12118 -0.02587 0.04349
Pt2 0.00008 -0.00003 0.00034
Pt3 0.41318 -0.10073 0.01915
Pt4 -0.07655 0.00757 -0.04853

Pt3 moved by -0.00005 0.01500 -0.00006; energy -83276.743985
Be1 -0.00045 -0.00027 0.00005
Be2 0.00011 -0.00020 0.00022
F1 0.00013 -0.00019 0.00032
F2 -0.00003 0.00029 0.00047
F3 -0.00155 0.00168 0.00020
F4 -0.00160 0.00176 -0.00042
F5 -0.00005 0.00003 -0.00037
F6 -0.00059 -0.00067 -0.00023
F7 0.00021 0.00020 -0.00312
F8 0.00010 -0.00069 0.00310
F9 0.00046 0.00086 0.00188
F10 -0.00008 0.03255 0.00879
F11 -0.05651 0.12814 0.02104
F12 -0.10401 0.19498 -0.01747
F13 0.00661 -0.00354 -0.00034
F14 0.00628 0.00661 -0.00718
F15 -0.00028 -0.00015 0.00000
F16 0.00001 -0.00004 -0.00002
F17 0.00003 0.00003 -0.00005
F18 0.00010 0.00022 -0.00010
F19 -0.00004 -0.00016 -0.00016
F20 -0.00009 0.00003 0.00003
F21 0.02218 0.05104 -0.01911
F22 -0.01002 -0.00585 -0.01322
F23 0.00013 -0.00015 0.00016
F24 0.00009 0.00012 -0.00005
Cr1 0.01126 -0.02288 -0.00613
Cr2 0.00235 0.00265 -0.00091
Cr3 -0.00009 0.00002 -0.00023
Cr4 0.00200 0.00283 0.00048
Pt1 0.01798 0.11291 -0.04630
Pt2 0.00001 0.00007 -0.00017
Pt3 0.09814 -0.52686 0.06003
Pt4 0.00719 0.02458 0.01891

Pt3 moved by 0.00005 -0.01500 0.00006; energy -83276.743954
Be1 -0.00044 -0.00022 0.00012
Be2 0.00014 -0.00016 0.00020
F1 -0.00013 0.00006 -0.00029
F2 0.00011 -0.00010 -0.00032
F3 0.00165 -0.00194 -0.00026
F4 0.00142 -0.00151 0.00027
F5 0.00007 0.00005 0.00016
F6 0.00039 0.00054 0.00010
F7 -0.00028 -0.00031 0.00295
F8 0.00001 0.00079 -0.00329
F9 -0.00120 -0.00077 -0.00135
F10 0.00057 -0.03209 -0.00842
F11 0.04980 -0.12070 -0.02044
F12 0.11524 -0.21142 0.01761
F13 -0.00683 0.00274 0.00060
F14 -0.00634 -0.00665 0.00702
F15 0.00009 0.00008 -0.00001
F16 0.00007 -0.00007 -0.00012
F17 0.00003 0.00002 -0.00004
F18 0.00009 0.00022 -0.00009
F19 0.00029 0.00006 -0.00017
F20 -0.00014 0.00007 -0.00007
F21 -0.02289 -0.05109 0.02007
F22 0.01009 0.00608 0.01350
F23 0.00014 -0.00013 0.00013
F24 0.00010 0.00010 -0.00007
Cr1 -0.01087 0.02286 0.00648
Cr2 -0.00250 -0.00282 0.00110
Cr3 0.00024 0.00024 0.00065
Cr4 -0.00202 -0.00282 -0.00009
Pt1 -0.01557 -0.11008 0.04439
Pt2 0.00000 0.00006 -0.00013
Pt3 -0.10496 0.53290 -0.06074
Pt4 -0.00634 -0.02403 -0.01930

Pt3 moved by -0.00050 -0.00051 0.01498; energy -83276.744487
Be1 0.00004 -0.00013 0.01302
Be2 -0.00023 0.00020 0.01334
F1 0.00190 -0.00217 -0.00429
F2 -0.00193 0.00214 -0.00414
F3 0.00142 -0.00153 -0.00435
F4 -0.00166 0.00200 -0.00418
F5 0.00193 0.00206 -0.00426
F6 -0.00210 -0.00227 -0.00448
F7 -0.00131 -0.00351 -0.00465
F8 0.00134 0.00314 -0.00393
F9 -0.00084 0.00181 -0.00362
F10 0.05206 0.03073 0.11139
F11 -0.00405 0.02011 0.04820
F12 0.01040 -0.00696 0.04865
F13 -0.00447 -0.00143 -0.00754
F14 0.00110 -0.01011 0.01641
F15 0.00235 0.00277 -0.00862
F16 0.00345 0.00069 -0.00644
F17 -0.00297 -0.00256 -0.00774
F18 0.00019 0.00004 -0.00457
F19 -0.00106 -0.00297 -0.00854
F20 -0.00413 0.00060 -0.00655
F21 -0.04606 -0.03287 0.06481
F22 -0.00331 0.00550 -0.01194
F23 0.00083 0.00364 -0.00748
F24 0.00011 0.00008 -0.00415
Cr1 0.00271 -0.00474 0.02351
Cr2 0.00081 0.00008 0.01586
Cr3 -0.00030 -0.00006 0.01591
Cr4 0.00026 0.00075 0.01712
Pt1 -0.04423 -0.05431 0.04261
Pt2 0.00171 -0.00236 0.01256
Pt3 -0.00625 0.07108 -0.46012
Pt4 0.04232 -0.01945 0.12827

Pt3 moved by 0.00050 0.00051 -0.01498; energy -83276.744472
Be1 -0.00093 -0.00036 -0.01274
Be2 0.00046 -0.00056 -0.01281
F1 -0.00188 0.00201 0.00430
F2 0.00200 -0.00190 0.00424
F3 -0.00136 0.00128 0.00426
F4 0.00152 -0.00174 0.00402
F5 -0.00188 -0.00197 0.00401
F6 0.00185 0.00211 0.00426
F7 0.00123 0.00336 0.00445
F8 -0.00121 -0.00300 0.00371
F9 -0.00011 -0.00168 0.00450
F10 -0.04808 -0.02798 -0.10643
F11 0.00406 -0.02012 -0.04855
F12 -0.01145 0.00820 -0.04920
F13 0.00418 0.00046 0.00802
F14 -0.00094 0.01052 -0.01666
F15 -0.00252 -0.00281 0.00853
F16 -0.00333 -0.00078 0.00623
F17 0.00300 0.00258 0.00757
F18 0.00000 0.00039 0.00434
F19 0.00130 0.00284 0.00813
F20 0.00386 -0.00049 0.00644
F21 0.04284 0.03079 -0.06196
F22 0.00281 -0.00527 0.01166
F23 -0.00055 -0.00388 0.00771
F24 0.00008 0.00015 0.00400
Cr1 -0.00224 0.00450 -0.02314
Cr2 -0.00073 -0.00003 -0.01559
Cr3 0.00044 0.00030 -0.01533
Cr4 -0.00028 -0.00069 -0.01654
Pt1 0.04578 0.05608 -0.04309
Pt2 -0.00169 0.00247 -0.01272
Pt3 0.00921 -0.07479 0.46138
Pt4 -0.04545 0.01999 -0.13685

Pt4 moved by 0.01500 0.00001 0.00003; energy -83276.744848
Be1 -0.00047 -0.00025 -0.00051
Be2 0.00013 -0.00020 -0.00039
F1 -0.00096 0.00087 -0.00142
F2 0.00114 -0.00015 0.00261
F3 -0.00025 0.00031 0.00036
F4 -0.00015 0.00031 0.00004
F5 -0.00222 -0.00184 -0.00134
F6 -0.00165 -0.00125 0.00088
F7 0.00001 0.00000 -0.00017
F8 -0.00015 -0.00013 0.00031
F9 0.04260 -0.03537 -0.02339
F10 -0.01141 -0.00203 -0.00259
F11 -0.00763 0.00200 -0.00202
F12 -0.00931 0.01538 0.00515
F13 0.09510 0.09387 0.01803
F14 0.06636 0.05064 -0.01142
F15 -0.00022 -0.00017 0.00039
F16 -0.00003 -0.00012 0.00027
F17 0.00016 0.00015 0.00031
F18 0.00009 0.00023 0.00011
F19 0.00016 0.00007 0.00021
F20 0.00019 -0.00003 0.00026
F21 -0.00888 -0.00321 0.01095
F22 0.01711 -0.01459 0.02257
F23 0.00010 -0.00031 0.00050
F24 0.00009 0.00011 0.00013
Cr1 0.00198 -0.00386 -0.00125
Cr2 0.03737 0.01865 -0.00540
Cr3 -0.00386 -0.00110 0.00021
Cr4 0.00003 0.00023 -0.00047
Pt1 0.12093 -0.02542 -0.04293
Pt2 0.00000 0.00014 -0.00073
Pt3 0.07706 0.00728 0.04850
Pt4 -0.41342 -0.10021 -0.01761

Pt4 moved by -0.01500 -0.00001 -0.00003; energy -83276.744843
Be1 -0.00043 -0.00024 0.00066
Be2 0.00011 -0.00016 0.00079
F1 0.00101 -0.00099 0.00147
F2 -0.00111 0.00034 -0.00241
F3 0.00037 -0.00055 -0.00043
F4 -0.00003 -0.00006 -0.00021
F5 0.00222 0.00195 0.00109
F6 0.00141 0.00104 -0.00099
F7 -0.00009 -0.00015 0.00001
F8 0.00028 0.00026 -0.00045
F9 -0.04146 0.03401 0.02122
F10 0.01115 0.00222 0.00225
F11 0.00793 -0.00227 0.00186
F12 0.00928 -0.01536 -0.00539
F13 -0.09678 -0.10135 -0.01751
F14 -0.06197 -0.04568 0.01160
F15 0.00002 0.00009 -0.00038
F16 0.00011 0.00000 -0.00039
F17 -0.00010 -0.00010 -0.00039
F18 0.00010 0.00021 -0.00030
F19 0.00008 -0.00016 -0.00052
F20 -0.00039 0.00014 -0.00029
F21 0.00939 0.00364 -0.01147
F22 -0.01877 0.01546 -0.02466
F23 0.00017 0.00003 -0.00020
F24 0.00010 0.00011 -0.00024
Cr1 -0.00155 0.00370 0.00152
Cr2 -0.03727 -0.01861 0.00536
Cr3 0.00398 0.00137 0.00015
Cr4 -0.00005 -0.00018 0.00081
Pt1 -0.12458 0.03002 0.04499
Pt2 0.00000 -0.00001 0.00041
Pt3 -0.07666 -0.00727 -0.04550
Pt4 0.41354 0.09850 0.01767

Pt4 moved by -0.00005 0.01500 -0.00006; energy -83276.743972
Be1 -0.00045 -0.00023 0.00015
Be2 0.00011 -0.00019 0.00027
F1 -0.00004 -0.00086 -0.00327
F2 -0.00029 0.00048 0.00315
F3 0.00013 -0.00013 0.00022
F4 0.00040 -0.00049 0.00007
F5 0.00157 0.00186 -0.00043
F6 0.00140 0.00154 0.00022
F7 0.00003 0.00010 -0.00049
F8 -0.00007 -0.00005 -0.00039
F9 -0.02398 0.05219 0.01940
F10 0.01011 -0.00578 0.01323
F11 -0.00618 0.00657 0.00727
F12 -0.00665 -0.00325 0.00031
F13 0.10203 0.19520 0.01639
F14 0.05664 0.12927 -0.02172
F15 -0.00006 0.00000 -0.00010
F16 0.00022 -0.00018 -0.00006
F17 0.00001 0.00001 -0.00008
F18 0.00010 0.00021 -0.00011
F19 0.00010 -0.00009 -0.00025
F20 0.00005 -0.00005 -0.00006
F21 -0.00052 0.00099 -0.00191
F22 -0.00037 0.03268 -0.00958
F23 0.00013 -0.00013 0.00011
F24 0.00010 0.00011 -0.00007
Cr1 -0.00223 0.00267 0.00120
Cr2 -0.01105 -0.02298 0.00688
Cr3 -0.00195 0.00303 -0.00013
Cr4 0.00014 -0.00007 0.00069
Pt1 -0.01784 0.11297 0.04440
Pt2 0.00007 0.00007 -0.00008
Pt3 -0.00781 0.02429 -0.01961
Pt4 -0.09384 -0.52982 -0.05551

Pt4 moved by 0.00005 -0.01500 0.00006; energy -83276.743938
Be1 -0.00044 -0.00026 0.00009
Be2 0.00013 -0.00017 0.00021
F1 0.00010 0.00072 0.00332
F2 0.00032 -0.00025 -0.00301
F3 -0.00001 -0.00012 -0.00033
F4 -0.00060 0.00076 -0.00027
F5 -0.00157 -0.00176 0.00016
F6 -0.00162 -0.00172 -0.00037
F7 -0.00013 -0.00027 0.00031
F8 0.00021 0.00019 0.00023
F9 0.02429 -0.05252 -0.02016
F10 -0.01060 0.00589 -0.01400
F11 0.00652 -0.00670 -0.00690
F12 0.00633 0.00365 -0.00036
F13 -0.11366 -0.21301 -0.01618
F14 -0.04967 -0.12171 0.02129
F15 -0.00011 -0.00006 0.00005
F16 -0.00013 0.00008 -0.00009
F17 0.00003 0.00002 -0.00004
F18 0.00009 0.00022 -0.00011
F19 0.00014 -0.00002 -0.00012
F20 -0.00027 0.00016 0.00000
F21 0.00081 -0.00062 0.00157
F22 -0.00052 -0.03210 0.00873
F23 0.00014 -0.00014 0.00015
F24 0.00010 0.00011 -0.00006
Cr1 0.00278 -0.00295 -0.00086
Cr2 0.01105 0.02305 -0.00676
Cr3 0.00208 -0.00281 0.00060
Cr4 -0.00017 0.00013 -0.00024
Pt1 0.01498 -0.11014 -0.04325
Pt2 -0.00006 0.00005 -0.00017
Pt3 0.00798 -0.02392 0.02021
Pt4 0.10151 0.53622 0.05652

Pt4 moved by -0.00050 -0.00051 0.01498; energy -83276.744524
Be1 0.00003 -0.00013 0.01288
Be2 -0.00021 0.00021 0.01319
F1 0.00136 -0.00327 -0.00350
F2 -0.00127 0.00358 -0.00474
F3 0.00195 -0.00195 -0.00450
F4 -0.00207 0.00194 -0.00433
F5 0.00127 0.00146 -0.00408
F6 -0.00185 -0.00251 -0.00430
F7 -0.00192 -0.00206 -0.00417
F8 0.00187 0.00202 -0.00427
F9 -0.04330 0.02791 0.06224
F10 -0.00380 -0.00492 -0.01281
F11 0.00144 0.01030 0.01635
F12 -0.00381 0.00090 -0.00798
F13 0.00325 -0.00701 0.04789
F14 -0.00766 -0.02889 0.05033
F15 0.00235 0.00275 -0.00850
F16 0.00338 0.00072 -0.00640
F17 -0.00294 -0.00253 -0.00765
F18 0.00018 0.00005 -0.00453
F19 -0.00102 -0.00290 -0.00842
F20 -0.00414 0.00063 -0.00650
F21 -0.00009 -0.00171 -0.00425
F22 0.04762 -0.02962 0.10703
F23 0.00082 0.00360 -0.00740
F24 0.00011 0.00008 -0.00410
Cr1 0.00096 -0.00006 0.01600
Cr2 0.00356 0.00693 0.02253
Cr3 0.00028 -0.00099 0.01630
Cr4 -0.00014 0.00007 0.01643
Pt1 -0.04383 0.04724 0.03869
Pt2 0.00167 -0.00234 0.01243
Pt3 0.04657 0.01895 0.13831
Pt4 -0.00061 -0.03844 -0.45803

Pt4 moved by 0.00050 0.00051 -0.01498; energy -83276.744531
Be1 -0.00093 -0.00036 -0.01278
Be2 0.00045 -0.00058 -0.01284
F1 -0.00132 0.00316 0.00358
F2 0.00131 -0.00339 0.00492
F3 -0.00184 0.00169 0.00445
F4 0.00191 -0.00170 0.00420
F5 -0.00121 -0.00135 0.00385
F6 0.00160 0.00236 0.00416
F7 0.00184 0.00193 0.00403
F8 -0.00174 -0.00190 0.00414
F9 0.04581 -0.03009 -0.06458
F10 0.00390 0.00508 0.01266
F11 -0.00131 -0.01001 -0.01595
F12 0.00361 -0.00075 0.00773
F13 -0.00269 0.00716 -0.04735
F14 0.00805 0.02913 -0.04970
F15 -0.00255 -0.00283 0.00853
F16 -0.00332 -0.00082 0.00630
F17 0.00301 0.00259 0.00760
F18 0.00001 0.00039 0.00435
F19 0.00127 0.00281 0.00813
F20 0.00394 -0.00053 0.00651
F21 0.00057 0.00211 0.00354
F22 -0.05224 0.03253 -0.11286
F23 -0.00055 -0.00390 0.00773
F24 0.00008 0.00015 0.00401
Cr1 -0.00063 0.00002 -0.01578
Cr2 -0.00361 -0.00711 -0.02240
Cr3 -0.00014 0.00126 -0.01601
Cr4 0.00013 -0.00003 -0.01615
Pt1 0.04215 -0.04578 -0.03922
Pt2 -0.00168 0.00248 -0.01280
Pt3 -0.04248 -0.01855 -0.12947
Pt4 -0.00140 0.03479 0.45761
```

The force constants are Φ(iα, jβ) = −ΔF(jβ)/Δu(iα), with the forces at rest taken off. In the first cell the force on Be1 changes by -0.26426 eV/Å along its shift, so its spring that way is 0.26426/0.015 = 17.617 eV/Å² from this one sense. The two senses are averaged, and symmetry supplies the other atoms.

An exact Φ is symmetric, and each row sums to zero over the atoms, since moving the whole crystal costs nothing. The raw one is asymmetric by 0.00095 eV/Å² in root mean square and 0.011 at most, and its sums miss zero by up to 0.006. Both faults were taken out. That repair, weighted by the masses and applied to a mode's eigenvector, measures the mode's noise, which is taken as no less than the root-mean-square asymmetry divided by the mode's mean mass, weighted by the squared displacements. For the lowest mode its size is 8.05e-05 eV/Å²/amu, which is worth 521.47 × √8.05e-05 = 4.7 cm⁻¹. A mode whose frequency is under its own noise can't be told from zero.

Each site's own block of Φ gives the springs that hold it when all other atoms stand still, and the frequencies at which it would rattle alone:

| Site | Atoms | Principal springs (eV/Å²) | Lone frequencies (cm⁻¹) |
| --- | --- | --- | --- |
| Be1 | 1 | 17.42 18.22 19.62 | 725 741 769 |
| Be2 | 1 | 17.15 18.07 18.88 | 719 738 755 |
| F1 | 1 | 3.59 7.59 17.80 | 227 330 505 |
| F2 | 1 | 4.17 7.26 17.75 | 244 322 504 |
| F3 | 1 | 3.77 8.39 17.14 | 232 347 495 |
| F4 | 1 | 3.71 6.82 18.19 | 231 313 510 |
| F5 | 1 | 3.78 8.19 17.18 | 233 342 496 |
| F6 | 1 | 3.67 6.67 18.79 | 229 309 519 |
| F7 | 1 | 4.14 7.20 17.85 | 243 321 505 |
| F8 | 1 | 3.63 7.58 18.00 | 228 329 508 |
| F9 | 1 | 2.89 7.52 14.46 | 203 328 455 |
| F10 | 1 | 3.10 7.17 19.29 | 211 320 526 |
| F11 | 1 | 3.63 14.55 17.84 | 228 456 505 |
| F12 | 1 | 2.32 4.97 23.38 | 182 267 578 |
| F13 | 1 | 2.32 5.03 23.50 | 182 268 580 |
| F14 | 1 | 3.62 14.67 17.90 | 228 458 506 |
| F15 | 1 | 3.38 4.26 25.13 | 220 247 600 |
| F16 | 1 | 3.59 10.07 19.84 | 227 380 533 |
| F17 | 1 | 2.80 6.72 26.39 | 200 310 615 |
| F18 | 1 | 4.64 9.09 23.18 | 258 361 576 |
| F19 | 1 | 3.78 7.99 21.87 | 232 338 559 |
| F20 | 1 | 2.92 7.03 22.48 | 205 317 567 |
| F21 | 1 | 2.91 7.38 14.47 | 204 325 455 |
| F22 | 1 | 3.14 7.25 19.20 | 212 322 524 |
| F23 | 1 | 2.70 8.68 25.01 | 197 352 598 |
| F24 | 1 | 4.16 9.37 23.83 | 244 366 584 |
| Cr1 | 1 | 23.93 25.00 30.78 | 354 362 401 |
| Cr2 | 1 | 23.91 25.03 31.05 | 354 362 403 |
| Cr3 | 1 | 24.41 25.81 30.02 | 357 367 396 |
| Cr4 | 1 | 23.56 26.12 31.11 | 351 370 403 |
| Pt1 | 1 | 22.45 25.91 33.80 | 177 190 217 |
| Pt2 | 1 | 8.17 34.70 36.03 | 107 220 224 |
| Pt3 | 1 | 23.56 29.21 40.70 | 181 202 238 |
| Pt4 | 1 | 23.70 29.34 40.82 | 182 202 239 |

### The modes

Dividing Φ by the square roots of the two masses gives the dynamical matrix, whose eigenvalues are the squared frequencies. Three are the crystal's rigid translations, which leaves 99 optical modes. The matrix was first split by the point group's representations, so that each mode has a label however close two frequencies lie. By symmetry the optical modes are 99A, allowed in both Raman and infrared spectra.

For the highest mode the eigenvalue is 3.1060 eV/Å²/amu, and 521.47 × √3.1060 = 919.0 cm⁻¹. These are transverse frequencies, without the field of a long polar wave. The number of atoms that take part is the inverse of the sum of the squares of their shares of the kinetic energy.

| Mode | cm⁻¹ | THz | Symmetry | Allowed in | Atoms taking part | Kinetic energy and motion |
| --- | --- | --- | --- | --- | --- | --- |
| 1 | 33.4 | 1.00 | A | Raman and infrared | 19.8 | F 50%, Pt 27%, Cr 18% |
| 2 | 42.2 | 1.26 | A | Raman and infrared | 9.1 | Pt 57%, F 28% |
| 3 | 48.1 | 1.44 | A | Raman and infrared | 8.5 | Pt 47%, F 35%, Cr 18% |
| 4 | 62.1 | 1.86 | A | Raman and infrared | 19.4 | F 49%, Cr 28%, Pt 20% |
| 5 | 72.9 | 2.19 | A | Raman and infrared | 7.3 | Pt 65%, F 28% |
| 6 | 74.8 | 2.24 | A | Raman and infrared | 18.4 | F 50%, Cr 26%, Pt 23% |
| 7 | 86.9 | 2.61 | A | Raman and infrared | 17.2 | F 55%, Pt 24%, Cr 20% |
| 8 | 99.6 | 2.99 | A | Raman and infrared | 20.1 | F 58%, Cr 25%, Pt 16% |
| 9 | 102.3 | 3.07 | A | Raman and infrared | 8.6 | Pt 54%, F 43% |
| 10 | 109.8 | 3.29 | A | Raman and infrared | 22.7 | F 69%, Pt 17% |
| 11 | 111.9 | 3.35 | A | Raman and infrared | 17.3 | F 76%, Pt 17% |
| 12 | 128.4 | 3.85 | A | Raman and infrared | 19.1 | F 85% |
| 13 | 129.5 | 3.88 | A | Raman and infrared | 16.2 | F 70%, Pt 20% |
| 14 | 133.4 | 4.00 | A | Raman and infrared | 15.2 | F 67%, Pt 24% |
| 15 | 138.9 | 4.16 | A | Raman and infrared | 14.9 | F 84% |
| 16 | 144.5 | 4.33 | A | Raman and infrared | 16.3 | F 80% |
| 17 | 149.7 | 4.49 | A | Raman and infrared | 17.3 | F 64%, Pt 24% |
| 18 | 156.2 | 4.68 | A | Raman and infrared | 16.2 | F 70%, Pt 25% |
| 19 | 161.4 | 4.84 | A | Raman and infrared | 15.8 | F 75%, Pt 19% |
| 20 | 163.5 | 4.90 | A | Raman and infrared | 14.6 | F 73%, Pt 23% |
| 21 | 169.6 | 5.08 | A | Raman and infrared | 14.7 | F 53%, Pt 39% |
| 22 | 177.1 | 5.31 | A | Raman and infrared | 13.9 | F 77%, Pt 20% |
| 23 | 179.4 | 5.38 | A | Raman and infrared | 11.7 | F 72%, Pt 24% |
| 24 | 185.0 | 5.55 | A | Raman and infrared | 11.1 | F 53%, Pt 42% |
| 25 | 191.3 | 5.73 | A | Raman and infrared | 15.1 | F 64%, Pt 29% |
| 26 | 197.4 | 5.92 | A | Raman and infrared | 19.4 | F 71%, Pt 21% |
| 27 | 205.9 | 6.17 | A | Raman and infrared | 13.9 | F 70%, Pt 26% |
| 28 | 208.3 | 6.24 | A | Raman and infrared | 6.7 | Pt 54%, F 44% |
| 29 | 218.1 | 6.54 | A | Raman and infrared | 10.4 | F 77% |
| 30 | 222.9 | 6.68 | A | Raman and infrared | 10.6 | F 80% |
| 31 | 229.2 | 6.87 | A | Raman and infrared | 17.3 | F 69%, Cr 19% |
| 32 | 231.6 | 6.94 | A | Raman and infrared | 8.1 | F 73%, Pt 15% |
| 33 | 234.3 | 7.02 | A | Raman and infrared | 15.8 | F 73%, Cr 18% |
| 34 | 239.3 | 7.17 | A | Raman and infrared | 16.0 | F 67%, Cr 23% |
| 35 | 243.9 | 7.31 | A | Raman and infrared | 12.1 | F 87% |
| 36 | 244.7 | 7.33 | A | Raman and infrared | 17.7 | F 80% |
| 37 | 246.2 | 7.38 | A | Raman and infrared | 14.9 | F 85% |
| 38 | 248.5 | 7.45 | A | Raman and infrared | 18.0 | F 81% |
| 39 | 250.7 | 7.52 | A | Raman and infrared | 15.4 | F 74%, Cr 17% |
| 40 | 254.1 | 7.62 | A | Raman and infrared | 17.3 | F 82% |
| 41 | 260.2 | 7.80 | A | Raman and infrared | 14.0 | F 80% |
| 42 | 265.9 | 7.97 | A | Raman and infrared | 11.9 | F 78%, Cr 17% |
| 43 | 268.6 | 8.05 | A | Raman and infrared | 8.5 | F 90% |
| 44 | 271.3 | 8.13 | A | Raman and infrared | 11.3 | F 79%, Cr 18% |
| 45 | 275.7 | 8.26 | A | Raman and infrared | 10.3 | F 84% |
| 46 | 282.2 | 8.46 | A | Raman and infrared | 10.1 | F 76%, Cr 21% |
| 47 | 290.8 | 8.72 | A | Raman and infrared | 7.1 | F 79%, Pt 18% |
| 48 | 294.7 | 8.83 | A | Raman and infrared | 5.3 | F 86% |
| 49 | 301.0 | 9.02 | A | Raman and infrared | 7.3 | F 95% |
| 50 | 306.4 | 9.18 | A | Raman and infrared | 5.4 | F 97% |
| 51 | 314.1 | 9.42 | A | Raman and infrared | 9.9 | F 90% |
| 52 | 323.1 | 9.69 | A | Raman and infrared | 12.2 | F 95% |
| 53 | 332.5 | 9.97 | A | Raman and infrared | 6.0 | F 94% |
| 54 | 337.5 | 10.12 | A | Raman and infrared | 8.6 | F 92% |
| 55 | 342.5 | 10.27 | A | Raman and infrared | 5.8 | F 90% |
| 56 | 346.2 | 10.38 | A | Raman and infrared | 10.8 | F 92% |
| 57 | 351.0 | 10.52 | A | Raman and infrared | 6.2 | F 83% |
| 58 | 358.0 | 10.73 | A | Raman and infrared | 10.9 | F 91% |
| 59 | 368.1 | 11.04 | A | Raman and infrared | 15.1 | F 78%, Cr 20% |
| 60 | 370.5 | 11.11 | A | Raman and infrared | 15.1 | F 74%, Cr 22% |
| 61 | 391.3 | 11.73 | A | Raman and infrared | 7.6 | F 80%, Cr 17% |
| 62 | 394.0 | 11.81 | A | Raman and infrared | 15.1 | F 69%, Cr 29% |
| 63 | 400.1 | 11.99 | A | Raman and infrared | 13.8 | F 69%, Cr 21% |
| 64 | 407.9 | 12.23 | A | Raman and infrared | 11.6 | F 77% |
| 65 | 413.6 | 12.40 | A | Raman and infrared | 12.8 | F 55%, Cr 42% |
| 66 | 418.4 | 12.54 | A | Raman and infrared | 11.1 | F 78%, Cr 17% |
| 67 | 433.8 | 13.00 | A | Raman and infrared | 8.3 | F 63%, Cr 34% |
| 68 | 452.7 | 13.57 | A | Raman and infrared | 7.8 | F 64%, Cr 32% |
| 69 | 465.5 | 13.95 | A | Raman and infrared | 8.8 | F 69%, Cr 25% |
| 70 | 476.7 | 14.29 | A | Raman and infrared | 5.4 | F 77%, Cr 20% |
| 71 | 478.6 | 14.35 | A | Raman and infrared | 2.2 | F 93% |
| 72 | 493.0 | 14.78 | A | Raman and infrared | 13.4 | F 75%, Cr 18% |
| 73 | 493.5 | 14.80 | A | Raman and infrared | 14.9 | F 72%, Cr 17% |
| 74 | 501.9 | 15.05 | A | Raman and infrared | 12.7 | F 69%, Cr 22% |
| 75 | 505.3 | 15.15 | A | Raman and infrared | 3.7 | F 85% |
| 76 | 507.9 | 15.23 | A | Raman and infrared | 6.9 | F 79%, Cr 18% |
| 77 | 508.2 | 15.24 | A | Raman and infrared | 3.8 | F 83%, Cr 17% |
| 78 | 512.7 | 15.37 | A | Raman and infrared | 3.8 | F 84% |
| 79 | 517.3 | 15.51 | A | Raman and infrared | 3.7 | F 77%, Cr 23% |
| 80 | 519.1 | 15.56 | A | Raman and infrared | 6.5 | F 71%, Cr 27% |
| 81 | 521.8 | 15.64 | A | Raman and infrared | 4.5 | F 78%, Cr 22% |
| 82 | 532.1 | 15.95 | A | Raman and infrared | 2.4 | F 95% |
| 83 | 537.7 | 16.12 | A | Raman and infrared | 12.2 | F 75%, Cr 19% |
| 84 | 542.3 | 16.26 | A | Raman and infrared | 4.7 | F 82% |
| 85 | 552.0 | 16.55 | A | Raman and infrared | 11.2 | F 69%, Cr 22% |
| 86 | 603.4 | 18.09 | A | Raman and infrared | 2.6 | F 94% |
| 87 | 604.2 | 18.11 | A | Raman and infrared | 8.3 | F 80% |
| 88 | 606.6 | 18.19 | A | Raman and infrared | 3.0 | F 94% |
| 89 | 609.7 | 18.28 | A | Raman and infrared | 6.3 | F 89% |
| 90 | 618.9 | 18.56 | A | Raman and infrared | 13.7 | F 87% |
| 91 | 628.1 | 18.83 | A | Raman and infrared | 6.6 | F 91% |
| 92 | 657.5 | 19.71 | A | Raman and infrared | 12.6 | F 85% |
| 93 | 663.3 | 19.89 | A | Raman and infrared | 17.2 | F 72%, Cr 24% |
| 94 | 772.7 | 23.16 | A | Raman and infrared | 3.9 | Be 68%, F 32%; stretches Be–F |
| 95 | 781.4 | 23.43 | A | Raman and infrared | 3.8 | Be 66%, F 34%; stretches Be–F |
| 96 | 795.1 | 23.84 | A | Raman and infrared | 3.6 | Be 67%, F 33%; stretches Be–F |
| 97 | 842.5 | 25.26 | A | Raman and infrared | 2.6 | Be 86%; stretches Be–F |
| 98 | 852.2 | 25.55 | A | Raman and infrared | 2.9 | Be 78%, F 22%; stretches Be–F |
| 99 | 919.0 | 27.55 | A | Raman and infrared | 3.6 | Be 73%, F 26%; stretches Be–F |

The eigenvectors of the lowest and highest modes follow, weighted by mass and of unit length, with one partner of any degenerate set:

| Atom | 33 cm⁻¹ (A) | 42 cm⁻¹ (A) | 48 cm⁻¹ (A) | 852 cm⁻¹ (A) | 919 cm⁻¹ (A) |
| --- | --- | --- | --- | --- | --- |
| Be1 | 0.066 -0.125 -0.035 | -0.038 -0.034 0.020 | -0.025 -0.021 0.002 | 0.542 -0.461 -0.034 | 0.088 -0.029 0.619 |
| Be2 | 0.065 -0.128 -0.012 | -0.037 -0.029 -0.005 | -0.025 -0.025 -0.027 | -0.076 0.501 -0.106 | -0.027 0.041 0.581 |
| F1 | -0.014 0.123 0.013 | -0.001 -0.150 -0.001 | -0.122 0.029 0.033 | 0.003 -0.003 -0.004 | -0.017 0.017 0.028 |
| F2 | -0.023 0.115 0.038 | 0.008 -0.146 -0.012 | -0.115 0.034 0.002 | -0.003 0.002 -0.004 | 0.017 -0.017 0.029 |
| F3 | 0.024 -0.147 -0.005 | -0.028 0.009 0.007 | 0.089 -0.085 -0.017 | 0.006 -0.013 0.006 | -0.018 0.020 0.020 |
| F4 | 0.032 -0.141 -0.040 | -0.028 0.012 0.010 | 0.090 -0.086 -0.012 | -0.004 0.014 0.011 | 0.019 -0.021 0.021 |
| F5 | -0.015 0.116 0.027 | 0.003 -0.176 -0.019 | -0.143 0.053 -0.002 | 0.003 0.002 -0.004 | -0.016 -0.017 0.028 |
| F6 | -0.006 0.107 0.003 | -0.003 -0.169 0.017 | -0.143 0.050 0.032 | -0.003 -0.003 -0.004 | 0.019 0.020 0.030 |
| F7 | 0.009 -0.128 -0.012 | -0.023 0.030 0.005 | 0.108 -0.084 -0.025 | -0.012 -0.012 -0.009 | 0.020 0.020 0.029 |
| F8 | 0.019 -0.132 -0.040 | -0.026 0.031 0.018 | 0.108 -0.085 0.009 | 0.010 0.012 -0.009 | -0.021 -0.021 0.030 |
| F9 | -0.029 0.097 0.001 | -0.005 -0.031 0.038 | -0.028 -0.028 0.005 | 0.003 0.000 -0.006 | -0.023 -0.001 0.041 |
| F10 | 0.009 -0.082 0.012 | 0.004 0.069 0.014 | 0.112 -0.063 -0.018 | -0.001 -0.001 -0.002 | 0.030 -0.007 0.049 |
| F11 | -0.038 0.026 0.017 | 0.030 0.119 -0.008 | 0.088 -0.005 -0.011 | -0.001 0.000 -0.001 | 0.003 0.001 0.005 |
| F12 | -0.029 0.041 0.002 | 0.025 0.113 -0.013 | 0.100 0.009 0.005 | 0.000 -0.001 -0.001 | -0.002 0.005 0.005 |
| F13 | -0.041 0.081 0.011 | 0.032 0.081 0.001 | 0.028 0.021 -0.002 | 0.000 0.001 -0.001 | -0.002 -0.005 0.005 |
| F14 | -0.044 0.089 0.021 | 0.040 0.067 -0.022 | 0.061 0.003 0.008 | -0.001 0.000 -0.001 | 0.003 -0.001 0.005 |
| F15 | 0.071 -0.150 -0.004 | -0.033 -0.018 0.009 | 0.026 -0.080 -0.047 | -0.071 -0.127 0.196 | 0.063 0.094 -0.187 |
| F16 | -0.005 0.060 0.067 | -0.014 -0.181 -0.009 | -0.197 0.048 -0.017 | -0.006 -0.006 0.000 | -0.031 -0.006 0.045 |
| F17 | 0.104 -0.230 0.005 | -0.075 -0.065 0.015 | -0.086 0.004 -0.054 | -0.048 -0.090 -0.130 | -0.066 -0.113 -0.209 |
| F18 | 0.094 -0.183 -0.014 | -0.053 -0.050 0.013 | -0.038 -0.030 -0.039 | 0.030 0.012 0.009 | 0.002 -0.006 -0.062 |
| F19 | 0.081 -0.151 -0.069 | -0.026 -0.028 0.025 | 0.022 -0.079 0.043 | -0.040 0.121 0.171 | 0.015 -0.092 -0.178 |
| F20 | 0.000 0.087 0.005 | -0.015 -0.190 -0.011 | -0.206 0.058 0.065 | 0.000 -0.001 -0.004 | 0.037 -0.008 0.049 |
| F21 | 0.007 -0.058 -0.045 | 0.014 0.092 -0.006 | 0.118 -0.053 -0.008 | 0.001 0.001 -0.002 | -0.022 0.001 0.039 |
| F22 | -0.035 0.117 0.021 | 0.000 -0.083 -0.033 | -0.061 -0.005 0.019 | -0.005 -0.001 -0.007 | 0.031 0.008 0.051 |
| F23 | 0.118 -0.229 -0.090 | -0.089 -0.065 0.032 | -0.085 0.029 0.056 | -0.057 0.127 -0.173 | -0.051 0.127 -0.224 |
| F24 | 0.095 -0.191 -0.046 | -0.056 -0.044 -0.006 | -0.040 -0.037 -0.019 | -0.178 -0.063 0.027 | -0.015 0.001 -0.065 |
| Cr1 | 0.020 -0.211 -0.032 | -0.025 0.045 0.009 | 0.169 -0.133 -0.024 | -0.003 0.000 -0.004 | -0.004 0.004 -0.057 |
| Cr2 | -0.042 0.189 0.025 | 0.011 -0.240 -0.001 | -0.165 0.066 0.018 | 0.001 0.001 0.010 | -0.006 -0.005 -0.064 |
| Cr3 | -0.016 0.186 0.045 | -0.014 -0.279 -0.010 | -0.238 0.078 0.032 | 0.000 0.000 0.008 | 0.000 0.001 -0.067 |
| Cr4 | 0.057 -0.234 -0.050 | -0.047 0.016 0.023 | 0.143 -0.143 -0.010 | 0.016 0.003 -0.042 | -0.004 -0.005 -0.009 |
| Pt1 | -0.123 0.203 0.044 | 0.107 0.330 -0.034 | 0.244 0.029 -0.002 | 0.000 0.000 0.001 | -0.003 0.000 -0.006 |
| Pt2 | 0.199 -0.251 0.004 | -0.148 -0.457 0.008 | -0.521 0.155 0.050 | 0.009 -0.002 0.023 | 0.004 0.000 0.006 |
| Pt3 | -0.101 0.114 -0.012 | 0.088 0.371 -0.006 | 0.292 -0.015 -0.041 | 0.000 0.000 0.001 | 0.001 0.000 -0.013 |
| Pt4 | -0.132 0.263 0.018 | 0.107 0.248 -0.001 | 0.141 0.028 -0.012 | 0.000 0.000 0.002 | 0.001 0.000 -0.013 |

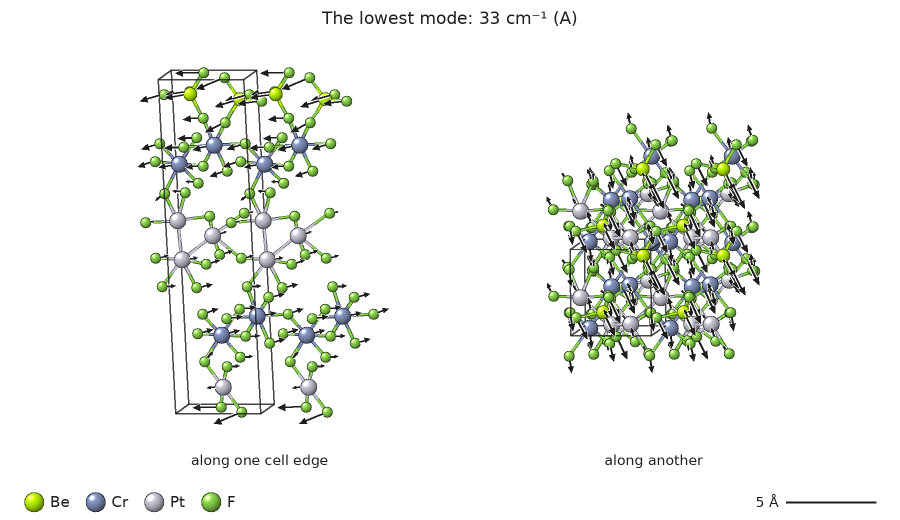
The lowest mode of polymorph S10 of BeCr2Pt2F12, at 33 cm⁻¹ (A). Its kinetic energy and motion: F 50%, Pt 27%, Cr 18%. The arrows give the atoms' displacements, much enlarged and seen along two edges of the cell. Those under 15% of the largest are left out.

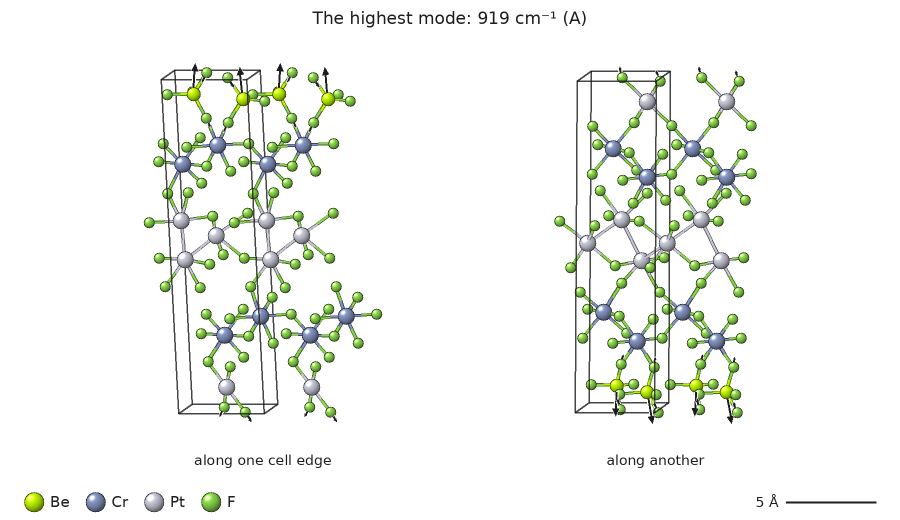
The highest mode of polymorph S10 of BeCr2Pt2F12, at 919 cm⁻¹ (A). Its kinetic energy and motion: Be 73%, F 26%; stretches Be–F. The arrows give the atoms' displacements, much enlarged and seen along two edges of the cell. Those under 15% of the largest are left out.

### Convergence and error bars

To test the settings, a mode was frozen in, by 0.03 Å for the atom that moves most, in both senses. The table has its normal coordinate Q in Å √amu, and the returned forces projected on it, in eV/(Å √amu). The frequency is 521.47 times the root of (F₋ − F₊)/2Q.

| Mode | k-mesh | Cutoff (eV) | Q | F₊ | F₋ | cm⁻¹ |
| --- | --- | --- | --- | --- | --- | --- |
| 552 cm⁻¹ (A) | 7×6×2 | 500 | 0.32819 | -0.122150 | 0.367475 | 450.38 |
| 552 cm⁻¹ (A) | 10×9×3 | 500 | 0.32819 | -0.371190 | 0.367474 | 553.19 |
| 552 cm⁻¹ (A) | 7×6×2 | 650 | 0.32819 | -0.370907 | 0.367511 | 553.10 |
| 919 cm⁻¹ (A) | 7×6×2 | 500 | 0.14398 | -0.455724 | 0.441505 | 920.48 |
| 919 cm⁻¹ (A) | 10×9×3 | 500 | 0.14398 | -0.455731 | 0.441512 | 920.48 |
| 919 cm⁻¹ (A) | 7×6×2 | 650 | 0.14398 | -0.455356 | 0.441729 | 920.40 |

So the mode at 552 cm⁻¹ (A) moves by 102.81 for the finer mesh, 102.71 for the higher cutoff, 101.64 for freezing the mode in place of single atoms and 0.04 for the noise in the force constants, which add in quadrature to ±177.4 cm⁻¹.

So the mode at 919 cm⁻¹ (A) moves by 0.01 for the finer mesh, 0.07 for the higher cutoff, 1.45 for freezing the mode in place of single atoms and 0.07 for the noise in the force constants, which add in quadrature to ±1.5 cm⁻¹.

The error bars are numerical, and rounded up. They leave out the functional's own error, which is usually the larger, and all effects of temperature.

### Against the learned potential

The search for structures calculated the same modes in its learned interatomic potential, which is neither PET-MAD nor PET-OMat, and returned the frequencies in the last column.

| Place | DFT (cm⁻¹) | Potential (cm⁻¹) |
| --- | --- | --- |
| 1 | 33 | 33 |
| 2 | 42 | 43 |
| 3 | 48 | 49 |
| 4 | 62 | 63 |
| 5 | 73 | 74 |
| 6 | 75 | 78 |
| 7 | 87 | 89 |
| 8 | 100 | 102 |
| 9 | 102 | 106 |
| 10 | 110 | 111 |
| 11 | 112 | 114 |
| 12 | 128 | 130 |
| 13 | 129 | 132 |
| 14 | 133 | 136 |
| 15 | 139 | 143 |
| 16 | 144 | 146 |
| 17 | 150 | 152 |
| 18 | 156 | 160 |
| 19 | 161 | 164 |
| 20 | 163 | 166 |
| 21 | 170 | 172 |
| 22 | 177 | 179 |
| 23 | 179 | 184 |
| 24 | 185 | 185 |
| 25 | 191 | 192 |
| 26 | 197 | 201 |
| 27 | 206 | 207 |
| 28 | 208 | 210 |
| 29 | 218 | 221 |
| 30 | 223 | 229 |
| 31 | 229 | 234 |
| 32 | 232 | 236 |
| 33 | 234 | 241 |
| 34 | 239 | 247 |
| 35 | 244 | 249 |
| 36 | 245 | 251 |
| 37 | 246 | 254 |
| 38 | 249 | 256 |
| 39 | 251 | 261 |
| 40 | 254 | 263 |
| 41 | 260 | 268 |
| 42 | 266 | 275 |
| 43 | 269 | 277 |
| 44 | 271 | 282 |
| 45 | 276 | 284 |
| 46 | 282 | 289 |
| 47 | 291 | 295 |
| 48 | 295 | 297 |
| 49 | 301 | 308 |
| 50 | 306 | 314 |
| 51 | 314 | 319 |
| 52 | 323 | 329 |
| 53 | 332 | 337 |
| 54 | 338 | 342 |
| 55 | 343 | 345 |
| 56 | 346 | 352 |
| 57 | 351 | 354 |
| 58 | 358 | 363 |
| 59 | 368 | 373 |
| 60 | 371 | 379 |
| 61 | 391 | 391 |
| 62 | 394 | 403 |
| 63 | 400 | 407 |
| 64 | 408 | 413 |
| 65 | 414 | 419 |
| 66 | 418 | 425 |
| 67 | 434 | 444 |
| 68 | 453 | 458 |
| 69 | 465 | 477 |
| 70 | 477 | 486 |
| 71 | 479 | 492 |
| 72 | 493 | 500 |
| 73 | 494 | 502 |
| 74 | 502 | 507 |
| 75 | 505 | 511 |
| 76 | 508 | 512 |
| 77 | 508 | 516 |
| 78 | 513 | 521 |
| 79 | 517 | 523 |
| 80 | 519 | 526 |
| 81 | 522 | 527 |
| 82 | 532 | 543 |
| 83 | 538 | 551 |
| 84 | 542 | 559 |
| 85 | 552 | 564 |
| 86 | 603 | 609 |
| 87 | 604 | 612 |
| 88 | 607 | 614 |
| 89 | 610 | 616 |
| 90 | 619 | 624 |
| 91 | 628 | 632 |
| 92 | 657 | 649 |
| 93 | 663 | 671 |
| 94 | 773 | 782 |
| 95 | 781 | 795 |
| 96 | 795 | 810 |
| 97 | 842 | 858 |
| 98 | 852 | 863 |
| 99 | 919 | 912 |

Paired in order of frequency, the learned potential's 99 optical modes differ from DFT's by 7 cm⁻¹ in root mean square, and by 16 at most. Above 100 cm⁻¹ the potential is 1.7% higher at the median. Its lowest is 33 cm⁻¹ and its highest 912. Each method is on its own relaxed cell.

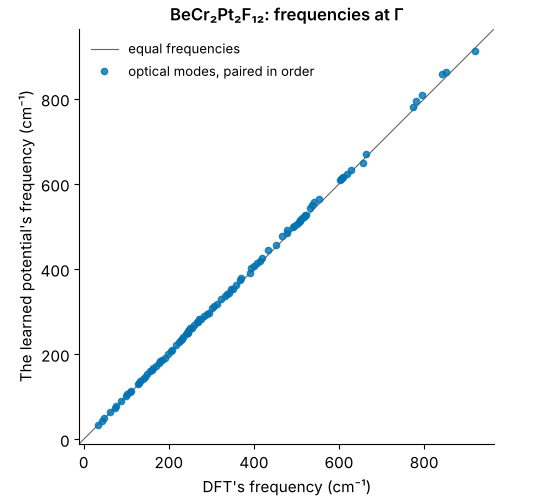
The optical frequencies at Γ of polymorph S10 of BeCr2Pt2F12, in the learned potential against DFT, paired in order of frequency and not by symmetry. An imaginary frequency is drawn as negative.

```
Our DFT code, r²SCAN+rVV10+U with spin, the search for a lower electronic state: 34 atoms (P1 at rest), 4×4×1 k-points, 500 eV, 11 s on one NVIDIA GB200 GPU
Our DFT code, r²SCAN+rVV10+U with spin, a relaxation of the cell and the atoms: 34 atoms (P1 at rest), 7×6×2 k-points, 500 eV, 3.4 min on one NVIDIA GB200 GPU
Our DFT code, r²SCAN+rVV10+U with spin, the forces and stress at rest: 34 atoms (P1 at rest), 7×6×2 k-points, 500 eV, 22 s on one NVIDIA GB200 GPU
Our DFT code, r²SCAN+rVV10+U with spin, the forces of a displaced cell: 34 atoms (P1 at rest), 7×6×2 k-points, 500 eV, 21 s (median of 205 runs) on one NVIDIA GB200 GPU
Our DFT code, r²SCAN+rVV10+U with spin, the forces of a frozen mode: 34 atoms (P1 at rest), 7×6×2 k-points, 500 eV, 26 s (median of 4 runs) on one NVIDIA GB200 GPU
Our DFT code, r²SCAN+rVV10+U with spin, the forces of a frozen mode: 34 atoms (P1 at rest), 10×9×3 k-points, 500 eV, 67 s (median of 4 runs) on one NVIDIA GB200 GPU
Our DFT code, r²SCAN+rVV10+U with spin, the forces of a frozen mode: 34 atoms (P1 at rest), 7×6×2 k-points, 650 eV, 35 s (median of 4 runs) on one NVIDIA GB200 GPU
```

### Limits

Only Γ was calculated, so these modes say nothing of distortions that enlarge the cell. They are harmonic, at 0 K.

## Permittivity and Born charges: polymorph S10 of BeCr2Pt2F12

### The electrons' response

A steady field polarises the electrons while the nuclei stay where they are. Density-functional perturbation theory gives that response, local fields included, here in HSE06 in our DFT code, starting from a mesh of 6×6×2 k-points. The cell is the one that was relaxed for the vibrations, in r²SCAN+rVV10 with a Hubbard U of 3.2 eV on Cr and 3.31 eV on Pt, and the axes are its Cartesian ones. The gap in this run is 1.05 eV.

It printed the following, with the sites numbered from 0 in the order Be1, Be2, F1, F2, F3, F4, F5, F6, F7, F8, F9, F10, F11, F12, F13, F14, F15, F16, F17, F18, F19, F20, F21, F22, F23, F24, Cr1, Cr2, Cr3, Cr4, Pt1, Pt2, Pt3, Pt4.

```
  ε∞ (high-frequency dielectric tensor):
        3.840446     0.016918    -0.026026
        0.016918     3.178810    -0.021254
       -0.026026    -0.021254     2.976053
  Born effective charges Z* (e; rows j = field, columns β = displacement):
    site 0:
         1.68032    0.23358   -0.04888
        -0.18680    2.05051   -0.08155
         0.11358    0.02011    3.00978
    site 1:
         2.00929    0.20244    0.04030
         0.10054    1.95661   -0.00310
        -0.07181    0.08170    3.05121
    site 2:
        -1.25341    0.77527    0.43148
         0.70853   -1.38979   -0.37534
         0.47359   -0.50405   -0.96017
    site 3:
        -1.26690    0.73697   -0.40748
         0.68724   -1.32614    0.45452
        -0.48855    0.50447   -0.98102
    site 4:
        -1.26369    0.78248    0.39223
         0.67076   -1.32101   -0.34562
         0.45208   -0.44866   -1.06259
    site 5:
        -1.29516    0.78504   -0.42492
         0.71827   -1.38337    0.41019
        -0.49469    0.48229   -1.01192
    site 6:
        -1.24751   -0.77442    0.37399
        -0.67437   -1.33384    0.40276
         0.45639    0.50513   -0.98276
    site 7:
        -1.28975   -0.78203   -0.35612
        -0.70281   -1.38601   -0.47729
        -0.49849   -0.57520   -1.02283
    site 8:
        -1.22148   -0.70940   -0.39952
        -0.68842   -1.34133   -0.43900
        -0.46154   -0.48373   -0.96643
    site 9:
        -1.21694   -0.73501    0.44265
        -0.72711   -1.40282    0.41189
         0.45577    0.47938   -0.95009
    site 10:
        -1.90731    0.29423    1.97186
         0.47247   -0.74275   -0.51471
         0.85858   -0.05492   -1.67939
    site 11:
        -1.88930    0.01335   -1.79073
         0.06631   -0.49581   -0.02100
        -1.08388    0.08972   -1.95314
    site 12:
        -1.63928    0.65957   -0.62229
         0.55128   -0.78720    0.01377
        -0.09149   -0.06010   -0.21225
    site 13:
        -1.06240    1.68090    0.40677
         0.87274   -2.40658   -0.48441
         0.06315   -0.21212   -0.28494
    site 14:
        -1.04334   -1.67807    0.42586
        -0.85916   -2.41821    0.51229
         0.07135    0.23229   -0.28953
    site 15:
        -1.63864   -0.66193   -0.61761
        -0.55173   -0.79647   -0.00877
        -0.08783    0.06530   -0.21022
    site 16:
        -0.87172   -0.28059    0.46305
        -0.27855   -0.89281    0.49978
         0.58076    0.66020   -2.00139
    site 17:
        -0.95999   -0.03481    0.76523
        -0.10718   -0.60494    0.18311
         0.76101    0.16721   -1.43589
    site 18:
        -0.97771   -0.31072   -0.60899
        -0.19107   -0.57720   -0.35325
        -0.69526   -0.59159   -1.76867
    site 19:
        -1.29409   -0.38424    0.04573
        -0.30645   -1.06652   -0.03606
         0.01935   -0.03584   -1.03318
    site 20:
        -0.76059   -0.17580   -0.26435
        -0.13117   -0.89965   -0.46869
        -0.27754   -0.66960   -1.94188
    site 21:
        -1.28064    0.11941   -0.91333
         0.05544   -0.43381    0.05079
        -0.90311    0.13470   -1.48092
    site 22:
        -1.89475   -0.26488    1.97106
        -0.46586   -0.73660    0.52499
         0.87011    0.04208   -1.70303
    site 23:
        -1.88155   -0.02443   -1.78661
        -0.06580   -0.50219    0.03560
        -1.07256   -0.09586   -1.94377
    site 24:
        -0.58694   -0.25320    0.30220
        -0.11061   -0.92614    0.66607
         0.15626    0.87827   -1.75761
    site 25:
        -1.11177    0.22646    0.00052
         0.34253   -1.04992    0.01668
        -0.00129   -0.00497   -0.94911
    site 26:
         4.06596   -0.60408   -0.21422
         0.09309    3.18706   -0.07449
         0.16163   -0.12462    3.64383
    site 27:
         4.01180    0.59276   -0.23298
        -0.07615    3.24242    0.04006
         0.20622    0.16037    3.56049
    site 28:
         3.76177   -0.18363    0.00071
         0.00138    3.28397   -0.07402
        -0.07062   -0.06928    3.62766
    site 29:
         3.36830   -0.10894   -0.03737
         0.14308    3.63043   -0.02313
        -0.00834    0.00613    3.81375
    site 30:
         2.38322    0.01175    0.12708
         0.00514    3.13523   -0.03138
         0.35651   -0.01608    0.93615
    site 31:
         1.93593    0.87555    0.25488
         0.66609    1.03285   -0.39053
         0.40091   -0.56109    2.83624
    site 32:
         3.79960   -0.17276    0.15764
        -0.59929    2.33362   -0.49328
        -0.06334   -0.02025    2.05716
    site 33:
         3.83865    0.14919    0.15212
         0.56765    2.36839    0.47314
        -0.08690    0.01861    2.04646
  Z* charge neutrality: 6.362e-4 e pre-enforcement
```

The principal values of the electronic permittivity ε∞ are 2.973, 3.180 and 3.842, with a mean of 3.332. Their square roots, 1.724, 1.783 and 1.960, are the refractive indices well below the gap and above the vibrations.

The log of the vibrations tells of the spins and the U.

With spin, this code has no perturbation theory for an electric field in r²SCAN, so that is in the hybrid HSE06, without a U, on the same structure and in the same spin order.

### Born charges

A Born charge Z*(αβ) is the dipole along α that appears for each Å that the atom moves along β, which is also the force along β in a field along α. The charges have to sum to zero over the cell. Our DFT code's raw ones missed that by 0.00064 e, which it took off itself. The printed tensors come to the following in e, for one atom of each site:

| Site | Atoms | Mean | Principal values of the symmetric part |
| --- | --- | --- | --- |
| Be1 | 1 | 2.247 | 1.68 2.05 3.01 |
| Be2 | 1 | 2.339 | 1.83 2.14 3.05 |
| F1 | 1 | -1.201 | -2.35 -0.69 -0.57 |
| F2 | 1 | -1.191 | -2.33 -0.66 -0.58 |
| F3 | 1 | -1.216 | -2.29 -0.79 -0.56 |
| F4 | 1 | -1.230 | -2.39 -0.72 -0.58 |
| F5 | 1 | -1.188 | -2.30 -0.70 -0.56 |
| F6 | 1 | -1.233 | -2.41 -0.71 -0.58 |
| F7 | 1 | -1.176 | -2.28 -0.66 -0.58 |
| F8 | 1 | -1.190 | -2.33 -0.68 -0.56 |
| F9 | 1 | -1.443 | -3.30 -0.66 -0.36 |
| F10 | 1 | -1.446 | -3.36 -0.50 -0.48 |
| F11 | 1 | -0.880 | -2.01 -0.56 -0.08 |
| F12 | 1 | -1.251 | -3.24 -0.30 -0.22 |
| F13 | 1 | -1.250 | -3.24 -0.30 -0.21 |
| F14 | 1 | -0.882 | -2.01 -0.56 -0.07 |
| F15 | 1 | -1.255 | -2.47 -0.70 -0.60 |
| F16 | 1 | -1.000 | -2.02 -0.59 -0.39 |
| F17 | 1 | -1.108 | -2.30 -0.61 -0.41 |
| F18 | 1 | -1.131 | -1.54 -1.04 -0.81 |
| F19 | 1 | -1.201 | -2.26 -0.71 -0.63 |
| F20 | 1 | -1.065 | -2.30 -0.47 -0.42 |
| F21 | 1 | -1.445 | -3.31 -0.66 -0.37 |
| F22 | 1 | -1.443 | -3.34 -0.51 -0.48 |
| F23 | 1 | -1.090 | -2.27 -0.55 -0.45 |
| F24 | 1 | -1.037 | -1.37 -0.95 -0.79 |
| Cr1 | 1 | 3.632 | 3.10 3.66 4.13 |
| Cr2 | 1 | 3.605 | 3.14 3.58 4.09 |
| Cr3 | 1 | 3.558 | 3.25 3.64 3.78 |
| Cr4 | 1 | 3.604 | 3.37 3.63 3.82 |
| Pt1 | 1 | 2.152 | 0.90 2.42 3.14 |
| Pt2 | 1 | 1.935 | 0.45 2.37 2.98 |
| Pt3 | 1 | 2.730 | 1.89 2.40 3.90 |
| Pt4 | 1 | 2.751 | 1.90 2.43 3.93 |

The mean Born charges are +2.29 on Be (nominally +2), -1.19 on F (nominally -1), +3.60 on Cr (nominally +3) and +2.39 on Pt (nominally +2). A Born charge differs from the ion's own charge because electrons shift along the bonds as their lengths change. The nominal charges are only those assumed for the formula, and needn't be the ions' own.

### The lattice's part

In a slow field the ions move too, along the modes that were calculated for the vibrations at Γ. A mode with the mass-weighted eigenvector e has the dipole p(α) = Σ Z*(αβ) e(β)/√m, summed over the atoms, and adds 4π(e²/4πε₀) p(α) p(β)/(V ω²) to the permittivity, where e²/4πε₀ = 14.400 eV Å.

For the mode that adds most, at 552 cm⁻¹ (A), |p|² is 2.02170 e²/amu, ω² is 1.12063 eV/Å²/amu and V is 405.14 Å³. So it adds 4π × 14.400 × 2.02170/(405.14 × 1.12063) = 0.806 to the trace, or 0.269 to the mean. All the real modes that carry a dipole follow.

| cm⁻¹ | Symmetry | Dipole p (e/√amu) | Δε xx | yy | zz | yz | xz | xy | Mean |
| --- | --- | --- | --- | --- | --- | --- | --- | --- | --- |
| 33.4 | A | -0.0267 0.0111 0.0061 | 0.077 | 0.014 | 0.004 | 0.007 | -0.018 | -0.032 | 0.032 |
| 42.2 | A | 0.0260 0.0095 -0.0056 | 0.046 | 0.006 | 0.002 | -0.004 | -0.010 | 0.017 | 0.018 |
| 48.1 | A | 0.0481 -0.0006 -0.0018 | 0.121 | 0.000 | 0.000 | 0.000 | -0.005 | -0.001 | 0.041 |
| 62.1 | A | 0.0689 0.0079 0.0059 | 0.150 | 0.002 | 0.001 | 0.001 | 0.013 | 0.017 | 0.051 |
| 72.9 | A | 0.0078 0.0013 -0.0540 | 0.001 | 0.000 | 0.067 | -0.002 | -0.010 | 0.000 | 0.023 |
| 74.8 | A | -0.0519 0.0078 0.0072 | 0.059 | 0.001 | 0.001 | 0.001 | -0.008 | -0.009 | 0.020 |
| 86.9 | A | 0.1032 0.0002 0.0251 | 0.171 | 0.000 | 0.010 | 0.000 | 0.042 | 0.000 | 0.060 |
| 99.6 | A | 0.0641 0.0044 -0.0096 | 0.050 | 0.000 | 0.001 | -0.001 | -0.008 | 0.003 | 0.017 |
| 102.3 | A | 0.1046 0.0054 -0.0402 | 0.127 | 0.000 | 0.019 | -0.003 | -0.049 | 0.007 | 0.049 |
| 109.8 | A | 0.0336 0.0079 0.0105 | 0.011 | 0.001 | 0.001 | 0.001 | 0.004 | 0.003 | 0.004 |
| 111.9 | A | 0.0407 -0.0113 0.0066 | 0.016 | 0.001 | 0.000 | -0.001 | 0.003 | -0.004 | 0.006 |
| 128.4 | A | 0.0921 -0.0021 0.0510 | 0.063 | 0.000 | 0.019 | -0.001 | 0.035 | -0.001 | 0.027 |
| 129.5 | A | 0.0681 -0.0167 -0.0508 | 0.034 | 0.002 | 0.019 | 0.006 | -0.025 | -0.008 | 0.018 |
| 133.4 | A | 0.0212 0.0070 0.0578 | 0.003 | 0.000 | 0.023 | 0.003 | 0.008 | 0.001 | 0.009 |
| 138.9 | A | 0.0761 -0.0047 -0.0631 | 0.036 | 0.000 | 0.025 | 0.002 | -0.030 | -0.002 | 0.021 |
| 144.5 | A | -0.0040 0.0419 -0.0120 | 0.000 | 0.010 | 0.001 | -0.003 | 0.000 | -0.001 | 0.004 |
| 149.7 | A | -0.0233 0.0207 -0.0539 | 0.003 | 0.002 | 0.016 | -0.006 | 0.007 | -0.003 | 0.007 |
| 156.2 | A | -0.0099 -0.0827 0.0247 | 0.000 | 0.034 | 0.003 | -0.010 | -0.001 | 0.004 | 0.013 |
| 161.4 | A | 0.0208 0.0262 -0.0099 | 0.002 | 0.003 | 0.000 | -0.001 | -0.001 | 0.003 | 0.002 |
| 163.5 | A | -0.0686 0.0336 0.0033 | 0.021 | 0.005 | 0.000 | 0.001 | -0.001 | -0.010 | 0.009 |
| 169.6 | A | -0.0520 -0.0537 -0.0332 | 0.011 | 0.012 | 0.005 | 0.008 | 0.007 | 0.012 | 0.009 |
| 177.1 | A | -0.0745 0.0879 -0.0044 | 0.021 | 0.030 | 0.000 | -0.002 | 0.001 | -0.025 | 0.017 |
| 179.4 | A | -0.0187 0.1357 0.0124 | 0.001 | 0.069 | 0.001 | 0.006 | -0.001 | -0.010 | 0.024 |
| 185.0 | A | -0.0246 -0.1526 0.0034 | 0.002 | 0.083 | 0.000 | -0.002 | 0.000 | 0.013 | 0.028 |
| 191.3 | A | -0.0627 0.0274 0.0176 | 0.013 | 0.002 | 0.001 | 0.002 | -0.004 | -0.006 | 0.006 |
| 197.4 | A | -0.0329 -0.0472 -0.0045 | 0.003 | 0.007 | 0.000 | 0.001 | 0.000 | 0.005 | 0.003 |
| 205.9 | A | 0.0577 0.0056 0.0049 | 0.010 | 0.000 | 0.000 | 0.000 | 0.001 | 0.001 | 0.003 |
| 208.3 | A | 0.0294 0.0158 -0.0907 | 0.002 | 0.001 | 0.023 | -0.004 | -0.007 | 0.001 | 0.009 |
| 218.1 | A | 0.1157 0.0260 0.0187 | 0.034 | 0.002 | 0.001 | 0.001 | 0.006 | 0.008 | 0.012 |
| 222.9 | A | 0.2607 -0.0564 -0.0706 | 0.166 | 0.008 | 0.012 | 0.010 | -0.045 | -0.036 | 0.062 |
| 229.2 | A | -0.0940 -0.0675 -0.1148 | 0.020 | 0.011 | 0.030 | 0.018 | 0.025 | 0.015 | 0.020 |
| 231.6 | A | 0.1202 0.0953 0.0705 | 0.033 | 0.021 | 0.011 | 0.015 | 0.019 | 0.026 | 0.022 |
| 234.3 | A | 0.0226 -0.1745 0.1315 | 0.001 | 0.067 | 0.038 | -0.051 | 0.007 | -0.009 | 0.036 |
| 239.3 | A | 0.0889 -0.0539 0.0007 | 0.017 | 0.006 | 0.000 | 0.000 | 0.000 | -0.010 | 0.008 |
| 243.9 | A | 0.0455 0.0138 -0.0859 | 0.004 | 0.000 | 0.015 | -0.002 | -0.008 | 0.001 | 0.007 |
| 244.7 | A | 0.1232 -0.1138 -0.1647 | 0.031 | 0.026 | 0.055 | 0.038 | -0.041 | -0.028 | 0.037 |
| 246.2 | A | 0.0316 0.0613 -0.1344 | 0.002 | 0.008 | 0.036 | -0.017 | -0.009 | 0.004 | 0.015 |
| 248.5 | A | -0.0618 0.0401 0.1223 | 0.008 | 0.003 | 0.029 | 0.010 | -0.015 | -0.005 | 0.013 |
| 250.7 | A | -0.0197 0.0048 -0.0057 | 0.001 | 0.000 | 0.000 | 0.000 | 0.000 | 0.000 | 0.000 |
| 254.1 | A | -0.2093 0.0068 0.0101 | 0.082 | 0.000 | 0.000 | 0.000 | -0.004 | -0.003 | 0.028 |
| 260.2 | A | -0.1580 -0.0675 0.0692 | 0.045 | 0.008 | 0.009 | -0.008 | -0.020 | 0.019 | 0.021 |
| 265.9 | A | 0.1808 0.1220 0.0624 | 0.056 | 0.026 | 0.007 | 0.013 | 0.019 | 0.038 | 0.029 |
| 268.6 | A | 0.0541 -0.0943 0.0183 | 0.005 | 0.015 | 0.001 | -0.003 | 0.002 | -0.009 | 0.007 |
| 271.3 | A | 0.1063 0.0524 0.0497 | 0.019 | 0.005 | 0.004 | 0.004 | 0.009 | 0.009 | 0.009 |
| 275.7 | A | -0.0656 0.0345 -0.1707 | 0.007 | 0.002 | 0.047 | -0.009 | 0.018 | -0.004 | 0.018 |
| 282.2 | A | -0.0330 0.2280 -0.0256 | 0.002 | 0.079 | 0.001 | -0.009 | 0.001 | -0.011 | 0.027 |
| 290.8 | A | -0.1628 0.0261 0.0856 | 0.038 | 0.001 | 0.011 | 0.003 | -0.020 | -0.006 | 0.017 |
| 294.7 | A | 0.0269 0.2549 -0.0165 | 0.001 | 0.091 | 0.000 | -0.006 | -0.001 | 0.010 | 0.031 |
| 301.0 | A | -0.1131 -0.0451 -0.0648 | 0.017 | 0.003 | 0.006 | 0.004 | 0.010 | 0.007 | 0.009 |
| 306.4 | A | 0.0843 -0.0951 0.0097 | 0.009 | 0.012 | 0.000 | -0.001 | 0.001 | -0.010 | 0.007 |
| 314.1 | A | -0.0439 -0.0113 0.0543 | 0.002 | 0.000 | 0.004 | -0.001 | -0.003 | 0.001 | 0.002 |
| 323.1 | A | -0.0235 -0.0204 0.3984 | 0.001 | 0.000 | 0.185 | -0.009 | -0.011 | 0.001 | 0.062 |
| 332.5 | A | -0.0886 -0.0902 -0.1607 | 0.009 | 0.009 | 0.028 | 0.016 | 0.016 | 0.009 | 0.015 |
| 337.5 | A | -0.1275 -0.0210 0.1944 | 0.017 | 0.000 | 0.040 | -0.004 | -0.026 | 0.003 | 0.019 |
| 342.5 | A | 0.3524 -0.0088 0.0084 | 0.129 | 0.000 | 0.000 | 0.000 | 0.003 | -0.003 | 0.043 |
| 346.2 | A | 0.3729 0.0598 -0.0452 | 0.141 | 0.004 | 0.002 | -0.003 | -0.017 | 0.023 | 0.049 |
| 351.0 | A | 0.3014 0.1357 0.0253 | 0.090 | 0.018 | 0.001 | 0.003 | 0.008 | 0.040 | 0.036 |
| 358.0 | A | -0.0233 0.1530 -0.0472 | 0.001 | 0.022 | 0.002 | -0.007 | 0.001 | -0.003 | 0.008 |
| 368.1 | A | 0.0925 -0.1086 0.2576 | 0.008 | 0.011 | 0.059 | -0.025 | 0.021 | -0.009 | 0.026 |
| 370.5 | A | -0.1696 0.2276 0.0819 | 0.025 | 0.046 | 0.006 | 0.016 | -0.012 | -0.034 | 0.026 |
| 391.3 | A | -0.4051 0.2039 0.0675 | 0.130 | 0.033 | 0.004 | 0.011 | -0.022 | -0.066 | 0.056 |
| 394.0 | A | 0.5395 0.0141 -0.0374 | 0.228 | 0.000 | 0.001 | 0.000 | -0.016 | 0.006 | 0.076 |
| 400.1 | A | -0.4772 0.0119 0.0367 | 0.173 | 0.000 | 0.001 | 0.000 | -0.013 | -0.004 | 0.058 |
| 407.9 | A | 0.2205 0.0301 0.0433 | 0.035 | 0.001 | 0.001 | 0.001 | 0.007 | 0.005 | 0.013 |
| 413.6 | A | 0.1775 0.1156 -0.0200 | 0.022 | 0.009 | 0.000 | -0.002 | -0.003 | 0.015 | 0.011 |
| 418.4 | A | -0.0156 -0.0376 -0.0824 | 0.000 | 0.001 | 0.005 | 0.002 | 0.001 | 0.000 | 0.002 |
| 433.8 | A | -0.0375 -0.0363 -0.0274 | 0.001 | 0.001 | 0.000 | 0.001 | 0.001 | 0.001 | 0.001 |
| 452.7 | A | -0.6628 -0.0816 0.3592 | 0.260 | 0.004 | 0.076 | -0.017 | -0.141 | 0.032 | 0.114 |
| 465.5 | A | -0.5730 0.0042 0.3627 | 0.184 | 0.000 | 0.074 | 0.001 | -0.117 | -0.001 | 0.086 |
| 476.7 | A | 0.4240 0.1046 -0.2393 | 0.096 | 0.006 | 0.031 | -0.013 | -0.054 | 0.024 | 0.044 |
| 478.6 | A | 0.0455 -0.1702 -0.0271 | 0.001 | 0.015 | 0.000 | 0.002 | -0.001 | -0.004 | 0.006 |
| 493.0 | A | -0.2288 0.4228 0.0355 | 0.026 | 0.089 | 0.001 | 0.008 | -0.004 | -0.048 | 0.039 |
| 493.5 | A | -0.0287 0.0409 0.0333 | 0.000 | 0.001 | 0.001 | 0.001 | 0.000 | -0.001 | 0.001 |
| 501.9 | A | -0.4004 -0.0097 0.1809 | 0.077 | 0.000 | 0.016 | -0.001 | -0.035 | 0.002 | 0.031 |
| 505.3 | A | 0.5738 -0.0524 -0.0907 | 0.157 | 0.001 | 0.004 | 0.002 | -0.025 | -0.014 | 0.054 |
| 507.9 | A | -0.5478 0.1964 -0.0908 | 0.141 | 0.018 | 0.004 | -0.008 | 0.023 | -0.051 | 0.054 |
| 508.2 | A | -0.4224 -0.2589 0.0335 | 0.084 | 0.032 | 0.001 | -0.004 | -0.007 | 0.051 | 0.039 |
| 512.7 | A | 0.2708 -0.4754 -0.3116 | 0.034 | 0.104 | 0.045 | 0.068 | -0.039 | -0.059 | 0.061 |
| 517.3 | A | 0.3971 -0.6362 -0.1384 | 0.072 | 0.184 | 0.009 | 0.040 | -0.025 | -0.115 | 0.088 |
| 519.1 | A | 0.6420 0.2411 0.2581 | 0.186 | 0.026 | 0.030 | 0.028 | 0.075 | 0.070 | 0.081 |
| 521.8 | A | 0.3380 0.8947 -0.3599 | 0.051 | 0.357 | 0.058 | -0.144 | -0.054 | 0.135 | 0.155 |
| 532.1 | A | -0.0054 -0.4518 0.0115 | 0.000 | 0.088 | 0.000 | -0.002 | 0.000 | 0.001 | 0.029 |
| 537.7 | A | 0.1691 0.0084 1.0582 | 0.012 | 0.000 | 0.470 | 0.004 | 0.075 | 0.001 | 0.161 |
| 542.3 | A | -0.2808 0.0240 0.0648 | 0.033 | 0.000 | 0.002 | 0.001 | -0.008 | -0.003 | 0.012 |
| 552.0 | A | -0.6807 -0.0010 -1.2483 | 0.185 | 0.000 | 0.621 | 0.001 | 0.339 | 0.000 | 0.269 |
| 603.4 | A | 0.0249 -0.7682 -0.0228 | 0.000 | 0.197 | 0.000 | 0.006 | 0.000 | -0.006 | 0.066 |
| 604.2 | A | 0.2235 0.0295 0.0204 | 0.017 | 0.000 | 0.000 | 0.000 | 0.002 | 0.002 | 0.006 |
| 606.6 | A | -0.2704 -0.1376 0.1835 | 0.024 | 0.006 | 0.011 | -0.008 | -0.016 | 0.012 | 0.014 |
| 609.7 | A | -0.0607 -0.0280 -0.0281 | 0.001 | 0.000 | 0.000 | 0.000 | 0.001 | 0.001 | 0.001 |
| 618.9 | A | 0.0411 0.0132 0.4613 | 0.001 | 0.000 | 0.067 | 0.002 | 0.006 | 0.000 | 0.023 |
| 628.1 | A | 0.0348 -0.1174 -0.2229 | 0.000 | 0.004 | 0.015 | 0.008 | -0.002 | -0.001 | 0.007 |
| 657.5 | A | -0.2118 -0.3155 0.0676 | 0.013 | 0.028 | 0.001 | -0.006 | -0.004 | 0.019 | 0.014 |
| 663.3 | A | -0.1489 -0.2829 0.0081 | 0.006 | 0.022 | 0.000 | -0.001 | 0.000 | 0.012 | 0.009 |
| 772.7 | A | -0.5592 0.0253 -0.0210 | 0.064 | 0.000 | 0.000 | 0.000 | 0.002 | -0.003 | 0.021 |
| 781.4 | A | -0.6524 -0.1434 0.0322 | 0.085 | 0.004 | 0.000 | -0.001 | -0.004 | 0.019 | 0.030 |
| 795.1 | A | -0.0037 -0.9614 -0.0048 | 0.000 | 0.178 | 0.000 | 0.001 | 0.000 | 0.001 | 0.059 |
| 842.5 | A | 0.1884 0.0012 0.0140 | 0.006 | 0.000 | 0.000 | 0.000 | 0.000 | 0.000 | 0.002 |
| 852.2 | A | 0.3511 -0.0384 -0.1474 | 0.021 | 0.000 | 0.004 | 0.001 | -0.009 | -0.002 | 0.008 |
| 919.0 | A | 0.0202 -0.0452 1.3391 | 0.000 | 0.000 | 0.258 | -0.009 | 0.004 | 0.000 | 0.086 |

With ε∞, the static permittivity is:

```
 8.342   0.050  -0.212
 0.050   5.380  -0.052
-0.212  -0.052   5.670
```

Its principal values are 5.37, 5.66 and 8.36, with a mean of 6.46, of which the lattice gives 48%. It is the value at fixed cell shape, harmonic and at 0 K.

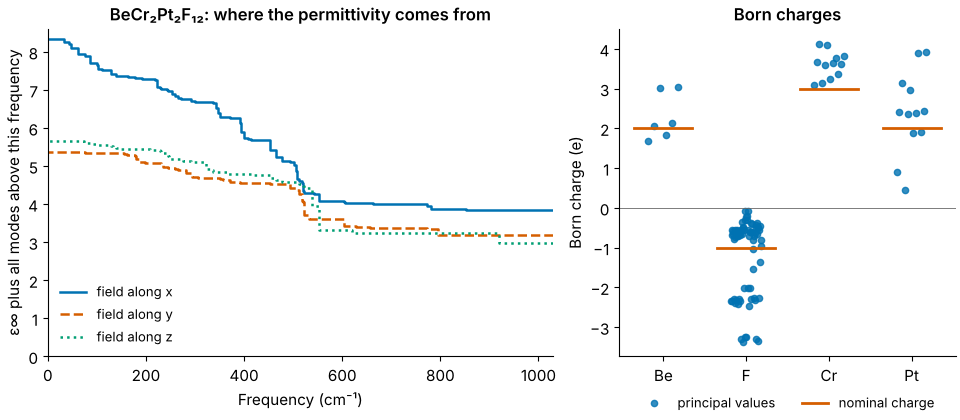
Left: the diagonal entries of the permittivity of polymorph S10 of BeCr2Pt2F12, as ε∞ plus what each real polar mode adds, summed from the highest mode down, so that they reach the static values at zero frequency. Right: the three principal values of the Born charge of each site, by element.

### Longitudinal modes

A long longitudinal wave of polarisation carries its own field, which stiffens it. For a wave along the unit vector q, the dynamical matrix gains 4π(e²/4πε₀) (q·p)(q·p)′/(V q·ε∞·q) between any two polar modes. The table has the polar modes' frequencies in cm⁻¹, in order, without that field and for waves along each axis. A row needn't be one mode throughout, since the field mixes them.

| No field | q along x | q along y | q along z |
| --- | --- | --- | --- |
| 33.4 | 33.5 | 33.4 | 33.4 |
| 42.2 | 42.3 | 42.2 | 42.2 |
| 48.1 | 48.4 | 48.1 | 48.1 |
| 62.1 | 62.6 | 62.1 | 62.1 |
| 72.9 | 72.9 | 72.9 | 73.3 |
| 74.8 | 75.1 | 74.8 | 74.8 |
| 86.9 | 87.8 | 86.9 | 87.0 |
| 99.6 | 99.9 | 99.6 | 99.6 |
| 102.3 | 103.3 | 102.3 | 102.5 |
| 109.8 | 109.8 | 109.8 | 109.8 |
| 111.9 | 112.0 | 111.9 | 111.9 |
| 128.4 | 128.8 | 128.4 | 128.5 |
| 129.5 | 129.9 | 129.5 | 129.7 |
| 133.4 | 133.4 | 133.4 | 133.7 |
| 138.9 | 139.3 | 138.9 | 139.2 |
| 144.5 | 144.5 | 144.6 | 144.5 |
| 149.7 | 149.7 | 149.7 | 149.9 |
| 156.2 | 156.2 | 156.6 | 156.3 |
| 161.4 | 161.5 | 161.5 | 161.4 |
| 163.5 | 163.7 | 163.6 | 163.5 |
| 169.6 | 169.7 | 169.7 | 169.6 |
| 177.1 | 177.3 | 177.4 | 177.1 |
| 179.4 | 179.4 | 180.4 | 179.4 |
| 185.0 | 185.1 | 186.7 | 185.0 |
| 191.3 | 191.4 | 191.3 | 191.3 |
| 197.4 | 197.4 | 197.5 | 197.4 |
| 205.9 | 206.0 | 205.9 | 205.9 |
| 208.3 | 208.3 | 208.3 | 208.6 |
| 218.1 | 218.4 | 218.1 | 218.1 |
| 222.9 | 224.9 | 223.0 | 223.1 |
| 229.2 | 229.5 | 229.3 | 229.6 |
| 231.6 | 232.2 | 231.9 | 231.8 |
| 234.3 | 234.3 | 235.8 | 235.0 |
| 239.3 | 239.5 | 239.4 | 239.3 |
| 243.9 | 244.0 | 243.9 | 244.0 |
| 244.7 | 245.1 | 245.2 | 245.3 |
| 246.2 | 246.2 | 246.4 | 247.1 |
| 248.5 | 248.6 | 248.6 | 249.7 |
| 250.7 | 250.7 | 250.7 | 250.7 |
| 254.1 | 255.3 | 254.1 | 254.1 |
| 260.2 | 261.0 | 260.4 | 260.4 |
| 265.9 | 266.9 | 266.4 | 266.0 |
| 268.6 | 268.7 | 269.0 | 268.6 |
| 271.3 | 271.7 | 271.4 | 271.3 |
| 275.7 | 275.8 | 275.7 | 276.8 |
| 282.2 | 282.2 | 284.1 | 282.2 |
| 290.8 | 291.5 | 290.8 | 291.1 |
| 294.7 | 294.7 | 297.6 | 294.7 |
| 301.0 | 301.3 | 301.1 | 301.1 |
| 306.4 | 306.5 | 306.9 | 306.4 |
| 314.1 | 314.1 | 314.1 | 314.1 |
| 323.1 | 323.1 | 323.1 | 327.3 |
| 332.5 | 332.6 | 332.7 | 333.5 |
| 337.5 | 337.7 | 337.5 | 339.4 |
| 342.5 | 343.6 | 342.5 | 342.5 |
| 346.2 | 348.4 | 346.3 | 346.3 |
| 351.0 | 354.2 | 351.6 | 351.1 |
| 358.0 | 358.1 | 358.7 | 358.1 |
| 368.1 | 368.3 | 368.3 | 369.8 |
| 370.5 | 371.1 | 372.3 | 371.2 |
| 391.3 | 392.0 | 392.5 | 391.4 |
| 394.0 | 397.0 | 394.1 | 394.1 |
| 400.1 | 405.7 | 400.1 | 400.1 |
| 407.9 | 410.6 | 407.9 | 407.9 |
| 413.6 | 415.4 | 414.0 | 413.6 |
| 418.4 | 418.4 | 418.4 | 418.5 |
| 433.8 | 433.8 | 433.8 | 433.8 |
| 452.7 | 457.2 | 452.8 | 454.6 |
| 465.5 | 470.3 | 465.5 | 467.7 |
| 476.7 | 478.5 | 476.9 | 477.8 |
| 478.6 | 480.6 | 478.9 | 478.6 |
| 493.0 | 493.4 | 493.5 | 493.0 |
| 493.5 | 493.6 | 494.7 | 493.6 |
| 501.9 | 502.5 | 501.9 | 502.2 |
| 505.3 | 506.4 | 505.3 | 505.4 |
| 507.9 | 508.1 | 508.0 | 508.0 |
| 508.2 | 511.8 | 508.7 | 508.2 |
| 512.7 | 514.3 | 513.7 | 513.5 |
| 517.3 | 517.9 | 518.5 | 517.4 |
| 519.1 | 521.3 | 519.5 | 519.5 |
| 521.8 | 532.1 | 530.4 | 522.9 |
| 532.1 | 536.3 | 537.7 | 532.1 |
| 537.7 | 539.6 | 542.3 | 542.2 |
| 542.3 | 545.3 | 552.0 | 543.5 |
| 552.0 | 593.8 | 563.5 | 602.9 |
| 603.4 | 603.4 | 604.2 | 603.6 |
| 604.2 | 605.2 | 606.5 | 604.3 |
| 606.6 | 609.6 | 609.7 | 609.6 |
| 609.7 | 618.7 | 618.9 | 610.6 |
| 618.9 | 624.8 | 626.1 | 626.7 |
| 628.1 | 628.5 | 633.3 | 656.3 |
| 657.5 | 659.7 | 660.2 | 663.2 |
| 663.3 | 665.5 | 672.2 | 665.5 |
| 772.7 | 775.7 | 772.7 | 772.7 |
| 781.4 | 795.1 | 781.6 | 781.4 |
| 795.1 | 800.6 | 827.5 | 795.1 |
| 842.5 | 843.4 | 842.5 | 842.5 |
| 852.2 | 857.2 | 852.3 | 852.6 |
| 919.0 | 919.0 | 919.1 | 971.4 |

The Lyddane–Sachs–Teller relation checks the bookkeeping: the product of the squared frequencies with the field, over that without it, has to equal ε(0)/ε∞ along q. Along x the product is 2.172, and 8.342/3.840 = 2.172. Along y the product is 1.693, and 5.380/3.179 = 1.693. Along z the product is 1.905, and 5.670/2.976 = 1.905.

Over all directions the highest polar vibration reaches 971 cm⁻¹, against 919 without the field.

### Error bars

The response was calculated again on the same structure on a mesh of 5×4×1, to see how much rests on the k-points. That run printed:

```
  ε∞ (high-frequency dielectric tensor):
        3.839033     0.016872    -0.025246
        0.016872     3.173434    -0.020797
       -0.025247    -0.020797     2.972591
  Born effective charges Z* (e; rows j = field, columns β = displacement):
    site 0:
         1.68033    0.23356   -0.04852
        -0.18678    2.05052   -0.08140
         0.11349    0.02013    3.00788
    site 1:
         2.00928    0.20244    0.04066
         0.10052    1.95661   -0.00296
        -0.07177    0.08162    3.04931
    site 2:
        -1.25337    0.77519    0.43150
         0.70853   -1.38978   -0.37540
         0.47371   -0.50419   -0.96058
    site 3:
        -1.26697    0.73705   -0.40742
         0.68723   -1.32612    0.45448
        -0.48860    0.50453   -0.98152
    site 4:
        -1.26361    0.78227    0.39219
         0.67078   -1.32108   -0.34564
         0.45181   -0.44822   -1.06210
    site 5:
        -1.29518    0.78506   -0.42496
         0.71826   -1.38337    0.41016
        -0.49440    0.48195   -1.01152
    site 6:
        -1.24745   -0.77421    0.37398
        -0.67434   -1.33385    0.40272
         0.45644    0.50508   -0.98310
    site 7:
        -1.28976   -0.78204   -0.35614
        -0.70283   -1.38603   -0.47733
        -0.49819   -0.57522   -1.02363
    site 8:
        -1.22156   -0.70949   -0.39949
        -0.68846   -1.34134   -0.43898
        -0.46127   -0.48341   -0.96625
    site 9:
        -1.21689   -0.73493    0.44264
        -0.72707   -1.40277    0.41193
         0.45550    0.47905   -0.94989
    site 10:
        -1.90808    0.29446    1.97270
         0.47215   -0.74270   -0.51449
         0.85993   -0.05522   -1.68148
    site 11:
        -1.88916    0.01332   -1.79050
         0.06662   -0.49589   -0.02055
        -1.08430    0.08959   -1.95448
    site 12:
        -1.63922    0.65970   -0.62208
         0.55088   -0.78695    0.01351
        -0.09170   -0.06003   -0.21237
    site 13:
        -1.06258    1.68133    0.40702
         0.87352   -2.40753   -0.48510
         0.06334   -0.21259   -0.28527
    site 14:
        -1.04341   -1.67832    0.42602
        -0.86014   -2.42005    0.51379
         0.07174    0.23366   -0.29088
    site 15:
        -1.63864   -0.66209   -0.61741
        -0.55094   -0.79601   -0.00833
        -0.08838    0.06510   -0.21066
    site 16:
        -0.87165   -0.28050    0.46282
        -0.27852   -0.89277    0.49968
         0.58041    0.65979   -2.00019
    site 17:
        -0.95994   -0.03483    0.76512
        -0.10715   -0.60494    0.18306
         0.76126    0.16721   -1.43623
    site 18:
        -0.97779   -0.31079   -0.60919
        -0.19110   -0.57722   -0.35333
        -0.69484   -0.59120   -1.76761
    site 19:
        -1.29409   -0.38424    0.04560
        -0.30645   -1.06651   -0.03612
         0.01935   -0.03585   -1.03246
    site 20:
        -0.76061   -0.17587   -0.26457
        -0.13117   -0.89968   -0.46879
        -0.27739   -0.66919   -1.94072
    site 21:
        -1.28072    0.11942   -0.91346
         0.05540   -0.43381    0.05073
        -0.90328    0.13464   -1.48122
    site 22:
        -1.89552   -0.26510    1.97188
        -0.46573   -0.73683    0.52514
         0.87091    0.04256   -1.70411
    site 23:
        -1.88141   -0.02436   -1.78634
        -0.06582   -0.50240    0.03562
        -1.07358   -0.09601   -1.94600
    site 24:
        -0.58693   -0.25308    0.30199
        -0.11061   -0.92613    0.66600
         0.15616    0.87773   -1.75653
    site 25:
        -1.11177    0.22646    0.00041
         0.34253   -1.04992    0.01664
        -0.00127   -0.00496   -0.94852
    site 26:
         4.06618   -0.60387   -0.21469
         0.09295    3.18740   -0.07478
         0.16134   -0.12479    3.64427
    site 27:
         4.01201    0.59249   -0.23355
        -0.07604    3.24261    0.04020
         0.20580    0.16071    3.56324
    site 28:
         3.76174   -0.18365    0.00080
         0.00134    3.28397   -0.07385
        -0.07064   -0.06931    3.62877
    site 29:
         3.36826   -0.10892   -0.03716
         0.14311    3.63041   -0.02307
        -0.00826    0.00605    3.81214
    site 30:
         2.38295    0.01170    0.12616
         0.00492    3.13608   -0.03194
         0.35681   -0.01639    0.93786
    site 31:
         1.93600    0.87550    0.25515
         0.66610    1.03285   -0.39041
         0.40061   -0.56076    2.83604
    site 32:
         3.80026   -0.17288    0.15719
        -0.59951    2.33416   -0.49333
        -0.06371   -0.02045    2.05880
    site 33:
         3.83928    0.14920    0.15167
         0.56784    2.36910    0.47214
        -0.08704    0.01841    2.04905
  Z* charge neutrality: 6.693e-4 e pre-enforcement
```

Its mean ε∞ is 3.3284, and its Born charges differ from the first run's by at most 0.003 e. Our DFT code warns that this run's mesh is coarse for a field.

The mean of ε∞ is 3.33 ± 0.01. Worked out again, it changes by 0.003 with the field's response from the other k-mesh.

The mean static permittivity is 6.46 ± 1.34. Worked out again, it changes by 1.339 with every frequency raised by 32.13%, as the tests moved the first frozen mode, with its noise added in quadrature; by 0.003 with the field's response from the other k-mesh. In quadrature those give 1.339.

The error bars are numerical, and rounded up. They leave out the functional's own error, which is usually the larger, and all effects of temperature.

```
Our DFT code, HSE06 with spin, ε∞ and the Born charges: 34 atoms (P1 at rest), 5×4×1 k-points, 500 eV, 3.4 min on one NVIDIA GB200 GPU
Our DFT code, HSE06 with spin, ε∞ and the Born charges on the finer mesh: 34 atoms (P1 at rest), 6×6×2 k-points, 500 eV, 7.1 min on one NVIDIA GB200 GPU
```

### Limits

The static value is harmonic, at 0 K and fixed cell shape, and leaves out any conduction by ions or electrons.

## Raman spectrum: polymorph S10 of BeCr2Pt2F12

### The Raman tensors

A vibration scatters light if it changes the polarisability. The modes are from r²SCAN+rVV10 with a Hubbard U of 3.2 eV on Cr and 3.31 eV on Pt. Each allowed mode was frozen in, by 0.03 Å for the atom that moves most and in both senses, and ε∞ was calculated for both in HSE06, in our DFT code, on a mesh of 5×4×1 k-points. The slope of the polarisability is V/4π times that of ε∞, and was averaged over the symmetry. This took the place of third-order perturbation theory, which was used only without spin.

The log of the vibrations tells of the spins and the U.

Our DFT code returned these values of ε∞, as xx, yy, zz, yz, xz and xy, with the normal coordinate Q in Å √amu:

| cm⁻¹ | Symmetry | Q | At +Q | At −Q |
| --- | --- | --- | --- | --- |
| 33.4 | A | 0.4784 | 3.837494 3.173372 2.971417 -0.021579 -0.024876 0.015996 | 3.840663 3.173598 2.973835 -0.020016 -0.025604 0.017751 |
| 42.2 | A | 0.6838 | 3.837483 3.175254 2.972761 -0.019592 -0.024992 0.017918 | 3.840811 3.171799 2.972518 -0.022009 -0.025478 0.015821 |
| 48.1 | A | 0.5853 | 3.836892 3.173460 2.971910 -0.021338 -0.023221 0.017472 | 3.841336 3.173492 2.973349 -0.020260 -0.027282 0.016271 |
| 62.1 | A | 0.6145 | 3.842120 3.173024 2.973624 -0.020842 -0.027949 0.017614 | 3.836245 3.174031 2.971680 -0.020751 -0.022570 0.016128 |
| 72.9 | A | 0.7111 | 3.839346 3.174296 2.972452 -0.022657 -0.025600 0.016448 | 3.838932 3.172721 2.972882 -0.018943 -0.024906 0.017291 |
| 74.8 | A | 0.5566 | 3.839761 3.175813 2.974322 -0.021981 -0.026500 0.015688 | 3.838560 3.171271 2.971091 -0.019616 -0.023963 0.018049 |
| 86.9 | A | 0.4619 | 3.835196 3.173576 2.969632 -0.021131 -0.025899 0.018492 | 3.843123 3.173458 2.975808 -0.020469 -0.024605 0.015299 |
| 99.6 | A | 0.4760 | 3.845537 3.175318 2.977902 -0.020353 -0.023136 0.017852 | 3.832984 3.171713 2.967558 -0.021239 -0.027345 0.015891 |
| 102.3 | A | 0.3958 | 3.840203 3.172932 2.973547 -0.020667 -0.025381 0.015303 | 3.838472 3.173895 2.971805 -0.020921 -0.025008 0.018425 |
| 109.8 | A | 0.4367 | 3.836999 3.175462 2.970102 -0.020428 -0.023776 0.016298 | 3.841603 3.171606 2.975427 -0.021172 -0.026704 0.017457 |
| 111.9 | A | 0.3742 | 3.838961 3.171991 2.973133 -0.020176 -0.027504 0.017028 | 3.839575 3.175082 2.972364 -0.021423 -0.023001 0.016807 |
| 128.4 | A | 0.4482 | 3.840654 3.175066 2.974119 -0.020010 -0.023807 0.016907 | 3.838306 3.172259 2.971581 -0.021588 -0.026734 0.016708 |
| 129.5 | A | 0.3785 | 3.835939 3.172653 2.971849 -0.022225 -0.025918 0.015188 | 3.842504 3.174424 2.973662 -0.019350 -0.024542 0.018580 |
| 133.4 | A | 0.3260 | 3.837319 3.172007 2.971447 -0.019764 -0.026493 0.018647 | 3.841267 3.175068 2.974013 -0.021854 -0.023966 0.015226 |
| 138.9 | A | 0.3572 | 3.838796 3.172925 2.971884 -0.020738 -0.025489 0.015251 | 3.839697 3.174163 2.973593 -0.020848 -0.024983 0.018414 |
| 144.5 | A | 0.3450 | 3.840591 3.172852 2.971675 -0.021078 -0.026087 0.016171 | 3.837919 3.174178 2.973797 -0.020518 -0.024365 0.017515 |
| 149.7 | A | 0.4522 | 3.836728 3.174149 2.972440 -0.021974 -0.025520 0.017539 | 3.842109 3.173406 2.973153 -0.019670 -0.025091 0.016215 |
| 156.2 | A | 0.4265 | 3.847090 3.171846 2.978578 -0.020520 -0.026347 0.016879 | 3.832868 3.176115 2.967410 -0.021075 -0.024243 0.016883 |
| 161.4 | A | 0.3416 | 3.841156 3.170726 2.973610 -0.021371 -0.027860 0.015208 | 3.837779 3.176623 2.971996 -0.020239 -0.022620 0.018507 |
| 163.5 | A | 0.3694 | 3.838472 3.174285 2.972748 -0.019317 -0.025805 0.017693 | 3.840592 3.173350 2.972850 -0.022294 -0.024767 0.016062 |
| 169.6 | A | 0.3923 | 3.837859 3.172690 2.972772 -0.020476 -0.025333 0.023065 | 3.841714 3.174939 2.972867 -0.021153 -0.025218 0.010697 |
| 177.1 | A | 0.3356 | 3.842983 3.176789 2.971585 -0.022207 -0.028357 0.024613 | 3.836517 3.171028 2.974007 -0.019427 -0.022191 0.009409 |
| 179.4 | A | 0.2799 | 3.852702 3.179161 2.975700 -0.020785 -0.025774 0.017138 | 3.826280 3.168310 2.969713 -0.020817 -0.024754 0.016635 |
| 185.0 | A | 0.4116 | 3.830435 3.156086 2.975284 -0.022424 -0.015287 0.021531 | 3.849549 3.192366 2.970553 -0.019043 -0.035366 0.011769 |
| 191.3 | A | 0.3817 | 3.826239 3.169168 2.966598 -0.019748 -0.027436 0.015190 | 3.852616 3.178062 2.979028 -0.021898 -0.023086 0.018563 |
| 197.4 | A | 0.4178 | 3.840013 3.163913 2.975040 -0.018430 -0.020126 0.009733 | 3.839642 3.184182 2.970849 -0.023291 -0.030397 0.024177 |
| 205.9 | A | 0.3324 | 3.829306 3.164215 2.970914 -0.021365 -0.022186 0.018428 | 3.849833 3.183546 2.974552 -0.020205 -0.028377 0.015287 |
| 208.3 | A | 0.4256 | 3.841061 3.175055 2.972666 -0.017501 -0.026291 0.004878 | 3.839544 3.172422 2.973030 -0.024066 -0.024504 0.028815 |
| 218.1 | A | 0.2908 | 3.831427 3.170869 2.972422 -0.020164 -0.023387 0.013028 | 3.847425 3.176306 2.973140 -0.021424 -0.027053 0.020793 |
| 222.9 | A | 0.2664 | 3.842746 3.174115 2.971453 -0.020506 -0.026753 0.014094 | 3.835632 3.173007 2.974017 -0.021082 -0.023730 0.019641 |
| 229.2 | A | 0.4193 | 3.834349 3.171059 2.974468 -0.021317 -0.020820 0.023049 | 3.845580 3.177132 2.971704 -0.020314 -0.029770 0.010878 |
| 231.6 | A | 0.2421 | 3.838841 3.178133 2.973811 -0.020256 -0.023520 0.013817 | 3.840105 3.169488 2.971618 -0.021314 -0.027012 0.019753 |
| 234.3 | A | 0.3496 | 3.836424 3.168291 2.972967 -0.019507 -0.024822 0.013138 | 3.842747 3.179556 2.972819 -0.022145 -0.025714 0.020829 |
| 239.3 | A | 0.3908 | 3.838874 3.170094 2.973477 -0.018971 -0.023269 0.008408 | 3.840370 3.177522 2.972557 -0.022591 -0.027361 0.025262 |
| 243.9 | A | 0.3232 | 3.841702 3.176541 2.971628 -0.020775 -0.024918 0.016373 | 3.837421 3.170995 2.974320 -0.020818 -0.025666 0.017268 |
| 244.7 | A | 0.4299 | 3.840588 3.169581 2.974443 -0.021803 -0.022550 0.019553 | 3.839124 3.178556 2.971861 -0.019725 -0.028060 0.014123 |
| 246.2 | A | 0.3294 | 3.836503 3.172743 2.971590 -0.020103 -0.025737 0.014836 | 3.842622 3.175020 2.974204 -0.021482 -0.024762 0.018966 |
| 248.5 | A | 0.3461 | 3.841642 3.171734 2.971559 -0.020221 -0.024411 0.016506 | 3.837555 3.175837 2.974453 -0.021423 -0.026257 0.017304 |
| 250.7 | A | 0.3466 | 3.843418 3.175399 2.974029 -0.020235 -0.026766 0.015199 | 3.835808 3.172557 2.971820 -0.021329 -0.023843 0.018627 |
| 254.1 | A | 0.3525 | 3.836189 3.170968 2.973901 -0.020580 -0.023693 0.015758 | 3.842731 3.176520 2.972107 -0.021046 -0.026757 0.018011 |
| 260.2 | A | 0.3595 | 3.843443 3.176043 2.971722 -0.020471 -0.023719 0.015355 | 3.835583 3.171398 2.974261 -0.021210 -0.026803 0.018496 |
| 265.9 | A | 0.3217 | 3.833333 3.168053 2.972475 -0.022162 -0.025066 0.021455 | 3.845116 3.179086 2.973207 -0.019498 -0.025473 0.012333 |
| 268.6 | A | 0.2659 | 3.843036 3.176998 2.972602 -0.021349 -0.023617 0.018216 | 3.835452 3.170043 2.972966 -0.020225 -0.026829 0.015501 |
| 271.3 | A | 0.3024 | 3.846799 3.178431 2.974028 -0.021645 -0.024881 0.018737 | 3.832256 3.168939 2.971989 -0.019926 -0.025702 0.014957 |
| 275.7 | A | 0.2729 | 3.840392 3.174800 2.974370 -0.020459 -0.025871 0.015165 | 3.837991 3.172334 2.971308 -0.021190 -0.024701 0.018635 |
| 282.2 | A | 0.3261 | 3.840231 3.174011 2.974284 -0.019045 -0.024232 0.013756 | 3.838333 3.173480 2.971590 -0.022568 -0.026274 0.020020 |
| 290.8 | A | 0.2463 | 3.840002 3.174813 2.972346 -0.020069 -0.025052 0.006986 | 3.839180 3.172755 2.973131 -0.021548 -0.025456 0.026756 |
| 294.7 | A | 0.2199 | 3.846182 3.183922 2.972726 -0.020820 -0.024823 0.017878 | 3.832523 3.162595 2.972686 -0.020748 -0.025533 0.015863 |
| 301.0 | A | 0.2539 | 3.839167 3.172691 2.972409 -0.019993 -0.024531 0.018750 | 3.839281 3.174498 2.973082 -0.021585 -0.025933 0.015027 |
| 306.4 | A | 0.2374 | 3.840551 3.173703 2.972756 -0.021261 -0.024111 0.015683 | 3.837928 3.173451 2.972738 -0.020357 -0.026357 0.018032 |
| 314.1 | A | 0.2930 | 3.837100 3.172968 2.973993 -0.021876 -0.026011 0.016178 | 3.841297 3.174161 2.971664 -0.019739 -0.024529 0.017618 |
| 323.1 | A | 0.3107 | 3.840222 3.174182 2.972600 -0.022826 -0.025417 0.014341 | 3.838288 3.173388 2.972898 -0.018775 -0.025216 0.019355 |
| 332.5 | A | 0.2299 | 3.842110 3.174728 2.975389 -0.020627 -0.025180 0.017567 | 3.836156 3.172312 2.970021 -0.020935 -0.025310 0.016192 |
| 337.5 | A | 0.2775 | 3.837622 3.170721 2.969213 -0.020814 -0.025252 0.014654 | 3.840941 3.176746 2.976398 -0.020782 -0.025201 0.019108 |
| 342.5 | A | 0.2147 | 3.836522 3.170603 2.968617 -0.022502 -0.024978 0.018634 | 3.841757 3.176688 2.976728 -0.019054 -0.025558 0.014994 |
| 346.2 | A | 0.2915 | 3.838956 3.174557 2.974966 -0.022875 -0.025283 0.015963 | 3.838821 3.172646 2.970479 -0.018742 -0.025259 0.017804 |
| 351.0 | A | 0.2145 | 3.841658 3.175958 2.974955 -0.021705 -0.026650 0.018521 | 3.836692 3.171359 2.970392 -0.019921 -0.023929 0.015382 |
| 358.0 | A | 0.3167 | 3.832744 3.168867 2.964237 -0.019978 -0.027791 0.016251 | 3.846053 3.178699 2.981588 -0.021624 -0.022737 0.017384 |
| 368.1 | A | 0.3962 | 3.841290 3.176083 2.976961 -0.021414 -0.022403 0.016206 | 3.837495 3.171802 2.969066 -0.020142 -0.028164 0.017595 |
| 370.5 | A | 0.3845 | 3.838544 3.173511 2.977301 -0.020485 -0.027715 0.017232 | 3.840061 3.174189 2.968735 -0.021080 -0.022741 0.016541 |
| 391.3 | A | 0.2615 | 3.843700 3.179130 2.975617 -0.022040 -0.027777 0.014660 | 3.834424 3.168086 2.969859 -0.019513 -0.022847 0.018974 |
| 394.0 | A | 0.4290 | 3.837588 3.174630 2.972090 -0.019376 -0.027128 0.015249 | 3.838358 3.173102 2.973063 -0.022269 -0.023765 0.018633 |
| 400.1 | A | 0.3818 | 3.839513 3.173804 2.970906 -0.021019 -0.024746 0.014928 | 3.838519 3.173420 2.975035 -0.020601 -0.025868 0.019308 |
| 407.9 | A | 0.3223 | 3.845147 3.177944 2.975195 -0.019714 -0.024611 0.018131 | 3.833416 3.169586 2.970874 -0.021762 -0.025776 0.015532 |
| 413.6 | A | 0.3995 | 3.843151 3.178829 2.972875 -0.020996 -0.031052 0.016043 | 3.836209 3.169148 2.973427 -0.020729 -0.019807 0.017784 |
| 418.4 | A | 0.3131 | 3.834445 3.170367 2.973215 -0.021232 -0.023963 0.014288 | 3.844387 3.177304 2.972919 -0.020389 -0.026527 0.019515 |
| 433.8 | A | 0.3312 | 3.836332 3.174332 2.973684 -0.020879 -0.027574 0.019751 | 3.842641 3.173494 2.972589 -0.020746 -0.022511 0.014023 |
| 452.7 | A | 0.2663 | 3.843670 3.174988 2.973573 -0.020920 -0.027623 0.014918 | 3.834204 3.171760 2.972125 -0.020704 -0.022990 0.018796 |
| 465.5 | A | 0.2706 | 3.834599 3.170550 2.971374 -0.022695 -0.024244 0.019176 | 3.844016 3.176399 2.974231 -0.018917 -0.026209 0.014606 |
| 476.7 | A | 0.2117 | 3.837376 3.168680 2.971737 -0.021351 -0.025705 0.019238 | 3.840866 3.178409 2.973554 -0.020188 -0.024810 0.014499 |
| 478.6 | A | 0.1661 | 3.848574 3.188665 2.976711 -0.021075 -0.024828 0.017411 | 3.829950 3.158888 2.968654 -0.020564 -0.025682 0.016298 |
| 493.0 | A | 0.3421 | 3.852999 3.178602 2.980442 -0.021362 -0.032992 0.017715 | 3.827232 3.169118 2.966439 -0.020255 -0.019521 0.016079 |
| 493.5 | A | 0.3385 | 3.847655 3.176539 2.977150 -0.020460 -0.026575 0.016884 | 3.831234 3.170690 2.968861 -0.021089 -0.024436 0.016922 |
| 501.9 | A | 0.3708 | 3.833073 3.171111 2.969999 -0.022253 -0.025279 0.018710 | 3.844471 3.175344 2.975170 -0.019387 -0.025486 0.015245 |
| 505.3 | A | 0.2159 | 3.839079 3.173586 2.972592 -0.023561 -0.024971 0.021268 | 3.838925 3.173535 2.972545 -0.018026 -0.025724 0.012479 |
| 507.9 | A | 0.2318 | 3.836812 3.171156 2.971749 -0.019555 -0.024893 0.016384 | 3.840798 3.175359 2.972990 -0.022162 -0.025673 0.017521 |
| 508.2 | A | 0.1989 | 3.840652 3.174298 2.972252 -0.020532 -0.025341 0.016583 | 3.836792 3.172188 2.972440 -0.020926 -0.025218 0.017063 |
| 512.7 | A | 0.1902 | 3.839659 3.173049 2.973288 -0.021054 -0.023742 0.016343 | 3.838095 3.173351 2.971725 -0.020522 -0.026649 0.017593 |
| 517.3 | A | 0.1880 | 3.839324 3.174400 2.972151 -0.020973 -0.025203 0.016834 | 3.838028 3.171878 2.972668 -0.020683 -0.025204 0.017149 |
| 519.1 | A | 0.2528 | 3.838117 3.171831 2.972481 -0.021010 -0.026048 0.016740 | 3.839026 3.173950 2.972146 -0.020583 -0.024499 0.016631 |
| 521.8 | A | 0.2066 | 3.837695 3.172147 2.970635 -0.020763 -0.026948 0.016158 | 3.839890 3.174069 2.974193 -0.020811 -0.023397 0.017401 |
| 532.1 | A | 0.1914 | 3.840413 3.178755 2.972140 -0.020795 -0.023881 0.016861 | 3.841352 3.168405 2.973152 -0.020802 -0.026502 0.016884 |
| 537.7 | A | 0.3395 | 3.841454 3.172386 2.975481 -0.021434 -0.025107 0.018428 | 3.836067 3.174068 2.969337 -0.020052 -0.025890 0.015099 |
| 542.3 | A | 0.2043 | 3.838215 3.173215 2.972649 -0.020005 -0.026548 0.016260 | 3.839840 3.173566 2.972642 -0.021571 -0.024324 0.017462 |
| 552.0 | A | 0.3282 | 3.840864 3.172670 2.974126 -0.021136 -0.025072 0.017642 | 3.837895 3.174053 2.971964 -0.020404 -0.026393 0.016183 |
| 603.4 | A | 0.1749 | 3.827162 3.143611 2.972473 -0.021203 -0.023655 0.020064 | 3.853149 3.207683 2.972813 -0.020257 -0.026739 0.012663 |
| 604.2 | A | 0.2723 | 3.837114 3.164546 2.969830 -0.019835 -0.024822 0.018854 | 3.841936 3.183372 2.976699 -0.021746 -0.025737 0.014771 |
| 606.6 | A | 0.1820 | 3.836218 3.170454 2.971578 -0.018757 -0.025341 0.000583 | 3.845412 3.182827 2.974138 -0.022907 -0.025631 0.034057 |
| 609.7 | A | 0.2404 | 3.862378 3.169275 2.986256 -0.020122 -0.022356 0.012619 | 3.825893 3.179638 2.966609 -0.021364 -0.026072 0.021585 |
| 618.9 | A | 0.3326 | 3.850469 3.179051 2.982322 -0.023156 -0.025363 0.029200 | 3.840602 3.173735 2.972416 -0.018873 -0.023887 0.004573 |
| 628.1 | A | 0.2453 | 3.843543 3.174539 2.980575 -0.020710 -0.026458 0.013862 | 3.838418 3.173148 2.969011 -0.021332 -0.023942 0.019528 |
| 657.5 | A | 0.3352 | 3.850316 3.175454 2.981251 -0.021366 -0.026462 0.016836 | 3.830572 3.172337 2.966770 -0.020105 -0.023700 0.017002 |
| 663.3 | A | 0.3710 | 3.823702 3.171854 2.961662 -0.021964 -0.026670 0.017298 | 3.862263 3.177816 2.991982 -0.018671 -0.023309 0.016644 |
| 772.7 | A | 0.1538 | 3.839112 3.173574 2.972850 -0.018963 -0.022874 0.016611 | 3.838964 3.173273 2.972388 -0.022647 -0.027604 0.017139 |
| 781.4 | A | 0.1515 | 3.838683 3.173573 2.972599 -0.022361 -0.027018 0.017110 | 3.839379 3.173240 2.972557 -0.019211 -0.023482 0.016637 |
| 795.1 | A | 0.1474 | 3.839774 3.173306 2.973078 -0.020341 -0.024621 0.017049 | 3.838329 3.173634 2.972215 -0.021272 -0.025882 0.016716 |
| 842.5 | A | 0.1280 | 3.839550 3.174185 2.973715 -0.020934 -0.025467 0.017055 | 3.838695 3.172798 2.971748 -0.020667 -0.025023 0.016748 |
| 852.2 | A | 0.1265 | 3.840005 3.173546 2.972578 -0.020795 -0.024969 0.016350 | 3.838157 3.173436 2.972719 -0.020784 -0.025515 0.017386 |
| 919.0 | A | 0.1440 | 3.837661 3.172867 2.970497 -0.022006 -0.025241 0.018087 | 3.842007 3.174482 2.976830 -0.019450 -0.025192 0.015684 |

So the Raman tensors, in Å²/√amu, are as follows, with one for each partner of a degenerate mode.

| cm⁻¹ | Symmetry | xx | yy | zz | yz | xz | xy |
| --- | --- | --- | --- | --- | --- | --- | --- |
| 33.4 | A | -0.107 | -0.008 | -0.081 | -0.053 | 0.025 | -0.059 |
| 42.2 | A | -0.078 | 0.081 | 0.006 | 0.057 | 0.011 | 0.049 |
| 48.1 | A | -0.122 | -0.001 | -0.040 | -0.030 | 0.112 | 0.033 |
| 62.1 | A | 0.154 | -0.026 | 0.051 | -0.002 | -0.141 | 0.039 |
| 72.9 | A | 0.009 | 0.036 | -0.010 | -0.084 | -0.016 | -0.019 |
| 74.8 | A | 0.035 | 0.132 | 0.094 | -0.068 | -0.073 | -0.068 |
| 86.9 | A | -0.277 | 0.004 | -0.216 | -0.023 | -0.045 | 0.111 |
| 99.6 | A | 0.425 | 0.122 | 0.350 | 0.030 | 0.143 | 0.066 |
| 102.3 | A | 0.070 | -0.039 | 0.071 | 0.010 | -0.015 | -0.127 |
| 109.8 | A | -0.170 | 0.142 | -0.197 | 0.027 | 0.108 | -0.043 |
| 111.9 | A | -0.026 | -0.133 | 0.033 | 0.054 | -0.194 | 0.010 |
| 128.4 | A | 0.084 | 0.101 | 0.091 | 0.057 | 0.105 | 0.007 |
| 129.5 | A | -0.280 | -0.075 | -0.077 | -0.122 | -0.059 | -0.144 |
| 133.4 | A | -0.195 | -0.151 | -0.127 | 0.103 | -0.125 | 0.169 |
| 138.9 | A | -0.041 | -0.056 | -0.077 | 0.005 | -0.023 | -0.143 |
| 144.5 | A | 0.125 | -0.062 | -0.099 | -0.026 | -0.080 | -0.063 |
| 149.7 | A | -0.192 | 0.026 | -0.025 | -0.082 | -0.015 | 0.047 |
| 156.2 | A | 0.538 | -0.161 | 0.422 | 0.021 | -0.080 | 0.000 |
| 161.4 | A | 0.159 | -0.278 | 0.076 | -0.053 | -0.247 | -0.156 |
| 163.5 | A | -0.093 | 0.041 | -0.004 | 0.130 | -0.045 | 0.071 |
| 169.6 | A | -0.158 | -0.092 | -0.004 | 0.028 | -0.005 | 0.508 |
| 177.1 | A | 0.311 | 0.277 | -0.116 | -0.134 | -0.296 | 0.730 |
| 179.4 | A | 1.521 | 0.625 | 0.345 | 0.002 | -0.059 | 0.029 |
| 185.0 | A | -0.749 | -1.421 | 0.185 | -0.132 | 0.786 | 0.382 |
| 191.3 | A | -1.114 | -0.376 | -0.525 | 0.091 | -0.184 | -0.142 |
| 197.4 | A | 0.014 | -0.782 | 0.162 | 0.188 | 0.396 | -0.557 |
| 205.9 | A | -0.996 | -0.938 | -0.176 | -0.056 | 0.300 | 0.152 |
| 208.3 | A | 0.057 | 0.100 | -0.014 | 0.249 | -0.068 | -0.907 |
| 218.1 | A | -0.887 | -0.301 | -0.040 | 0.070 | 0.203 | -0.430 |
| 222.9 | A | 0.430 | 0.067 | -0.155 | 0.035 | -0.183 | -0.336 |
| 229.2 | A | -0.432 | -0.233 | 0.106 | -0.039 | 0.344 | 0.468 |
| 231.6 | A | -0.084 | 0.576 | 0.146 | 0.070 | 0.233 | -0.395 |
| 234.3 | A | -0.292 | -0.519 | 0.007 | 0.122 | 0.041 | -0.355 |
| 239.3 | A | -0.062 | -0.306 | 0.038 | 0.149 | 0.169 | -0.695 |
| 243.9 | A | 0.214 | 0.277 | -0.134 | 0.002 | 0.037 | -0.045 |
| 244.7 | A | 0.055 | -0.337 | 0.097 | -0.078 | 0.207 | 0.204 |
| 246.2 | A | -0.299 | -0.111 | -0.128 | 0.067 | -0.048 | -0.202 |
| 248.5 | A | 0.190 | -0.191 | -0.135 | 0.056 | 0.086 | -0.037 |
| 250.7 | A | 0.354 | 0.132 | 0.103 | 0.051 | -0.136 | -0.159 |
| 254.1 | A | -0.299 | -0.254 | 0.082 | 0.021 | 0.140 | -0.103 |
| 260.2 | A | 0.352 | 0.208 | -0.114 | 0.033 | 0.138 | -0.141 |
| 265.9 | A | -0.590 | -0.553 | -0.037 | -0.133 | 0.020 | 0.457 |
| 268.6 | A | 0.460 | 0.422 | -0.022 | -0.068 | 0.195 | 0.165 |
| 271.3 | A | 0.775 | 0.506 | 0.109 | -0.092 | 0.044 | 0.202 |
| 275.7 | A | 0.142 | 0.146 | 0.181 | 0.043 | -0.069 | -0.205 |
| 282.2 | A | 0.094 | 0.026 | 0.133 | 0.174 | 0.101 | -0.310 |
| 290.8 | A | 0.054 | 0.135 | -0.051 | 0.097 | 0.026 | -1.294 |
| 294.7 | A | 1.001 | 1.564 | 0.003 | -0.005 | 0.052 | 0.148 |
| 301.0 | A | -0.007 | -0.115 | -0.043 | 0.101 | 0.089 | 0.236 |
| 306.4 | A | 0.178 | 0.017 | 0.001 | -0.061 | 0.152 | -0.159 |
| 314.1 | A | -0.231 | -0.066 | 0.128 | -0.118 | -0.082 | -0.079 |
| 323.1 | A | 0.100 | 0.041 | -0.015 | -0.210 | -0.010 | -0.260 |
| 332.5 | A | 0.418 | 0.169 | 0.376 | 0.022 | 0.009 | 0.096 |
| 337.5 | A | -0.193 | -0.350 | -0.417 | -0.002 | -0.003 | -0.259 |
| 342.5 | A | -0.393 | -0.457 | -0.609 | -0.259 | 0.044 | 0.273 |
| 346.2 | A | 0.007 | 0.106 | 0.248 | -0.229 | -0.001 | -0.102 |
| 351.0 | A | 0.373 | 0.346 | 0.343 | -0.134 | -0.205 | 0.236 |
| 358.0 | A | -0.677 | -0.500 | -0.883 | 0.084 | -0.257 | -0.058 |
| 368.1 | A | 0.154 | 0.174 | 0.321 | -0.052 | 0.234 | -0.057 |
| 370.5 | A | -0.064 | -0.028 | 0.359 | 0.025 | -0.209 | 0.029 |
| 391.3 | A | 0.572 | 0.681 | 0.355 | -0.156 | -0.304 | -0.266 |
| 394.0 | A | -0.029 | 0.057 | -0.037 | 0.109 | -0.126 | -0.127 |
| 400.1 | A | 0.042 | 0.016 | -0.174 | -0.018 | 0.047 | -0.185 |
| 407.9 | A | 0.587 | 0.418 | 0.216 | 0.102 | 0.058 | 0.130 |
| 413.6 | A | 0.280 | 0.391 | -0.022 | -0.011 | -0.454 | -0.070 |
| 418.4 | A | -0.512 | -0.357 | 0.015 | -0.043 | 0.132 | -0.269 |
| 433.8 | A | -0.307 | 0.041 | 0.053 | -0.006 | -0.246 | 0.279 |
| 452.7 | A | 0.573 | 0.195 | 0.088 | -0.013 | -0.280 | -0.235 |
| 465.5 | A | -0.561 | -0.348 | -0.170 | -0.225 | 0.117 | 0.272 |
| 476.7 | A | -0.266 | -0.741 | -0.138 | -0.089 | -0.068 | 0.361 |
| 478.6 | A | 1.807 | 2.889 | 0.782 | -0.050 | 0.083 | 0.108 |
| 493.0 | A | 1.214 | 0.447 | 0.660 | -0.052 | -0.635 | 0.077 |
| 493.5 | A | 0.782 | 0.279 | 0.395 | 0.030 | -0.102 | -0.002 |
| 501.9 | A | -0.495 | -0.184 | -0.225 | -0.125 | 0.009 | 0.151 |
| 505.3 | A | 0.011 | 0.004 | 0.004 | -0.413 | 0.056 | 0.656 |
| 507.9 | A | -0.277 | -0.292 | -0.086 | 0.181 | 0.054 | -0.079 |
| 508.2 | A | 0.313 | 0.171 | -0.015 | 0.032 | -0.010 | -0.039 |
| 512.7 | A | 0.133 | -0.026 | 0.132 | -0.045 | 0.246 | -0.106 |
| 517.3 | A | 0.111 | 0.216 | -0.044 | -0.025 | 0.000 | -0.027 |
| 519.1 | A | -0.058 | -0.135 | 0.021 | -0.027 | -0.099 | 0.007 |
| 521.8 | A | -0.171 | -0.150 | -0.278 | 0.004 | -0.277 | -0.097 |
| 532.1 | A | -0.079 | 0.872 | -0.085 | 0.001 | 0.221 | -0.002 |
| 537.7 | A | 0.256 | -0.080 | 0.292 | -0.066 | 0.037 | 0.158 |
| 542.3 | A | -0.128 | -0.028 | 0.001 | 0.124 | -0.175 | -0.095 |
| 552.0 | A | 0.146 | -0.068 | 0.106 | -0.036 | 0.065 | 0.072 |
| 603.4 | A | -2.396 | -5.906 | -0.031 | -0.087 | 0.284 | 0.682 |
| 604.2 | A | -0.285 | -1.114 | -0.407 | 0.113 | 0.054 | 0.242 |
| 606.6 | A | -0.814 | -1.096 | -0.227 | 0.368 | 0.026 | -2.965 |
| 609.7 | A | 2.446 | -0.695 | 1.317 | 0.083 | 0.249 | -0.601 |
| 618.9 | A | 0.478 | 0.258 | 0.480 | -0.208 | -0.072 | 1.194 |
| 628.1 | A | 0.337 | 0.091 | 0.760 | 0.041 | -0.165 | -0.372 |
| 657.5 | A | 0.949 | 0.150 | 0.696 | -0.061 | -0.133 | -0.008 |
| 663.3 | A | -1.675 | -0.259 | -1.317 | -0.143 | -0.146 | 0.028 |
| 772.7 | A | 0.016 | 0.032 | 0.048 | 0.386 | 0.496 | -0.055 |
| 781.4 | A | -0.074 | 0.035 | 0.004 | -0.335 | -0.376 | 0.050 |
| 795.1 | A | 0.158 | -0.036 | 0.094 | 0.102 | 0.138 | 0.036 |
| 842.5 | A | 0.108 | 0.175 | 0.248 | -0.034 | -0.056 | 0.039 |
| 852.2 | A | 0.236 | 0.014 | -0.018 | -0.001 | 0.070 | -0.132 |
| 919.0 | A | -0.487 | -0.181 | -0.709 | -0.286 | -0.005 | 0.269 |

### The lines of a powder

A powder sees only a tensor's mean a and its anisotropy γ, summed in squares over any partners. The activity, here for each primitive cell, is 45a² + 7γ², and the depolarisation ratio is 3γ²/(45a² + 4γ²), which is 0.75 unless the mode keeps the whole symmetry. For the strongest line, at 185 cm⁻¹ (A), a² = 0.4374 and γ² = 4.2985 Å⁴/amu, so 45a² + 7γ² = 49.77. A line's area is the activity times (ν₀ − ν)⁴ (n + 1)/ν, where ν₀ is the laser's 18,797 cm⁻¹ and n is the mode's occupation, here 0.700 at 300 K. These modes include polar ones. Light that is sent straight back makes a wave along its own path, whose field mixes those modes and moves some of their scattering to other frequencies. So the waves were found for 300 directions, and each one's scattering was shared among the modes that it is made of, with a weight of 1/(1 + (Δ/15 cm⁻¹)⁴) for its distance Δ from each. That usually lowers a polar line's activity, and mixing can raise it. The depolarisation ratios are those of the plain tensors. For this line the activity that is seen becomes 53.07. As the share of the light that is sent straight back, this line's is 84.3 × 10⁻⁹ per cm and steradian.

| cm⁻¹ | Symmetry | a² | γ² | Activity (Å⁴/amu) | Activity seen | Depolarisation | Area (strongest = 100) | Kinetic energy and motion |
| --- | --- | --- | --- | --- | --- | --- | --- | --- |
| 33.4 | A | 0.0043 | 0.0286 | 0.392 | 0.402 | 0.28 | 17.2 | F 50%, Pt 27%, Cr 18% |
| 42.2 | A | 0 | 0.0367 | 0.257 | 0.263 | 0.75 | 7.2 | Pt 57%, F 28% |
| 48.1 | A | 0.0029 | 0.0550 | 0.518 | 0.523 | 0.47 | 11.2 | Pt 47%, F 35%, Cr 18% |
| 62.1 | A | 0.0035 | 0.0889 | 0.782 | 0.786 | 0.52 | 10.4 | F 49%, Cr 28%, Pt 20% |
| 72.9 | A | 0.0001 | 0.0247 | 0.179 | 0.204 | 0.71 | 2.0 | Pt 65%, F 28% |
| 74.8 | A | 0.0075 | 0.0514 | 0.698 | 0.669 | 0.28 | 6.2 | F 50%, Cr 26%, Pt 23% |
| 86.9 | A | 0.0265 | 0.110 | 1.96 | 2.08 | 0.20 | 14.7 | F 55%, Pt 24%, Cr 20% |
| 99.6 | A | 0.0895 | 0.152 | 5.09 | 4.95 | 0.10 | 27.4 | F 58%, Cr 25%, Pt 16% |
| 102.3 | A | 0.0012 | 0.0616 | 0.483 | 0.530 | 0.62 | 2.8 | Pt 54%, F 43% |
| 109.8 | A | 0.0056 | 0.149 | 1.30 | 1.31 | 0.53 | 6.1 | F 69%, Pt 17% |
| 111.9 | A | 0.0018 | 0.143 | 1.08 | 1.06 | 0.66 | 4.7 | F 76%, Pt 17% |
| 128.4 | A | 0.0085 | 0.0433 | 0.686 | 0.899 | 0.23 | 3.2 | F 85% |
| 129.5 | A | 0.0208 | 0.159 | 2.05 | 1.79 | 0.30 | 6.2 | F 70%, Pt 20% |
| 133.4 | A | 0.0249 | 0.168 | 2.30 | 2.29 | 0.28 | 7.5 | F 67%, Pt 24% |
| 138.9 | A | 0.0034 | 0.0638 | 0.597 | 0.581 | 0.47 | 1.8 | F 84% |
| 144.5 | A | 0.0001 | 0.0765 | 0.542 | 0.514 | 0.73 | 1.5 | F 80% |
| 149.7 | A | 0.0040 | 0.0667 | 0.649 | 0.654 | 0.45 | 1.8 | F 64%, Pt 24% |
| 156.2 | A | 0.0708 | 0.441 | 6.28 | 6.93 | 0.27 | 17.4 | F 70%, Pt 25% |
| 161.4 | A | 0.0002 | 0.427 | 3.00 | 2.87 | 0.75 | 6.8 | F 75%, Pt 19% |
| 163.5 | A | 0.0004 | 0.0858 | 0.616 | 0.659 | 0.72 | 1.5 | F 73%, Pt 23% |
| 169.6 | A | 0.0072 | 0.795 | 5.89 | 5.51 | 0.68 | 12.0 | F 53%, Pt 39% |
| 177.1 | A | 0.0246 | 2.09 | 15.7 | 13.3 | 0.66 | 27.0 | F 77%, Pt 20% |
| 179.4 | A | 0.689 | 1.15 | 39.0 | 36.6 | 0.10 | 72.5 | F 72%, Pt 24% |
| 185.0 | A | 0.437 | 4.30 | 49.8 | 53.1 | 0.35 | 100.0 | F 53%, Pt 42% |
| 191.3 | A | 0.451 | 0.644 | 24.8 | 24.0 | 0.08 | 42.8 | F 64%, Pt 29% |
| 197.4 | A | 0.0408 | 2.28 | 17.8 | 18.0 | 0.62 | 30.5 | F 71%, Pt 21% |
| 205.9 | A | 0.494 | 0.976 | 29.1 | 28.9 | 0.11 | 45.7 | F 70%, Pt 26% |
| 208.3 | A | 0.0023 | 2.68 | 18.8 | 19.2 | 0.74 | 29.7 | Pt 54%, F 44% |
| 218.1 | A | 0.168 | 1.26 | 16.4 | 16.4 | 0.30 | 23.6 | F 77% |
| 222.9 | A | 0.0130 | 0.704 | 5.52 | 5.51 | 0.62 | 7.7 | F 80% |
| 229.2 | A | 0.0347 | 1.24 | 10.2 | 8.99 | 0.57 | 12.0 | F 69%, Cr 19% |
| 231.6 | A | 0.0452 | 0.982 | 8.91 | 9.96 | 0.49 | 13.0 | F 73%, Pt 15% |
| 234.3 | A | 0.0718 | 0.636 | 7.68 | 7.92 | 0.33 | 10.2 | F 73%, Cr 18% |
| 239.3 | A | 0.0121 | 1.70 | 12.4 | 14.0 | 0.69 | 17.3 | F 67%, Cr 23% |
| 243.9 | A | 0.0141 | 0.157 | 1.73 | 2.35 | 0.37 | 2.8 | F 87% |
| 244.7 | A | 0.0038 | 0.442 | 3.27 | 3.56 | 0.68 | 4.3 | F 80% |
| 246.2 | A | 0.0323 | 0.176 | 2.68 | 2.14 | 0.24 | 2.5 | F 85% |
| 248.5 | A | 0.0020 | 0.163 | 1.23 | 1.24 | 0.66 | 1.4 | F 81% |
| 250.7 | A | 0.0385 | 0.196 | 3.11 | 3.06 | 0.23 | 3.5 | F 74%, Cr 17% |
| 254.1 | A | 0.0247 | 0.222 | 2.67 | 2.71 | 0.33 | 3.1 | F 82% |
| 260.2 | A | 0.0222 | 0.291 | 3.04 | 2.40 | 0.40 | 2.6 | F 80% |
| 265.9 | A | 0.155 | 0.968 | 13.7 | 13.4 | 0.27 | 14.1 | F 78%, Cr 17% |
| 268.6 | A | 0.0821 | 0.424 | 6.66 | 7.17 | 0.24 | 7.4 | F 90% |
| 271.3 | A | 0.215 | 0.490 | 13.1 | 12.0 | 0.13 | 12.2 | F 79%, Cr 18% |
| 275.7 | A | 0.0244 | 0.147 | 2.13 | 2.28 | 0.26 | 2.3 | F 84% |
| 282.2 | A | 0.0071 | 0.418 | 3.25 | 3.17 | 0.63 | 3.0 | F 76%, Cr 21% |
| 290.8 | A | 0.0021 | 5.08 | 35.6 | 38.3 | 0.75 | 35.1 | F 79%, Pt 18% |
| 294.7 | A | 0.733 | 1.95 | 46.6 | 41.9 | 0.14 | 37.7 | F 86% |
| 301.0 | A | 0.0030 | 0.231 | 1.75 | 2.36 | 0.65 | 2.1 | F 95% |
| 306.4 | A | 0.0043 | 0.186 | 1.50 | 1.40 | 0.60 | 1.2 | F 97% |
| 314.1 | A | 0.0032 | 0.177 | 1.38 | 1.37 | 0.62 | 1.1 | F 90% |
| 323.1 | A | 0.0018 | 0.346 | 2.50 | 2.65 | 0.71 | 2.1 | F 95% |
| 332.5 | A | 0.103 | 0.0826 | 5.22 | 4.72 | 0.05 | 3.5 | F 94% |
| 337.5 | A | 0.102 | 0.241 | 6.30 | 7.63 | 0.13 | 5.6 | F 92% |
| 342.5 | A | 0.236 | 0.468 | 13.9 | 13.4 | 0.11 | 9.6 | F 90% |
| 346.2 | A | 0.0145 | 0.232 | 2.27 | 3.07 | 0.44 | 2.2 | F 92% |
| 351.0 | A | 0.125 | 0.347 | 8.07 | 7.75 | 0.15 | 5.4 | F 83% |
| 358.0 | A | 0.472 | 0.340 | 23.6 | 22.2 | 0.05 | 15.0 | F 91% |
| 368.1 | A | 0.0469 | 0.207 | 3.56 | 3.88 | 0.21 | 2.5 | F 78%, Cr 20% |
| 370.5 | A | 0.0079 | 0.300 | 2.46 | 1.98 | 0.58 | 1.3 | F 74%, Cr 22% |
| 391.3 | A | 0.287 | 0.645 | 17.4 | 14.7 | 0.12 | 8.7 | F 80%, Cr 17% |
| 394.0 | A | 0 | 0.140 | 0.980 | 3.11 | 0.75 | 1.8 | F 69%, Cr 29% |
| 400.1 | A | 0.0015 | 0.152 | 1.13 | 2.14 | 0.68 | 1.2 | F 69%, Cr 21% |
| 407.9 | A | 0.166 | 0.196 | 8.82 | 7.19 | 0.07 | 4.0 | F 77% |
| 413.6 | A | 0.0467 | 0.770 | 7.49 | 7.26 | 0.45 | 4.0 | F 55%, Cr 42% |
| 418.4 | A | 0.0810 | 0.495 | 7.11 | 7.33 | 0.26 | 4.0 | F 78%, Cr 17% |
| 433.8 | A | 0.0050 | 0.541 | 4.01 | 4.07 | 0.68 | 2.1 | F 63%, Cr 34% |
| 452.7 | A | 0.0814 | 0.597 | 7.84 | 8.68 | 0.30 | 4.2 | F 64%, Cr 32% |
| 465.5 | A | 0.130 | 0.530 | 9.54 | 10.1 | 0.20 | 4.7 | F 69%, Cr 25% |
| 476.7 | A | 0.146 | 0.730 | 11.7 | 26.7 | 0.23 | 12.0 | F 77%, Cr 20% |
| 478.6 | A | 3.33 | 3.40 | 174 | 156 | 0.06 | 69.9 | F 93% |
| 493.0 | A | 0.598 | 1.71 | 38.9 | 36.6 | 0.15 | 15.7 | F 75%, Cr 18% |
| 493.5 | A | 0.235 | 0.242 | 12.3 | 11.5 | 0.06 | 4.9 | F 72%, Cr 17% |
| 501.9 | A | 0.0909 | 0.201 | 5.49 | 6.23 | 0.12 | 2.6 | F 69%, Cr 22% |
| 505.3 | A | 0 | 1.81 | 12.7 | 8.90 | 0.75 | 3.7 | F 85% |
| 507.9 | A | 0.0478 | 0.166 | 3.31 | 3.28 | 0.18 | 1.4 | F 79%, Cr 18% |
| 508.2 | A | 0.0244 | 0.0891 | 1.72 | 2.74 | 0.18 | 1.1 | F 83%, Cr 17% |
| 512.7 | A | 0.0064 | 0.247 | 2.02 | 1.64 | 0.58 | 0.7 | F 84% |
| 517.3 | A | 0.0089 | 0.0556 | 0.789 | 1.28 | 0.27 | 0.5 | F 77%, Cr 23% |
| 519.1 | A | 0.0033 | 0.0500 | 0.497 | 0.999 | 0.43 | 0.4 | F 71%, Cr 27% |
| 521.8 | A | 0.0398 | 0.273 | 3.70 | 1.75 | 0.28 | 0.7 | F 78%, Cr 22% |
| 532.1 | A | 0.0556 | 1.06 | 9.90 | 8.82 | 0.47 | 3.4 | F 95% |
| 537.7 | A | 0.0243 | 0.218 | 2.62 | 3.02 | 0.33 | 1.2 | F 75%, Cr 19% |
| 542.3 | A | 0.0027 | 0.179 | 1.37 | 2.24 | 0.64 | 0.8 | F 82% |
| 552.0 | A | 0.0038 | 0.0707 | 0.664 | 2.97 | 0.47 | 1.1 | F 69%, Cr 22% |
| 603.4 | A | 7.72 | 27.9 | 542 | 245 | 0.18 | 80.4 | F 94% |
| 604.2 | A | 0.363 | 0.824 | 22.1 | 120 | 0.13 | 39.3 | F 80% |
| 606.6 | A | 0.507 | 27.4 | 214 | 238 | 0.62 | 77.7 | F 94% |
| 609.7 | A | 1.05 | 8.89 | 109 | 118 | 0.32 | 38.4 | F 89% |
| 618.9 | A | 0.164 | 4.47 | 38.7 | 61.4 | 0.53 | 19.5 | F 87% |
| 628.1 | A | 0.157 | 0.846 | 13.0 | 25.1 | 0.24 | 7.8 | F 91% |
| 657.5 | A | 0.358 | 0.565 | 20.1 | 35.8 | 0.09 | 10.5 | F 85% |
| 663.3 | A | 1.17 | 1.76 | 65.2 | 47.6 | 0.09 | 13.8 | F 72%, Cr 24% |
| 772.7 | A | 0.0010 | 1.19 | 8.41 | 10.1 | 0.74 | 2.4 | Be 68%, F 32%; stretches Be–F |
| 781.4 | A | 0.0001 | 0.779 | 5.46 | 3.83 | 0.75 | 0.9 | Be 66%, F 34%; stretches Be–F |
| 795.1 | A | 0.0052 | 0.121 | 1.08 | 0.761 | 0.51 | 0.2 | Be 67%, F 33%; stretches Be–F |
| 842.5 | A | 0.0312 | 0.0320 | 1.63 | 1.61 | 0.06 | 0.3 | Be 86%; stretches Be–F |
| 852.2 | A | 0.0060 | 0.124 | 1.14 | 1.09 | 0.49 | 0.2 | Be 78%, F 22%; stretches Be–F |
| 919.0 | A | 0.211 | 0.674 | 14.2 | 8.56 | 0.17 | 1.6 | Be 73%, F 26%; stretches Be–F |

The Raman tensors are static ones, which hold for a laser well below the crystal's electronic transitions. On its k-mesh, r²SCAN+rVV10+U gives 0.95 eV for both the gap and the smallest direct gap. The HSE06 run for the field gives a gap of 1.05 eV on its own mesh. The laser's 2.33 eV is above every gap calculated here, so the crystal is likely to absorb the light and scatter it resonantly.

These gaps are only a guide to where absorption starts, since semilocal functionals tend to make gaps too small, a k-mesh can miss the band edges, and excitons are left out. The modes' frequencies and symmetries don't depend on the laser, but the strengths are those of scattering far from resonance, and a spectrum measured with this laser may have different ones.

A band gap doesn't give the energies of any transitions within the d shell of Cr and the d shell of Pt, which can lie below it. One near the laser's energy could change the lines' strengths.

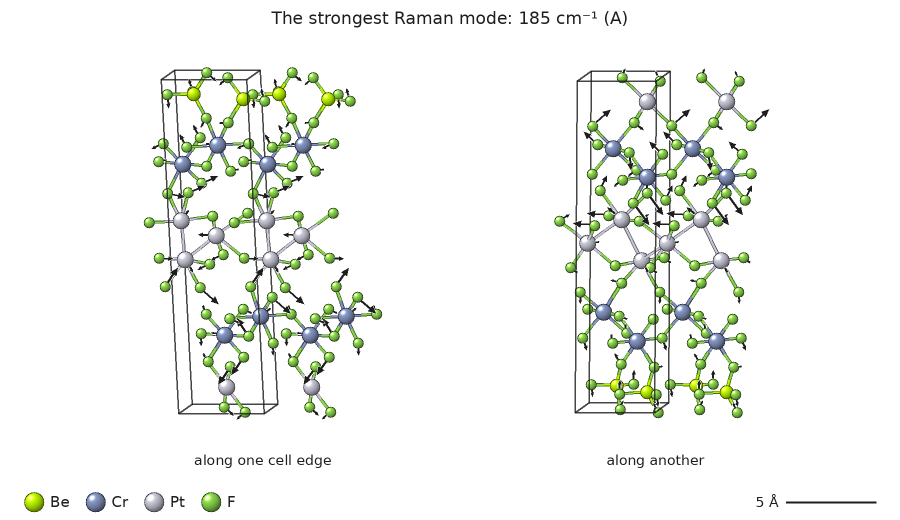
The strongest Raman mode of polymorph S10 of BeCr2Pt2F12, at 185 cm⁻¹ (A). Its kinetic energy and motion: F 53%, Pt 42%. The arrows give the atoms' displacements, much enlarged and seen along two edges of the cell. Those under 15% of the largest are left out.

With each line a Lorentzian of 6 cm⁻¹, an assumed width, the spectrum's peaks are as follows, in % of the tallest.

| cm⁻¹ | Height |
| --- | --- |
| 34 | 11.0 |
| 42 | 7.0 |
| 48 | 8.4 |
| 62 | 7.2 |
| 74 | 6.0 |
| 87 | 10.3 |
| 100 | 18.2 |
| 110 | 7.8 |
| 130 | 8.3 |
| 132 | 8.0 |
| 156 | 14.3 |
| 161 | 11.5 |
| 180 | 68.4 |
| 185 | 76.6 |
| 190 | 45.4 |
| 197 | 32.5 |
| 206 | 44.2 |
| 218 | 21.0 |
| 231 | 19.5 |
| 239 | 16.6 |
| 267 | 15.0 |
| 292 | 31.0 |
| 294 | 31.5 |
| 313 | 2.4 |
| 323 | 2.6 |
| 342 | 8.3 |
| 351 | 6.1 |
| 358 | 10.1 |
| 368 | 3.3 |
| 392 | 6.3 |
| 408 | 3.7 |
| 414 | 4.0 |
| 418 | 3.7 |
| 434 | 1.9 |
| 453 | 3.5 |
| 466 | 5.8 |
| 478 | 46.6 |
| 493 | 14.4 |
| 505 | 5.2 |
| 532 | 2.8 |
| 552 | 1.4 |
| 605 | 100.0 |
| 618 | 19.4 |
| 628 | 8.4 |
| 658 | 8.5 |
| 663 | 9.8 |
| 773 | 1.5 |
| 781 | 0.8 |
| 795 | 0.2 |
| 842 | 0.3 |
| 852 | 0.2 |
| 919 | 1.0 |

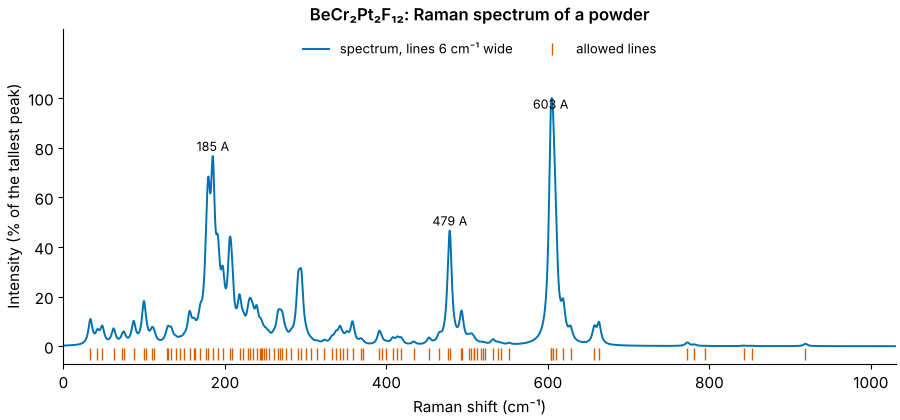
The Stokes Raman spectrum of a powder of polymorph S10 of BeCr2Pt2F12, for a laser at 532 nm and 300 K, with resonance left out, with an assumed width of 6 cm⁻¹. The ticks mark every real line that symmetry allows.

### Error bars

Strong modes were repeated from a mesh of 7×6×2, which returned:

| cm⁻¹ | Symmetry | Q | At +Q | At −Q |
| --- | --- | --- | --- | --- |
| 603.4 | A | 0.1749 | 3.828710 3.148730 2.975850 -0.021654 -0.024462 0.020105 | 3.854774 3.213416 2.976419 -0.020718 -0.027568 0.012676 |
| 290.8 | A | 0.2463 | 3.841596 3.180242 2.975840 -0.020492 -0.025853 0.006960 | 3.840755 3.178117 2.976615 -0.022037 -0.026290 0.026845 |

For the mode at 603 cm⁻¹ (A), the tensor above, which is averaged over the symmetry, has a summed square of 41.73 Å⁴/amu. Times (8πQ/V)², with V = 405.14 Å³, that is 0.004911 for the change in ε∞. The repeat gives 0.004995, which differs by 2%, rounded up. For the mode at 291 cm⁻¹ (A), the tensor above, which is averaged over the symmetry, has a summed square of 3.391 Å⁴/amu. Times (8πQ/V)², with V = 405.14 Å³, that is 0.000792 for the change in ε∞. The repeat gives 0.0008018, which differs by 2%, rounded up. The areas are uncertain by about as much.

The error bars are numerical, and rounded up. They leave out the functional's own error, which is usually the larger, and all effects of temperature.

```
Our DFT code, HSE06 with spin, ε∞ of a frozen mode: 34 atoms (P1 at rest), 5×4×1 k-points, 500 eV, 3.3 min (median of 202 runs) on one NVIDIA GB200 GPU
Our DFT code, HSE06 with spin, ε∞ of a frozen mode, from a finer mesh: 34 atoms (P1 at rest), 7×6×2 k-points, 500 eV, 11.3 min (median of 4 runs) on one NVIDIA GB200 GPU
```

### Limits

The polarisability is the static one. Widths are assumed, and overtones and longitudinal lines are left out.

## The vibrations under pressure: polymorph S10 of BeCr2Pt2F12

The modes are from r²SCAN+rVV10 with a Hubbard U of 3.2 eV on Cr and 3.31 eV on Pt, in our DFT code. The log of the vibrations tells of the spins and the U.

Pressure shortens bonds and usually raises their frequencies, and a mode that falls instead may point to a coming distortion. The elastic constants and the atoms' shifts under strain, from strained cells, gave the cell and the atoms for a small pressure of each sign. Each of those cells then had its force constants calculated as the relaxed one had, by displacements of 0.015 Å in r²SCAN+rVV10 with a Hubbard U of 3.2 eV on Cr and 3.31 eV on Pt, in our DFT code.

### The squeezed cell

Its vectors, as rows in Å, are:

```
 4.4728   0.0032   0.0195
-0.0152   4.8060  -0.0395
-0.5790  -0.7073  18.6243
```

It returned this stress in GPa, positive in tension:

```
-0.7469   0.0216   0.0141
 0.0216  -0.7576  -0.0221
 0.0141  -0.0221  -0.7382
```

So its pressure is +0.7478 GPa from the relaxed cell's -0.0003, at a volume -1.20% from it. The largest force left on an atom is 41.0 meV/Å. Its displaced cells returned these forces in eV/Å, with the shifts in Å:

```
at rest
Be1 0.00045 -0.00344 0.00262
Be2 0.00094 0.00124 0.00070
F1 0.00021 0.00066 -0.00073
F2 0.00006 0.00017 -0.00038
F3 -0.00034 -0.00016 -0.00070
F4 -0.00052 0.00031 -0.00102
F5 -0.00054 0.00023 0.00078
F6 -0.00116 0.00126 0.00399
F7 -0.00014 -0.00066 0.00001
F8 0.00009 0.00032 0.00021
F9 -0.00078 0.00073 0.00026
F10 -0.00060 -0.00072 -0.00108
F11 -0.00006 -0.00078 -0.00087
F12 -0.00164 0.00244 0.00032
F13 0.00065 0.00043 -0.00005
F14 0.00036 -0.00056 0.00056
F15 0.00029 -0.00010 -0.00054
F16 0.01159 0.01909 -0.02327
F17 0.02689 0.00127 0.01953
F18 0.00137 -0.00329 -0.00477
F19 -0.00046 0.00165 0.00159
F20 -0.02032 -0.00697 -0.01657
F21 0.00056 0.00125 -0.00029
F22 0.00000 -0.00087 0.00013
F23 -0.02039 -0.02272 0.02743
F24 0.00132 0.00121 -0.00037
Cr1 0.00091 -0.00012 0.00076
Cr2 0.00093 0.00084 0.00089
Cr3 -0.00080 -0.00110 0.00041
Cr4 -0.00001 -0.00004 0.00124
Pt1 0.00032 -0.00113 -0.00012
Pt2 0.00017 0.01117 -0.01205
Pt3 0.00059 -0.00129 0.00115
Pt4 0.00003 -0.00033 -0.00007

Be1 moved by 0.01500 0.00001 0.00007
Be1 -0.26472 -0.00167 -0.00823
Be2 0.05641 -0.02305 0.00254
F1 0.00035 0.00049 -0.00097
F2 -0.00005 0.00028 -0.00063
F3 0.00023 -0.00029 0.00003
F4 -0.00145 -0.00001 -0.00418
F5 -0.00040 0.00037 0.00053
F6 -0.00128 0.00109 0.00365
F7 0.00118 0.00044 0.00064
F8 0.00020 0.00029 0.00015
F9 -0.00057 0.00072 -0.00017
F10 -0.00102 -0.00055 -0.00163
F11 -0.00008 -0.00080 -0.00091
F12 -0.00163 0.00238 0.00026
F13 0.00067 0.00049 -0.00012
F14 0.00034 -0.00055 0.00051
F15 -0.00156 0.00514 -0.00737
F16 0.01368 0.02125 -0.02551
F17 0.02470 0.00635 0.02646
F18 0.03846 0.04996 -0.00724
F19 0.02983 -0.01104 -0.01645
F20 -0.02011 -0.00690 -0.01629
F21 0.00077 0.00129 -0.00080
F22 -0.00027 -0.00091 -0.00036
F23 0.01620 -0.03927 0.06276
F24 0.12713 -0.00635 -0.00678
Cr1 0.00277 -0.00113 0.00210
Cr2 0.00101 0.00088 0.00180
Cr3 -0.00112 -0.00079 0.00124
Cr4 -0.01042 -0.00029 0.00573
Pt1 0.00041 -0.00113 0.00009
Pt2 -0.01021 0.00491 -0.01327
Pt3 0.00054 -0.00129 0.00166
Pt4 0.00001 -0.00033 0.00043

Be1 moved by -0.01500 -0.00001 -0.00007
Be1 0.28516 -0.01310 0.01169
Be2 -0.05503 0.02630 -0.00117
F1 0.00007 0.00082 -0.00049
F2 0.00016 0.00007 -0.00013
F3 -0.00088 -0.00002 -0.00146
F4 0.00040 0.00065 0.00220
F5 -0.00068 0.00010 0.00104
F6 -0.00104 0.00143 0.00432
F7 -0.00149 -0.00178 -0.00064
F8 -0.00002 0.00035 0.00026
F9 -0.00099 0.00074 0.00067
F10 -0.00017 -0.00089 -0.00054
F11 -0.00004 -0.00077 -0.00083
F12 -0.00166 0.00250 0.00038
F13 0.00062 0.00037 0.00002
F14 0.00037 -0.00058 0.00061
F15 0.00210 -0.00544 0.00644
F16 0.00945 0.01690 -0.02099
F17 0.02910 -0.00389 0.01248
F18 -0.03506 -0.05350 -0.00235
F19 -0.03168 0.01471 0.02011
F20 -0.02052 -0.00705 -0.01685
F21 0.00037 0.00121 0.00022
F22 0.00026 -0.00085 0.00060
F23 -0.05795 -0.00639 -0.00741
F24 -0.14277 0.01275 0.00685
Cr1 -0.00101 0.00091 -0.00060
Cr2 0.00085 0.00081 -0.00002
Cr3 -0.00047 -0.00140 -0.00042
Cr4 0.01074 0.00027 -0.00325
Pt1 0.00023 -0.00113 -0.00034
Pt2 0.01084 0.01751 -0.01082
Pt3 0.00065 -0.00129 0.00065
Pt4 0.00006 -0.00033 -0.00058

Be1 moved by -0.00005 0.01500 -0.00012
Be1 0.00212 -0.27290 0.00637
Be2 0.02352 0.02924 0.00032
F1 0.00024 0.00063 -0.00080
F2 0.00002 0.00023 -0.00045
F3 0.00009 -0.00192 0.00337
F4 -0.00108 0.00238 -0.00081
F5 -0.00050 0.00026 0.00070
F6 -0.00121 0.00119 0.00377
F7 -0.00227 -0.00297 -0.00134
F8 0.00023 0.00071 -0.00144
F9 -0.00070 0.00072 0.00010
F10 -0.00061 -0.00072 -0.00092
F11 -0.00008 -0.00079 -0.00091
F12 -0.00163 0.00241 0.00026
F13 0.00065 0.00045 -0.00008
F14 0.00034 -0.00056 0.00054
F15 -0.00677 -0.01269 0.01104
F16 0.01074 0.01691 -0.02202
F17 0.02069 -0.00779 0.01108
F18 0.04209 0.11026 -0.00956
F19 -0.01875 0.04823 0.04559
F20 -0.02104 -0.00741 -0.01755
F21 0.00044 0.00140 -0.00017
F22 -0.00009 -0.00090 -0.00003
F23 -0.04179 0.02103 -0.02152
F24 -0.02682 0.03282 -0.00003
Cr1 0.00158 -0.00252 -0.00126
Cr2 0.00096 0.00090 0.00121
Cr3 -0.00066 -0.00133 0.00076
Cr4 0.01253 0.01778 0.01149
Pt1 0.00036 -0.00111 -0.00001
Pt2 0.00684 0.02767 -0.01945
Pt3 0.00055 -0.00131 0.00134
Pt4 0.00003 -0.00031 0.00011

Be1 moved by 0.00005 -0.01500 0.00012
Be1 -0.01125 0.25673 -0.00029
Be2 -0.02153 -0.02697 0.00112
F1 0.00015 0.00066 -0.00063
F2 0.00012 0.00014 -0.00031
F3 -0.00076 0.00161 -0.00471
F4 0.00003 -0.00174 -0.00126
F5 -0.00054 0.00019 0.00090
F6 -0.00110 0.00134 0.00417
F7 0.00199 0.00163 0.00132
F8 -0.00003 -0.00007 0.00187
F9 -0.00092 0.00076 0.00042
F10 -0.00058 -0.00074 -0.00128
F11 -0.00004 -0.00078 -0.00084
F12 -0.00166 0.00246 0.00038
F13 0.00064 0.00041 -0.00003
F14 0.00037 -0.00057 0.00059
F15 0.00735 0.01248 -0.01202
F16 0.01240 0.02123 -0.02447
F17 0.03308 0.01035 0.02790
F18 -0.03231 -0.10523 -0.00032
F19 0.01862 -0.04620 -0.04595
F20 -0.01959 -0.00655 -0.01561
F21 0.00071 0.00108 -0.00042
F22 0.00009 -0.00089 0.00033
F23 0.00210 -0.06718 0.07938
F24 0.03023 -0.03067 -0.00078
Cr1 0.00024 0.00225 0.00282
Cr2 0.00091 0.00080 0.00053
Cr3 -0.00093 -0.00086 0.00006
Cr4 -0.01242 -0.01767 -0.00918
Pt1 0.00029 -0.00116 -0.00024
Pt2 -0.00632 -0.00523 -0.00447
Pt3 0.00066 -0.00127 0.00093
Pt4 0.00002 -0.00034 -0.00023

Be1 moved by -0.00047 -0.00057 0.01498
Be1 -0.00382 0.01520 -0.29219
Be2 -0.00180 0.00177 -0.04347
F1 0.00344 -0.00276 -0.00704
F2 -0.00307 0.00336 -0.00681
F3 0.00311 -0.00244 -0.00637
F4 -0.00452 0.00439 -0.00638
F5 0.00244 0.00346 -0.00585
F6 -0.00439 -0.00255 -0.00288
F7 -0.00471 -0.00520 -0.00673
F8 0.00231 0.00267 -0.00612
F9 0.00477 0.00043 -0.01050
F10 -0.00754 -0.00010 -0.01352
F11 -0.00058 -0.00114 -0.00210
F12 -0.00114 0.00094 -0.00139
F13 0.00116 0.00192 -0.00176
F14 -0.00016 -0.00021 -0.00067
F15 -0.00662 -0.00882 0.01778
F16 0.01846 0.02212 -0.03528
F17 0.03164 0.00847 0.03612
F18 -0.00257 -0.01175 0.02656
F19 -0.02935 0.04524 0.09546
F20 -0.02483 -0.00560 -0.02435
F21 0.00612 0.00136 -0.01109
F22 -0.00688 -0.00167 -0.01230
F23 0.02497 -0.07519 0.14440
F24 -0.00707 0.00006 0.03420
Cr1 0.00035 -0.00224 0.02433
Cr2 0.00227 0.00202 0.02428
Cr3 -0.00201 -0.00063 0.02416
Cr4 0.02042 0.01852 0.02767
Pt1 0.00245 -0.00111 0.00562
Pt2 -0.01236 -0.00908 0.00907
Pt3 0.00012 -0.00116 0.01407
Pt4 -0.00061 -0.00026 0.01278

Be1 moved by 0.00047 0.00057 -0.01498
Be1 -0.00298 -0.00629 0.29628
Be2 0.00360 0.00040 0.04491
F1 -0.00304 0.00406 0.00561
F2 0.00320 -0.00299 0.00606
F3 -0.00377 0.00205 0.00497
F4 0.00349 -0.00375 0.00434
F5 -0.00351 -0.00302 0.00744
F6 0.00208 0.00509 0.01082
F7 0.00442 0.00386 0.00670
F8 -0.00210 -0.00200 0.00654
F9 -0.00637 0.00104 0.01101
F10 0.00635 -0.00135 0.01135
F11 0.00046 -0.00043 0.00035
F12 -0.00215 0.00394 0.00203
F13 0.00013 -0.00106 0.00165
F14 0.00088 -0.00091 0.00179
F15 0.00727 0.00873 -0.01907
F16 0.00468 0.01603 -0.01124
F17 0.02221 -0.00582 0.00312
F18 0.00471 0.00386 -0.03588
F19 0.03072 -0.04863 -0.10097
F20 -0.01579 -0.00836 -0.00877
F21 -0.00499 0.00112 0.01052
F22 0.00688 -0.00010 0.01258
F23 -0.06152 0.02294 -0.07973
F24 0.01138 0.00194 -0.03518
Cr1 0.00149 0.00202 -0.02283
Cr2 -0.00040 -0.00033 -0.02254
Cr3 0.00042 -0.00155 -0.02334
Cr4 -0.02048 -0.01882 -0.02521
Pt1 -0.00181 -0.00115 -0.00587
Pt2 0.01283 0.03126 -0.03310
Pt3 0.00108 -0.00141 -0.01180
Pt4 0.00066 -0.00039 -0.01290

Be2 moved by 0.01500 0.00001 0.00007
Be1 0.05589 0.01888 0.00233
Be2 -0.25911 -0.00166 0.00052
F1 0.00013 0.00075 -0.00058
F2 0.00012 0.00010 -0.00022
F3 -0.00153 0.00120 -0.00352
F4 0.00027 -0.00031 0.00060
F5 -0.00063 0.00017 0.00098
F6 -0.00106 0.00136 0.00425
F7 -0.00028 -0.00051 0.00100
F8 -0.00080 -0.00031 0.00059
F9 -0.00092 0.00073 0.00054
F10 -0.00040 -0.00077 -0.00095
F11 -0.00004 -0.00077 -0.00082
F12 -0.00166 0.00248 0.00037
F13 0.00063 0.00039 -0.00001
F14 0.00038 -0.00057 0.00060
F15 0.02079 0.01416 -0.02346
F16 0.01062 0.01862 -0.02232
F17 0.04788 0.01395 0.03698
F18 0.12264 0.00529 -0.00094
F19 -0.00784 -0.00322 -0.00433
F20 -0.02020 -0.00734 -0.01669
F21 0.00054 0.00117 -0.00010
F22 0.00017 -0.00085 0.00044
F23 -0.02514 -0.02812 0.03277
F24 0.03653 -0.05120 0.00368
Cr1 -0.00143 0.00057 0.00146
Cr2 0.00089 0.00081 0.00028
Cr3 -0.00069 -0.00121 0.00000
Cr4 0.01392 0.00357 -0.00439
Pt1 0.00025 -0.00114 -0.00029
Pt2 0.00934 0.01540 -0.00945
Pt3 0.00068 -0.00131 0.00080
Pt4 0.00005 -0.00034 -0.00041

Be2 moved by -0.01500 -0.00001 -0.00007
Be1 -0.05550 -0.02656 0.00294
Be2 0.28002 0.01196 0.00144
F1 0.00030 0.00056 -0.00088
F2 -0.00002 0.00024 -0.00053
F3 0.00087 -0.00153 0.00220
F4 -0.00131 0.00093 -0.00266
F5 -0.00046 0.00030 0.00059
F6 -0.00125 0.00115 0.00372
F7 0.00001 -0.00082 -0.00100
F8 0.00102 0.00098 -0.00019
F9 -0.00063 0.00072 -0.00003
F10 -0.00080 -0.00066 -0.00122
F11 -0.00008 -0.00079 -0.00093
F12 -0.00163 0.00239 0.00027
F13 0.00066 0.00047 -0.00010
F14 0.00033 -0.00055 0.00052
F15 -0.02070 -0.01436 0.02228
F16 0.01258 0.01956 -0.02422
F17 0.00540 -0.01179 0.00162
F18 -0.13778 -0.01574 -0.00892
F19 0.00702 0.00661 0.00768
F20 -0.02036 -0.00661 -0.01642
F21 0.00059 0.00133 -0.00048
F22 -0.00018 -0.00090 -0.00020
F23 -0.01558 -0.01720 0.02196
F24 -0.03329 0.05069 -0.00424
Cr1 0.00329 -0.00083 0.00004
Cr2 0.00098 0.00087 0.00152
Cr3 -0.00091 -0.00096 0.00082
Cr4 -0.01427 -0.00369 0.00681
Pt1 0.00039 -0.00113 0.00004
Pt2 -0.00926 0.00693 -0.01453
Pt3 0.00051 -0.00127 0.00151
Pt4 0.00002 -0.00031 0.00027

Be2 moved by -0.00005 0.01500 -0.00012
Be1 -0.02439 0.02464 0.00396
Be2 -0.00994 -0.25832 0.00076
F1 0.00026 0.00059 -0.00092
F2 -0.00010 0.00036 -0.00057
F3 -0.00114 0.00193 -0.00140
F4 0.00001 -0.00148 -0.00472
F5 -0.00046 0.00035 0.00075
F6 -0.00129 0.00106 0.00377
F7 -0.00009 -0.00043 0.00128
F8 -0.00170 -0.00195 0.00128
F9 -0.00065 0.00072 0.00001
F10 -0.00102 -0.00052 -0.00164
F11 -0.00006 -0.00079 -0.00088
F12 -0.00164 0.00240 0.00029
F13 0.00066 0.00047 -0.00010
F14 0.00035 -0.00055 0.00054
F15 0.01158 0.04261 -0.05046
F16 0.01111 0.01891 -0.02264
F17 0.03368 0.05670 0.07855
F18 0.02526 0.02717 -0.00401
F19 0.00191 -0.01043 -0.00958
F20 -0.02345 -0.00799 -0.01962
F21 0.00075 0.00127 -0.00077
F22 -0.00017 -0.00089 -0.00018
F23 -0.01656 -0.03525 0.03859
F24 -0.03157 0.10763 -0.00762
Cr1 0.00154 -0.00215 0.00386
Cr2 0.00097 0.00098 0.00138
Cr3 -0.00008 -0.00209 0.00142
Cr4 0.01150 0.01624 -0.00495
Pt1 0.00036 -0.00114 -0.00001
Pt2 0.01379 0.02158 -0.00838
Pt3 0.00057 -0.00131 0.00145
Pt4 0.00001 -0.00034 0.00024

Be2 moved by 0.00005 -0.01500 0.00012
Be1 0.02540 -0.03130 0.00127
Be2 0.00126 0.27037 -0.00120
F1 0.00016 0.00072 -0.00054
F2 0.00022 -0.00001 -0.00018
F3 0.00047 -0.00226 -0.00002
F4 -0.00105 0.00212 0.00275
F5 -0.00062 0.00011 0.00081
F6 -0.00103 0.00146 0.00420
F7 -0.00019 -0.00089 -0.00126
F8 0.00193 0.00262 -0.00089
F9 -0.00091 0.00074 0.00051
F10 -0.00017 -0.00092 -0.00052
F11 -0.00006 -0.00078 -0.00087
F12 -0.00165 0.00247 0.00035
F13 0.00063 0.00039 -0.00001
F14 0.00036 -0.00057 0.00058
F15 -0.00979 -0.04205 0.04627
F16 0.01207 0.01928 -0.02390
F17 0.02138 -0.05292 -0.03554
F18 -0.02169 -0.03351 -0.00549
F19 -0.00275 0.01376 0.01290
F20 -0.01713 -0.00597 -0.01349
F21 0.00038 0.00124 0.00019
F22 0.00017 -0.00086 0.00042
F23 -0.02413 -0.01014 0.01616
F24 0.04140 -0.11718 0.00782
Cr1 0.00025 0.00195 -0.00236
Cr2 0.00089 0.00070 0.00040
Cr3 -0.00151 -0.00009 -0.00060
Cr4 -0.01163 -0.01651 0.00737
Pt1 0.00028 -0.00112 -0.00024
Pt2 -0.01361 0.00074 -0.01567
Pt3 0.00061 -0.00127 0.00085
Pt4 0.00005 -0.00032 -0.00038

Be2 moved by -0.00047 -0.00057 0.01498
Be1 0.00165 -0.00580 -0.04156
Be2 0.00645 0.00209 -0.28449
F1 0.00340 -0.00272 -0.00716
F2 -0.00323 0.00357 -0.00697
F3 0.00243 -0.00423 -0.00575
F4 -0.00304 0.00267 -0.00625
F5 0.00253 0.00356 -0.00583
F6 -0.00449 -0.00270 -0.00299
F7 -0.00230 -0.00318 -0.00658
F8 0.00503 0.00515 -0.00694
F9 0.00483 0.00043 -0.01065
F10 -0.00756 -0.00015 -0.01360
F11 -0.00059 -0.00115 -0.00214
F12 -0.00113 0.00091 -0.00139
F13 0.00117 0.00194 -0.00178
F14 -0.00018 -0.00021 -0.00069
F15 -0.01834 -0.04615 0.09927
F16 0.01530 0.01881 -0.03114
F17 0.03965 0.06306 0.12551
F18 -0.00130 -0.00457 0.02690
F19 0.00042 0.01224 0.02068
F20 -0.02853 -0.00617 -0.02927
F21 0.00618 0.00135 -0.01125
F22 -0.00697 -0.00169 -0.01246
F23 -0.01799 -0.02929 0.04295
F24 0.00293 -0.00727 0.03259
Cr1 0.00350 0.00095 0.02510
Cr2 0.00226 0.00214 0.02449
Cr3 -0.00085 -0.00206 0.02536
Cr4 -0.02162 -0.01787 0.02547
Pt1 0.00250 -0.00112 0.00570
Pt2 0.01846 0.01885 0.00733
Pt3 0.00006 -0.00111 0.01425
Pt4 -0.00062 -0.00025 0.01296

Be2 moved by 0.00047 0.00057 -0.01498
Be1 -0.00085 -0.00075 0.04681
Be2 -0.01242 -0.01563 0.28845
F1 -0.00299 0.00403 0.00570
F2 0.00335 -0.00322 0.00622
F3 -0.00306 0.00389 0.00436
F4 0.00197 -0.00198 0.00421
F5 -0.00361 -0.00311 0.00740
F6 0.00218 0.00523 0.01095
F7 0.00201 0.00183 0.00659
F8 -0.00480 -0.00447 0.00732
F9 -0.00638 0.00103 0.01115
F10 0.00638 -0.00128 0.01146
F11 0.00047 -0.00041 0.00040
F12 -0.00216 0.00397 0.00204
F13 0.00012 -0.00108 0.00168
F14 0.00089 -0.00091 0.00181
F15 0.02295 0.05303 -0.11065
F16 0.00785 0.01934 -0.01537
F17 0.01694 -0.05384 -0.07836
F18 0.00569 -0.00159 -0.03645
F19 -0.00135 -0.00906 -0.01767
F20 -0.01202 -0.00780 -0.00383
F21 -0.00507 0.00115 0.01070
F22 0.00695 -0.00006 0.01269
F23 -0.02276 -0.01625 0.01208
F24 -0.00090 0.01107 -0.03361
Cr1 -0.00171 -0.00123 -0.02369
Cr2 -0.00039 -0.00046 -0.02272
Cr3 -0.00075 -0.00012 -0.02454
Cr4 0.02166 0.01796 -0.02296
Pt1 -0.00186 -0.00114 -0.00595
Pt2 -0.01816 0.00373 -0.03146
Pt3 0.00113 -0.00148 -0.01195
Pt4 0.00069 -0.00041 -0.01312

F1 moved by 0.01500 0.00001 0.00007
Be1 0.00058 -0.00339 0.00583
Be2 0.00085 0.00132 0.00388
F1 -0.13981 0.09313 0.05207
F2 0.02224 -0.01836 0.00749
F3 0.00015 -0.00064 -0.00182
F4 -0.00102 0.00080 -0.00208
F5 -0.01017 -0.00487 0.00797
F6 0.03020 0.00621 0.00628
F7 -0.00062 -0.00117 -0.00099
F8 0.00057 0.00081 -0.00078
F9 0.01009 -0.00106 -0.00487
F10 -0.00164 -0.00063 -0.00298
F11 -0.00006 -0.00086 -0.00102
F12 -0.00146 0.00193 -0.00002
F13 0.00043 0.00070 0.00009
F14 0.00038 -0.00045 0.00056
F15 0.00090 0.00057 -0.00263
F16 0.01751 0.01347 -0.03406
F17 0.02632 0.00071 0.01785
F18 0.00142 -0.00332 -0.00589
F19 -0.00073 0.00094 -0.00044
F20 -0.02323 -0.00558 -0.01578
F21 0.00146 0.00127 -0.00203
F22 -0.00506 -0.00132 -0.00117
F23 -0.02015 -0.02142 0.02549
F24 0.00132 0.00120 -0.00138
Cr1 0.00106 -0.00019 0.00453
Cr2 0.04863 -0.04366 -0.00730
Cr3 0.04056 -0.02290 -0.04695
Cr4 -0.00004 0.00000 0.00523
Pt1 0.00067 -0.00094 0.00049
Pt2 -0.00075 0.00922 -0.01011
Pt3 0.00038 -0.00114 0.00304
Pt4 -0.00095 -0.00039 0.00121

F1 moved by -0.01500 -0.00001 -0.00007
Be1 0.00032 -0.00349 -0.00058
Be2 0.00104 0.00117 -0.00246
F1 0.14071 -0.09397 -0.05038
F2 -0.02218 0.01860 -0.00831
F3 -0.00081 0.00032 0.00041
F4 -0.00002 -0.00017 0.00004
F5 0.00907 0.00529 -0.00631
F6 -0.03241 -0.00339 0.00108
F7 0.00034 -0.00014 0.00101
F8 -0.00038 -0.00017 0.00119
F9 -0.01178 0.00269 0.00569
F10 0.00045 -0.00081 0.00081
F11 -0.00007 -0.00070 -0.00073
F12 -0.00183 0.00296 0.00066
F13 0.00086 0.00015 -0.00025
F14 0.00033 -0.00068 0.00056
F15 -0.00032 -0.00077 0.00154
F16 0.00571 0.02464 -0.01266
F17 0.02747 0.00182 0.02122
F18 0.00133 -0.00326 -0.00365
F19 -0.00019 0.00236 0.00362
F20 -0.01746 -0.00830 -0.01723
F21 -0.00033 0.00124 0.00145
F22 0.00512 -0.00048 0.00136
F23 -0.02063 -0.02400 0.02936
F24 0.00132 0.00123 0.00063
Cr1 0.00076 -0.00005 -0.00300
Cr2 -0.04914 0.04921 0.00904
Cr3 -0.04024 0.01872 0.04507
Cr4 0.00002 -0.00008 -0.00273
Pt1 -0.00003 -0.00134 -0.00071
Pt2 0.00105 0.01311 -0.01398
Pt3 0.00081 -0.00145 -0.00071
Pt4 0.00111 -0.00024 -0.00134

F1 moved by -0.00005 0.01500 -0.00012
Be1 0.00030 -0.00349 -0.00077
Be2 0.00105 0.00116 -0.00264
F1 0.09642 -0.17185 -0.02925
F2 -0.01906 0.02642 -0.00867
F3 -0.00084 0.00035 0.00047
F4 0.00001 -0.00020 0.00009
F5 0.00472 0.02410 -0.00506
F6 -0.00461 -0.00953 -0.00683
F7 0.00036 -0.00012 0.00107
F8 -0.00041 -0.00020 0.00125
F9 -0.00428 -0.00025 0.00642
F10 0.00044 -0.00084 0.00081
F11 -0.00007 -0.00070 -0.00070
F12 -0.00184 0.00297 0.00068
F13 0.00062 -0.00026 0.00023
F14 0.00027 -0.00068 0.00064
F15 -0.00035 -0.00081 0.00165
F16 0.00284 0.01965 -0.01310
F17 0.02751 0.00188 0.02133
F18 0.00132 -0.00326 -0.00359
F19 -0.00017 0.00240 0.00374
F20 -0.01874 -0.00926 -0.01598
F21 -0.00041 0.00123 0.00160
F22 0.00068 0.02078 0.00183
F23 -0.02058 -0.02419 0.02949
F24 0.00133 0.00123 0.00068
Cr1 0.00078 -0.00007 -0.00321
Cr2 -0.05367 0.08416 0.00853
Cr3 -0.01601 0.02972 0.03110
Cr4 0.00002 -0.00008 -0.00295
Pt1 0.00010 -0.00128 -0.00067
Pt2 0.00045 0.01354 -0.01433
Pt3 0.00079 -0.00144 -0.00092
Pt4 0.00103 -0.00108 -0.00326

F1 moved by 0.00005 -0.01500 0.00012
Be1 0.00060 -0.00339 0.00599
Be2 0.00084 0.00133 0.00403
F1 -0.09130 0.16725 0.02928
F2 0.01881 -0.02581 0.00779
F3 0.00017 -0.00066 -0.00187
F4 -0.00104 0.00082 -0.00212
F5 -0.00572 -0.02364 0.00620
F6 0.00228 0.01184 0.01488
F7 -0.00064 -0.00119 -0.00104
F8 0.00059 0.00083 -0.00083
F9 0.00270 0.00154 -0.00586
F10 -0.00161 -0.00059 -0.00294
F11 -0.00006 -0.00086 -0.00104
F12 -0.00144 0.00189 -0.00004
F13 0.00067 0.00112 -0.00039
F14 0.00043 -0.00045 0.00047
F15 0.00092 0.00060 -0.00272
F16 0.02039 0.01864 -0.03353
F17 0.02628 0.00066 0.01775
F18 0.00142 -0.00332 -0.00594
F19 -0.00075 0.00090 -0.00054
F20 -0.02195 -0.00464 -0.01704
F21 0.00155 0.00128 -0.00218
F22 -0.00062 -0.02254 -0.00102
F23 -0.02020 -0.02124 0.02538
F24 0.00131 0.00120 -0.00142
Cr1 0.00104 -0.00016 0.00470
Cr2 0.04964 -0.07533 -0.00669
Cr3 0.01594 -0.03317 -0.03193
Cr4 -0.00004 0.00000 0.00541
Pt1 0.00054 -0.00100 0.00045
Pt2 -0.00013 0.00877 -0.00980
Pt3 0.00039 -0.00116 0.00321
Pt4 -0.00101 0.00049 0.00309

F1 moved by -0.00047 -0.00057 0.01498
Be1 0.00023 -0.00357 -0.00367
Be2 0.00112 0.00100 -0.00569
F1 0.05054 -0.02404 -0.13336
F2 -0.00725 0.00661 -0.01586
F3 -0.00130 0.00081 0.00151
F4 0.00049 -0.00066 0.00109
F5 0.00635 0.00335 -0.00494
F6 -0.00766 -0.00889 0.00017
F7 0.00081 0.00037 0.00201
F8 -0.00087 -0.00066 0.00218
F9 -0.00386 0.00738 0.00174
F10 0.00131 -0.00102 0.00246
F11 0.00006 -0.00069 -0.00046
F12 -0.00191 0.00295 0.00090
F13 0.00071 0.00027 0.00632
F14 0.00079 -0.00023 0.00042
F15 -0.00093 -0.00144 0.00363
F16 0.00336 0.02452 -0.01759
F17 0.02847 0.00240 0.02315
F18 0.00130 -0.00318 -0.00254
F19 0.00009 0.00306 0.00564
F20 -0.02098 -0.00518 -0.00393
F21 -0.00141 0.00118 0.00344
F22 -0.00245 -0.00043 0.00060
F23 -0.02061 -0.02468 0.03106
F24 0.00132 0.00126 0.00161
Cr1 0.00072 -0.00006 -0.00674
Cr2 0.01494 -0.01752 0.04794
Cr3 -0.04158 0.02874 0.09236
Cr4 0.00005 -0.00011 -0.00669
Pt1 0.00035 0.00015 -0.00246
Pt2 -0.00170 0.01304 -0.01768
Pt3 0.00095 -0.00103 -0.00314
Pt4 -0.00145 -0.00369 -0.00367

F1 moved by 0.00047 0.00057 -0.01498
Be1 0.00067 -0.00331 0.00893
Be2 0.00077 0.00149 0.00712
F1 -0.05464 0.02931 0.13530
F2 0.00753 -0.00635 0.01521
F3 0.00063 -0.00113 -0.00292
F4 -0.00153 0.00128 -0.00313
F5 -0.00751 -0.00287 0.00658
F6 0.00540 0.01153 0.00792
F7 -0.00110 -0.00168 -0.00199
F8 0.00106 0.00130 -0.00177
F9 0.00220 -0.00580 -0.00121
F10 -0.00251 -0.00042 -0.00464
F11 -0.00019 -0.00088 -0.00129
F12 -0.00138 0.00192 -0.00026
F13 0.00059 0.00060 -0.00603
F14 -0.00008 -0.00088 0.00069
F15 0.00151 0.00125 -0.00473
F16 0.02000 0.01354 -0.02904
F17 0.02531 0.00013 0.01591
F18 0.00144 -0.00340 -0.00700
F19 -0.00101 0.00023 -0.00246
F20 -0.01961 -0.00883 -0.02982
F21 0.00253 0.00133 -0.00402
F22 0.00240 -0.00132 -0.00044
F23 -0.02018 -0.02075 0.02379
F24 0.00132 0.00117 -0.00237
Cr1 0.00111 -0.00018 0.00827
Cr2 -0.01252 0.01845 -0.04567
Cr3 0.04372 -0.03412 -0.09515
Cr4 -0.00007 0.00002 0.00920
Pt1 0.00031 -0.00238 0.00221
Pt2 0.00208 0.00929 -0.00643
Pt3 0.00024 -0.00155 0.00545
Pt4 0.00150 0.00299 0.00358

F2 moved by 0.01500 0.00001 0.00007
Be1 0.00036 -0.00351 -0.00053
Be2 0.00103 0.00106 -0.00262
F1 0.02251 -0.01825 -0.00824
F2 -0.15055 0.09184 -0.04807
F3 -0.00082 0.00033 0.00042
F4 0.00000 -0.00019 0.00005
F5 0.02535 0.00362 -0.00638
F6 -0.01119 -0.00375 -0.00243
F7 0.00035 -0.00014 0.00102
F8 -0.00040 -0.00017 0.00121
F9 -0.00390 0.00050 0.00283
F10 0.00053 -0.00082 0.00090
F11 -0.00006 -0.00071 -0.00071
F12 -0.00177 0.00281 0.00063
F13 0.00052 0.00022 -0.00005
F14 0.00004 -0.00064 0.00121
F15 -0.00033 -0.00078 0.00159
F16 0.00866 0.02061 -0.02406
F17 0.02789 0.00223 0.02153
F18 0.00136 -0.00320 -0.00364
F19 -0.00019 0.00236 0.00364
F20 -0.01334 -0.01250 -0.00602
F21 -0.00030 0.00125 0.00141
F22 0.02445 0.00155 -0.00137
F23 -0.02037 -0.02355 0.02914
F24 0.00131 0.00125 0.00063
Cr1 0.00074 0.00000 -0.00303
Cr2 0.04849 -0.04577 0.01134
Cr3 0.03991 -0.02216 0.04899
Cr4 0.00003 -0.00008 -0.00280
Pt1 -0.00010 -0.00129 -0.00094
Pt2 -0.00198 0.00992 -0.01385
Pt3 0.00063 -0.00140 -0.00084
Pt4 0.00115 -0.00063 -0.00131

F2 moved by -0.01500 -0.00001 -0.00007
Be1 0.00055 -0.00337 0.00579
Be2 0.00086 0.00143 0.00404
F1 -0.02204 0.01965 0.00675
F2 0.15078 -0.08939 0.05022
F3 0.00015 -0.00065 -0.00183
F4 -0.00104 0.00081 -0.00209
F5 -0.02635 -0.00341 0.00752
F6 0.00890 0.00630 0.01053
F7 -0.00063 -0.00118 -0.00101
F8 0.00058 0.00081 -0.00080
F9 0.00226 0.00105 -0.00236
F10 -0.00171 -0.00062 -0.00307
F11 -0.00008 -0.00085 -0.00104
F12 -0.00152 0.00206 0.00001
F13 0.00077 0.00065 -0.00006
F14 0.00066 -0.00047 -0.00014
F15 0.00091 0.00059 -0.00269
F16 0.01460 0.01748 -0.02235
F17 0.02589 0.00030 0.01754
F18 0.00138 -0.00337 -0.00590
F19 -0.00074 0.00093 -0.00047
F20 -0.02735 -0.00135 -0.02732
F21 0.00144 0.00126 -0.00201
F22 -0.02461 -0.00367 0.00225
F23 -0.02042 -0.02189 0.02572
F24 0.00133 0.00118 -0.00138
Cr1 0.00107 -0.00023 0.00456
Cr2 -0.04426 0.04363 -0.00943
Cr3 -0.04389 0.02209 -0.05141
Cr4 -0.00005 -0.00001 0.00530
Pt1 0.00077 -0.00097 0.00071
Pt2 0.00240 0.01244 -0.01025
Pt3 0.00055 -0.00120 0.00315
Pt4 -0.00118 -0.00004 0.00120

F2 moved by -0.00005 0.01500 -0.00012
Be1 0.00055 -0.00336 0.00586
Be2 0.00086 0.00146 0.00416
F1 -0.01828 0.02676 0.00627
F2 0.08914 -0.15921 0.03774
F3 0.00017 -0.00066 -0.00187
F4 -0.00106 0.00083 -0.00213
F5 -0.00617 -0.00992 0.01095
F6 0.00333 0.03141 0.00687
F7 -0.00064 -0.00120 -0.00104
F8 0.00060 0.00083 -0.00083
F9 -0.00021 0.01072 -0.00529
F10 -0.00184 -0.00065 -0.00326
F11 0.00004 -0.00087 -0.00099
F12 -0.00152 0.00208 0.00003
F13 0.00062 0.00065 -0.00009
F14 0.00070 -0.00062 0.00101
F15 0.00093 0.00061 -0.00276
F16 0.01311 0.01658 -0.02383
F17 0.02579 0.00023 0.01736
F18 0.00137 -0.00339 -0.00594
F19 -0.00074 0.00091 -0.00052
F20 -0.03005 -0.00629 -0.02664
F21 0.00144 0.00125 -0.00200
F22 -0.00023 -0.00381 -0.00665
F23 -0.02039 -0.02182 0.02564
F24 0.00133 0.00117 -0.00141
Cr1 0.00111 -0.00027 0.00468
Cr2 -0.04678 0.07619 -0.00938
Cr3 -0.01617 0.02990 -0.02912
Cr4 -0.00006 -0.00001 0.00542
Pt1 0.00028 -0.00086 0.00037
Pt2 0.00242 0.01243 -0.00953
Pt3 0.00053 -0.00108 0.00319
Pt4 -0.00017 -0.00001 0.00343

F2 moved by 0.00005 -0.01500 0.00012
Be1 0.00036 -0.00352 -0.00064
Be2 0.00103 0.00103 -0.00277
F1 0.01905 -0.02572 -0.00784
F2 -0.09382 0.16562 -0.03717
F3 -0.00084 0.00034 0.00047
F4 0.00002 -0.00021 0.00010
F5 0.00505 0.01057 -0.00934
F6 -0.00575 -0.02879 0.00052
F7 0.00036 -0.00011 0.00106
F8 -0.00041 -0.00020 0.00124
F9 -0.00136 -0.00937 0.00617
F10 0.00065 -0.00079 0.00110
F11 -0.00017 -0.00069 -0.00076
F12 -0.00178 0.00281 0.00062
F13 0.00068 0.00021 -0.00002
F14 0.00000 -0.00051 0.00005
F15 -0.00036 -0.00081 0.00168
F16 0.01013 0.02153 -0.02257
F17 0.02800 0.00231 0.02171
F18 0.00137 -0.00320 -0.00359
F19 -0.00017 0.00239 0.00372
F20 -0.01062 -0.00773 -0.00658
F21 -0.00032 0.00125 0.00144
F22 0.00031 0.00233 0.00689
F23 -0.02040 -0.02362 0.02923
F24 0.00131 0.00126 0.00067
Cr1 0.00071 0.00003 -0.00318
Cr2 0.05444 -0.08154 0.01145
Cr3 0.01322 -0.03111 0.02861
Cr4 0.00003 -0.00008 -0.00296
Pt1 0.00037 -0.00140 -0.00060
Pt2 -0.00204 0.00994 -0.01459
Pt3 0.00066 -0.00151 -0.00089
Pt4 0.00027 -0.00073 -0.00355

F2 moved by -0.00047 -0.00057 0.01498
Be1 0.00023 -0.00357 -0.00384
Be2 0.00112 0.00099 -0.00591
F1 0.00811 -0.00803 -0.01631
F2 -0.04485 0.03794 -0.13249
F3 -0.00132 0.00083 0.00157
F4 0.00052 -0.00069 0.00115
F5 0.00142 0.01101 -0.00397
F6 -0.00768 -0.00551 -0.00162
F7 0.00084 0.00039 0.00207
F8 -0.00089 -0.00068 0.00222
F9 0.00212 -0.00515 0.00130
F10 0.00153 -0.00099 0.00276
F11 0.00060 -0.00076 -0.00024
F12 -0.00167 0.00264 0.00075
F13 0.00020 -0.00049 0.00003
F14 0.00135 -0.00084 0.00667
F15 -0.00096 -0.00148 0.00376
F16 0.01242 0.01599 -0.01007
F17 0.02837 0.00270 0.02339
F18 0.00132 -0.00318 -0.00249
F19 0.00010 0.00310 0.00575
F20 -0.01096 -0.01163 -0.01032
F21 -0.00124 0.00124 0.00324
F22 -0.00544 -0.00932 0.00292
F23 -0.02080 -0.02471 0.03113
F24 0.00131 0.00126 0.00167
Cr1 0.00063 0.00006 -0.00693
Cr2 -0.00714 0.01503 0.04831
Cr3 0.03935 -0.02874 0.09030
Cr4 0.00005 -0.00012 -0.00692
Pt1 -0.00178 -0.00129 -0.00258
Pt2 0.00009 0.01216 -0.01763
Pt3 0.00048 -0.00095 -0.00309
Pt4 0.00257 0.00279 -0.00481

F2 moved by 0.00047 0.00057 -0.01498
Be1 0.00067 -0.00331 0.00910
Be2 0.00076 0.00150 0.00734
F1 -0.00784 0.00943 0.01496
F2 0.04975 -0.04108 0.13517
F3 0.00065 -0.00114 -0.00298
F4 -0.00156 0.00132 -0.00319
F5 -0.00244 -0.01068 0.00564
F6 0.00542 0.00813 0.00970
F7 -0.00113 -0.00171 -0.00206
F8 0.00108 0.00132 -0.00182
F9 -0.00360 0.00640 -0.00078
F10 -0.00273 -0.00045 -0.00494
F11 -0.00071 -0.00081 -0.00150
F12 -0.00161 0.00223 -0.00011
F13 0.00109 0.00134 -0.00015
F14 -0.00060 -0.00025 -0.00518
F15 0.00154 0.00129 -0.00485
F16 0.01071 0.02226 -0.03711
F17 0.02542 -0.00016 0.01567
F18 0.00142 -0.00340 -0.00706
F19 -0.00102 0.00019 -0.00258
F20 -0.02985 -0.00220 -0.02292
F21 0.00237 0.00127 -0.00382
F22 0.00532 0.00742 -0.00275
F23 -0.01997 -0.02071 0.02372
F24 0.00133 0.00117 -0.00243
Cr1 0.00119 -0.00030 0.00846
Cr2 0.00847 -0.01262 -0.04614
Cr3 -0.04491 0.02936 -0.09304
Cr4 -0.00007 0.00004 0.00943
Pt1 0.00239 -0.00097 0.00234
Pt2 0.00023 0.01017 -0.00648
Pt3 0.00070 -0.00163 0.00540
Pt4 -0.00247 -0.00341 0.00473

F3 moved by 0.01500 0.00001 0.00007
Be1 0.00099 -0.00298 0.00610
Be2 -0.00025 0.00048 0.00334
F1 0.00069 0.00014 -0.00169
F2 -0.00042 0.00067 -0.00135
F3 -0.13832 0.08561 0.04858
F4 0.02193 -0.01864 0.00740
F5 -0.00008 0.00073 -0.00019
F6 -0.00164 0.00068 0.00293
F7 0.02729 0.00498 0.00310
F8 -0.01001 -0.00516 0.00755
F9 0.00014 0.00067 -0.00150
F10 -0.00418 0.00079 0.00135
F11 -0.00007 -0.00096 -0.00090
F12 -0.00155 0.00209 0.00022
F13 0.00090 0.00109 -0.00047
F14 0.00031 -0.00051 0.00038
F15 0.01655 0.00014 -0.00351
F16 0.01235 0.01928 -0.02472
F17 0.02614 0.00072 0.01769
F18 0.00032 -0.00331 -0.00418
F19 -0.00405 0.00001 -0.00134
F20 -0.02125 -0.00681 -0.01808
F21 0.00653 -0.00313 -0.01249
F22 -0.00083 -0.00106 -0.00145
F23 -0.02024 -0.02189 0.02561
F24 0.00150 0.00126 -0.00134
Cr1 0.04145 -0.02064 -0.04741
Cr2 0.00107 0.00095 0.00442
Cr3 -0.00089 -0.00115 0.00405
Cr4 0.04622 -0.04017 -0.00823
Pt1 0.00067 -0.00124 0.00070
Pt2 0.00066 0.01052 -0.00915
Pt3 -0.00165 -0.00291 0.00242
Pt4 -0.00028 -0.00025 0.00183

F3 moved by -0.01500 -0.00001 -0.00007
Be1 -0.00011 -0.00394 -0.00082
Be2 0.00221 0.00206 -0.00198
F1 -0.00027 0.00116 0.00023
F2 0.00054 -0.00031 0.00059
F3 0.13807 -0.08811 -0.04708
F4 -0.02301 0.01914 -0.00951
F5 -0.00099 -0.00026 0.00177
F6 -0.00068 0.00184 0.00503
F7 -0.02750 -0.00603 -0.00359
F8 0.01020 0.00577 -0.00703
F9 -0.00170 0.00079 0.00200
F10 0.00294 -0.00214 -0.00331
F11 -0.00006 -0.00060 -0.00085
F12 -0.00174 0.00278 0.00042
F13 0.00039 -0.00022 0.00035
F14 0.00040 -0.00062 0.00073
F15 -0.01605 -0.00011 0.00287
F16 0.01083 0.01890 -0.02182
F17 0.02764 0.00182 0.02139
F18 0.00238 -0.00326 -0.00546
F19 0.00324 0.00327 0.00452
F20 -0.01938 -0.00713 -0.01507
F21 -0.00537 0.00558 0.01171
F22 0.00082 -0.00070 0.00171
F23 -0.02054 -0.02354 0.02923
F24 0.00115 0.00116 0.00059
Cr1 -0.03763 0.01846 0.04612
Cr2 0.00080 0.00074 -0.00263
Cr3 -0.00070 -0.00104 -0.00321
Cr4 -0.04865 0.04383 0.01072
Pt1 -0.00002 -0.00102 -0.00093
Pt2 -0.00031 0.01181 -0.01494
Pt3 0.00277 0.00030 -0.00011
Pt4 0.00035 -0.00040 -0.00196

F3 moved by -0.00005 0.01500 -0.00012
Be1 0.00033 -0.00531 0.00031
Be2 0.00237 0.00333 -0.00319
F1 -0.00027 0.00116 0.00023
F2 0.00053 -0.00031 0.00059
F3 0.08917 -0.15965 -0.02989
F4 -0.01991 0.02698 -0.00904
F5 -0.00100 -0.00026 0.00176
F6 -0.00068 0.00183 0.00503
F7 -0.00402 -0.01099 -0.01079
F8 0.00539 0.02635 -0.00447
F9 -0.00173 0.00080 0.00205
F10 0.00082 -0.00387 -0.00130
F11 -0.00013 -0.00067 -0.00101
F12 -0.00176 0.00275 0.00037
F13 0.00033 -0.00039 0.00041
F14 0.00036 -0.00064 0.00071
F15 -0.00223 -0.00381 0.00658
F16 0.01083 0.01890 -0.02183
F17 0.02756 0.00178 0.02160
F18 0.00095 -0.00419 -0.00580
F19 0.00052 0.01903 0.00667
F20 -0.01938 -0.00713 -0.01507
F21 -0.00744 0.00090 0.01056
F22 0.00078 -0.00069 0.00166
F23 -0.02056 -0.02353 0.02925
F24 0.00112 0.00113 0.00051
Cr1 -0.01294 0.03000 0.02975
Cr2 0.00081 0.00076 -0.00264
Cr3 -0.00070 -0.00104 -0.00321
Cr4 -0.05174 0.07577 0.00758
Pt1 0.00005 -0.00096 -0.00076
Pt2 -0.00035 0.01181 -0.01497
Pt3 0.00246 0.00052 -0.00011
Pt4 0.00047 -0.00034 -0.00187

F3 moved by 0.00005 -0.01500 0.00012
Be1 0.00058 -0.00169 0.00487
Be2 -0.00044 -0.00083 0.00462
F1 0.00068 0.00015 -0.00168
F2 -0.00041 0.00066 -0.00134
F3 -0.08519 0.15365 0.02997
F4 0.01852 -0.02609 0.00685
F5 -0.00009 0.00072 -0.00019
F6 -0.00164 0.00069 0.00294
F7 0.00370 0.00945 0.01086
F8 -0.00511 -0.02576 0.00438
F9 0.00017 0.00066 -0.00153
F10 -0.00206 0.00249 -0.00064
F11 0.00001 -0.00089 -0.00073
F12 -0.00153 0.00212 0.00026
F13 0.00096 0.00126 -0.00052
F14 0.00035 -0.00048 0.00040
F15 0.00276 0.00337 -0.00758
F16 0.01235 0.01928 -0.02471
F17 0.02622 0.00076 0.01746
F18 0.00177 -0.00234 -0.00383
F19 -0.00147 -0.01567 -0.00302
F20 -0.02125 -0.00682 -0.01807
F21 0.00858 0.00172 -0.01119
F22 -0.00077 -0.00106 -0.00139
F23 -0.02022 -0.02190 0.02563
F24 0.00150 0.00132 -0.00125
Cr1 0.01616 -0.03136 -0.02971
Cr2 0.00105 0.00092 0.00441
Cr3 -0.00089 -0.00115 0.00402
Cr4 0.04611 -0.06902 -0.00508
Pt1 0.00060 -0.00129 0.00051
Pt2 0.00070 0.01054 -0.00914
Pt3 -0.00132 -0.00314 0.00239
Pt4 -0.00040 -0.00031 0.00172

F3 moved by -0.00047 -0.00057 0.01498
Be1 0.00121 0.00063 -0.00286
Be2 -0.00193 0.00044 -0.00436
F1 -0.00091 0.00183 0.00149
F2 0.00117 -0.00096 0.00188
F3 0.04679 -0.02597 -0.15314
F4 -0.00740 0.00646 -0.01639
F5 -0.00158 -0.00091 0.00309
F6 -0.00001 0.00264 0.00644
F7 -0.00682 -0.01050 -0.00390
F8 0.00706 0.00441 -0.00533
F9 -0.00265 0.00081 0.00389
F10 0.00026 0.00209 0.02054
F11 -0.00004 -0.00062 -0.00070
F12 -0.00180 0.00288 0.00062
F13 0.00046 -0.00010 0.00054
F14 0.00039 -0.00072 0.00088
F15 -0.00079 0.00714 0.00009
F16 0.00979 0.01866 -0.01987
F17 0.02874 0.00267 0.02322
F18 0.00432 -0.00549 0.01048
F19 -0.00371 0.00262 0.00201
F20 -0.01814 -0.00734 -0.01306
F21 -0.00791 0.00599 0.00773
F22 0.00254 -0.00067 0.00472
F23 -0.02081 -0.02496 0.03097
F24 0.00116 0.00061 0.00065
Cr1 -0.04057 0.02859 0.09454
Cr2 0.00040 0.00033 -0.00728
Cr3 -0.00056 -0.00095 -0.00806
Cr4 0.01247 -0.01996 0.04903
Pt1 -0.00011 -0.00094 -0.00170
Pt2 -0.00075 0.01249 -0.01873
Pt3 -0.00072 -0.00116 -0.00322
Pt4 0.00044 -0.00007 -0.00454

F3 moved by 0.00047 0.00057 -0.01498
Be1 -0.00030 -0.00745 0.00818
Be2 0.00377 0.00203 0.00586
F1 0.00133 -0.00053 -0.00295
F2 -0.00106 0.00133 -0.00265
F3 -0.05218 0.02963 0.15533
F4 0.00652 -0.00595 0.01446
F5 0.00051 0.00137 -0.00152
F6 -0.00231 -0.00012 0.00151
F7 0.00662 0.00930 0.00402
F8 -0.00697 -0.00377 0.00585
F9 0.00108 0.00065 -0.00340
F10 -0.00148 -0.00362 -0.02376
F11 -0.00008 -0.00094 -0.00103
F12 -0.00149 0.00200 0.00003
F13 0.00083 0.00096 -0.00065
F14 0.00032 -0.00040 0.00024
F15 0.00127 -0.00718 -0.00123
F16 0.01339 0.01951 -0.02667
F17 0.02505 -0.00013 0.01583
F18 -0.00144 -0.00119 -0.01935
F19 0.00275 0.00069 0.00112
F20 -0.02249 -0.00661 -0.02009
F21 0.00920 -0.00359 -0.00846
F22 -0.00257 -0.00110 -0.00449
F23 -0.01998 -0.02048 0.02386
F24 0.00149 0.00181 -0.00142
Cr1 0.04632 -0.03204 -0.09691
Cr2 0.00148 0.00137 0.00908
Cr3 -0.00103 -0.00124 0.00891
Cr4 -0.01200 0.01918 -0.04606
Pt1 0.00075 -0.00133 0.00144
Pt2 0.00111 0.00984 -0.00537
Pt3 0.00196 -0.00142 0.00552
Pt4 -0.00038 -0.00060 0.00442

F4 moved by 0.01500 0.00001 0.00007
Be1 -0.00045 -0.00406 -0.00148
Be2 0.00173 0.00176 -0.00176
F1 -0.00030 0.00119 0.00028
F2 0.00057 -0.00035 0.00066
F3 0.02223 -0.01931 -0.00778
F4 -0.14929 0.09541 -0.05664
F5 -0.00102 -0.00029 0.00185
F6 -0.00062 0.00190 0.00512
F7 -0.01034 -0.00574 -0.00681
F8 0.03181 0.00377 -0.00627
F9 -0.00153 0.00074 0.00177
F10 0.00775 -0.00738 0.01090
F11 -0.00007 -0.00077 -0.00090
F12 -0.00176 0.00254 0.00024
F13 0.00066 0.00041 0.00015
F14 0.00030 -0.00064 0.00064
F15 -0.00363 -0.00191 0.00244
F16 0.01077 0.01888 -0.02169
F17 0.02764 0.00188 0.02142
F18 0.00145 -0.00320 -0.00396
F19 0.01319 0.00148 0.00506
F20 -0.01930 -0.00715 -0.01495
F21 -0.00185 0.00268 0.00003
F22 0.00136 -0.00087 0.00248
F23 -0.02056 -0.02364 0.02939
F24 0.00079 0.00160 0.00152
Cr1 0.04284 -0.02284 0.04995
Cr2 0.00061 0.00052 -0.00286
Cr3 -0.00069 -0.00102 -0.00349
Cr4 0.04865 -0.04387 0.01276
Pt1 0.00029 -0.00095 -0.00062
Pt2 -0.00032 0.01188 -0.01516
Pt3 -0.00088 -0.00283 -0.00054
Pt4 -0.00001 0.00016 -0.00206

F4 moved by -0.01500 -0.00001 -0.00007
Be1 0.00140 -0.00287 0.00668
Be2 0.00012 0.00077 0.00321
F1 0.00073 0.00011 -0.00175
F2 -0.00046 0.00071 -0.00143
F3 -0.02285 0.01912 0.00634
F4 0.14803 -0.09298 0.05781
F5 -0.00006 0.00076 -0.00029
F6 -0.00170 0.00061 0.00284
F7 0.01012 0.00448 0.00695
F8 -0.03156 -0.00344 0.00614
F9 -0.00002 0.00072 -0.00128
F10 -0.00904 0.00605 -0.01328
F11 -0.00005 -0.00079 -0.00084
F12 -0.00153 0.00234 0.00040
F13 0.00063 0.00045 -0.00025
F14 0.00041 -0.00048 0.00048
F15 0.00411 0.00173 -0.00354
F16 0.01241 0.01929 -0.02483
F17 0.02615 0.00065 0.01763
F18 0.00130 -0.00338 -0.00557
F19 -0.01406 0.00164 -0.00147
F20 -0.02131 -0.00680 -0.01820
F21 0.00304 -0.00026 -0.00055
F22 -0.00141 -0.00089 -0.00227
F23 -0.02023 -0.02179 0.02547
F24 0.00182 0.00083 -0.00233
Cr1 -0.04329 0.02479 -0.05161
Cr2 0.00126 0.00117 0.00469
Cr3 -0.00091 -0.00117 0.00435
Cr4 -0.04628 0.04003 -0.01005
Pt1 0.00034 -0.00131 0.00038
Pt2 0.00068 0.01046 -0.00894
Pt3 0.00213 0.00027 0.00287
Pt4 0.00008 -0.00083 0.00193

F4 moved by -0.00005 0.01500 -0.00012
Be1 0.00015 -0.00135 0.00684
Be2 0.00031 -0.00046 0.00296
F1 0.00071 0.00013 -0.00173
F2 -0.00045 0.00070 -0.00140
F3 -0.01924 0.02636 0.00603
F4 0.09238 -0.16083 0.03746
F5 -0.00007 0.00074 -0.00027
F6 -0.00169 0.00063 0.00287
F7 0.00484 0.02942 0.00528
F8 -0.00525 -0.01003 0.01114
F9 -0.00009 0.00073 -0.00117
F10 -0.01099 0.00080 -0.01214
F11 -0.00002 -0.00081 -0.00082
F12 -0.00156 0.00239 0.00057
F13 0.00060 0.00040 -0.00024
F14 0.00045 -0.00047 0.00051
F15 0.00245 0.01537 -0.00571
F16 0.01240 0.01930 -0.02480
F17 0.02617 0.00072 0.01764
F18 0.00139 -0.00343 -0.00559
F19 -0.00167 -0.00190 -0.00490
F20 -0.02130 -0.00681 -0.01816
F21 0.00204 -0.00046 -0.00113
F22 -0.00148 -0.00085 -0.00234
F23 -0.02020 -0.02185 0.02531
F24 0.00193 0.00074 -0.00048
Cr1 -0.01787 0.03239 -0.03266
Cr2 0.00130 0.00119 0.00461
Cr3 -0.00091 -0.00118 0.00425
Cr4 -0.04728 0.06987 -0.00828
Pt1 0.00032 -0.00137 0.00017
Pt2 0.00063 0.01044 -0.00897
Pt3 0.00178 0.00040 0.00311
Pt4 0.00020 -0.00095 0.00175

F4 moved by 0.00005 -0.01500 0.00012
Be1 0.00079 -0.00553 -0.00158
Be2 0.00160 0.00304 -0.00163
F1 -0.00028 0.00118 0.00026
F2 0.00056 -0.00035 0.00064
F3 0.01893 -0.02695 -0.00754
F4 -0.09786 0.16731 -0.03821
F5 -0.00101 -0.00027 0.00183
F6 -0.00064 0.00188 0.00510
F7 -0.00522 -0.03077 -0.00581
F8 0.00542 0.01090 -0.01066
F9 -0.00146 0.00072 0.00168
F10 0.00975 -0.00233 0.00989
F11 -0.00010 -0.00075 -0.00093
F12 -0.00173 0.00249 0.00007
F13 0.00069 0.00046 0.00014
F14 0.00026 -0.00066 0.00061
F15 -0.00190 -0.01564 0.00505
F16 0.01077 0.01888 -0.02172
F17 0.02762 0.00182 0.02146
F18 0.00134 -0.00317 -0.00393
F19 0.00078 0.00543 0.00816
F20 -0.01932 -0.00714 -0.01498
F21 -0.00087 0.00291 0.00062
F22 0.00146 -0.00090 0.00257
F23 -0.02059 -0.02359 0.02955
F24 0.00070 0.00165 -0.00033
Cr1 0.01816 -0.03151 0.03258
Cr2 0.00056 0.00049 -0.00284
Cr3 -0.00068 -0.00101 -0.00343
Cr4 0.05294 -0.07692 0.01127
Pt1 0.00032 -0.00089 -0.00042
Pt2 -0.00029 0.01190 -0.01514
Pt3 -0.00057 -0.00296 -0.00080
Pt4 -0.00013 0.00029 -0.00190

F4 moved by -0.00047 -0.00057 0.01498
Be1 -0.00270 -0.00333 -0.00283
Be2 0.00261 -0.00250 -0.00459
F1 -0.00086 0.00177 0.00140
F2 0.00113 -0.00091 0.00179
F3 0.00813 -0.00855 -0.01615
F4 -0.05383 0.03834 -0.12701
F5 -0.00154 -0.00086 0.00299
F6 -0.00006 0.00257 0.00632
F7 -0.00649 -0.00521 -0.00569
F8 0.00203 0.01151 -0.00458
F9 -0.00261 0.00082 0.00380
F10 0.00957 -0.00655 0.00592
F11 -0.00001 -0.00071 -0.00069
F12 -0.00177 0.00300 0.00060
F13 0.00046 -0.00013 0.00054
F14 0.00046 -0.00067 0.00091
F15 0.00317 -0.00278 0.00022
F16 0.00990 0.01868 -0.02004
F17 0.02829 0.00268 0.02305
F18 0.00118 -0.00255 -0.00377
F19 -0.00009 -0.00479 0.00286
F20 -0.01826 -0.00733 -0.01323
F21 0.00074 -0.00077 0.00804
F22 0.00235 -0.00064 0.00434
F23 -0.02048 -0.02475 0.03102
F24 0.00321 0.00298 0.00829
Cr1 0.04311 -0.03056 0.09043
Cr2 0.00046 0.00039 -0.00695
Cr3 -0.00057 -0.00097 -0.00769
Cr4 -0.00788 0.01202 0.04812
Pt1 -0.00033 -0.00095 -0.00186
Pt2 -0.00087 0.01263 -0.01846
Pt3 0.00140 -0.00174 -0.00301
Pt4 0.00017 -0.00015 -0.00438

F4 moved by 0.00047 0.00057 -0.01498
Be1 0.00355 -0.00354 0.00814
Be2 -0.00070 0.00494 0.00607
F1 0.00128 -0.00047 -0.00286
F2 -0.00101 0.00127 -0.00255
F3 -0.00895 0.00833 0.01484
F4 0.05737 -0.04136 0.12781
F5 0.00047 0.00132 -0.00142
F6 -0.00226 -0.00005 0.00163
F7 0.00627 0.00397 0.00582
F8 -0.00178 -0.01100 0.00513
F9 0.00104 0.00064 -0.00330
F10 -0.01096 0.00524 -0.00817
F11 -0.00011 -0.00085 -0.00105
F12 -0.00152 0.00187 0.00004
F13 0.00083 0.00100 -0.00065
F14 0.00025 -0.00045 0.00021
F15 -0.00254 0.00247 -0.00133
F16 0.01329 0.01950 -0.02650
F17 0.02549 -0.00014 0.01600
F18 0.00156 -0.00402 -0.00578
F19 -0.00078 0.00794 0.00031
F20 -0.02238 -0.00662 -0.01992
F21 0.00034 0.00334 -0.00896
F22 -0.00236 -0.00112 -0.00410
F23 -0.02029 -0.02068 0.02382
F24 -0.00049 -0.00049 -0.00872
Cr1 -0.04521 0.03327 -0.09236
Cr2 0.00141 0.00130 0.00874
Cr3 -0.00102 -0.00122 0.00854
Cr4 0.00734 -0.01142 -0.04530
Pt1 0.00098 -0.00131 0.00162
Pt2 0.00122 0.00971 -0.00564
Pt3 -0.00024 -0.00085 0.00532
Pt4 -0.00010 -0.00050 0.00425

F5 moved by 0.01500 0.00001 0.00007
Be1 0.00058 -0.00338 0.00558
Be2 0.00084 0.00135 0.00374
F1 -0.00942 0.00588 0.00604
F2 0.02581 -0.00517 0.00237
F3 0.00012 -0.00061 -0.00175
F4 -0.00099 0.00077 -0.00201
F5 -0.14036 -0.09011 0.04561
F6 0.02078 0.02064 0.01197
F7 -0.00059 -0.00114 -0.00093
F8 0.00055 0.00078 -0.00073
F9 0.00471 0.00467 -0.01149
F10 -0.00142 -0.00056 -0.00265
F11 -0.00011 -0.00084 -0.00105
F12 -0.00140 0.00181 -0.00007
F13 0.00074 0.00077 -0.00016
F14 0.00035 -0.00039 0.00052
F15 0.00086 0.00054 -0.00251
F16 0.02884 0.01956 -0.02489
F17 0.02613 0.00061 0.01784
F18 0.00140 -0.00334 -0.00583
F19 -0.00072 0.00098 -0.00032
F20 -0.02527 -0.00671 -0.01876
F21 0.00147 0.00128 -0.00203
F22 -0.00336 -0.00233 0.00245
F23 -0.02031 -0.02167 0.02555
F24 0.00133 0.00119 -0.00131
Cr1 0.00099 -0.00013 0.00430
Cr2 0.03799 0.01722 -0.04256
Cr3 0.05072 0.04883 -0.00708
Cr4 -0.00004 -0.00001 0.00499
Pt1 0.00067 -0.00102 0.00069
Pt2 0.00097 0.01065 -0.00999
Pt3 0.00032 -0.00134 0.00303
Pt4 -0.00217 0.00124 0.00112

F5 moved by -0.01500 -0.00001 -0.00007
Be1 0.00033 -0.00350 -0.00035
Be2 0.00105 0.00114 -0.00234
F1 0.00983 -0.00460 -0.00759
F2 -0.02580 0.00577 -0.00265
F3 -0.00079 0.00030 0.00034
F4 -0.00005 -0.00015 -0.00002
F5 0.13875 0.08796 -0.04678
F6 -0.02307 -0.01822 -0.00392
F7 0.00031 -0.00017 0.00096
F8 -0.00036 -0.00015 0.00115
F9 -0.00628 -0.00325 0.01218
F10 0.00023 -0.00088 0.00048
F11 -0.00001 -0.00073 -0.00070
F12 -0.00189 0.00307 0.00071
F13 0.00055 0.00008 0.00005
F14 0.00036 -0.00074 0.00060
F15 -0.00029 -0.00074 0.00143
F16 -0.00564 0.01892 -0.02209
F17 0.02766 0.00192 0.02124
F18 0.00135 -0.00324 -0.00371
F19 -0.00020 0.00232 0.00351
F20 -0.01546 -0.00726 -0.01435
F21 -0.00035 0.00123 0.00146
F22 0.00340 0.00066 -0.00239
F23 -0.02047 -0.02375 0.02930
F24 0.00131 0.00123 0.00057
Cr1 0.00083 -0.00011 -0.00279
Cr2 -0.03791 -0.01731 0.04700
Cr3 -0.04985 -0.04705 0.00798
Cr4 0.00001 -0.00007 -0.00252
Pt1 -0.00004 -0.00123 -0.00095
Pt2 -0.00069 0.01167 -0.01413
Pt3 0.00087 -0.00124 -0.00073
Pt4 0.00231 -0.00191 -0.00127

F5 moved by -0.00005 0.01500 -0.00012
Be1 0.00058 -0.00339 0.00592
Be2 0.00086 0.00140 0.00410
F1 -0.00498 0.02455 0.00338
F2 0.00353 -0.01013 0.01020
F3 0.00018 -0.00066 -0.00187
F4 -0.00104 0.00081 -0.00213
F5 -0.09204 -0.16439 0.02822
F6 0.01850 0.02743 0.01191
F7 -0.00064 -0.00120 -0.00104
F8 0.00060 0.00084 -0.00084
F9 0.00704 0.00014 -0.01052
F10 -0.00151 -0.00055 -0.00283
F11 -0.00007 -0.00087 -0.00105
F12 -0.00133 0.00161 -0.00015
F13 0.00077 0.00076 -0.00014
F14 0.00042 -0.00045 0.00067
F15 0.00093 0.00061 -0.00275
F16 0.01310 0.01716 -0.02927
F17 0.02616 0.00055 0.01761
F18 0.00139 -0.00335 -0.00593
F19 -0.00075 0.00090 -0.00053
F20 -0.02169 0.01015 -0.01870
F21 0.00160 0.00129 -0.00226
F22 -0.00158 -0.00386 0.00007
F23 -0.02019 -0.02149 0.02532
F24 0.00133 0.00119 -0.00142
Cr1 0.00099 -0.00012 0.00472
Cr2 0.01301 0.02903 -0.02752
Cr3 0.05551 0.08331 -0.00601
Cr4 -0.00004 -0.00001 0.00542
Pt1 0.00064 -0.00097 0.00059
Pt2 0.00036 0.00948 -0.00801
Pt3 0.00018 -0.00127 0.00316
Pt4 -0.00183 0.00148 0.00130

F5 moved by 0.00005 -0.01500 0.00012
Be1 0.00033 -0.00350 -0.00067
Be2 0.00103 0.00110 -0.00268
F1 0.00531 -0.02328 -0.00440
F2 -0.00339 0.01029 -0.01101
F3 -0.00084 0.00035 0.00046
F4 0.00000 -0.00019 0.00009
F5 0.08598 0.15901 -0.02813
F6 -0.02050 -0.02466 -0.00380
F7 0.00036 -0.00012 0.00106
F8 -0.00041 -0.00020 0.00125
F9 -0.00862 0.00143 0.01107
F10 0.00030 -0.00089 0.00065
F11 -0.00005 -0.00070 -0.00070
F12 -0.00196 0.00327 0.00079
F13 0.00052 0.00010 0.00003
F14 0.00029 -0.00068 0.00044
F15 -0.00035 -0.00080 0.00165
F16 0.01012 0.02079 -0.01729
F17 0.02761 0.00198 0.02144
F18 0.00135 -0.00323 -0.00360
F19 -0.00017 0.00239 0.00371
F20 -0.01893 -0.02413 -0.01490
F21 -0.00047 0.00122 0.00168
F22 0.00162 0.00216 -0.00003
F23 -0.02059 -0.02395 0.02953
F24 0.00131 0.00124 0.00067
Cr1 0.00083 -0.00012 -0.00320
Cr2 -0.01246 -0.02841 0.03074
Cr3 -0.05124 -0.07853 0.00695
Cr4 0.00002 -0.00007 -0.00293
Pt1 0.00000 -0.00128 -0.00084
Pt2 0.00005 0.01290 -0.01609
Pt3 0.00100 -0.00131 -0.00084
Pt4 0.00194 -0.00216 -0.00142

F5 moved by -0.00047 -0.00057 0.01498
Be1 0.00022 -0.00358 -0.00426
Be2 0.00117 0.00115 -0.00616
F1 0.00791 -0.00611 -0.00689
F2 -0.00785 0.01087 -0.00556
F3 -0.00136 0.00087 0.00169
F4 0.00058 -0.00075 0.00125
F5 0.05654 0.03839 -0.14789
F6 -0.00987 -0.00819 -0.01226
F7 0.00089 0.00045 0.00216
F8 -0.00094 -0.00073 0.00232
F9 -0.00989 -0.00385 0.00938
F10 0.00186 -0.00087 0.00331
F11 -0.00004 -0.00062 -0.00057
F12 -0.00184 0.00302 0.00091
F13 0.00048 0.00000 0.00020
F14 0.00036 -0.00073 0.00067
F15 -0.00102 -0.00155 0.00393
F16 0.01165 0.01089 -0.02097
F17 0.02829 0.00218 0.02316
F18 0.00130 -0.00324 -0.00241
F19 0.00013 0.00318 0.00597
F20 -0.02304 -0.00860 -0.01585
F21 -0.00125 0.00124 0.00327
F22 0.00098 -0.00306 0.02082
F23 -0.02041 -0.02449 0.03127
F24 0.00131 0.00123 0.00179
Cr1 0.00052 0.00016 -0.00727
Cr2 -0.04413 -0.03190 0.10409
Cr3 0.00926 0.01442 0.04868
Cr4 0.00005 -0.00014 -0.00731
Pt1 -0.00008 -0.00135 -0.00160
Pt2 -0.00179 0.01411 -0.01888
Pt3 0.00098 -0.00163 -0.00315
Pt4 -0.00098 -0.00077 -0.00417

F5 moved by 0.00047 0.00057 -0.01498
Be1 0.00068 -0.00330 0.00946
Be2 0.00072 0.00134 0.00752
F1 -0.00740 0.00732 0.00533
F2 0.00789 -0.01039 0.00468
F3 0.00069 -0.00118 -0.00308
F4 -0.00161 0.00137 -0.00328
F5 -0.05244 -0.03370 0.14425
F6 0.00738 0.01060 0.02010
F7 -0.00116 -0.00175 -0.00213
F8 0.00112 0.00136 -0.00189
F9 0.00814 0.00521 -0.00868
F10 -0.00304 -0.00057 -0.00545
F11 -0.00009 -0.00094 -0.00117
F12 -0.00144 0.00186 -0.00027
F13 0.00081 0.00086 -0.00031
F14 0.00035 -0.00039 0.00043
F15 0.00158 0.00134 -0.00499
F16 0.01157 0.02742 -0.02553
F17 0.02551 0.00037 0.01594
F18 0.00144 -0.00334 -0.00711
F19 -0.00104 0.00013 -0.00276
F20 -0.01751 -0.00524 -0.01724
F21 0.00237 0.00126 -0.00383
F22 -0.00095 0.00126 -0.01963
F23 -0.02038 -0.02096 0.02361
F24 0.00133 0.00120 -0.00253
Cr1 0.00130 -0.00039 0.00874
Cr2 0.04155 0.03006 -0.09747
Cr3 -0.01139 -0.01732 -0.04830
Cr4 -0.00008 0.00005 0.00974
Pt1 0.00073 -0.00092 0.00135
Pt2 0.00214 0.00824 -0.00528
Pt3 0.00021 -0.00097 0.00543
Pt4 0.00101 0.00011 0.00402

F6 moved by 0.01500 0.00001 0.00007
Be1 0.00034 -0.00352 -0.00067
Be2 0.00105 0.00109 -0.00269
F1 0.03152 -0.00295 -0.00616
F2 -0.01001 0.00470 -0.00717
F3 -0.00083 0.00033 0.00047
F4 0.00002 -0.00021 0.00009
F5 0.02144 0.01984 -0.00649
F6 -0.15314 -0.09715 -0.05635
F7 0.00036 -0.00012 0.00106
F8 -0.00041 -0.00019 0.00123
F9 -0.00323 -0.00075 0.00051
F10 0.00082 -0.00070 0.00133
F11 -0.00012 -0.00070 -0.00079
F12 -0.00162 0.00245 0.00053
F13 0.00052 0.00034 -0.00012
F14 0.00035 -0.00058 0.00053
F15 -0.00035 -0.00081 0.00165
F16 0.00801 0.01865 -0.02154
F17 0.02783 0.00185 0.02152
F18 0.00136 -0.00322 -0.00360
F19 -0.00017 0.00239 0.00371
F20 -0.00468 -0.00623 -0.01245
F21 -0.00021 0.00127 0.00128
F22 0.00851 0.00621 0.01227
F23 -0.02052 -0.02377 0.02923
F24 0.00131 0.00124 0.00067
Cr1 0.00063 0.00011 -0.00315
Cr2 0.04933 0.02995 0.05677
Cr3 0.04360 0.04059 0.00975
Cr4 0.00003 -0.00009 -0.00292
Pt1 0.00030 -0.00131 -0.00063
Pt2 -0.00107 0.01190 -0.01547
Pt3 0.00053 -0.00182 -0.00086
Pt4 -0.00152 0.00120 -0.00183

F6 moved by -0.01500 -0.00001 -0.00007
Be1 0.00056 -0.00336 0.00587
Be2 0.00084 0.00140 0.00406
F1 -0.03117 0.00394 0.00527
F2 0.01009 -0.00428 0.00628
F3 0.00015 -0.00065 -0.00186
F4 -0.00105 0.00083 -0.00212
F5 -0.02255 -0.01929 0.00808
F6 0.15091 0.10121 0.06097
F7 -0.00064 -0.00119 -0.00102
F8 0.00059 0.00082 -0.00081
F9 0.00160 0.00214 -0.00006
F10 -0.00200 -0.00074 -0.00347
F11 -0.00001 -0.00086 -0.00096
F12 -0.00166 0.00242 0.00011
F13 0.00077 0.00053 0.00002
F14 0.00036 -0.00055 0.00059
F15 0.00092 0.00060 -0.00272
F16 0.01526 0.01957 -0.02498
F17 0.02595 0.00069 0.01756
F18 0.00138 -0.00336 -0.00592
F19 -0.00074 0.00092 -0.00050
F20 -0.03611 -0.00793 -0.02115
F21 0.00133 0.00124 -0.00184
F22 -0.00841 -0.00785 -0.01180
F23 -0.02027 -0.02168 0.02565
F24 0.00133 0.00119 -0.00141
Cr1 0.00118 -0.00034 0.00463
Cr2 -0.04510 -0.02585 -0.05169
Cr3 -0.04749 -0.04648 -0.00908
Cr4 -0.00006 0.00001 0.00536
Pt1 0.00034 -0.00094 0.00038
Pt2 0.00148 0.01046 -0.00861
Pt3 0.00066 -0.00077 0.00315
Pt4 0.00153 -0.00183 0.00167

F6 moved by -0.00005 0.01500 -0.00012
Be1 0.00030 -0.00354 -0.00113
Be2 0.00107 0.00101 -0.00321
F1 0.00495 -0.00990 -0.01119
F2 -0.00483 0.03017 -0.00588
F3 -0.00090 0.00041 0.00066
F4 0.00010 -0.00029 0.00027
F5 0.01860 0.02601 -0.00682
F6 -0.09697 -0.16246 -0.03593
F7 0.00045 -0.00003 0.00122
F8 -0.00048 -0.00026 0.00140
F9 -0.00236 -0.00085 0.00149
F10 0.00112 -0.00067 0.00178
F11 -0.00014 -0.00067 -0.00078
F12 -0.00161 0.00246 0.00057
F13 0.00055 0.00034 -0.00026
F14 0.00033 -0.00061 0.00054
F15 -0.00046 -0.00092 0.00201
F16 0.01128 0.03021 -0.02062
F17 0.02792 0.00211 0.02196
F18 0.00131 -0.00315 -0.00337
F19 -0.00013 0.00250 0.00405
F20 -0.01766 -0.00931 -0.01182
F21 -0.00031 0.00128 0.00150
F22 0.01080 0.00097 0.01159
F23 -0.02053 -0.02394 0.02963
F24 0.00132 0.00126 0.00081
Cr1 0.00056 0.00015 -0.00381
Cr2 0.02166 0.03482 0.03593
Cr3 0.04662 0.07217 0.00967
Cr4 0.00004 -0.00010 -0.00360
Pt1 0.00026 -0.00138 -0.00059
Pt2 -0.00216 0.01283 -0.01284
Pt3 0.00042 -0.00195 -0.00106
Pt4 -0.00110 0.00132 -0.00249

F6 moved by 0.00005 -0.01500 0.00012
Be1 0.00061 -0.00335 0.00638
Be2 0.00082 0.00148 0.00461
F1 -0.00451 0.01141 0.00966
F2 0.00506 -0.02981 0.00567
F3 0.00024 -0.00073 -0.00206
F4 -0.00114 0.00091 -0.00230
F5 -0.02003 -0.02581 0.00850
F6 0.09894 0.17085 0.04248
F7 -0.00073 -0.00129 -0.00120
F8 0.00067 0.00090 -0.00098
F9 0.00074 0.00226 -0.00105
F10 -0.00230 -0.00076 -0.00394
F11 0.00002 -0.00089 -0.00096
F12 -0.00167 0.00241 0.00007
F13 0.00074 0.00052 0.00014
F14 0.00038 -0.00052 0.00058
F15 0.00103 0.00072 -0.00310
F16 0.01194 0.00791 -0.02630
F17 0.02588 0.00044 0.01712
F18 0.00143 -0.00342 -0.00616
F19 -0.00079 0.00079 -0.00086
F20 -0.02299 -0.00445 -0.02135
F21 0.00145 0.00122 -0.00208
F22 -0.01075 -0.00284 -0.01125
F23 -0.02025 -0.02148 0.02522
F24 0.00133 0.00116 -0.00155
Cr1 0.00125 -0.00039 0.00532
Cr2 -0.01820 -0.03196 -0.03255
Cr3 -0.05385 -0.08130 -0.00925
Cr4 -0.00006 0.00001 0.00607
Pt1 0.00039 -0.00088 0.00035
Pt2 0.00247 0.00946 -0.01126
Pt3 0.00076 -0.00064 0.00338
Pt4 0.00114 -0.00195 0.00234

F6 moved by -0.00047 -0.00057 0.01498
Be1 0.00016 -0.00371 -0.00401
Be2 0.00123 0.00099 -0.00601
F1 0.00163 -0.00976 -0.00441
F2 -0.00591 0.00198 -0.00573
F3 -0.00136 0.00087 0.00168
F4 0.00057 -0.00074 0.00124
F5 0.00611 0.00643 -0.01437
F6 -0.05279 -0.03139 -0.12035
F7 0.00089 0.00044 0.00215
F8 -0.00094 -0.00073 0.00232
F9 -0.00047 0.00322 0.00909
F10 0.00175 -0.00092 0.00310
F11 0.00006 -0.00067 -0.00050
F12 -0.00184 0.00304 0.00092
F13 0.00052 -0.00015 0.00028
F14 0.00041 -0.00064 0.00075
F15 -0.00102 -0.00155 0.00392
F16 0.01541 0.02057 -0.02468
F17 0.02849 0.00266 0.02370
F18 0.00115 -0.00301 -0.00219
F19 0.00014 0.00317 0.00592
F20 -0.01928 -0.00121 -0.01641
F21 -0.00129 0.00123 0.00334
F22 0.00955 0.00518 0.00621
F23 -0.02103 -0.02451 0.03150
F24 0.00133 0.00129 0.00169
Cr1 0.00057 0.00011 -0.00725
Cr2 0.04724 0.03431 0.09070
Cr3 -0.01132 -0.01666 0.04448
Cr4 0.00005 -0.00012 -0.00728
Pt1 -0.00038 -0.00130 -0.00193
Pt2 -0.00144 0.01321 -0.01072
Pt3 0.00071 -0.00147 -0.00320
Pt4 0.00108 -0.00016 -0.00425

F6 moved by 0.00047 0.00057 -0.01498
Be1 0.00075 -0.00317 0.00925
Be2 0.00065 0.00150 0.00742
F1 -0.00129 0.01095 0.00285
F2 0.00598 -0.00168 0.00489
F3 0.00069 -0.00118 -0.00309
F4 -0.00160 0.00136 -0.00327
F5 -0.00705 -0.00587 0.01586
F6 0.04632 0.03058 0.12613
F7 -0.00117 -0.00175 -0.00213
F8 0.00112 0.00136 -0.00190
F9 -0.00104 -0.00169 -0.00822
F10 -0.00294 -0.00051 -0.00526
F11 -0.00018 -0.00089 -0.00124
F12 -0.00145 0.00184 -0.00028
F13 0.00077 0.00101 -0.00039
F14 0.00029 -0.00049 0.00036
F15 0.00160 0.00134 -0.00500
F16 0.00768 0.01753 -0.02179
F17 0.02529 -0.00013 0.01536
F18 0.00160 -0.00357 -0.00735
F19 -0.00106 0.00013 -0.00273
F20 -0.02139 -0.01286 -0.01669
F21 0.00242 0.00128 -0.00391
F22 -0.00940 -0.00681 -0.00592
F23 -0.01974 -0.02092 0.02335
F24 0.00131 0.00113 -0.00244
Cr1 0.00125 -0.00034 0.00876
Cr2 -0.04195 -0.02987 -0.08620
Cr3 0.01025 0.01520 -0.04411
Cr4 -0.00007 0.00003 0.00975
Pt1 0.00101 -0.00097 0.00168
Pt2 0.00183 0.00907 -0.01365
Pt3 0.00047 -0.00112 0.00551
Pt4 -0.00098 -0.00050 0.00412

F7 moved by 0.01500 0.00001 0.00007
Be1 0.00183 -0.00561 -0.00203
Be2 0.00079 0.00127 -0.00148
F1 -0.00028 0.00117 0.00025
F2 0.00055 -0.00032 0.00061
F3 0.02708 -0.00417 -0.00652
F4 -0.01078 0.00532 -0.00763
F5 -0.00100 -0.00027 0.00179
F6 -0.00066 0.00186 0.00506
F7 -0.14926 -0.09037 -0.05071
F8 0.02276 0.01986 -0.00796
F9 -0.00161 0.00077 0.00188
F10 0.02239 -0.00294 -0.00234
F11 -0.00035 -0.00068 -0.00023
F12 -0.00176 0.00264 0.00030
F13 0.00052 0.00007 0.00025
F14 0.00037 -0.00063 0.00072
F15 -0.00266 -0.00236 0.00029
F16 0.01079 0.01887 -0.02177
F17 0.02757 0.00176 0.02108
F18 0.00139 -0.00264 -0.00388
F19 0.00312 0.01015 0.01435
F20 -0.01938 -0.00714 -0.01504
F21 -0.00249 0.00150 0.00220
F22 0.00107 -0.00076 0.00204
F23 -0.02060 -0.02365 0.02978
F24 0.00092 0.00156 0.00030
Cr1 0.04455 0.04171 0.01075
Cr2 0.00072 0.00063 -0.00270
Cr3 -0.00069 -0.00104 -0.00331
Cr4 0.04362 0.02375 0.05163
Pt1 -0.00010 -0.00096 -0.00091
Pt2 -0.00015 0.01197 -0.01500
Pt3 0.00165 -0.00108 -0.00009
Pt4 0.00009 -0.00026 -0.00198

F7 moved by -0.01500 -0.00001 -0.00007
Be1 -0.00090 -0.00129 0.00723
Be2 0.00108 0.00120 0.00290
F1 0.00070 0.00014 -0.00170
F2 -0.00043 0.00067 -0.00137
F3 -0.02781 0.00358 0.00558
F4 0.00971 -0.00467 0.00546
F5 -0.00008 0.00073 -0.00022
F6 -0.00166 0.00066 0.00291
F7 0.14886 0.09102 0.04779
F8 -0.02261 -0.01911 0.00841
F9 0.00004 0.00069 -0.00135
F10 -0.02347 0.00115 -0.00040
F11 0.00024 -0.00087 -0.00148
F12 -0.00153 0.00224 0.00035
F13 0.00077 0.00078 -0.00035
F14 0.00035 -0.00049 0.00041
F15 0.00316 0.00209 -0.00148
F16 0.01238 0.01931 -0.02475
F17 0.02622 0.00078 0.01799
F18 0.00135 -0.00394 -0.00564
F19 -0.00404 -0.00674 -0.01095
F20 -0.02125 -0.00681 -0.01809
F21 0.00370 0.00109 -0.00273
F22 -0.00108 -0.00099 -0.00180
F23 -0.02018 -0.02179 0.02509
F24 0.00172 0.00087 -0.00105
Cr1 -0.04500 -0.04567 -0.00934
Cr2 0.00115 0.00106 0.00446
Cr3 -0.00090 -0.00115 0.00411
Cr4 -0.04134 -0.02168 -0.04601
Pt1 0.00072 -0.00130 0.00064
Pt2 0.00050 0.01037 -0.00912
Pt3 -0.00037 -0.00153 0.00237
Pt4 -0.00002 -0.00041 0.00183

F7 moved by -0.00005 0.01500 -0.00012
Be1 0.00157 -0.00577 -0.00190
Be2 0.00110 0.00143 -0.00172
F1 -0.00030 0.00119 0.00028
F2 0.00056 -0.00034 0.00065
F3 0.00512 -0.01024 -0.01080
F4 -0.00550 0.03035 -0.00427
F5 -0.00102 -0.00029 0.00183
F6 -0.00064 0.00189 0.00510
F7 -0.08738 -0.16023 -0.03530
F8 0.01936 0.02644 -0.00765
F9 -0.00161 0.00076 0.00188
F10 -0.00005 -0.00339 0.00556
F11 -0.00038 -0.00083 -0.00126
F12 -0.00162 0.00265 0.00033
F13 0.00053 0.00010 0.00023
F14 0.00026 -0.00065 0.00067
F15 -0.00166 -0.00344 0.00122
F16 0.01077 0.01887 -0.02172
F17 0.02758 0.00178 0.02120
F18 0.00131 -0.00277 -0.00405
F19 0.00620 0.00580 0.01337
F20 -0.01934 -0.00714 -0.01499
F21 -0.00011 0.01132 0.00472
F22 0.00120 -0.00078 0.00223
F23 -0.02062 -0.02365 0.02983
F24 0.00095 0.00153 0.00042
Cr1 0.04697 0.07451 0.01032
Cr2 0.00068 0.00059 -0.00282
Cr3 -0.00069 -0.00103 -0.00343
Cr4 0.01580 0.03149 0.02976
Pt1 0.00036 -0.00086 -0.00060
Pt2 -0.00019 0.01199 -0.01511
Pt3 0.00071 -0.00113 -0.00226
Pt4 0.00010 -0.00014 -0.00203

F7 moved by 0.00005 -0.01500 0.00012
Be1 -0.00066 -0.00112 0.00715
Be2 0.00078 0.00104 0.00316
F1 0.00069 0.00010 -0.00172
F2 -0.00043 0.00072 -0.00142
F3 -0.00576 0.01015 0.00935
F4 0.00455 -0.02963 0.00279
F5 -0.00003 0.00073 -0.00023
F6 -0.00167 0.00065 0.00284
F7 0.09181 0.16489 0.03392
F8 -0.01951 -0.02605 0.00822
F9 0.00000 0.00072 -0.00138
F10 -0.00121 0.00220 -0.00776
F11 0.00026 -0.00074 -0.00044
F12 -0.00167 0.00222 0.00030
F13 0.00077 0.00078 -0.00034
F14 0.00046 -0.00048 0.00045
F15 0.00215 0.00321 -0.00244
F16 0.01242 0.01930 -0.02481
F17 0.02621 0.00076 0.01786
F18 0.00143 -0.00380 -0.00550
F19 -0.00710 -0.00258 -0.01012
F20 -0.02128 -0.00680 -0.01816
F21 0.00128 -0.00895 -0.00565
F22 -0.00120 -0.00101 -0.00194
F23 -0.02017 -0.02178 0.02503
F24 0.00169 0.00091 -0.00117
Cr1 -0.05086 -0.08178 -0.00901
Cr2 0.00119 0.00110 0.00458
Cr3 -0.00091 -0.00115 0.00428
Cr4 -0.01446 -0.03052 -0.02595
Pt1 0.00028 -0.00140 0.00034
Pt2 0.00054 0.01035 -0.00899
Pt3 0.00046 -0.00152 0.00451
Pt4 -0.00006 -0.00050 0.00192

F7 moved by -0.00047 -0.00057 0.01498
Be1 0.00104 -0.00469 -0.00383
Be2 0.00199 0.00247 -0.00565
F1 -0.00077 0.00168 0.00121
F2 0.00103 -0.00082 0.00161
F3 0.00194 -0.01055 -0.00444
F4 -0.00688 0.00448 -0.00648
F5 -0.00147 -0.00077 0.00279
F6 -0.00017 0.00245 0.00613
F7 -0.04283 -0.02918 -0.13171
F8 0.00666 0.00664 -0.01536
F9 -0.00248 0.00081 0.00358
F10 -0.00504 0.00770 0.00100
F11 0.00089 -0.00036 0.00467
F12 -0.00208 0.00331 0.00040
F13 0.00062 0.00026 0.00035
F14 0.00100 -0.00057 0.00116
F15 0.00194 0.00011 0.01381
F16 0.01003 0.01870 -0.02031
F17 0.02829 0.00236 0.02351
F18 0.00116 -0.00293 -0.00298
F19 0.00610 0.00918 0.00879
F20 -0.01841 -0.00729 -0.01349
F21 0.00341 0.00569 0.00005
F22 0.00200 -0.00056 0.00377
F23 -0.02072 -0.02444 0.03103
F24 0.00117 0.00115 0.00121
Cr1 -0.01133 -0.01975 0.04701
Cr2 0.00056 0.00048 -0.00628
Cr3 -0.00061 -0.00097 -0.00701
Cr4 0.04251 0.02915 0.09297
Pt1 -0.00172 -0.00101 -0.00251
Pt2 -0.00081 0.01246 -0.01795
Pt3 0.00298 -0.00443 -0.00326
Pt4 -0.00004 -0.00075 -0.00410

F7 moved by 0.00047 0.00057 -0.01498
Be1 -0.00013 -0.00221 0.00906
Be2 -0.00007 0.00005 0.00704
F1 0.00118 -0.00038 -0.00266
F2 -0.00091 0.00117 -0.00236
F3 -0.00267 0.01011 0.00295
F4 0.00579 -0.00387 0.00435
F5 0.00038 0.00123 -0.00121
F6 -0.00215 0.00007 0.00184
F7 0.03826 0.02453 0.12902
F8 -0.00632 -0.00591 0.01568
F9 0.00092 0.00064 -0.00306
F10 0.00394 -0.00929 -0.00308
F11 -0.00105 -0.00119 -0.00666
F12 -0.00120 0.00156 0.00025
F13 0.00066 0.00059 -0.00045
F14 -0.00030 -0.00056 -0.00005
F15 -0.00129 -0.00027 -0.01428
F16 0.01314 0.01947 -0.02622
F17 0.02550 0.00018 0.01559
F18 0.00158 -0.00364 -0.00656
F19 -0.00688 -0.00576 -0.00552
F20 -0.02222 -0.00665 -0.01964
F21 -0.00235 -0.00332 -0.00060
F22 -0.00200 -0.00119 -0.00350
F23 -0.02007 -0.02100 0.02383
F24 0.00147 0.00128 -0.00196
Cr1 0.01367 0.02027 -0.04602
Cr2 0.00130 0.00120 0.00804
Cr3 -0.00098 -0.00122 0.00781
Cr4 -0.03903 -0.02655 -0.08738
Pt1 0.00239 -0.00125 0.00227
Pt2 0.00115 0.00989 -0.00618
Pt3 -0.00184 0.00188 0.00552
Pt4 0.00011 0.00010 0.00395

F8 moved by 0.01500 0.00001 0.00007
Be1 0.00054 -0.00328 0.00482
Be2 0.00002 -0.00053 0.00549
F1 0.00069 0.00015 -0.00168
F2 -0.00042 0.00067 -0.00135
F3 -0.01044 0.00510 0.00614
F4 0.03108 -0.00470 0.00196
F5 -0.00009 0.00072 -0.00020
F6 -0.00165 0.00068 0.00293
F7 0.02249 0.01884 0.00792
F8 -0.14099 -0.09364 0.05321
F9 0.00007 0.00068 -0.00139
F10 -0.00558 -0.00050 -0.00243
F11 -0.00004 -0.00088 -0.00086
F12 -0.00183 0.00219 0.00044
F13 0.00082 0.00091 -0.00038
F14 0.00037 -0.00048 0.00042
F15 0.00547 0.00809 -0.01324
F16 0.01234 0.01927 -0.02471
F17 0.02613 0.00068 0.01730
F18 0.00198 -0.00301 -0.00559
F19 -0.00314 -0.00056 0.00098
F20 -0.02126 -0.00682 -0.01809
F21 0.01135 0.00285 -0.00526
F22 -0.00100 -0.00098 -0.00170
F23 -0.02025 -0.02192 0.02589
F24 0.00114 0.00169 -0.00114
Cr1 0.04995 0.04703 -0.00895
Cr2 0.00114 0.00101 0.00443
Cr3 -0.00089 -0.00116 0.00405
Cr4 0.04108 0.02028 -0.04470
Pt1 0.00062 -0.00131 0.00044
Pt2 0.00076 0.01062 -0.00917
Pt3 -0.00027 -0.00122 0.00238
Pt4 -0.00019 -0.00046 0.00172

F8 moved by -0.01500 -0.00001 -0.00007
Be1 0.00035 -0.00358 0.00044
Be2 0.00188 0.00303 -0.00411
F1 -0.00027 0.00116 0.00023
F2 0.00054 -0.00032 0.00060
F3 0.00978 -0.00546 -0.00764
F4 -0.03222 0.00564 -0.00340
F5 -0.00100 -0.00026 0.00177
F6 -0.00067 0.00184 0.00504
F7 -0.02274 -0.02027 -0.00784
F8 0.14076 0.09217 -0.05595
F9 -0.00163 0.00077 0.00191
F10 0.00433 -0.00099 0.00033
F11 -0.00008 -0.00069 -0.00089
F12 -0.00145 0.00268 0.00025
F13 0.00048 -0.00004 0.00027
F14 0.00034 -0.00064 0.00070
F15 -0.00491 -0.00837 0.01234
F16 0.01083 0.01891 -0.02182
F17 0.02766 0.00186 0.02178
F18 0.00075 -0.00357 -0.00394
F19 0.00230 0.00392 0.00209
F20 -0.01936 -0.00713 -0.01504
F21 -0.01010 -0.00018 0.00438
F22 0.00101 -0.00076 0.00196
F23 -0.02053 -0.02351 0.02896
F24 0.00151 0.00073 0.00040
Cr1 -0.04573 -0.04342 0.01036
Cr2 0.00072 0.00067 -0.00266
Cr3 -0.00070 -0.00103 -0.00325
Cr4 -0.04308 -0.02237 0.05003
Pt1 0.00003 -0.00097 -0.00071
Pt2 -0.00042 0.01172 -0.01495
Pt3 0.00136 -0.00135 -0.00009
Pt4 0.00025 -0.00020 -0.00188

F8 moved by -0.00005 0.01500 -0.00012
Be1 0.00042 -0.00300 0.00504
Be2 0.00028 -0.00100 0.00546
F1 0.00071 0.00012 -0.00173
F2 -0.00044 0.00069 -0.00139
F3 -0.00591 0.02594 0.00446
F4 0.00300 -0.01023 0.00996
F5 -0.00006 0.00074 -0.00024
F6 -0.00167 0.00066 0.00288
F7 0.01946 0.02585 0.00807
F8 -0.09515 -0.17169 0.03357
F9 0.00013 0.00067 -0.00151
F10 -0.00141 0.01965 -0.00330
F11 0.00003 -0.00088 -0.00094
F12 -0.00163 0.00181 0.00007
F13 0.00083 0.00093 -0.00040
F14 0.00037 -0.00049 0.00040
F15 0.00834 0.00458 -0.01288
F16 0.01238 0.01928 -0.02478
F17 0.02608 0.00069 0.01722
F18 0.00198 -0.00296 -0.00567
F19 -0.00216 -0.00173 -0.00027
F20 -0.02131 -0.00681 -0.01816
F21 0.00373 0.00003 -0.00618
F22 -0.00098 -0.00102 -0.00167
F23 -0.02024 -0.02189 0.02576
F24 0.00131 0.00157 -0.00103
Cr1 0.05421 0.08088 -0.00888
Cr2 0.00112 0.00099 0.00458
Cr3 -0.00089 -0.00116 0.00421
Cr4 0.01664 0.03088 -0.03041
Pt1 0.00051 -0.00128 0.00040
Pt2 0.00078 0.01058 -0.00904
Pt3 -0.00028 -0.00198 0.00420
Pt4 -0.00017 -0.00044 0.00189

F8 moved by 0.00005 -0.01500 0.00012
Be1 0.00049 -0.00385 0.00024
Be2 0.00161 0.00350 -0.00404
F1 -0.00029 0.00118 0.00027
F2 0.00055 -0.00034 0.00063
F3 0.00515 -0.02625 -0.00541
F4 -0.00403 0.01063 -0.01207
F5 -0.00102 -0.00028 0.00180
F6 -0.00066 0.00186 0.00508
F7 -0.01940 -0.02690 -0.00792
F8 0.09079 0.16655 -0.03451
F9 -0.00170 0.00079 0.00203
F10 0.00017 -0.02110 0.00060
F11 -0.00014 -0.00068 -0.00081
F12 -0.00166 0.00306 0.00062
F13 0.00045 -0.00008 0.00030
F14 0.00035 -0.00063 0.00072
F15 -0.00781 -0.00471 0.01187
F16 0.01080 0.01890 -0.02176
F17 0.02771 0.00185 0.02185
F18 0.00076 -0.00363 -0.00386
F19 0.00132 0.00507 0.00334
F20 -0.01933 -0.00713 -0.01499
F21 -0.00258 0.00231 0.00557
F22 0.00096 -0.00073 0.00190
F23 -0.02055 -0.02354 0.02908
F24 0.00134 0.00085 0.00027
Cr1 -0.04664 -0.07420 0.01010
Cr2 0.00075 0.00070 -0.00278
Cr3 -0.00070 -0.00103 -0.00337
Cr4 -0.01819 -0.03214 0.03457
Pt1 0.00013 -0.00100 -0.00066
Pt2 -0.00043 0.01175 -0.01505
Pt3 0.00151 -0.00056 -0.00187
Pt4 0.00024 -0.00023 -0.00203

F8 moved by -0.00047 -0.00057 0.01498
Be1 0.00043 -0.00517 -0.00394
Be2 0.00141 0.00243 -0.00672
F1 -0.00083 0.00174 0.00133
F2 0.00109 -0.00087 0.00171
F3 0.00754 -0.00579 -0.00669
F4 -0.00786 0.01176 -0.00624
F5 -0.00152 -0.00084 0.00290
F6 -0.00012 0.00251 0.00625
F7 -0.00976 -0.01039 -0.01668
F8 0.06569 0.04483 -0.14068
F9 -0.00278 0.00088 0.00404
F10 -0.00299 -0.00323 -0.00019
F11 0.00035 -0.00108 -0.00098
F12 -0.00162 0.00274 0.00595
F13 0.00037 -0.00011 0.00055
F14 0.00048 -0.00066 0.00098
F15 -0.00826 -0.00872 0.00919
F16 0.00994 0.01868 -0.02014
F17 0.02841 0.00244 0.02341
F18 0.00084 -0.00335 -0.00284
F19 -0.00281 0.00220 0.01528
F20 -0.01831 -0.00731 -0.01333
F21 -0.00230 -0.00501 0.00173
F22 0.00196 -0.00052 0.00379
F23 -0.02066 -0.02451 0.03148
F24 0.00108 0.00121 0.00137
Cr1 0.00900 0.01073 0.04763
Cr2 0.00060 0.00057 -0.00670
Cr3 -0.00059 -0.00098 -0.00740
Cr4 -0.04793 -0.03573 0.10280
Pt1 0.00029 -0.00231 -0.00245
Pt2 -0.00079 0.01258 -0.01828
Pt3 -0.00083 0.00191 -0.00285
Pt4 0.00044 -0.00065 -0.00446

F8 moved by 0.00047 0.00057 -0.01498
Be1 0.00048 -0.00175 0.00916
Be2 0.00048 0.00009 0.00809
F1 0.00124 -0.00043 -0.00277
F2 -0.00097 0.00122 -0.00245
F3 -0.00812 0.00540 0.00518
F4 0.00676 -0.01101 0.00404
F5 0.00043 0.00129 -0.00132
F6 -0.00220 0.00002 0.00173
F7 0.00931 0.00897 0.01657
F8 -0.06033 -0.03995 0.13694
F9 0.00122 0.00057 -0.00351
F10 0.00185 0.00191 -0.00189
F11 -0.00048 -0.00047 -0.00076
F12 -0.00167 0.00214 -0.00547
F13 0.00092 0.00097 -0.00066
F14 0.00023 -0.00047 0.00014
F15 0.00864 0.00834 -0.01011
F16 0.01323 0.01950 -0.02637
F17 0.02539 0.00010 0.01568
F18 0.00189 -0.00323 -0.00669
F19 0.00182 0.00108 -0.01153
F20 -0.02231 -0.00663 -0.01979
F21 0.00354 0.00765 -0.00234
F22 -0.00194 -0.00123 -0.00351
F23 -0.02012 -0.02093 0.02340
F24 0.00155 0.00122 -0.00212
Cr1 -0.00769 -0.01161 -0.04645
Cr2 0.00125 0.00111 0.00844
Cr3 -0.00099 -0.00121 0.00819
Cr4 0.04346 0.03206 -0.09580
Pt1 0.00033 0.00007 0.00219
Pt2 0.00113 0.00977 -0.00586
Pt3 0.00203 -0.00454 0.00512
Pt4 -0.00038 -0.00001 0.00430

F9 moved by 0.01500 0.00001 0.00007
Be1 0.00064 -0.00331 0.00810
Be2 0.00077 0.00141 0.00624
F1 0.01120 -0.00285 -0.00371
F2 -0.00302 0.00073 0.00247
F3 0.00058 -0.00111 -0.00255
F4 -0.00126 0.00098 -0.00281
F5 0.00492 0.00799 -0.00778
F6 -0.00358 -0.00030 0.00423
F7 -0.00095 -0.00149 -0.00172
F8 0.00094 0.00121 -0.00171
F9 -0.12065 0.00837 0.08415
F10 0.00199 0.00037 0.00083
F11 0.00193 -0.00261 -0.00069
F12 0.00390 -0.01000 -0.00325
F13 0.01352 -0.00226 0.00534
F14 -0.00019 0.00177 0.00391
F15 0.00136 0.00108 -0.00418
F16 0.01300 0.01954 -0.02568
F17 0.02564 0.00027 0.01638
F18 0.00144 -0.00339 -0.00670
F19 -0.00093 0.00042 -0.00194
F20 -0.02175 -0.00672 -0.01895
F21 0.00376 0.00150 -0.00598
F22 0.02619 0.00742 0.01292
F23 -0.02017 -0.02115 0.02428
F24 0.00133 0.00118 -0.00211
Cr1 -0.00011 0.00158 0.00757
Cr2 0.03151 0.01145 -0.03899
Cr3 -0.00299 -0.00247 0.00177
Cr4 -0.00003 -0.00014 0.00820
Pt1 -0.00388 0.00582 -0.00803
Pt2 0.00103 0.00997 -0.00681
Pt3 -0.00860 -0.00052 0.00043
Pt4 0.04244 -0.02474 -0.04354

F9 moved by -0.01500 -0.00001 -0.00007
Be1 0.00026 -0.00357 -0.00292
Be2 0.00112 0.00107 -0.00490
F1 -0.01066 0.00405 0.00193
F2 0.00313 -0.00042 -0.00311
F3 -0.00126 0.00080 0.00116
F4 0.00022 -0.00036 0.00079
F5 -0.00603 -0.00747 0.00928
F6 0.00124 0.00280 0.00385
F7 0.00067 0.00019 0.00176
F8 -0.00076 -0.00059 0.00214
F9 0.11985 -0.00946 -0.08436
F10 -0.00320 -0.00182 -0.00302
F11 -0.00208 0.00109 -0.00104
F12 -0.00725 0.01501 0.00394
F13 -0.01207 0.00297 -0.00501
F14 0.00096 -0.00287 -0.00296
F15 -0.00079 -0.00129 0.00313
F16 0.01017 0.01862 -0.02083
F17 0.02816 0.00228 0.02273
F18 0.00130 -0.00319 -0.00281
F19 0.00002 0.00289 0.00516
F20 -0.01886 -0.00723 -0.01417
F21 -0.00268 0.00100 0.00549
F22 -0.02612 -0.00868 -0.01300
F23 -0.02062 -0.02430 0.03061
F24 0.00131 0.00125 0.00138
Cr1 0.00194 -0.00184 -0.00613
Cr2 -0.02866 -0.00899 0.03878
Cr3 0.00130 0.00028 -0.00101
Cr4 0.00001 0.00005 -0.00579
Pt1 0.00454 -0.00790 0.00796
Pt2 -0.00069 0.01239 -0.01735
Pt3 0.00982 -0.00210 0.00191
Pt4 -0.04430 0.02532 0.04608

F9 moved by -0.00005 0.01500 -0.00012
Be1 0.00044 -0.00345 0.00240
Be2 0.00095 0.00123 0.00047
F1 -0.00166 -0.00022 0.00575
F2 -0.00023 0.01028 -0.00598
F3 -0.00038 -0.00010 -0.00064
F4 -0.00052 0.00033 -0.00095
F5 0.00350 -0.00040 -0.00368
F6 -0.00261 -0.00027 0.00628
F7 -0.00012 -0.00063 0.00008
F8 0.00006 0.00027 0.00033
F9 0.00806 -0.10950 0.02091
F10 -0.00178 -0.00092 -0.00216
F11 -0.00127 -0.00037 -0.00148
F12 -0.00290 0.00660 0.00056
F13 0.00050 -0.00102 -0.00676
F14 -0.00152 0.01151 -0.00274
F15 0.00024 -0.00015 -0.00039
F16 0.01139 0.01938 -0.02302
F17 0.02695 0.00132 0.01968
F18 0.00137 -0.00328 -0.00469
F19 -0.00044 0.00170 0.00174
F20 -0.02036 -0.00693 -0.01634
F21 0.00024 0.00099 0.00038
F22 0.00589 0.00470 -0.00373
F23 -0.02041 -0.02279 0.02756
F24 0.00132 0.00122 -0.00030
Cr1 0.00117 -0.00058 0.00042
Cr2 0.02571 0.04594 -0.04113
Cr3 -0.00052 -0.00509 -0.00278
Cr4 -0.00001 0.00000 0.00093
Pt1 -0.00102 -0.01331 0.00753
Pt2 0.00014 0.01117 -0.01227
Pt3 0.00418 -0.00047 0.00311
Pt4 -0.03635 0.05282 0.03061

F9 moved by 0.00005 -0.01500 0.00012
Be1 0.00046 -0.00343 0.00285
Be2 0.00094 0.00126 0.00094
F1 0.00212 0.00155 -0.00724
F2 0.00032 -0.00980 0.00487
F3 -0.00029 -0.00022 -0.00076
F4 -0.00052 0.00029 -0.00108
F5 -0.00461 0.00081 0.00528
F6 0.00029 0.00283 0.00171
F7 -0.00017 -0.00068 -0.00005
F8 0.00013 0.00036 0.00008
F9 -0.00912 0.11124 -0.02067
F10 0.00059 -0.00052 0.00000
F11 0.00119 -0.00120 -0.00025
F12 -0.00036 -0.00177 0.00007
F13 0.00074 0.00191 0.00664
F14 0.00215 -0.01292 0.00433
F15 0.00034 -0.00005 -0.00070
F16 0.01179 0.01879 -0.02352
F17 0.02683 0.00122 0.01939
F18 0.00137 -0.00330 -0.00485
F19 -0.00048 0.00160 0.00144
F20 -0.02028 -0.00701 -0.01681
F21 0.00089 0.00151 -0.00096
F22 -0.00573 -0.00640 0.00392
F23 -0.02037 -0.02264 0.02729
F24 0.00132 0.00121 -0.00045
Cr1 0.00065 0.00035 0.00110
Cr2 -0.02316 -0.04470 0.04166
Cr3 -0.00101 0.00291 0.00366
Cr4 -0.00001 -0.00008 0.00155
Pt1 0.00147 0.01106 -0.00776
Pt2 0.00021 0.01117 -0.01183
Pt3 -0.00304 -0.00209 -0.00083
Pt4 0.03531 -0.05326 -0.02933

F9 moved by -0.00047 -0.00057 0.01498
Be1 0.00007 -0.00370 -0.00831
Be2 0.00129 0.00090 -0.01036
F1 -0.00530 0.00688 0.00069
F2 0.00274 -0.00589 0.00069
F3 -0.00213 0.00168 0.00301
F4 0.00101 -0.00111 0.00258
F5 -0.01257 -0.01061 0.00939
F6 -0.00079 0.00270 0.01245
F7 0.00148 0.00103 0.00350
F8 -0.00159 -0.00145 0.00392
F9 0.08641 0.02195 -0.15130
F10 -0.00351 -0.00274 -0.00272
F11 -0.00074 -0.00035 -0.00085
F12 -0.00792 0.01817 0.00623
F13 0.00413 -0.00511 0.00253
F14 -0.00242 -0.00729 0.00004
F15 -0.00184 -0.00245 0.00672
F16 0.00905 0.01812 -0.01860
F17 0.02940 0.00328 0.02585
F18 0.00123 -0.00309 -0.00089
F19 0.00049 0.00411 0.00864
F20 -0.01736 -0.00734 -0.01183
F21 -0.00524 0.00075 0.01012
F22 -0.01683 -0.00664 -0.03215
F23 -0.02086 -0.02584 0.03372
F24 0.00131 0.00128 0.00309
Cr1 0.00250 -0.00268 -0.01270
Cr2 -0.02555 -0.01930 0.09588
Cr3 -0.00085 -0.00132 -0.00477
Cr4 0.00002 0.00007 -0.01262
Pt1 -0.00099 -0.00779 -0.00290
Pt2 -0.00141 0.01345 -0.02252
Pt3 0.01158 0.00032 -0.00251
Pt4 -0.02480 0.01998 0.06566

F9 moved by 0.00047 0.00057 -0.01498
Be1 0.00083 -0.00319 0.01356
Be2 0.00060 0.00159 0.01177
F1 0.00581 -0.00566 -0.00207
F2 -0.00266 0.00632 -0.00136
F3 0.00146 -0.00200 -0.00442
F4 -0.00205 0.00173 -0.00462
F5 0.01176 0.01133 -0.00798
F6 -0.00154 -0.00021 -0.00479
F7 -0.00177 -0.00235 -0.00347
F8 0.00178 0.00208 -0.00351
F9 -0.09010 -0.02551 0.15639
F10 0.00229 0.00129 0.00050
F11 0.00064 -0.00123 -0.00090
F12 0.00460 -0.01315 -0.00549
F13 -0.00274 0.00595 -0.00271
F14 0.00307 0.00595 0.00098
F15 0.00241 0.00225 -0.00780
F16 0.01412 0.02007 -0.02792
F17 0.02439 -0.00074 0.01322
F18 0.00152 -0.00349 -0.00864
F19 -0.00141 -0.00081 -0.00545
F20 -0.02327 -0.00661 -0.02129
F21 0.00634 0.00175 -0.01063
F22 0.01666 0.00476 0.03240
F23 -0.01992 -0.01959 0.02114
F24 0.00133 0.00115 -0.00383
Cr1 -0.00066 0.00243 0.01420
Cr2 0.03208 0.02427 -0.10096
Cr3 -0.00077 -0.00092 0.00539
Cr4 -0.00005 -0.00016 0.01510
Pt1 0.00136 0.00567 0.00257
Pt2 0.00176 0.00889 -0.00158
Pt3 -0.01038 -0.00292 0.00486
Pt4 0.02246 -0.01894 -0.06295

F10 moved by 0.01500 0.00001 0.00007
Be1 0.00005 -0.00351 -0.00440
Be2 0.00118 0.00076 -0.00633
F1 -0.00085 0.00169 0.00120
F2 0.00118 -0.00105 0.00176
F3 -0.00393 0.00130 0.00008
F4 0.00791 -0.01007 0.00923
F5 -0.00138 -0.00066 0.00319
F6 0.00025 0.00301 0.00645
F7 0.02272 0.00014 -0.00342
F8 -0.00489 -0.00050 -0.00248
F9 0.00182 -0.00047 -0.00261
F10 -0.13445 0.04379 -0.10932
F11 0.00323 -0.00044 -0.00543
F12 -0.00140 -0.00253 -0.00465
F13 0.00332 0.00634 -0.00144
F14 -0.00190 -0.00082 -0.00146
F15 -0.00081 -0.00141 0.00344
F16 0.00983 0.01864 -0.01992
F17 0.02851 0.00259 0.02358
F18 0.00129 -0.00312 -0.00231
F19 0.00014 0.00287 0.00564
F20 -0.01817 -0.00734 -0.01310
F21 0.02725 -0.00479 -0.01626
F22 0.01033 -0.00296 0.01386
F23 -0.02069 -0.02476 0.03146
F24 0.00137 0.00132 0.00198
Cr1 0.06376 -0.03852 0.06844
Cr2 -0.00238 -0.00324 -0.00618
Cr3 -0.00038 -0.00068 -0.00795
Cr4 -0.00142 0.00255 -0.00057
Pt1 0.00223 -0.00009 0.00780
Pt2 -0.00087 0.01265 -0.01874
Pt3 0.01822 -0.00087 0.05237
Pt4 -0.01107 0.01016 -0.00424

F10 moved by -0.01500 -0.00001 -0.00007
Be1 0.00085 -0.00337 0.00966
Be2 0.00071 0.00173 0.00775
F1 0.00127 -0.00039 -0.00266
F2 -0.00107 0.00141 -0.00252
F3 0.00318 -0.00157 -0.00173
F4 -0.00889 0.01054 -0.01111
F5 0.00030 0.00113 -0.00163
F6 -0.00257 -0.00049 0.00151
F7 -0.02317 -0.00115 0.00407
F8 0.00501 0.00114 0.00273
F9 -0.00341 0.00194 0.00315
F10 0.13155 -0.04183 0.10475
F11 -0.00329 -0.00105 0.00352
F12 -0.00185 0.00748 0.00544
F13 -0.00205 -0.00553 0.00134
F14 0.00261 -0.00029 0.00258
F15 0.00140 0.00122 -0.00454
F16 0.01335 0.01954 -0.02662
F17 0.02527 -0.00005 0.01548
F18 0.00145 -0.00346 -0.00724
F19 -0.00105 0.00043 -0.00246
F20 -0.02247 -0.00661 -0.02005
F21 -0.02594 0.00685 0.01564
F22 -0.01043 0.00123 -0.01367
F23 -0.02009 -0.02067 0.02339
F24 0.00128 0.00111 -0.00273
Cr1 -0.05911 0.03559 -0.06284
Cr2 0.00426 0.00494 0.00799
Cr3 -0.00121 -0.00152 0.00880
Cr4 0.00124 -0.00260 0.00315
Pt1 -0.00156 -0.00215 -0.00804
Pt2 0.00122 0.00969 -0.00535
Pt3 -0.01824 -0.00233 -0.05187
Pt4 0.01144 -0.01091 0.00380

F10 moved by -0.00005 0.01500 -0.00012
Be1 0.00063 -0.00344 0.00335
Be2 0.00088 0.00146 0.00138
F1 0.00032 0.00051 -0.00106
F2 -0.00006 0.00026 -0.00068
F3 0.00110 -0.00333 0.00184
F4 -0.00733 0.00195 -0.00714
F5 -0.00037 0.00041 0.00061
F6 -0.00116 0.00128 0.00375
F7 -0.00227 -0.00348 0.00834
F8 0.00038 0.02071 -0.00130
F9 0.00032 0.00052 -0.00174
F10 0.04249 -0.10598 0.01718
F11 0.00081 -0.00210 -0.00449
F12 0.00086 0.00391 0.00285
F13 0.00084 0.00117 -0.00065
F14 0.00025 -0.00051 0.00027
F15 0.00043 0.00000 -0.00068
F16 0.01178 0.01913 -0.02363
F17 0.02673 0.00113 0.01914
F18 0.00139 -0.00333 -0.00495
F19 -0.00041 0.00193 0.00153
F20 -0.02054 -0.00693 -0.01694
F21 -0.00722 0.00692 0.00456
F22 0.00214 -0.00029 0.00326
F23 -0.02037 -0.02250 0.02702
F24 0.00128 0.00115 -0.00072
Cr1 -0.04646 0.06026 -0.05049
Cr2 0.00003 -0.00028 0.00217
Cr3 -0.00076 -0.00103 0.00135
Cr4 0.00051 -0.00490 -0.00319
Pt1 -0.00019 -0.00113 0.00305
Pt2 0.00028 0.01102 -0.01136
Pt3 0.01577 0.03168 0.03248
Pt4 -0.00210 -0.00615 -0.00543

F10 moved by 0.00005 -0.01500 0.00012
Be1 0.00028 -0.00345 0.00185
Be2 0.00101 0.00103 -0.00002
F1 0.00009 0.00080 -0.00038
F2 0.00018 0.00008 -0.00006
F3 -0.00180 0.00299 -0.00335
F4 0.00630 -0.00129 0.00515
F5 -0.00072 0.00004 0.00097
F6 -0.00115 0.00125 0.00424
F7 0.00201 0.00210 -0.00832
F8 -0.00015 -0.02006 0.00228
F9 -0.00185 0.00092 0.00220
F10 -0.04570 0.10464 -0.02134
F11 -0.00096 0.00053 0.00271
F12 -0.00418 0.00088 -0.00248
F13 0.00047 -0.00027 0.00053
F14 0.00043 -0.00061 0.00081
F15 0.00013 -0.00022 -0.00037
F16 0.01139 0.01905 -0.02289
F17 0.02707 0.00142 0.01996
F18 0.00135 -0.00325 -0.00457
F19 -0.00050 0.00137 0.00169
F20 -0.02007 -0.00702 -0.01618
F21 0.00858 -0.00445 -0.00526
F22 -0.00206 -0.00149 -0.00287
F23 -0.02042 -0.02295 0.02787
F24 0.00136 0.00128 -0.00001
Cr1 0.05030 -0.06073 0.05415
Cr2 0.00179 0.00192 -0.00044
Cr3 -0.00083 -0.00116 -0.00058
Cr4 -0.00047 0.00483 0.00556
Pt1 0.00086 -0.00108 -0.00309
Pt2 0.00006 0.01134 -0.01279
Pt3 -0.01493 -0.03416 -0.03047
Pt4 0.00214 0.00569 0.00521

F10 moved by -0.00047 -0.00057 0.01498
Be1 -0.00004 -0.00338 -0.00961
Be2 0.00113 0.00058 -0.01160
F1 -0.00166 0.00252 0.00276
F2 0.00198 -0.00192 0.00338
F3 0.00201 -0.00023 0.02192
F4 0.01161 -0.01041 0.00591
F5 -0.00210 -0.00144 0.00496
F6 0.00116 0.00409 0.00826
F7 -0.00179 0.00610 0.00199
F8 -0.00115 -0.00237 0.00103
F9 0.00100 -0.00031 -0.00113
F10 -0.10443 0.02156 -0.21134
F11 -0.00432 -0.00291 -0.00271
F12 -0.00052 -0.00237 -0.00345
F13 0.00405 0.00766 -0.00197
F14 -0.00245 -0.00095 -0.00168
F15 -0.00162 -0.00217 0.00658
F16 0.00851 0.01831 -0.01741
F17 0.02973 0.00356 0.02660
F18 0.00130 -0.00311 -0.00018
F19 0.00038 0.00387 0.00861
F20 -0.01656 -0.00761 -0.01050
F21 0.01330 0.00453 -0.03217
F22 0.01295 -0.00378 0.02073
F23 -0.02093 -0.02628 0.03445
F24 0.00133 0.00129 0.00352
Cr1 0.04716 -0.03261 0.09634
Cr2 -0.00361 -0.00438 -0.01199
Cr3 -0.00015 -0.00048 -0.01422
Cr4 0.00149 -0.00191 -0.00655
Pt1 0.00367 0.00063 0.01763
Pt2 -0.00164 0.01374 -0.02372
Pt3 0.02196 0.00682 0.10758
Pt4 -0.00178 0.01334 -0.01235

F10 moved by 0.00047 0.00057 -0.01498
Be1 0.00094 -0.00349 0.01494
Be2 0.00075 0.00190 0.01310
F1 0.00209 -0.00122 -0.00425
F2 -0.00189 0.00229 -0.00416
F3 -0.00257 -0.00010 -0.02224
F4 -0.01247 0.01088 -0.00792
F5 0.00103 0.00192 -0.00343
F6 -0.00350 -0.00160 -0.00033
F7 0.00144 -0.00736 -0.00213
F8 0.00132 0.00301 -0.00074
F9 -0.00262 0.00178 0.00173
F10 0.10264 -0.01803 0.21061
F11 0.00437 0.00143 0.00110
F12 -0.00280 0.00751 0.00430
F13 -0.00284 -0.00696 0.00193
F14 0.00326 -0.00012 0.00284
F15 0.00222 0.00200 -0.00775
F16 0.01469 0.01987 -0.02916
F17 0.02403 -0.00104 0.01242
F18 0.00145 -0.00348 -0.00938
F19 -0.00132 -0.00061 -0.00551
F20 -0.02410 -0.00633 -0.02269
F21 -0.01243 -0.00190 0.03194
F22 -0.01321 0.00213 -0.02087
F23 -0.01985 -0.01913 0.02035
F24 0.00131 0.00114 -0.00430
Cr1 -0.04099 0.02934 -0.09136
Cr2 0.00556 0.00616 0.01387
Cr3 -0.00145 -0.00172 0.01516
Cr4 -0.00152 0.00185 0.00935
Pt1 -0.00314 -0.00292 -0.01868
Pt2 0.00200 0.00858 -0.00030
Pt3 -0.02414 -0.01143 -0.11079
Pt4 0.00174 -0.01434 0.01202

F11 moved by 0.01500 0.00001 0.00007
Be1 0.00044 -0.00346 0.00211
Be2 0.00097 0.00124 0.00018
F1 0.00021 0.00065 -0.00061
F2 0.00006 0.00029 0.00028
F3 -0.00033 -0.00022 -0.00069
F4 -0.00054 0.00035 -0.00098
F5 -0.00059 0.00022 0.00081
F6 -0.00121 0.00117 0.00410
F7 -0.00043 -0.00098 0.00095
F8 0.00011 0.00041 0.00064
F9 0.00124 -0.00051 -0.00047
F10 0.00266 0.00009 -0.00526
F11 -0.20259 0.06098 -0.07931
F12 0.01247 -0.02066 -0.00148
F13 0.00206 0.00294 -0.00225
F14 0.01932 0.00068 0.01551
F15 0.00018 -0.00023 -0.00016
F16 0.01145 0.01905 -0.02298
F17 0.02701 0.00137 0.01984
F18 0.00136 -0.00328 -0.00459
F19 -0.00041 0.00178 0.00196
F20 -0.02012 -0.00702 -0.01628
F21 0.00004 0.00296 -0.00310
F22 -0.00223 -0.00082 -0.00283
F23 -0.02042 -0.02287 0.02773
F24 0.00132 0.00122 -0.00022
Cr1 0.00106 -0.00039 0.00103
Cr2 0.00177 0.00097 0.00045
Cr3 -0.00103 -0.00099 -0.00040
Cr4 -0.00012 0.00000 0.00029
Pt1 0.10558 0.01806 0.07931
Pt2 0.00010 0.01128 -0.01255
Pt3 0.06838 -0.05788 -0.00231
Pt4 -0.00779 -0.00642 0.00099

F11 moved by -0.01500 -0.00001 -0.00007
Be1 0.00047 -0.00341 0.00316
Be2 0.00092 0.00125 0.00125
F1 0.00021 0.00066 -0.00086
F2 0.00004 0.00006 -0.00105
F3 -0.00032 -0.00008 -0.00073
F4 -0.00051 0.00027 -0.00108
F5 -0.00048 0.00025 0.00076
F6 -0.00110 0.00133 0.00386
F7 0.00016 -0.00035 -0.00100
F8 0.00007 0.00024 -0.00020
F9 -0.00278 0.00196 0.00089
F10 -0.00386 -0.00159 0.00320
F11 0.20711 -0.05728 0.08555
F12 -0.01570 0.02509 0.00197
F13 -0.00073 -0.00207 0.00221
F14 -0.01903 -0.00189 -0.01516
F15 0.00040 0.00003 -0.00095
F16 0.01172 0.01912 -0.02354
F17 0.02677 0.00117 0.01922
F18 0.00138 -0.00330 -0.00495
F19 -0.00053 0.00151 0.00121
F20 -0.02049 -0.00693 -0.01685
F21 0.00105 -0.00047 0.00251
F22 0.00221 -0.00095 0.00306
F23 -0.02037 -0.02256 0.02712
F24 0.00133 0.00121 -0.00054
Cr1 0.00071 0.00013 0.00053
Cr2 0.00008 0.00071 0.00138
Cr3 -0.00057 -0.00119 0.00126
Cr4 0.00011 -0.00007 0.00222
Pt1 -0.11315 -0.02096 -0.08667
Pt2 0.00024 0.01106 -0.01155
Pt3 -0.06332 0.05091 0.00425
Pt4 0.00797 0.00615 -0.00079

F11 moved by -0.00005 0.01500 -0.00012
Be1 0.00044 -0.00345 0.00227
Be2 0.00096 0.00124 0.00034
F1 0.00013 0.00073 -0.00063
F2 0.00013 0.00009 -0.00036
F3 -0.00052 -0.00005 -0.00054
F4 -0.00051 0.00028 -0.00095
F5 -0.00060 0.00015 0.00094
F6 -0.00108 0.00137 0.00410
F7 -0.00005 -0.00070 0.00037
F8 -0.00001 0.00021 -0.00010
F9 -0.00265 0.00115 0.00066
F10 -0.00028 -0.00199 -0.00327
F11 0.05691 -0.18363 -0.04617
F12 -0.02448 0.02299 -0.00226
F13 -0.00207 -0.00176 0.00030
F14 -0.00095 -0.01753 -0.00227
F15 0.00023 -0.00016 -0.00030
F16 0.01150 0.01907 -0.02310
F17 0.02698 0.00134 0.01974
F18 0.00136 -0.00328 -0.00464
F19 -0.00041 0.00174 0.00182
F20 -0.02021 -0.00699 -0.01640
F21 -0.00176 0.01328 0.00561
F22 0.00024 -0.00081 0.00053
F23 -0.02041 -0.02282 0.02763
F24 0.00132 0.00121 -0.00026
Cr1 0.00244 0.00021 -0.00001
Cr2 0.00078 0.00077 0.00045
Cr3 -0.00075 -0.00109 0.00002
Cr4 -0.00033 -0.00027 0.00078
Pt1 0.01730 0.03916 0.01520
Pt2 0.00012 0.01125 -0.01240
Pt3 -0.04608 0.12205 0.02246
Pt4 0.00228 0.00623 0.01013

F11 moved by 0.00005 -0.01500 0.00012
Be1 0.00046 -0.00343 0.00296
Be2 0.00093 0.00125 0.00106
F1 0.00029 0.00058 -0.00082
F2 -0.00001 0.00026 -0.00039
F3 -0.00016 -0.00027 -0.00086
F4 -0.00053 0.00034 -0.00109
F5 -0.00049 0.00031 0.00064
F6 -0.00124 0.00115 0.00387
F7 -0.00024 -0.00062 -0.00037
F8 0.00019 0.00042 0.00052
F9 0.00108 0.00030 -0.00015
F10 -0.00096 0.00062 0.00110
F11 -0.06477 0.18914 0.04491
F12 0.02187 -0.01855 0.00297
F13 0.00334 0.00265 -0.00048
F14 0.00154 0.01645 0.00327
F15 0.00034 -0.00004 -0.00077
F16 0.01167 0.01911 -0.02343
F17 0.02681 0.00120 0.01933
F18 0.00138 -0.00330 -0.00489
F19 -0.00051 0.00155 0.00137
F20 -0.02042 -0.00696 -0.01674
F21 0.00290 -0.01043 -0.00579
F22 -0.00025 -0.00093 -0.00026
F23 -0.02038 -0.02262 0.02723
F24 0.00132 0.00121 -0.00048
Cr1 -0.00060 -0.00048 0.00152
Cr2 0.00108 0.00090 0.00132
Cr3 -0.00084 -0.00110 0.00079
Cr4 0.00031 0.00019 0.00168
Pt1 -0.01599 -0.04087 -0.01485
Pt2 0.00022 0.01110 -0.01173
Pt3 0.05370 -0.13216 -0.02132
Pt4 -0.00208 -0.00700 -0.01045

F11 moved by -0.00047 -0.00057 0.01498
Be1 0.00042 -0.00349 0.00141
Be2 0.00100 0.00123 -0.00055
F1 0.00006 0.00083 -0.00032
F2 0.00022 0.00006 0.00024
F3 -0.00035 -0.00029 -0.00055
F4 -0.00055 0.00036 -0.00085
F5 -0.00071 0.00006 0.00107
F6 -0.00108 0.00135 0.00435
F7 0.00049 -0.00102 0.00580
F8 0.00011 0.00025 0.00009
F9 -0.00060 0.00014 0.00027
F10 -0.00521 -0.00435 -0.00303
F11 -0.07441 -0.04228 -0.15247
F12 -0.00052 -0.00272 -0.01761
F13 0.00238 0.00263 -0.00024
F14 0.01499 0.00290 -0.00397
F15 0.00008 -0.00035 0.00035
F16 0.01128 0.01902 -0.02266
F17 0.02717 0.00150 0.02025
F18 0.00135 -0.00327 -0.00435
F19 -0.00027 0.00202 0.00244
F20 -0.01993 -0.00705 -0.01595
F21 0.00409 0.00394 -0.00110
F22 -0.00193 -0.00063 -0.00214
F23 -0.02044 -0.02307 0.02813
F24 0.00132 0.00122 0.00000
Cr1 0.00238 0.00186 -0.00039
Cr2 0.00148 0.00112 -0.00063
Cr3 -0.00088 -0.00106 -0.00117
Cr4 -0.00091 -0.00074 -0.00058
Pt1 0.07161 0.01535 0.11232
Pt2 -0.00001 0.01143 -0.01322
Pt3 -0.01076 0.01641 0.04935
Pt4 -0.00188 0.00663 0.01538

F11 moved by 0.00047 0.00057 -0.01498
Be1 0.00049 -0.00340 0.00382
Be2 0.00089 0.00126 0.00194
F1 0.00035 0.00049 -0.00113
F2 -0.00010 0.00028 -0.00099
F3 -0.00031 -0.00002 -0.00085
F4 -0.00049 0.00026 -0.00119
F5 -0.00038 0.00040 0.00051
F6 -0.00124 0.00117 0.00362
F7 -0.00073 -0.00031 -0.00544
F8 0.00008 0.00038 0.00032
F9 -0.00096 0.00132 0.00026
F10 0.00394 0.00285 0.00091
F11 0.08054 0.04133 0.15374
F12 -0.00279 0.00749 0.01819
F13 -0.00114 -0.00177 0.00008
F14 -0.01461 -0.00410 0.00492
F15 0.00049 0.00014 -0.00142
F16 0.01190 0.01916 -0.02386
F17 0.02662 0.00105 0.01883
F18 0.00139 -0.00331 -0.00518
F19 -0.00065 0.00129 0.00076
F20 -0.02069 -0.00690 -0.01718
F21 -0.00292 -0.00148 0.00049
F22 0.00196 -0.00113 0.00242
F23 -0.02034 -0.02237 0.02674
F24 0.00132 0.00121 -0.00075
Cr1 -0.00055 -0.00204 0.00190
Cr2 0.00038 0.00056 0.00240
Cr3 -0.00071 -0.00113 0.00198
Cr4 0.00086 0.00063 0.00303
Pt1 -0.07633 -0.01842 -0.11577
Pt2 0.00035 0.01092 -0.01092
Pt3 0.01145 -0.01824 -0.04631
Pt4 0.00192 -0.00757 -0.01609

F12 moved by 0.01500 0.00001 0.00007
Be1 0.00047 -0.00343 0.00312
Be2 0.00093 0.00126 0.00121
F1 0.00039 0.00045 -0.00099
F2 -0.00007 0.00030 -0.00040
F3 -0.00024 -0.00027 -0.00086
F4 -0.00063 0.00039 -0.00114
F5 -0.00030 0.00055 0.00060
F6 -0.00114 0.00129 0.00380
F7 -0.00025 -0.00063 -0.00043
F8 -0.00010 0.00033 0.00023
F9 0.00481 -0.00057 -0.00586
F10 -0.00038 0.00179 0.00017
F11 0.01390 -0.02389 -0.00029
F12 -0.13620 0.14609 -0.00029
F13 0.00384 -0.00014 -0.00492
F14 0.00174 0.00219 0.00223
F15 0.00037 0.00000 -0.00088
F16 0.01172 0.01911 -0.02350
F17 0.02678 0.00118 0.01925
F18 0.00138 -0.00330 -0.00494
F19 -0.00052 0.00152 0.00126
F20 -0.02046 -0.00695 -0.01681
F21 0.01314 0.00165 0.00379
F22 0.00266 -0.00105 0.00367
F23 -0.02037 -0.02257 0.02714
F24 0.00132 0.00121 -0.00053
Cr1 0.00063 -0.00045 0.00112
Cr2 -0.00052 -0.00128 0.00216
Cr3 -0.00078 -0.00094 0.00092
Cr4 0.00020 0.00010 0.00196
Pt1 0.00832 -0.00926 -0.00794
Pt2 0.00025 0.01107 -0.01158
Pt3 0.09843 -0.10879 0.01295
Pt4 -0.00933 -0.00695 -0.00452

F12 moved by -0.01500 -0.00001 -0.00007
Be1 0.00044 -0.00345 0.00212
Be2 0.00096 0.00123 0.00020
F1 0.00003 0.00085 -0.00046
F2 0.00018 0.00005 -0.00035
F3 -0.00043 -0.00004 -0.00055
F4 -0.00040 0.00023 -0.00089
F5 -0.00078 -0.00008 0.00096
F6 -0.00118 0.00123 0.00417
F7 -0.00003 -0.00067 0.00046
F8 0.00028 0.00030 0.00015
F9 -0.00634 0.00203 0.00636
F10 -0.00076 -0.00330 -0.00227
F11 -0.01425 0.02235 -0.00153
F12 0.13413 -0.14691 0.00075
F13 -0.00254 0.00096 0.00469
F14 -0.00105 -0.00325 -0.00112
F15 0.00020 -0.00020 -0.00020
F16 0.01146 0.01907 -0.02303
F17 0.02701 0.00136 0.01983
F18 0.00136 -0.00328 -0.00459
F19 -0.00040 0.00178 0.00192
F20 -0.02017 -0.00700 -0.01633
F21 -0.01191 0.00112 -0.00392
F22 -0.00266 -0.00071 -0.00343
F23 -0.02041 -0.02286 0.02772
F24 0.00132 0.00122 -0.00022
Cr1 0.00122 0.00023 0.00040
Cr2 0.00238 0.00296 -0.00038
Cr3 -0.00081 -0.00125 -0.00010
Cr4 -0.00023 -0.00020 0.00054
Pt1 -0.00744 0.00682 0.00785
Pt2 0.00010 0.01128 -0.01253
Pt3 -0.09865 0.11195 -0.01078
Pt4 0.00937 0.00618 0.00425

F12 moved by -0.00005 0.01500 -0.00012
Be1 0.00040 -0.00348 0.00116
Be2 0.00100 0.00120 -0.00078
F1 -0.00030 0.00118 -0.00022
F2 0.00042 -0.00018 -0.00018
F3 -0.00068 0.00015 -0.00027
F4 -0.00042 0.00026 -0.00046
F5 -0.00116 -0.00058 0.00130
F6 -0.00115 0.00128 0.00457
F7 0.00005 -0.00044 0.00090
F8 -0.00015 -0.00029 0.00038
F9 -0.01317 0.00492 0.01545
F10 -0.00542 0.00068 -0.00593
F11 -0.02336 0.02004 -0.00583
F12 0.15069 -0.26466 -0.01705
F13 0.00102 0.00275 -0.00068
F14 -0.00215 -0.00263 -0.00154
F15 0.00001 -0.00041 0.00044
F16 0.01122 0.01901 -0.02258
F17 0.02723 0.00154 0.02038
F18 0.00135 -0.00326 -0.00425
F19 -0.00032 0.00199 0.00254
F20 -0.01988 -0.00704 -0.01586
F21 0.00313 -0.00035 0.00532
F22 -0.00579 -0.00018 -0.00728
F23 -0.02046 -0.02314 0.02827
F24 0.00132 0.00122 0.00009
Cr1 0.00322 -0.00173 -0.00215
Cr2 0.00460 0.00575 -0.00226
Cr3 -0.00092 -0.00140 -0.00107
Cr4 -0.00036 -0.00010 -0.00055
Pt1 -0.02063 0.02765 0.02524
Pt2 -0.00004 0.01148 -0.01345
Pt3 -0.10484 0.21264 -0.00526
Pt4 0.01552 -0.00388 0.00130

F12 moved by 0.00005 -0.01500 0.00012
Be1 0.00051 -0.00340 0.00414
Be2 0.00089 0.00129 0.00225
F1 0.00073 0.00011 -0.00125
F2 -0.00032 0.00054 -0.00058
F3 0.00002 -0.00048 -0.00115
F4 -0.00062 0.00035 -0.00159
F5 0.00010 0.00106 0.00025
F6 -0.00118 0.00123 0.00338
F7 -0.00034 -0.00088 -0.00088
F8 0.00034 0.00094 -0.00006
F9 0.01196 -0.00363 -0.01540
F10 0.00448 -0.00217 0.00410
F11 0.02243 -0.02145 0.00395
F12 -0.14397 0.25621 0.02036
F13 0.00013 -0.00192 0.00070
F14 0.00287 0.00160 0.00268
F15 0.00058 0.00022 -0.00157
F16 0.01197 0.01918 -0.02398
F17 0.02654 0.00099 0.01865
F18 0.00139 -0.00332 -0.00530
F19 -0.00061 0.00129 0.00060
F20 -0.02077 -0.00690 -0.01731
F21 -0.00193 0.00262 -0.00598
F22 0.00589 -0.00157 0.00769
F23 -0.02032 -0.02228 0.02655
F24 0.00132 0.00120 -0.00086
Cr1 -0.00143 0.00165 0.00378
Cr2 -0.00283 -0.00419 0.00414
Cr3 -0.00067 -0.00078 0.00196
Cr4 0.00031 -0.00002 0.00312
Pt1 0.02249 -0.03280 -0.02725
Pt2 0.00040 0.01085 -0.01060
Pt3 0.09501 -0.19905 0.00681
Pt4 -0.01540 0.00349 -0.00165

F12 moved by -0.00047 -0.00057 0.01498
Be1 0.00040 -0.00352 0.00092
Be2 0.00100 0.00120 -0.00099
F1 -0.00014 0.00099 -0.00014
F2 0.00037 -0.00009 0.00004
F3 -0.00042 -0.00011 -0.00042
F4 -0.00060 0.00056 -0.00075
F5 -0.00089 -0.00021 0.00137
F6 -0.00095 0.00154 0.00456
F7 -0.00017 -0.00065 0.00006
F8 0.00018 0.00010 0.00609
F9 -0.00415 0.00089 0.00563
F10 -0.00547 0.00184 -0.00486
F11 -0.00130 -0.00354 -0.01876
F12 -0.00398 -0.01008 -0.07357
F13 -0.00418 0.00115 0.00551
F14 -0.00173 -0.00085 0.00047
F15 -0.00014 -0.00056 0.00064
F16 0.01116 0.01899 -0.02247
F17 0.02728 0.00158 0.02051
F18 0.00134 -0.00325 -0.00419
F19 -0.00035 0.00202 0.00277
F20 -0.01981 -0.00706 -0.01575
F21 0.00530 0.00799 0.00168
F22 -0.00112 -0.00037 -0.00154
F23 -0.02047 -0.02320 0.02840
F24 0.00131 0.00123 0.00014
Cr1 0.00031 -0.00303 -0.00079
Cr2 0.00200 0.00230 -0.00141
Cr3 -0.00077 -0.00119 -0.00150
Cr4 0.00092 0.00084 -0.00133
Pt1 -0.01144 0.02819 0.03994
Pt2 -0.00007 0.01152 -0.01364
Pt3 0.02142 -0.02550 0.05106
Pt4 0.00514 0.00027 -0.00790

F12 moved by 0.00047 0.00057 -0.01498
Be1 0.00050 -0.00337 0.00428
Be2 0.00089 0.00128 0.00237
F1 0.00054 0.00030 -0.00130
F2 -0.00024 0.00046 -0.00079
F3 -0.00024 -0.00021 -0.00098
F4 -0.00044 0.00006 -0.00129
F5 -0.00017 0.00067 0.00024
F6 -0.00136 0.00101 0.00339
F7 -0.00012 -0.00066 -0.00005
F8 0.00001 0.00051 -0.00530
F9 0.00252 0.00057 -0.00508
F10 0.00423 -0.00313 0.00271
F11 0.00113 0.00212 0.01701
F12 -0.00090 0.01791 0.07389
F13 0.00570 -0.00028 -0.00591
F14 0.00247 -0.00032 0.00063
F15 0.00071 0.00035 -0.00171
F16 0.01200 0.01919 -0.02405
F17 0.02652 0.00096 0.01859
F18 0.00140 -0.00333 -0.00534
F19 -0.00057 0.00128 0.00043
F20 -0.02081 -0.00689 -0.01738
F21 -0.00415 -0.00536 -0.00227
F22 0.00111 -0.00142 0.00182
F23 -0.02032 -0.02225 0.02648
F24 0.00133 0.00120 -0.00089
Cr1 0.00147 0.00276 0.00231
Cr2 -0.00012 -0.00061 0.00313
Cr3 -0.00082 -0.00100 0.00230
Cr4 -0.00091 -0.00090 0.00377
Pt1 0.01251 -0.03216 -0.04071
Pt2 0.00041 0.01083 -0.01049
Pt3 -0.01927 0.02138 -0.04780
Pt4 -0.00504 -0.00099 0.00776

F13 moved by 0.01500 0.00001 0.00007
Be1 0.00047 -0.00343 0.00313
Be2 0.00093 0.00126 0.00122
F1 0.00000 0.00063 -0.00063
F2 -0.00006 0.00015 -0.00083
F3 -0.00008 -0.00047 -0.00089
F4 -0.00050 0.00026 -0.00120
F5 -0.00045 0.00036 0.00063
F6 -0.00128 0.00116 0.00385
F7 -0.00026 -0.00078 -0.00002
F8 0.00026 0.00050 -0.00005
F9 0.01197 0.00078 0.00387
F10 0.00207 -0.00050 0.00246
F11 0.00133 -0.00344 0.00084
F12 0.00154 0.00283 -0.00443
F13 -0.13375 -0.14899 0.00228
F14 0.01456 0.02280 0.00079
F15 0.00039 0.00001 -0.00088
F16 0.01171 0.01913 -0.02352
F17 0.02677 0.00117 0.01924
F18 0.00138 -0.00330 -0.00495
F19 -0.00050 0.00154 0.00127
F20 -0.02049 -0.00693 -0.01683
F21 0.00601 0.00240 -0.00640
F22 0.00018 -0.00340 0.00135
F23 -0.02037 -0.02257 0.02713
F24 0.00132 0.00121 -0.00054
Cr1 -0.00058 0.00203 0.00196
Cr2 0.00064 0.00119 0.00129
Cr3 -0.00058 -0.00124 0.00110
Cr4 0.00001 -0.00020 0.00181
Pt1 0.00818 0.00736 -0.00853
Pt2 0.00025 0.01106 -0.01157
Pt3 -0.00853 0.00528 -0.00335
Pt4 0.09745 0.11212 0.01007

F13 moved by -0.01500 -0.00001 -0.00007
Be1 0.00043 -0.00345 0.00211
Be2 0.00096 0.00123 0.00019
F1 0.00042 0.00068 -0.00079
F2 0.00018 0.00021 0.00007
F3 -0.00059 0.00016 -0.00052
F4 -0.00054 0.00035 -0.00084
F5 -0.00063 0.00011 0.00094
F6 -0.00104 0.00136 0.00411
F7 -0.00002 -0.00054 0.00004
F8 -0.00008 0.00013 0.00047
F9 -0.01364 0.00095 -0.00382
F10 -0.00326 -0.00094 -0.00462
F11 -0.00143 0.00194 -0.00257
F12 -0.00484 0.00200 0.00518
F13 0.13397 0.14432 -0.00208
F14 -0.01363 -0.02393 0.00040
F15 0.00018 -0.00021 -0.00021
F16 0.01147 0.01905 -0.02301
F17 0.02701 0.00137 0.01983
F18 0.00136 -0.00328 -0.00459
F19 -0.00042 0.00176 0.00192
F20 -0.02014 -0.00701 -0.01630
F21 -0.00491 0.00010 0.00584
F22 -0.00023 0.00157 -0.00115
F23 -0.02041 -0.02287 0.02772
F24 0.00132 0.00122 -0.00021
Cr1 0.00239 -0.00227 -0.00045
Cr2 0.00119 0.00052 0.00047
Cr3 -0.00100 -0.00095 -0.00029
Cr4 -0.00004 0.00011 0.00067
Pt1 -0.00776 -0.00980 0.00812
Pt2 0.00010 0.01127 -0.01255
Pt3 0.00974 -0.00798 0.00578
Pt4 -0.09613 -0.10718 -0.01019

F13 moved by -0.00005 0.01500 -0.00012
Be1 0.00051 -0.00341 0.00410
Be2 0.00090 0.00130 0.00220
F1 0.00048 -0.00003 -0.00091
F2 -0.00015 0.00038 -0.00129
F3 0.00031 -0.00097 -0.00124
F4 -0.00053 0.00028 -0.00158
F5 -0.00020 0.00056 0.00039
F6 -0.00126 0.00116 0.00340
F7 -0.00049 -0.00100 -0.00018
F8 0.00056 0.00081 -0.00030
F9 -0.00349 -0.00086 -0.00540
F10 0.00526 0.00008 0.00637
F11 0.00245 -0.00291 0.00131
F12 -0.00210 0.00477 0.00101
F13 -0.15058 -0.26829 0.02212
F14 0.02371 0.02081 0.00517
F15 0.00058 0.00021 -0.00151
F16 0.01196 0.01919 -0.02399
F17 0.02655 0.00099 0.01868
F18 0.00139 -0.00332 -0.00529
F19 -0.00058 0.00133 0.00067
F20 -0.02079 -0.00689 -0.01731
F21 0.01280 0.00511 -0.01564
F22 0.00479 0.00048 0.00515
F23 -0.02033 -0.02229 0.02658
F24 0.00132 0.00120 -0.00084
Cr1 -0.00289 0.00493 0.00376
Cr2 -0.00139 -0.00076 0.00382
Cr3 -0.00048 -0.00114 0.00212
Cr4 0.00015 -0.00035 0.00286
Pt1 0.02129 0.02808 -0.02645
Pt2 0.00039 0.01086 -0.01065
Pt3 -0.01436 -0.00473 -0.00039
Pt4 0.10420 0.21438 0.00296

F13 moved by 0.00005 -0.01500 0.00012
Be1 0.00039 -0.00347 0.00109
Be2 0.00099 0.00119 -0.00085
F1 -0.00007 0.00135 -0.00044
F2 0.00027 -0.00003 0.00054
F3 -0.00100 0.00068 -0.00015
F4 -0.00050 0.00034 -0.00044
F5 -0.00090 -0.00011 0.00120
F6 -0.00107 0.00135 0.00458
F7 0.00022 -0.00031 0.00021
F8 -0.00040 -0.00019 0.00073
F9 0.00186 0.00207 0.00601
F10 -0.00655 -0.00153 -0.00870
F11 -0.00258 0.00144 -0.00308
F12 -0.00105 0.00008 -0.00051
F13 0.14200 0.25572 -0.02474
F14 -0.02220 -0.02178 -0.00392
F15 -0.00001 -0.00043 0.00046
F16 0.01120 0.01899 -0.02251
F17 0.02725 0.00156 0.02043
F18 0.00135 -0.00326 -0.00423
F19 -0.00034 0.00198 0.00256
F20 -0.01983 -0.00706 -0.01580
F21 -0.01202 -0.00277 0.01553
F22 -0.00505 -0.00230 -0.00523
F23 -0.02046 -0.02316 0.02831
F24 0.00132 0.00122 0.00012
Cr1 0.00481 -0.00529 -0.00235
Cr2 0.00328 0.00259 -0.00216
Cr3 -0.00108 -0.00108 -0.00139
Cr4 -0.00017 0.00027 -0.00044
Pt1 -0.02187 -0.03327 0.02807
Pt2 -0.00005 0.01149 -0.01352
Pt3 0.01547 0.00239 0.00291
Pt4 -0.09323 -0.19869 -0.00262

F13 moved by -0.00047 -0.00057 0.01498
Be1 0.00039 -0.00348 0.00084
Be2 0.00100 0.00118 -0.00110
F1 0.00033 0.00103 0.00537
F2 0.00007 0.00014 -0.00024
F3 -0.00078 0.00035 -0.00008
F4 -0.00032 0.00013 -0.00040
F5 -0.00067 0.00013 0.00105
F6 -0.00123 0.00107 0.00433
F7 0.00017 -0.00035 0.00044
F8 -0.00026 -0.00005 0.00082
F9 0.00407 -0.00580 0.00289
F10 -0.00229 -0.00136 -0.00351
F11 -0.00245 -0.00025 -0.00122
F12 -0.00666 0.00168 0.00612
F13 0.01379 0.03942 -0.07751
F14 -0.00294 0.00008 -0.01785
F15 -0.00006 -0.00048 0.00063
F16 0.01103 0.01907 -0.02235
F17 0.02731 0.00160 0.02057
F18 0.00135 -0.00326 -0.00414
F19 -0.00031 0.00204 0.00273
F20 -0.01979 -0.00704 -0.01558
F21 -0.00384 0.00086 0.00653
F22 -0.00524 -0.00326 -0.00419
F23 -0.02047 -0.02323 0.02845
F24 0.00132 0.00123 0.00019
Cr1 0.00238 -0.00212 -0.00174
Cr2 0.00057 0.00385 -0.00088
Cr3 0.00012 -0.00197 -0.00216
Cr4 -0.00004 0.00009 -0.00089
Pt1 -0.01431 -0.03558 0.04465
Pt2 -0.00012 0.01154 -0.01376
Pt3 0.00698 -0.00189 -0.00649
Pt4 0.01087 0.00465 0.04824

F13 moved by 0.00047 0.00057 -0.01498
Be1 0.00052 -0.00340 0.00441
Be2 0.00089 0.00131 0.00251
F1 0.00006 0.00025 -0.00702
F2 0.00005 0.00022 -0.00051
F3 0.00011 -0.00067 -0.00133
F4 -0.00072 0.00049 -0.00164
F5 -0.00042 0.00033 0.00051
F6 -0.00110 0.00145 0.00364
F7 -0.00046 -0.00097 -0.00042
F8 0.00045 0.00069 -0.00041
F9 -0.00566 0.00738 -0.00236
F10 0.00108 -0.00007 0.00131
F11 0.00227 -0.00135 -0.00052
F12 0.00314 0.00321 -0.00519
F13 -0.01063 -0.03513 0.07729
F14 0.00371 -0.00104 0.01900
F15 0.00064 0.00028 -0.00172
F16 0.01215 0.01911 -0.02419
F17 0.02648 0.00094 0.01850
F18 0.00139 -0.00332 -0.00540
F19 -0.00061 0.00125 0.00045
F20 -0.02085 -0.00690 -0.01757
F21 0.00497 0.00165 -0.00708
F22 0.00526 0.00170 0.00438
F23 -0.02031 -0.02220 0.02640
F24 0.00132 0.00120 -0.00094
Cr1 -0.00055 0.00188 0.00327
Cr2 0.00133 -0.00219 0.00267
Cr3 -0.00173 -0.00021 0.00299
Cr4 0.00002 -0.00018 0.00339
Pt1 0.01431 0.03115 -0.04394
Pt2 0.00047 0.01080 -0.01034
Pt3 -0.00583 -0.00080 0.00879
Pt4 -0.01178 -0.00687 -0.04913

F14 moved by 0.01500 0.00001 0.00007
Be1 0.00044 -0.00346 0.00208
Be2 0.00097 0.00124 0.00015
F1 0.00023 0.00058 -0.00029
F2 -0.00025 0.00053 0.00066
F3 -0.00039 -0.00015 -0.00066
F4 -0.00057 0.00041 -0.00091
F5 -0.00055 0.00030 0.00080
F6 -0.00117 0.00124 0.00405
F7 -0.00014 -0.00075 0.00067
F8 0.00010 0.00032 0.00034
F9 -0.00130 -0.00114 -0.00258
F10 -0.00285 -0.00085 -0.00402
F11 0.01933 -0.00191 0.01487
F12 -0.00025 -0.00009 -0.00187
F13 0.01473 0.02323 -0.00207
F14 -0.20713 -0.05884 -0.08547
F15 0.00018 -0.00022 -0.00015
F16 0.01144 0.01907 -0.02296
F17 0.02702 0.00137 0.01985
F18 0.00136 -0.00328 -0.00458
F19 -0.00039 0.00179 0.00197
F20 -0.02013 -0.00701 -0.01627
F21 0.00253 0.00246 -0.00100
F22 0.00315 -0.00171 -0.00404
F23 -0.02042 -0.02287 0.02774
F24 0.00132 0.00122 -0.00020
Cr1 0.00177 -0.00025 0.00025
Cr2 0.00110 0.00107 0.00115
Cr3 -0.00091 -0.00113 -0.00054
Cr4 -0.00025 -0.00015 0.00035
Pt1 0.11437 -0.01978 0.08696
Pt2 0.00010 0.01128 -0.01257
Pt3 -0.00724 0.00512 0.00190
Pt4 0.06378 0.05237 -0.00391

F14 moved by -0.01500 -0.00001 -0.00007
Be1 0.00047 -0.00342 0.00313
Be2 0.00092 0.00125 0.00123
F1 0.00019 0.00074 -0.00116
F2 0.00038 -0.00018 -0.00135
F3 -0.00029 -0.00016 -0.00073
F4 -0.00046 0.00021 -0.00112
F5 -0.00054 0.00016 0.00078
F6 -0.00115 0.00128 0.00393
F7 -0.00014 -0.00056 -0.00063
F8 0.00008 0.00031 0.00008
F9 -0.00021 0.00260 0.00311
F10 0.00165 -0.00060 0.00186
F11 -0.01903 0.00026 -0.01585
F12 -0.00308 0.00498 0.00244
F13 -0.01347 -0.02280 0.00212
F14 0.20311 0.06288 0.07849
F15 0.00039 0.00002 -0.00091
F16 0.01173 0.01911 -0.02355
F17 0.02678 0.00117 0.01924
F18 0.00138 -0.00330 -0.00494
F19 -0.00052 0.00151 0.00124
F20 -0.02049 -0.00694 -0.01685
F21 -0.00142 0.00004 0.00049
F22 -0.00314 -0.00010 0.00419
F23 -0.02037 -0.02257 0.02713
F24 0.00132 0.00121 -0.00053
Cr1 0.00007 0.00001 0.00122
Cr2 0.00079 0.00059 0.00059
Cr3 -0.00069 -0.00105 0.00132
Cr4 0.00022 0.00006 0.00209
Pt1 -0.10547 0.01698 -0.08005
Pt2 0.00025 0.01106 -0.01157
Pt3 0.00831 -0.00733 0.00007
Pt4 -0.06755 -0.05742 0.00419

F14 moved by -0.00005 0.01500 -0.00012
Be1 0.00047 -0.00344 0.00299
Be2 0.00093 0.00126 0.00107
F1 0.00032 0.00054 -0.00041
F2 -0.00003 0.00011 -0.00071
F3 -0.00028 -0.00024 -0.00087
F4 -0.00060 0.00041 -0.00114
F5 -0.00036 0.00034 0.00062
F6 -0.00117 0.00121 0.00391
F7 -0.00022 -0.00074 -0.00001
F8 0.00017 0.00039 0.00011
F9 0.00152 0.01311 -0.00603
F10 -0.00083 -0.00066 -0.00148
F11 0.00109 -0.01769 0.00207
F12 0.00107 0.00037 0.00011
F13 0.02360 0.02149 0.00217
F14 -0.05545 -0.18477 0.04962
F15 0.00036 -0.00002 -0.00078
F16 0.01167 0.01913 -0.02344
F17 0.02681 0.00120 0.01933
F18 0.00137 -0.00330 -0.00490
F19 -0.00049 0.00157 0.00136
F20 -0.02044 -0.00694 -0.01675
F21 0.00243 0.00166 -0.00077
F22 -0.00027 -0.00210 0.00229
F23 -0.02037 -0.02261 0.02722
F24 0.00132 0.00121 -0.00049
Cr1 0.00105 -0.00016 0.00121
Cr2 -0.00058 0.00122 0.00170
Cr3 -0.00048 -0.00132 0.00086
Cr4 -0.00005 -0.00004 0.00166
Pt1 -0.01764 0.03890 -0.01685
Pt2 0.00022 0.01109 -0.01170
Pt3 -0.00168 0.00508 -0.00897
Pt4 0.04653 0.12372 -0.02329

F14 moved by 0.00005 -0.01500 0.00012
Be1 0.00044 -0.00345 0.00227
Be2 0.00095 0.00123 0.00035
F1 0.00010 0.00076 -0.00106
F2 0.00015 0.00024 -0.00002
F3 -0.00039 -0.00008 -0.00054
F4 -0.00044 0.00021 -0.00091
F5 -0.00072 0.00012 0.00094
F6 -0.00115 0.00131 0.00406
F7 -0.00007 -0.00057 0.00003
F8 0.00001 0.00024 0.00030
F9 -0.00310 -0.01130 0.00613
F10 -0.00035 -0.00076 -0.00070
F11 -0.00110 0.01618 -0.00370
F12 -0.00433 0.00454 0.00061
F13 -0.02299 -0.02108 -0.00234
F14 0.06388 0.19076 -0.04910
F15 0.00022 -0.00017 -0.00032
F16 0.01151 0.01905 -0.02309
F17 0.02697 0.00134 0.01974
F18 0.00137 -0.00328 -0.00464
F19 -0.00043 0.00172 0.00181
F20 -0.02019 -0.00701 -0.01640
F21 -0.00130 0.00083 0.00020
F22 0.00032 0.00042 -0.00203
F23 -0.02041 -0.02282 0.02763
F24 0.00132 0.00122 -0.00026
Cr1 0.00078 -0.00008 0.00032
Cr2 0.00243 0.00043 0.00008
Cr3 -0.00112 -0.00087 -0.00002
Cr4 0.00002 -0.00004 0.00084
Pt1 0.01762 -0.04062 0.01601
Pt2 0.00013 0.01125 -0.01240
Pt3 0.00273 -0.00778 0.01145
Pt4 -0.05288 -0.13194 0.02441

F14 moved by -0.00047 -0.00057 0.01498
Be1 0.00041 -0.00348 0.00140
Be2 0.00099 0.00121 -0.00053
F1 0.00020 0.00074 -0.00088
F2 0.00071 0.00069 0.00544
F3 -0.00051 0.00000 -0.00039
F4 -0.00044 0.00026 -0.00067
F5 -0.00059 0.00034 0.00092
F6 -0.00119 0.00125 0.00418
F7 0.00001 -0.00054 0.00061
F8 -0.00005 0.00016 0.00061
F9 0.00256 -0.00317 0.00009
F10 -0.00255 -0.00101 -0.00333
F11 0.01480 -0.00286 -0.00545
F12 -0.00010 0.00050 0.00031
F13 -0.00041 0.00325 -0.01831
F14 -0.07530 0.05652 -0.15916
F15 0.00005 -0.00037 0.00028
F16 0.01130 0.01898 -0.02260
F17 0.02717 0.00150 0.02024
F18 0.00135 -0.00327 -0.00434
F19 -0.00034 0.00194 0.00239
F20 -0.01985 -0.00711 -0.01592
F21 0.00055 0.00180 -0.00023
F22 -0.00429 0.00270 -0.00216
F23 -0.02045 -0.02307 0.02813
F24 0.00132 0.00122 0.00001
Cr1 0.00147 -0.00044 -0.00080
Cr2 0.00254 -0.00114 -0.00021
Cr3 -0.00170 -0.00040 -0.00133
Cr4 -0.00011 -0.00007 -0.00042
Pt1 0.07890 -0.02045 0.11723
Pt2 0.00002 0.01143 -0.01321
Pt3 -0.00095 -0.00888 0.01811
Pt4 -0.01555 -0.02824 0.04977

F14 moved by 0.00047 0.00057 -0.01498
Be1 0.00049 -0.00341 0.00385
Be2 0.00090 0.00128 0.00195
F1 0.00021 0.00056 -0.00056
F2 -0.00062 -0.00036 -0.00646
F3 -0.00015 -0.00032 -0.00103
F4 -0.00061 0.00037 -0.00138
F5 -0.00049 0.00012 0.00066
F6 -0.00113 0.00128 0.00378
F7 -0.00030 -0.00079 -0.00059
F8 0.00024 0.00048 -0.00020
F9 -0.00417 0.00468 0.00044
F10 0.00132 -0.00043 0.00113
F11 -0.01458 0.00128 0.00387
F12 -0.00316 0.00438 0.00037
F13 0.00170 -0.00248 0.01822
F14 0.06975 -0.05694 0.15726
F15 0.00053 0.00017 -0.00138
F16 0.01188 0.01920 -0.02394
F17 0.02661 0.00104 0.01882
F18 0.00139 -0.00331 -0.00520
F19 -0.00058 0.00136 0.00079
F20 -0.02079 -0.00684 -0.01723
F21 0.00059 0.00071 -0.00037
F22 0.00434 -0.00452 0.00238
F23 -0.02033 -0.02236 0.02672
F24 0.00132 0.00121 -0.00076
Cr1 0.00036 0.00020 0.00234
Cr2 -0.00069 0.00288 0.00198
Cr3 0.00013 -0.00181 0.00218
Cr4 0.00009 -0.00001 0.00292
Pt1 -0.07277 0.01741 -0.11418
Pt2 0.00033 0.01090 -0.01088
Pt3 0.00215 0.00595 -0.01514
Pt4 0.01603 0.02812 -0.05064

F15 moved by 0.01500 0.00001 0.00007
Be1 -0.00128 -0.01055 -0.00466
Be2 0.02175 0.01159 -0.01834
F1 0.00082 0.00001 -0.00194
F2 -0.00056 0.00080 -0.00162
F3 0.01598 -0.00269 -0.00151
F4 -0.00441 0.00250 0.00186
F5 0.00003 0.00086 -0.00047
F6 -0.00179 0.00051 0.00263
F7 -0.00308 -0.00259 0.00157
F8 0.00530 0.00837 -0.00784
F9 0.00029 0.00067 -0.00182
F10 -0.00168 -0.00059 -0.00303
F11 -0.00017 -0.00084 -0.00108
F12 -0.00156 0.00215 -0.00011
F13 0.00075 0.00072 -0.00038
F14 0.00025 -0.00050 0.00032
F15 -0.11948 -0.06251 0.10400
F16 0.01249 0.01925 -0.02507
F17 0.02092 0.00002 0.01428
F18 0.02503 0.01177 -0.01679
F19 0.01679 0.01124 0.00802
F20 -0.02171 -0.00684 -0.01860
F21 0.00167 0.00140 -0.00220
F22 -0.00131 -0.00104 -0.00224
F23 -0.01991 -0.02156 0.02729
F24 -0.00336 0.00076 0.00231
Cr1 -0.00160 -0.00293 -0.00092
Cr2 0.00119 0.00109 0.00538
Cr3 -0.00089 -0.00122 0.00507
Cr4 0.05662 0.03160 -0.06236
Pt1 0.00070 -0.00107 0.00102
Pt2 0.00170 0.01135 -0.00913
Pt3 0.00058 -0.00145 0.00362
Pt4 -0.00010 -0.00029 0.00242

F15 moved by -0.01500 -0.00001 -0.00007
Be1 0.00236 0.00364 0.00977
Be2 -0.01972 -0.00922 0.01995
F1 -0.00039 0.00129 0.00047
F2 0.00066 -0.00044 0.00084
F3 -0.01660 0.00215 -0.00030
F4 0.00333 -0.00184 -0.00378
F5 -0.00111 -0.00039 0.00201
F6 -0.00054 0.00200 0.00532
F7 0.00275 0.00123 -0.00145
F8 -0.00503 -0.00759 0.00808
F9 -0.00184 0.00079 0.00231
F10 0.00047 -0.00085 0.00082
F11 0.00005 -0.00073 -0.00067
F12 -0.00173 0.00272 0.00074
F13 0.00054 0.00015 0.00027
F14 0.00045 -0.00063 0.00079
F15 0.11868 0.06043 -0.10164
F16 0.01070 0.01893 -0.02150
F17 0.03288 0.00250 0.02447
F18 -0.02272 -0.01882 0.00784
F19 -0.01756 -0.00739 -0.00476
F20 -0.01894 -0.00710 -0.01458
F21 -0.00051 0.00111 0.00158
F22 0.00129 -0.00071 0.00245
F23 -0.02088 -0.02388 0.02759
F24 0.00590 0.00190 -0.00321
Cr1 0.00331 0.00269 0.00246
Cr2 0.00068 0.00060 -0.00352
Cr3 -0.00070 -0.00097 -0.00416
Cr4 -0.05522 -0.02984 0.06146
Pt1 -0.00005 -0.00119 -0.00124
Pt2 -0.00128 0.01100 -0.01491
Pt3 0.00061 -0.00115 -0.00127
Pt4 0.00017 -0.00036 -0.00252

F15 moved by -0.00005 0.01500 -0.00012
Be1 0.00581 -0.01615 -0.00663
Be2 0.01495 0.04320 -0.04600
F1 0.00090 -0.00008 -0.00211
F2 -0.00064 0.00090 -0.00179
F3 -0.00025 -0.00373 0.00636
F4 -0.00235 0.01587 -0.00334
F5 0.00012 0.00094 -0.00064
F6 -0.00187 0.00041 0.00244
F7 -0.00237 -0.00401 -0.00007
F8 0.00849 0.00500 -0.00799
F9 0.00044 0.00066 -0.00212
F10 -0.00194 -0.00063 -0.00327
F11 -0.00020 -0.00085 -0.00113
F12 -0.00154 0.00211 -0.00015
F13 0.00076 0.00076 -0.00043
F14 0.00024 -0.00049 0.00028
F15 -0.06213 -0.11955 0.11944
F16 0.01264 0.01925 -0.02529
F17 0.02554 -0.00315 0.01733
F18 0.01372 0.00323 -0.01222
F19 0.00595 0.01384 0.00925
F20 -0.02172 -0.00672 -0.01883
F21 0.00157 0.00162 -0.00218
F22 -0.00149 -0.00107 -0.00257
F23 -0.02081 -0.02112 0.02741
F24 -0.00546 0.03040 -0.01569
Cr1 0.00041 -0.00440 -0.00100
Cr2 0.00123 0.00112 0.00600
Cr3 -0.00092 -0.00120 0.00571
Cr4 0.02829 0.03573 -0.04077
Pt1 0.00078 -0.00107 0.00118
Pt2 0.00146 0.01083 -0.00822
Pt3 0.00051 -0.00137 0.00398
Pt4 -0.00011 -0.00028 0.00277

F15 moved by 0.00005 -0.01500 0.00012
Be1 -0.00500 0.00926 0.01182
Be2 -0.01419 -0.04150 0.05058
F1 -0.00048 0.00138 0.00065
F2 0.00075 -0.00053 0.00103
F3 -0.00040 0.00343 -0.00770
F4 0.00132 -0.01515 0.00090
F5 -0.00120 -0.00048 0.00221
F6 -0.00045 0.00210 0.00551
F7 0.00205 0.00267 0.00019
F8 -0.00821 -0.00436 0.00831
F9 -0.00200 0.00080 0.00262
F10 0.00073 -0.00080 0.00109
F11 0.00007 -0.00072 -0.00062
F12 -0.00175 0.00277 0.00079
F13 0.00053 0.00011 0.00032
F14 0.00047 -0.00064 0.00083
F15 0.06261 0.12024 -0.12250
F16 0.01054 0.01893 -0.02125
F17 0.02822 0.00569 0.02142
F18 -0.01108 -0.00968 0.00281
F19 -0.00668 -0.01044 -0.00604
F20 -0.01893 -0.00723 -0.01433
F21 -0.00043 0.00089 0.00159
F22 0.00148 -0.00069 0.00281
F23 -0.01995 -0.02434 0.02748
F24 0.00827 -0.02855 0.01569
Cr1 0.00145 0.00408 0.00255
Cr2 0.00064 0.00057 -0.00420
Cr3 -0.00067 -0.00099 -0.00485
Cr4 -0.02740 -0.03559 0.04185
Pt1 -0.00013 -0.00119 -0.00142
Pt2 -0.00106 0.01154 -0.01587
Pt3 0.00067 -0.00122 -0.00165
Pt4 0.00018 -0.00037 -0.00289

F15 moved by -0.00047 -0.00057 0.01498
Be1 -0.00666 0.00891 0.02193
Be2 -0.02553 -0.05180 0.11062
F1 -0.00193 0.00291 0.00356
F2 0.00222 -0.00205 0.00400
F3 -0.00403 0.00707 -0.00004
F4 0.00264 -0.00565 -0.00031
F5 -0.00257 -0.00198 0.00518
F6 0.00105 0.00391 0.00871
F7 0.00085 0.00145 0.01382
F8 -0.01304 -0.01230 0.00948
F9 -0.00454 0.00094 0.00755
F10 0.00345 -0.00081 0.00635
F11 0.00034 -0.00053 0.00005
F12 -0.00200 0.00347 0.00155
F13 0.00030 -0.00056 0.00109
F14 0.00074 -0.00079 0.00141
F15 0.10960 0.12722 -0.27287
F16 0.00865 0.01865 -0.01713
F17 0.03081 0.00416 0.06137
F18 -0.01617 -0.01799 -0.00144
F19 -0.00376 -0.00751 -0.02530
F20 -0.01542 -0.00745 -0.00930
F21 -0.00288 0.00093 0.00632
F22 0.00463 -0.00032 0.00848
F23 -0.02070 -0.02396 0.02650
F24 0.00813 -0.02001 0.00441
Cr1 -0.00032 0.00011 -0.00570
Cr2 0.00002 -0.00003 -0.01490
Cr3 -0.00053 -0.00062 -0.01608
Cr4 -0.04593 -0.03236 0.10545
Pt1 -0.00117 -0.00120 -0.00411
Pt2 -0.00770 0.01002 -0.02456
Pt3 0.00098 -0.00140 -0.00763
Pt4 0.00047 -0.00043 -0.00880

F15 moved by 0.00047 0.00057 -0.01498
Be1 0.00761 -0.01578 -0.01650
Be2 0.02350 0.04731 -0.09907
F1 0.00235 -0.00161 -0.00502
F2 -0.00211 0.00240 -0.00476
F3 0.00338 -0.00749 -0.00120
F4 -0.00373 0.00637 -0.00162
F5 0.00149 0.00245 -0.00362
F6 -0.00337 -0.00139 -0.00075
F7 -0.00113 -0.00280 -0.01438
F8 0.01352 0.01321 -0.00919
F9 0.00298 0.00052 -0.00706
F10 -0.00463 -0.00064 -0.00850
F11 -0.00046 -0.00103 -0.00180
F12 -0.00129 0.00140 -0.00091
F13 0.00099 0.00143 -0.00120
F14 -0.00003 -0.00033 -0.00029
F15 -0.11022 -0.12393 0.26694
F16 0.01454 0.01953 -0.02942
F17 0.02296 -0.00161 -0.02101
F18 0.01873 0.01126 -0.00820
F19 0.00275 0.01064 0.02869
F20 -0.02519 -0.00648 -0.02384
F21 0.00400 0.00158 -0.00688
F22 -0.00464 -0.00144 -0.00825
F23 -0.02008 -0.02143 0.02827
F24 -0.00547 0.02221 -0.00526
Cr1 0.00212 -0.00039 0.00698
Cr2 0.00184 0.00172 0.01669
Cr3 -0.00107 -0.00157 0.01692
Cr4 0.05109 0.03609 -0.10905
Pt1 0.00181 -0.00106 0.00386
Pt2 0.00794 0.01225 0.00049
Pt3 0.00020 -0.00119 0.00995
Pt4 -0.00040 -0.00022 0.00867

F16 moved by 0.01500 0.00001 0.00007
Be1 0.00254 -0.00421 0.00949
Be2 -0.00005 0.00080 0.00433
F1 0.00607 -0.00805 -0.00911
F2 -0.00289 0.00164 0.00043
F3 0.00043 -0.00092 -0.00249
F4 -0.00133 0.00110 -0.00269
F5 0.01670 0.00163 0.00168
F6 -0.00476 0.00098 0.00765
F7 -0.00092 -0.00149 -0.00159
F8 0.00084 0.00109 -0.00137
F9 0.00062 0.00051 -0.00222
F10 -0.00233 -0.00055 -0.00419
F11 -0.00019 -0.00087 -0.00118
F12 -0.00151 0.00206 -0.00010
F13 0.00077 0.00080 -0.00059
F14 0.00021 -0.00049 0.00027
F15 0.00118 0.00091 -0.00338
F16 -0.12139 0.00612 0.08232
F17 0.02244 -0.00311 0.02031
F18 0.00189 -0.00274 -0.00709
F19 -0.00106 0.00040 -0.00212
F20 -0.00195 -0.01511 -0.00792
F21 0.00198 0.00128 -0.00304
F22 -0.00142 -0.00104 -0.00249
F23 -0.02838 -0.01300 0.01587
F24 0.00082 0.00150 -0.00166
Cr1 0.00113 -0.00028 0.00674
Cr2 -0.00100 0.00292 0.00106
Cr3 0.05009 -0.02602 -0.05385
Cr4 0.00017 0.00017 0.00758
Pt1 0.00083 -0.00119 0.00136
Pt2 0.06004 0.05657 -0.05991
Pt3 0.00046 -0.00128 0.00440
Pt4 -0.00004 -0.00014 0.00315

F16 moved by -0.01500 -0.00001 -0.00007
Be1 -0.00161 -0.00268 -0.00427
Be2 0.00193 0.00170 -0.00296
F1 -0.00570 0.00950 0.00779
F2 0.00307 -0.00133 -0.00133
F3 -0.00110 0.00061 0.00110
F4 0.00029 -0.00048 0.00066
F5 -0.01776 -0.00141 0.00041
F6 0.00251 0.00156 0.00017
F7 0.00065 0.00018 0.00161
F8 -0.00067 -0.00045 0.00180
F9 -0.00221 0.00095 0.00275
F10 0.00114 -0.00088 0.00204
F11 0.00007 -0.00069 -0.00056
F12 -0.00178 0.00282 0.00075
F13 0.00052 0.00006 0.00049
F14 0.00050 -0.00064 0.00085
F15 -0.00061 -0.00112 0.00232
F16 0.14549 0.02807 -0.13028
F17 0.03130 0.00558 0.01875
F18 0.00085 -0.00382 -0.00244
F19 0.00014 0.00290 0.00532
F20 -0.03902 0.00158 -0.02536
F21 -0.00086 0.00123 0.00247
F22 0.00142 -0.00072 0.00276
F23 -0.01256 -0.03210 0.03871
F24 0.00182 0.00093 0.00092
Cr1 0.00068 0.00004 -0.00526
Cr2 0.00298 -0.00125 0.00072
Cr3 -0.05350 0.02544 0.05795
Cr4 -0.00019 -0.00025 -0.00514
Pt1 -0.00019 -0.00107 -0.00162
Pt2 -0.05846 -0.03240 0.03398
Pt3 0.00073 -0.00130 -0.00212
Pt4 0.00011 -0.00052 -0.00331

F16 moved by -0.00005 0.01500 -0.00012
Be1 0.00264 -0.00561 0.00577
Be2 0.00047 0.00103 0.00046
F1 -0.00532 0.00108 0.00460
F2 0.00167 -0.00230 -0.00371
F3 -0.00013 -0.00036 -0.00115
F4 -0.00073 0.00053 -0.00145
F5 -0.00025 -0.00158 -0.00755
F6 -0.00167 0.01239 0.00608
F7 -0.00037 -0.00090 -0.00042
F8 0.00028 0.00052 -0.00021
F9 -0.00030 0.00102 -0.00072
F10 -0.00107 -0.00068 -0.00192
F11 -0.00010 -0.00081 -0.00095
F12 -0.00162 0.00235 0.00021
F13 0.00069 0.00053 -0.00008
F14 0.00033 -0.00052 0.00044
F15 0.00046 0.00007 -0.00101
F16 -0.00092 -0.14886 0.01258
F17 0.02424 -0.00090 0.01953
F18 0.00151 -0.00262 -0.00512
F19 -0.00084 0.00125 0.00007
F20 -0.02496 -0.00311 -0.01296
F21 0.00092 0.00126 -0.00099
F22 -0.00046 -0.00088 -0.00101
F23 -0.01343 -0.02697 0.01503
F24 0.00087 0.00172 -0.00054
Cr1 0.00097 -0.00018 0.00231
Cr2 0.00197 -0.00381 0.00693
Cr3 -0.03926 0.05609 0.04766
Cr4 0.00020 0.00017 0.00291
Pt1 0.00049 -0.00108 0.00024
Pt2 0.05316 0.12290 -0.08815
Pt3 0.00057 -0.00127 0.00199
Pt4 -0.00004 -0.00046 0.00081

F16 moved by 0.00005 -0.01500 0.00012
Be1 -0.00170 -0.00132 -0.00045
Be2 0.00141 0.00141 0.00093
F1 0.00575 0.00012 -0.00604
F2 -0.00153 0.00269 0.00288
F3 -0.00053 0.00004 -0.00026
F4 -0.00031 0.00010 -0.00060
F5 -0.00087 0.00209 0.00915
F6 -0.00072 -0.00990 0.00222
F7 0.00008 -0.00042 0.00043
F8 -0.00010 0.00012 0.00062
F9 -0.00126 0.00044 0.00123
F10 -0.00013 -0.00075 -0.00026
F11 -0.00002 -0.00076 -0.00080
F12 -0.00167 0.00253 0.00043
F13 0.00060 0.00033 -0.00003
F14 0.00038 -0.00060 0.00067
F15 0.00011 -0.00027 -0.00007
F16 0.02205 0.18335 -0.05612
F17 0.02954 0.00343 0.01965
F18 0.00123 -0.00393 -0.00441
F19 -0.00009 0.00204 0.00308
F20 -0.01588 -0.01077 -0.02016
F21 0.00021 0.00125 0.00040
F22 0.00046 -0.00087 0.00125
F23 -0.02703 -0.01837 0.03929
F24 0.00176 0.00072 -0.00022
Cr1 0.00085 -0.00005 -0.00077
Cr2 -0.00015 0.00551 -0.00522
Cr3 0.03646 -0.05810 -0.04527
Cr4 -0.00021 -0.00025 -0.00040
Pt1 0.00016 -0.00118 -0.00047
Pt2 -0.04957 -0.09714 0.05960
Pt3 0.00062 -0.00132 0.00033
Pt4 0.00010 -0.00020 -0.00094

F16 moved by -0.00047 -0.00057 0.01498
Be1 -0.00188 -0.00224 -0.00976
Be2 0.00196 0.00184 -0.00728
F1 -0.01061 0.01127 0.00517
F2 -0.00082 -0.00031 0.01353
F3 -0.00183 0.00134 0.00279
F4 0.00107 -0.00123 0.00228
F5 -0.00253 -0.00577 0.00303
F6 0.00073 0.00368 0.00246
F7 0.00137 0.00096 0.00315
F8 -0.00140 -0.00120 0.00329
F9 -0.00329 0.00101 0.00498
F10 0.00281 -0.00104 0.00503
F11 0.00022 -0.00061 -0.00025
F12 -0.00189 0.00316 0.00115
F13 0.00038 -0.00032 0.00085
F14 0.00066 -0.00074 0.00125
F15 -0.00156 -0.00212 0.00560
F16 0.12355 0.05433 -0.23068
F17 0.02592 0.00008 0.02427
F18 0.00074 -0.00406 -0.00091
F19 0.00052 0.00395 0.00830
F20 -0.03284 -0.00263 -0.04363
F21 -0.00220 0.00121 0.00508
F22 0.00273 -0.00084 0.00544
F23 -0.02686 -0.03581 0.03300
F24 0.00168 0.00075 0.00249
Cr1 0.00044 0.00020 -0.01099
Cr2 0.00036 0.00186 -0.00331
Cr3 -0.04457 0.02810 0.10207
Cr4 -0.00011 -0.00030 -0.01122
Pt1 -0.00077 -0.00109 -0.00303
Pt2 -0.03322 -0.05178 0.09725
Pt3 0.00084 -0.00132 -0.00522
Pt4 0.00039 -0.00034 -0.00647

F16 moved by 0.00047 0.00057 -0.01498
Be1 0.00281 -0.00469 0.01498
Be2 -0.00008 0.00065 0.00858
F1 0.01075 -0.00969 -0.00651
F2 0.00096 0.00066 -0.01362
F3 0.00115 -0.00165 -0.00417
F4 -0.00210 0.00184 -0.00430
F5 0.00140 0.00612 -0.00155
F6 -0.00298 -0.00112 0.00537
F7 -0.00165 -0.00227 -0.00310
F8 0.00157 0.00183 -0.00286
F9 0.00168 0.00046 -0.00446
F10 -0.00398 -0.00040 -0.00716
F11 -0.00034 -0.00095 -0.00149
F12 -0.00140 0.00171 -0.00050
F13 0.00091 0.00118 -0.00095
F14 0.00006 -0.00039 -0.00013
F15 0.00212 0.00190 -0.00664
F16 -0.09978 -0.02486 0.18362
F17 0.02792 0.00261 0.01469
F18 0.00200 -0.00249 -0.00860
F19 -0.00144 -0.00064 -0.00507
F20 -0.00776 -0.01148 0.01033
F21 0.00331 0.00130 -0.00563
F22 -0.00274 -0.00095 -0.00515
F23 -0.01361 -0.00906 0.02176
F24 0.00096 0.00170 -0.00321
Cr1 0.00138 -0.00043 0.01244
Cr2 0.00153 -0.00019 0.00523
Cr3 0.03862 -0.02725 -0.09642
Cr4 0.00009 0.00022 0.01362
Pt1 0.00142 -0.00118 0.00276
Pt2 0.03717 0.07909 -0.12598
Pt3 0.00035 -0.00126 0.00747
Pt4 -0.00033 -0.00030 0.00630

F17 moved by 0.01500 0.00001 0.00007
Be1 -0.00164 -0.00967 0.00716
Be2 0.02226 0.00795 0.01359
F1 -0.00038 0.00129 0.00090
F2 0.00107 -0.00094 0.00113
F3 -0.00111 0.00054 0.00118
F4 0.00024 -0.00042 0.00041
F5 -0.00133 -0.00051 0.00216
F6 -0.00021 0.00232 0.00569
F7 0.00054 0.00006 0.00150
F8 -0.00070 -0.00051 0.00170
F9 -0.00208 0.00081 0.00279
F10 0.00105 -0.00086 0.00189
F11 0.00006 -0.00070 -0.00058
F12 -0.00176 0.00279 0.00072
F13 0.00052 0.00008 0.00035
F14 0.00048 -0.00065 0.00085
F15 -0.00576 -0.00145 0.00354
F16 0.00712 0.01638 -0.02455
F17 -0.15640 -0.03587 -0.11585
F18 0.02420 0.01380 0.00862
F19 0.00015 0.00281 0.00281
F20 -0.01633 -0.00578 -0.00319
F21 -0.00077 0.00124 0.00230
F22 0.00163 -0.00068 0.00305
F23 -0.00775 -0.02418 0.01914
F24 -0.00298 -0.00141 -0.00383
Cr1 0.00076 -0.00009 -0.00493
Cr2 0.00074 0.00028 -0.00448
Cr3 -0.00363 0.00229 -0.00483
Cr4 0.00052 0.00093 -0.00441
Pt1 -0.00019 -0.00113 -0.00149
Pt2 0.14077 0.03294 0.09138
Pt3 0.00071 -0.00133 -0.00191
Pt4 0.00019 -0.00035 -0.00312

F17 moved by -0.01500 -0.00001 -0.00007
Be1 0.00272 0.00275 -0.00183
Be2 -0.02027 -0.00524 -0.01186
F1 0.00079 0.00003 -0.00231
F2 -0.00092 0.00126 -0.00184
F3 0.00042 -0.00084 -0.00255
F4 -0.00126 0.00102 -0.00241
F5 0.00022 0.00095 -0.00056
F6 -0.00209 0.00022 0.00231
F7 -0.00081 -0.00135 -0.00143
F8 0.00086 0.00112 -0.00125
F9 0.00049 0.00065 -0.00221
F10 -0.00220 -0.00058 -0.00398
F11 -0.00018 -0.00087 -0.00116
F12 -0.00153 0.00209 -0.00007
F13 0.00076 0.00078 -0.00045
F14 0.00023 -0.00048 0.00028
F15 0.00628 0.00123 -0.00421
F16 0.01596 0.02172 -0.02212
F17 0.20352 0.03593 0.14658
F18 -0.02197 -0.02091 -0.01874
F19 -0.00109 0.00048 0.00037
F20 -0.02387 -0.00803 -0.02916
F21 0.00187 0.00127 -0.00281
F22 -0.00159 -0.00106 -0.00273
F23 -0.03339 -0.02080 0.03560
F24 0.00545 0.00404 0.00321
Cr1 0.00105 -0.00014 0.00630
Cr2 0.00113 0.00138 0.00612
Cr3 0.00191 -0.00436 0.00550
Cr4 -0.00046 -0.00097 0.00673
Pt1 0.00082 -0.00113 0.00120
Pt2 -0.13323 -0.00860 -0.10789
Pt3 0.00048 -0.00126 0.00414
Pt4 -0.00011 -0.00031 0.00290

F17 moved by -0.00005 0.01500 -0.00012
Be1 0.00542 -0.01234 0.00944
Be2 0.01274 0.05553 0.05871
F1 -0.00033 0.00126 0.00037
F2 0.00099 -0.00084 0.00101
F3 -0.00086 0.00035 0.00066
F4 0.00007 -0.00021 0.00034
F5 -0.00119 -0.00046 0.00161
F6 -0.00061 0.00208 0.00538
F7 0.00033 -0.00015 0.00109
F8 -0.00048 -0.00023 0.00131
F9 -0.00175 0.00079 0.00218
F10 0.00067 -0.00083 0.00118
F11 0.00003 -0.00072 -0.00065
F12 -0.00174 0.00271 0.00062
F13 0.00055 0.00016 0.00026
F14 0.00045 -0.00062 0.00079
F15 -0.00091 -0.00447 0.00193
F16 0.00726 0.01692 -0.02476
F17 -0.00585 -0.10800 -0.07998
F18 0.01399 0.00243 0.00184
F19 -0.00113 0.00285 0.00219
F20 -0.01259 -0.01954 -0.00906
F21 -0.00045 0.00123 0.00168
F22 0.00123 -0.00073 0.00234
F23 -0.02635 -0.01383 0.02333
F24 -0.00762 0.03543 0.01384
Cr1 0.00067 -0.00002 -0.00362
Cr2 0.00053 0.00047 -0.00309
Cr3 -0.00155 0.00098 -0.00381
Cr4 0.00076 0.00032 -0.00295
Pt1 -0.00007 -0.00113 -0.00116
Pt2 0.01692 0.04229 0.00023
Pt3 0.00068 -0.00132 -0.00117
Pt4 0.00016 -0.00034 -0.00239

F17 moved by 0.00005 -0.01500 0.00012
Be1 -0.00467 0.00547 -0.00420
Be2 -0.01200 -0.05419 -0.06138
F1 0.00075 0.00005 -0.00184
F2 -0.00088 0.00118 -0.00176
F3 0.00020 -0.00066 -0.00207
F4 -0.00111 0.00083 -0.00240
F5 0.00010 0.00092 -0.00004
F6 -0.00171 0.00044 0.00257
F7 -0.00061 -0.00117 -0.00108
F8 0.00066 0.00087 -0.00089
F9 0.00020 0.00067 -0.00167
F10 -0.00187 -0.00060 -0.00336
F11 -0.00016 -0.00085 -0.00110
F12 -0.00155 0.00217 0.00001
F13 0.00074 0.00070 -0.00036
F14 0.00026 -0.00050 0.00033
F15 0.00146 0.00430 -0.00274
F16 0.01592 0.02129 -0.02173
F17 0.06157 0.11238 0.12428
F18 -0.01138 -0.00897 -0.01150
F19 0.00022 0.00042 0.00096
F20 -0.02784 0.00548 -0.02392
F21 0.00158 0.00127 -0.00227
F22 -0.00125 -0.00102 -0.00210
F23 -0.01457 -0.03157 0.03165
F24 0.01054 -0.03366 -0.01541
Cr1 0.00115 -0.00022 0.00516
Cr2 0.00134 0.00122 0.00489
Cr3 -0.00003 -0.00317 0.00465
Cr4 -0.00075 -0.00035 0.00545
Pt1 0.00071 -0.00113 0.00092
Pt2 -0.01745 -0.02000 -0.02514
Pt3 0.00050 -0.00127 0.00349
Pt4 -0.00009 -0.00032 0.00226

F17 moved by -0.00047 -0.00057 0.01498
Be1 0.00727 -0.01114 0.01853
Be2 0.01566 0.05360 0.09874
F1 -0.00145 0.00242 0.00281
F2 0.00197 -0.00188 0.00336
F3 -0.00215 0.00189 0.00290
F4 0.00131 -0.00152 0.00240
F5 -0.00220 -0.00161 0.00419
F6 0.00074 0.00365 0.00819
F7 0.00134 0.00101 0.00399
F8 -0.00210 -0.00191 0.00382
F9 -0.00390 0.00091 0.00632
F10 0.00331 -0.00105 0.00593
F11 0.00024 -0.00057 -0.00017
F12 -0.00193 0.00329 0.00128
F13 0.00035 -0.00041 0.00091
F14 0.00065 -0.00076 0.00125
F15 -0.00471 -0.00166 0.03952
F16 0.01275 0.01923 -0.01828
F17 -0.09751 -0.09509 -0.22351
F18 0.01822 0.00997 -0.00357
F19 -0.00102 0.00149 0.00099
F20 -0.00406 -0.00619 -0.00962
F21 -0.00258 0.00120 0.00584
F22 0.00390 -0.00041 0.00713
F23 -0.02080 -0.01274 0.00416
F24 -0.00426 0.01658 0.00072
Cr1 -0.00001 -0.00019 -0.01247
Cr2 0.00013 -0.00021 -0.01223
Cr3 -0.00256 0.00213 -0.01386
Cr4 0.00604 0.00481 -0.01345
Pt1 -0.00089 -0.00113 -0.00337
Pt2 0.07699 0.01805 0.10075
Pt3 0.00088 -0.00139 -0.00616
Pt4 0.00040 -0.00037 -0.00735

F17 moved by 0.00047 0.00057 -0.01498
Be1 -0.00631 0.00428 -0.01348
Be2 -0.01647 -0.05773 -0.10523
F1 0.00187 -0.00112 -0.00428
F2 -0.00185 0.00224 -0.00412
F3 0.00149 -0.00221 -0.00431
F4 -0.00235 0.00214 -0.00443
F5 0.00113 0.00207 -0.00262
F6 -0.00306 -0.00113 -0.00025
F7 -0.00161 -0.00233 -0.00399
F8 0.00230 0.00257 -0.00341
F9 0.00234 0.00055 -0.00583
F10 -0.00451 -0.00039 -0.00811
F11 -0.00036 -0.00099 -0.00158
F12 -0.00136 0.00159 -0.00064
F13 0.00094 0.00127 -0.00102
F14 0.00006 -0.00037 -0.00013
F15 0.00536 0.00137 -0.04197
F16 0.01062 0.01893 -0.02810
F17 0.14842 0.10344 0.26749
F18 -0.01564 -0.01674 -0.00585
F19 0.00010 0.00185 0.00229
F20 -0.03598 -0.00761 -0.02334
F21 0.00372 0.00129 -0.00643
F22 -0.00392 -0.00135 -0.00690
F23 -0.01996 -0.03273 0.05064
F24 0.00687 -0.01416 -0.00123
Cr1 0.00183 -0.00004 0.01401
Cr2 0.00174 0.00189 0.01404
Cr3 0.00092 -0.00428 0.01470
Cr4 -0.00617 -0.00500 0.01595
Pt1 0.00154 -0.00113 0.00313
Pt2 -0.07167 0.00527 -0.12102
Pt3 0.00030 -0.00119 0.00848
Pt4 -0.00034 -0.00028 0.00723

F18 moved by 0.01500 0.00001 0.00007
Be1 0.03662 0.03227 0.00171
Be2 0.13967 0.02709 0.00245
F1 0.00025 0.00061 -0.00079
F2 0.00006 0.00017 -0.00042
F3 -0.00135 -0.00056 0.00225
F4 -0.00044 0.00033 -0.00121
F5 -0.00052 0.00025 0.00073
F6 -0.00116 0.00121 0.00377
F7 -0.00011 -0.00072 -0.00020
F8 0.00071 0.00093 -0.00028
F9 -0.00072 0.00072 0.00013
F10 -0.00066 -0.00070 -0.00114
F11 -0.00007 -0.00079 -0.00089
F12 -0.00164 0.00242 0.00029
F13 0.00065 0.00045 -0.00007
F14 0.00035 -0.00056 0.00054
F15 0.02435 0.01242 -0.01707
F16 0.01211 0.01923 -0.02387
F17 0.05013 0.01440 0.03795
F18 -0.28562 -0.10212 -0.00864
F19 -0.00088 0.00983 0.00811
F20 -0.01961 -0.00717 -0.01591
F21 0.00056 0.00131 -0.00036
F22 -0.00008 -0.00089 -0.00001
F23 -0.02256 -0.01567 0.02254
F24 0.07803 0.00169 -0.00010
Cr1 0.00181 -0.00037 0.00099
Cr2 0.00099 0.00088 0.00117
Cr3 -0.00105 -0.00092 0.00047
Cr4 -0.00572 -0.00251 0.00214
Pt1 0.00035 -0.00113 -0.00005
Pt2 -0.00505 0.00952 -0.01594
Pt3 0.00056 -0.00129 0.00130
Pt4 0.00003 -0.00032 0.00008

F18 moved by -0.01500 -0.00001 -0.00007
Be1 -0.03691 -0.04227 0.00363
Be2 -0.12075 -0.02092 -0.00074
F1 0.00017 0.00070 -0.00067
F2 0.00006 0.00018 -0.00033
F3 0.00072 0.00022 -0.00356
F4 -0.00060 0.00030 -0.00084
F5 -0.00056 0.00021 0.00084
F6 -0.00116 0.00131 0.00420
F7 -0.00017 -0.00059 0.00021
F8 -0.00051 -0.00028 0.00068
F9 -0.00084 0.00073 0.00039
F10 -0.00053 -0.00074 -0.00102
F11 -0.00005 -0.00078 -0.00085
F12 -0.00165 0.00246 0.00034
F13 0.00064 0.00041 -0.00003
F14 0.00036 -0.00057 0.00057
F15 -0.02343 -0.01221 0.01546
F16 0.01108 0.01896 -0.02268
F17 0.00400 -0.01149 0.00160
F18 0.27179 0.09507 -0.00141
F19 0.00018 -0.00631 -0.00473
F20 -0.02100 -0.00677 -0.01720
F21 0.00057 0.00120 -0.00022
F22 0.00008 -0.00086 0.00026
F23 -0.01803 -0.02943 0.03206
F24 -0.07559 -0.00059 -0.00052
Cr1 0.00004 0.00013 0.00052
Cr2 0.00087 0.00080 0.00061
Cr3 -0.00055 -0.00126 0.00035
Cr4 0.00553 0.00237 0.00039
Pt1 0.00029 -0.00113 -0.00019
Pt2 0.00527 0.01277 -0.00820
Pt3 0.00062 -0.00130 0.00100
Pt4 0.00004 -0.00033 -0.00022

F18 moved by -0.00005 0.01500 -0.00012
Be1 0.04860 0.09891 0.00041
Be2 0.01069 0.03152 0.00042
F1 0.00018 0.00068 -0.00063
F2 0.00013 0.00009 -0.00028
F3 -0.00034 -0.00112 -0.00298
F4 -0.00044 0.00020 -0.00029
F5 -0.00058 0.00018 0.00081
F6 -0.00110 0.00139 0.00425
F7 0.00049 -0.00015 0.00039
F8 0.00038 0.00066 0.00016
F9 -0.00087 0.00074 0.00043
F10 -0.00045 -0.00076 -0.00093
F11 -0.00005 -0.00078 -0.00085
F12 -0.00165 0.00246 0.00035
F13 0.00064 0.00041 -0.00003
F14 0.00036 -0.00057 0.00058
F15 0.01570 0.00624 -0.01446
F16 0.01214 0.01973 -0.02402
F17 0.04405 0.00699 0.03364
F18 -0.09233 -0.20456 0.00314
F19 0.00708 0.03131 0.01913
F20 -0.01934 -0.00681 -0.01528
F21 0.00054 0.00121 -0.00015
F22 0.00011 -0.00086 0.00032
F23 -0.01349 0.01102 0.00418
F24 -0.00051 0.00446 -0.00161
Cr1 0.00042 0.00087 0.00028
Cr2 0.00087 0.00074 0.00054
Cr3 -0.00102 -0.00059 -0.00002
Cr4 -0.00477 -0.00678 0.00149
Pt1 0.00029 -0.00113 -0.00022
Pt2 -0.00641 0.00591 -0.00974
Pt3 0.00062 -0.00130 0.00095
Pt4 0.00004 -0.00033 -0.00027

F18 moved by 0.00005 -0.01500 0.00012
Be1 -0.05472 -0.11671 0.00516
Be2 -0.00925 -0.02906 0.00098
F1 0.00023 0.00063 -0.00082
F2 -0.00002 0.00026 -0.00047
F3 -0.00031 0.00076 0.00166
F4 -0.00061 0.00043 -0.00173
F5 -0.00050 0.00028 0.00076
F6 -0.00122 0.00113 0.00372
F7 -0.00079 -0.00118 -0.00038
F8 -0.00019 -0.00002 0.00025
F9 -0.00070 0.00072 0.00010
F10 -0.00074 -0.00068 -0.00123
F11 -0.00007 -0.00079 -0.00090
F12 -0.00164 0.00241 0.00029
F13 0.00065 0.00045 -0.00008
F14 0.00035 -0.00056 0.00054
F15 -0.01504 -0.00658 0.01333
F16 0.01101 0.01843 -0.02247
F17 0.00986 -0.00456 0.00552
F18 0.10283 0.21004 -0.01326
F19 -0.00831 -0.02849 -0.01652
F20 -0.02128 -0.00714 -0.01785
F21 0.00059 0.00130 -0.00042
F22 -0.00011 -0.00089 -0.00006
F23 -0.02756 -0.05708 0.05138
F24 0.00305 -0.00182 0.00087
Cr1 0.00140 -0.00112 0.00120
Cr2 0.00099 0.00094 0.00122
Cr3 -0.00056 -0.00160 0.00083
Cr4 0.00484 0.00675 0.00104
Pt1 0.00035 -0.00113 -0.00003
Pt2 0.00685 0.01646 -0.01441
Pt3 0.00057 -0.00129 0.00135
Pt4 0.00002 -0.00032 0.00013

F18 moved by -0.00047 -0.00057 0.01498
Be1 -0.00496 -0.01250 0.03360
Be2 -0.00037 0.00033 0.03250
F1 -0.00092 0.00184 0.00151
F2 0.00118 -0.00097 0.00190
F3 0.00023 -0.00093 0.01387
F4 0.00028 -0.00051 -0.00003
F5 -0.00161 -0.00092 0.00306
F6 -0.00001 0.00268 0.00666
F7 0.00071 0.00007 0.00185
F8 -0.00077 -0.00061 0.00209
F9 -0.00274 0.00084 0.00408
F10 0.00185 -0.00086 0.00358
F11 0.00012 -0.00065 -0.00045
F12 -0.00182 0.00297 0.00091
F13 0.00046 -0.00009 0.00055
F14 0.00054 -0.00069 0.00099
F15 -0.01321 -0.00817 0.00319
F16 0.00921 0.01873 -0.01945
F17 0.03925 0.00743 0.02023
F18 0.01087 0.01468 -0.07768
F19 0.00478 0.01298 0.00342
F20 -0.01813 -0.00734 -0.01294
F21 -0.00156 0.00133 0.00366
F22 0.00246 -0.00059 0.00455
F23 -0.02556 -0.04181 0.03258
F24 -0.00060 0.00009 -0.01389
Cr1 0.00230 -0.00136 -0.00822
Cr2 0.00038 0.00033 -0.00741
Cr3 -0.00044 -0.00092 -0.00801
Cr4 -0.00235 0.00323 -0.00433
Pt1 -0.00043 -0.00113 -0.00215
Pt2 -0.00010 0.01422 -0.01244
Pt3 0.00070 -0.00136 -0.00344
Pt4 0.00027 -0.00034 -0.00464

F18 moved by 0.00047 0.00057 -0.01498
Be1 0.00639 0.00671 -0.02858
Be2 0.00080 0.00209 -0.03108
F1 0.00133 -0.00054 -0.00296
F2 -0.00106 0.00132 -0.00265
F3 -0.00099 0.00070 -0.01592
F4 -0.00131 0.00112 -0.00199
F5 0.00052 0.00138 -0.00148
F6 -0.00231 -0.00015 0.00132
F7 -0.00098 -0.00137 -0.00182
F8 0.00095 0.00124 -0.00167
F9 0.00118 0.00062 -0.00355
F10 -0.00304 -0.00058 -0.00575
F11 -0.00024 -0.00091 -0.00130
F12 -0.00147 0.00191 -0.00027
F13 0.00083 0.00095 -0.00066
F14 0.00018 -0.00044 0.00013
F15 0.01405 0.00813 -0.00430
F16 0.01396 0.01945 -0.02707
F17 0.01469 -0.00476 0.01878
F18 -0.00729 -0.02231 0.06894
F19 -0.00572 -0.00981 -0.00017
F20 -0.02250 -0.00660 -0.02019
F21 0.00269 0.00118 -0.00423
F22 -0.00246 -0.00116 -0.00430
F23 -0.01527 -0.00401 0.02230
F24 0.00312 0.00247 0.01308
Cr1 -0.00051 0.00115 0.00972
Cr2 0.00148 0.00135 0.00918
Cr3 -0.00115 -0.00127 0.00883
Cr4 0.00234 -0.00336 0.00673
Pt1 0.00107 -0.00113 0.00190
Pt2 0.00041 0.00818 -0.01150
Pt3 0.00049 -0.00123 0.00574
Pt4 -0.00020 -0.00031 0.00449

F19 moved by 0.01500 0.00001 0.00007
Be1 0.03174 -0.02210 -0.02681
Be2 -0.00649 0.00351 0.00147
F1 -0.00007 0.00095 -0.00017
F2 0.00033 -0.00011 0.00020
F3 -0.00398 0.00082 -0.00396
F4 0.01313 -0.00082 -0.00049
F5 -0.00081 -0.00006 0.00136
F6 -0.00087 0.00160 0.00462
F7 0.00345 0.00607 0.00686
F8 -0.00261 -0.00145 -0.00217
F9 -0.00127 0.00075 0.00121
F10 0.00001 -0.00066 -0.00019
F11 0.00000 -0.00073 -0.00068
F12 -0.00170 0.00259 0.00043
F13 0.00061 0.00031 0.00009
F14 0.00042 -0.00059 0.00068
F15 0.01745 0.00603 -0.00314
F16 0.01098 0.01871 -0.02230
F17 0.02753 0.00060 0.01898
F18 0.00076 0.00451 0.00076
F19 -0.12713 -0.01422 -0.02589
F20 -0.01984 -0.00708 -0.01576
F21 0.00026 0.00136 0.00039
F22 0.00060 -0.00080 0.00122
F23 -0.02467 -0.02402 0.03420
F24 0.01876 -0.01327 -0.01483
Cr1 -0.00201 -0.00282 0.00391
Cr2 0.00081 0.00073 -0.00118
Cr3 -0.00070 -0.00108 -0.00171
Cr4 0.06332 0.03157 0.05784
Pt1 0.00008 -0.00111 -0.00067
Pt2 0.00110 0.01262 -0.01335
Pt3 0.00076 -0.00148 -0.00003
Pt4 0.00008 -0.00035 -0.00122

F19 moved by -0.01500 -0.00001 -0.00007
Be1 -0.02986 0.01508 0.03183
Be2 0.00843 -0.00099 -0.00019
F1 0.00047 0.00033 -0.00128
F2 -0.00021 0.00049 -0.00097
F3 0.00332 -0.00115 0.00265
F4 -0.01414 0.00160 -0.00195
F5 -0.00024 0.00051 0.00022
F6 -0.00144 0.00092 0.00332
F7 -0.00373 -0.00746 -0.00698
F8 0.00283 0.00211 0.00268
F9 -0.00033 0.00073 -0.00072
F10 -0.00122 -0.00079 -0.00204
F11 -0.00013 -0.00084 -0.00108
F12 -0.00159 0.00228 0.00020
F13 0.00069 0.00056 -0.00020
F14 0.00029 -0.00054 0.00044
F15 -0.01701 -0.00675 0.00206
F16 0.01222 0.01946 -0.02425
F17 0.02626 0.00195 0.02012
F18 0.00181 -0.01116 -0.01035
F19 0.12708 0.01974 0.03279
F20 -0.02078 -0.00686 -0.01741
F21 0.00090 0.00113 -0.00101
F22 -0.00062 -0.00098 -0.00096
F23 -0.01617 -0.02142 0.02044
F24 -0.01639 0.01608 0.01456
Cr1 0.00389 0.00256 -0.00229
Cr2 0.00107 0.00097 0.00299
Cr3 -0.00089 -0.00110 0.00259
Cr4 -0.06470 -0.03358 -0.05871
Pt1 0.00057 -0.00115 0.00043
Pt2 -0.00078 0.00968 -0.01072
Pt3 0.00043 -0.00109 0.00233
Pt4 -0.00003 -0.00029 0.00113

F19 moved by -0.00005 0.01500 -0.00012
Be1 -0.01299 0.04442 0.05199
Be2 -0.00398 -0.01070 0.01058
F1 -0.00049 0.00139 0.00066
F2 0.00075 -0.00053 0.00103
F3 -0.00195 0.01711 0.00066
F4 -0.00064 -0.00335 -0.00751
F5 -0.00120 -0.00048 0.00222
F6 -0.00045 0.00211 0.00552
F7 0.00811 0.00352 0.00778
F8 -0.00211 -0.00306 0.00051
F9 -0.00200 0.00080 0.00262
F10 0.00057 -0.00042 0.00114
F11 0.00007 -0.00068 -0.00051
F12 -0.00177 0.00278 0.00069
F13 0.00054 0.00012 0.00031
F14 0.00049 -0.00063 0.00084
F15 0.00944 0.01187 -0.00865
F16 0.01037 0.01873 -0.02109
F17 0.02806 0.00249 0.01946
F18 0.00944 0.02686 0.00834
F19 -0.01525 -0.12981 -0.11771
F20 -0.01909 -0.00725 -0.01449
F21 -0.00053 0.00126 0.00169
F22 0.00150 -0.00069 0.00283
F23 -0.02113 -0.02821 0.03091
F24 -0.01234 0.00865 0.00900
Cr1 0.00014 -0.00374 0.00219
Cr2 0.00064 0.00057 -0.00423
Cr3 -0.00061 -0.00106 -0.00485
Cr4 0.02512 0.03814 0.03927
Pt1 -0.00020 -0.00113 -0.00143
Pt2 0.00056 0.01277 -0.01546
Pt3 0.00078 -0.00144 -0.00172
Pt4 0.00016 -0.00037 -0.00290

F19 moved by 0.00005 -0.01500 0.00012
Be1 0.01315 -0.05008 -0.04318
Be2 0.00578 0.01319 -0.00922
F1 0.00091 -0.00008 -0.00212
F2 -0.00064 0.00089 -0.00179
F3 0.00128 -0.01752 -0.00250
F4 -0.00041 0.00397 0.00554
F5 0.00012 0.00095 -0.00066
F6 -0.00187 0.00041 0.00245
F7 -0.00848 -0.00481 -0.00784
F8 0.00233 0.00371 -0.00001
F9 0.00044 0.00066 -0.00211
F10 -0.00177 -0.00102 -0.00332
F11 -0.00020 -0.00088 -0.00124
F12 -0.00152 0.00209 -0.00005
F13 0.00076 0.00075 -0.00042
F14 0.00022 -0.00049 0.00028
F15 -0.00903 -0.01217 0.00757
F16 0.01282 0.01946 -0.02546
F17 0.02575 0.00007 0.01964
F18 -0.00645 -0.03286 -0.01719
F19 0.01616 0.13202 0.11860
F20 -0.02155 -0.00670 -0.01866
F21 0.00167 0.00124 -0.00228
F22 -0.00151 -0.00106 -0.00259
F23 -0.01965 -0.01727 0.02367
F24 0.01491 -0.00638 -0.00962
Cr1 0.00164 0.00359 -0.00065
Cr2 0.00123 0.00112 0.00603
Cr3 -0.00098 -0.00113 0.00570
Cr4 -0.02604 -0.03862 -0.03824
Pt1 0.00085 -0.00113 0.00119
Pt2 -0.00023 0.00952 -0.00862
Pt3 0.00040 -0.00114 0.00404
Pt4 -0.00010 -0.00028 0.00277

F19 moved by -0.00047 -0.00057 0.01498
Be1 -0.01994 0.04518 0.10539
Be2 -0.00470 -0.00946 0.01895
F1 -0.00180 0.00278 0.00327
F2 0.00206 -0.00187 0.00369
F3 -0.00308 0.00398 -0.00008
F4 0.00233 -0.00597 0.00038
F5 -0.00244 -0.00183 0.00493
F6 0.00088 0.00371 0.00839
F7 0.01190 0.01072 0.00746
F8 -0.00037 -0.00120 0.01330
F9 -0.00429 0.00092 0.00707
F10 0.00336 -0.00074 0.00600
F11 0.00030 -0.00055 -0.00004
F12 -0.00198 0.00340 0.00150
F13 0.00032 -0.00049 0.00101
F14 0.00071 -0.00078 0.00135
F15 0.00593 0.00676 -0.02659
F16 0.00791 0.01765 -0.01686
F17 0.02803 0.00184 0.01893
F18 0.00747 0.01321 -0.00284
F19 -0.02079 -0.11502 -0.24604
F20 -0.01688 -0.00784 -0.01067
F21 -0.00255 0.00103 0.00581
F22 0.00433 -0.00035 0.00795
F23 -0.02101 -0.02513 0.06594
F24 -0.01552 0.01703 0.00281
Cr1 0.00123 0.00119 -0.00595
Cr2 0.00008 0.00006 -0.01389
Cr3 -0.00029 -0.00099 -0.01477
Cr4 0.03562 0.02717 0.09663
Pt1 -0.00106 -0.00119 -0.00385
Pt2 0.00287 0.01861 -0.02423
Pt3 0.00092 -0.00139 -0.00706
Pt4 0.00043 -0.00042 -0.00823

F19 moved by 0.00047 0.00057 -0.01498
Be1 0.01851 -0.04548 -0.09159
Be2 0.00660 0.01196 -0.01737
F1 0.00223 -0.00147 -0.00472
F2 -0.00194 0.00222 -0.00445
F3 0.00243 -0.00431 -0.00123
F4 -0.00335 0.00668 -0.00232
F5 0.00135 0.00229 -0.00337
F6 -0.00320 -0.00119 -0.00042
F7 -0.01242 -0.01222 -0.00750
F8 0.00051 0.00183 -0.01346
F9 0.00274 0.00054 -0.00656
F10 -0.00454 -0.00070 -0.00814
F11 -0.00042 -0.00101 -0.00171
F12 -0.00131 0.00148 -0.00086
F13 0.00097 0.00135 -0.00112
F14 0.00000 -0.00035 -0.00023
F15 -0.00528 -0.00681 0.02565
F16 0.01526 0.02051 -0.02967
F17 0.02572 0.00066 0.02006
F18 -0.00473 -0.01972 -0.00686
F19 0.02629 0.11448 0.24473
F20 -0.02376 -0.00611 -0.02248
F21 0.00367 0.00148 -0.00637
F22 -0.00433 -0.00139 -0.00771
F23 -0.01974 -0.02020 -0.00988
F24 0.01804 -0.01447 -0.00369
Cr1 0.00059 -0.00141 0.00728
Cr2 0.00178 0.00162 0.01568
Cr3 -0.00130 -0.00120 0.01561
Cr4 -0.03953 -0.03040 -0.09877
Pt1 0.00170 -0.00106 0.00360
Pt2 -0.00245 0.00382 0.00014
Pt3 0.00027 -0.00120 0.00937
Pt4 -0.00036 -0.00023 0.00809

F20 moved by 0.01500 0.00001 0.00007
Be1 0.00067 -0.00419 -0.00196
Be2 0.00106 -0.00196 -0.00768
F1 -0.00269 0.00227 -0.00147
F2 0.00709 -0.00955 0.00903
F3 -0.00128 0.00079 0.00149
F4 0.00048 -0.00066 0.00105
F5 -0.00547 -0.00121 -0.00228
F6 0.01465 0.00409 0.00584
F7 0.00079 0.00034 0.00199
F8 -0.00087 -0.00066 0.00215
F9 -0.00224 0.00071 0.00318
F10 0.00155 -0.00092 0.00277
F11 0.00012 -0.00067 -0.00048
F12 -0.00179 0.00289 0.00083
F13 0.00047 -0.00005 0.00045
F14 0.00054 -0.00069 0.00103
F15 -0.00112 -0.00147 0.00426
F16 0.03037 0.01437 -0.03551
F17 0.03048 0.00890 0.03556
F18 0.00204 -0.00230 -0.00251
F19 0.00000 0.00291 0.00512
F20 -0.20445 -0.00290 -0.16121
F21 -0.00117 0.00123 0.00308
F22 0.00201 -0.00082 0.00365
F23 -0.02376 -0.02569 0.02786
F24 0.00103 0.00182 0.00135
Cr1 0.00059 0.00006 -0.00661
Cr2 -0.00129 0.00302 -0.00011
Cr3 0.04122 -0.02348 0.05589
Cr4 0.00029 0.00010 -0.00661
Pt1 -0.00040 -0.00114 -0.00195
Pt2 0.10998 0.03632 0.06844
Pt3 0.00073 -0.00132 -0.00285
Pt4 0.00035 -0.00018 -0.00412

F20 moved by -0.01500 -0.00001 -0.00007
Be1 0.00022 -0.00267 0.00719
Be2 0.00083 0.00453 0.00919
F1 0.00306 -0.00090 -0.00016
F2 -0.00693 0.00976 -0.00962
F3 0.00062 -0.00112 -0.00290
F4 -0.00152 0.00128 -0.00309
F5 0.00433 0.00162 0.00367
F6 -0.01679 -0.00140 0.00253
F7 -0.00108 -0.00166 -0.00198
F8 0.00106 0.00130 -0.00174
F9 0.00070 0.00075 -0.00268
F10 -0.00275 -0.00052 -0.00495
F11 -0.00025 -0.00089 -0.00127
F12 -0.00149 0.00199 -0.00020
F13 0.00082 0.00091 -0.00057
F14 0.00017 -0.00044 0.00008
F15 0.00171 0.00128 -0.00539
F16 -0.00688 0.02349 -0.01097
F17 0.02297 -0.00669 0.00271
F18 0.00067 -0.00430 -0.00704
F19 -0.00092 0.00038 -0.00194
F20 0.16877 -0.00671 0.13228
F21 0.00230 0.00128 -0.00367
F22 -0.00202 -0.00092 -0.00342
F23 -0.01689 -0.01968 0.02713
F24 0.00162 0.00059 -0.00210
Cr1 0.00123 -0.00029 0.00817
Cr2 0.00302 -0.00131 0.00200
Cr3 -0.04123 0.01966 -0.05238
Cr4 -0.00032 -0.00020 0.00914
Pt1 0.00104 -0.00112 0.00171
Pt2 -0.11627 -0.01626 -0.09919
Pt3 0.00045 -0.00127 0.00517
Pt4 -0.00028 -0.00047 0.00400

F20 moved by -0.00005 0.01500 -0.00012
Be1 0.00052 -0.00386 0.00405
Be2 0.00057 0.00027 0.00157
F1 0.00156 -0.00166 0.00092
F2 -0.00561 0.00097 -0.00532
F3 -0.00016 -0.00033 -0.00110
F4 -0.00070 0.00049 -0.00141
F5 -0.00025 0.01741 0.00003
F6 -0.00041 -0.00118 0.00974
F7 -0.00032 -0.00085 -0.00035
F8 0.00026 0.00049 -0.00015
F9 -0.00051 0.00076 -0.00013
F10 -0.00099 -0.00068 -0.00179
F11 -0.00011 -0.00080 -0.00095
F12 -0.00162 0.00236 0.00023
F13 0.00069 0.00053 -0.00013
F14 0.00032 -0.00053 0.00041
F15 0.00044 0.00017 -0.00108
F16 0.00321 0.02290 -0.01874
F17 0.02785 -0.01131 0.01965
F18 0.00117 -0.00314 -0.00517
F19 -0.00058 0.00135 0.00066
F20 -0.01749 -0.10762 0.01058
F21 0.00088 0.00126 -0.00091
F22 -0.00016 -0.00059 -0.00029
F23 -0.02506 -0.02466 0.02462
F24 0.00127 0.00141 -0.00082
Cr1 0.00096 -0.00016 0.00211
Cr2 0.00171 -0.00286 -0.00232
Cr3 -0.03298 0.05282 -0.05099
Cr4 0.00005 0.00005 0.00267
Pt1 0.00049 -0.00112 0.00023
Pt2 0.04448 0.05984 0.01127
Pt3 0.00057 -0.00131 0.00189
Pt4 -0.00006 -0.00043 0.00068

F20 moved by 0.00005 -0.01500 0.00012
Be1 0.00038 -0.00304 0.00117
Be2 0.00131 0.00220 -0.00021
F1 -0.00116 0.00295 -0.00244
F2 0.00572 -0.00058 0.00458
F3 -0.00051 0.00002 -0.00029
F4 -0.00033 0.00013 -0.00062
F5 -0.00085 -0.01691 0.00206
F6 -0.00189 0.00367 -0.00177
F7 0.00004 -0.00046 0.00038
F8 -0.00008 0.00014 0.00057
F9 -0.00107 0.00069 0.00068
F10 -0.00019 -0.00076 -0.00036
F11 -0.00002 -0.00076 -0.00079
F12 -0.00167 0.00252 0.00041
F13 0.00060 0.00033 0.00002
F14 0.00039 -0.00060 0.00070
F15 0.00013 -0.00038 0.00002
F16 0.02020 0.01525 -0.02789
F17 0.02582 0.01388 0.01933
F18 0.00157 -0.00343 -0.00435
F19 -0.00034 0.00195 0.00254
F20 -0.02484 0.09294 -0.04632
F21 0.00024 0.00125 0.00034
F22 0.00017 -0.00115 0.00058
F23 -0.01577 -0.02084 0.03017
F24 0.00137 0.00103 0.00008
Cr1 0.00085 -0.00007 -0.00063
Cr2 0.00021 0.00457 0.00401
Cr3 0.03290 -0.05516 0.05403
Cr4 -0.00007 -0.00014 -0.00023
Pt1 0.00015 -0.00114 -0.00048
Pt2 -0.04406 -0.03660 -0.03514
Pt3 0.00061 -0.00129 0.00040
Pt4 0.00013 -0.00022 -0.00085

F20 moved by -0.00047 -0.00057 0.01498
Be1 0.00075 -0.00444 -0.00517
Be2 0.00089 -0.00176 -0.01192
F1 0.00092 0.00135 0.01252
F2 0.01082 -0.00962 0.00584
F3 -0.00184 0.00135 0.00278
F4 0.00107 -0.00123 0.00228
F5 -0.00264 -0.00230 0.00139
F6 0.00270 0.00610 0.00413
F7 0.00135 0.00094 0.00316
F8 -0.00142 -0.00122 0.00329
F9 -0.00316 0.00099 0.00486
F10 0.00281 -0.00103 0.00503
F11 0.00022 -0.00061 -0.00025
F12 -0.00189 0.00316 0.00115
F13 0.00038 -0.00031 0.00090
F14 0.00064 -0.00073 0.00121
F15 -0.00171 -0.00227 0.00647
F16 0.02017 0.02253 -0.04972
F17 0.03940 0.00892 0.02649
F18 0.00197 -0.00202 -0.00112
F19 0.00033 0.00376 0.00756
F20 -0.15997 0.02543 -0.21916
F21 -0.00220 0.00121 0.00508
F22 0.00294 -0.00084 0.00555
F23 -0.01735 -0.02332 0.03274
F24 0.00106 0.00192 0.00251
Cr1 0.00042 0.00017 -0.01098
Cr2 0.00186 -0.00042 -0.00332
Cr3 0.04031 -0.04061 0.10441
Cr4 0.00027 0.00002 -0.01126
Pt1 -0.00075 -0.00108 -0.00304
Pt2 0.06048 0.01765 0.08797
Pt3 0.00083 -0.00133 -0.00522
Pt4 0.00032 -0.00038 -0.00646

F20 moved by 0.00047 0.00057 -0.01498
Be1 0.00013 -0.00245 0.01029
Be2 0.00102 0.00429 0.01329
F1 -0.00052 -0.00002 -0.01336
F2 -0.01038 0.00972 -0.00646
F3 0.00116 -0.00165 -0.00417
F4 -0.00210 0.00183 -0.00429
F5 0.00152 0.00271 0.00006
F6 -0.00493 -0.00344 0.00372
F7 -0.00162 -0.00224 -0.00311
F8 0.00160 0.00185 -0.00286
F9 0.00155 0.00047 -0.00433
F10 -0.00398 -0.00040 -0.00716
F11 -0.00034 -0.00095 -0.00149
F12 -0.00140 0.00172 -0.00050
F13 0.00091 0.00116 -0.00100
F14 0.00007 -0.00039 -0.00009
F15 0.00227 0.00205 -0.00751
F16 0.00303 0.01572 0.00301
F17 0.01386 -0.00659 0.01244
F18 0.00075 -0.00457 -0.00839
F19 -0.00124 -0.00044 -0.00432
F20 0.11999 -0.03462 0.18441
F21 0.00331 0.00130 -0.00562
F22 -0.00295 -0.00095 -0.00526
F23 -0.02361 -0.02211 0.02194
F24 0.00159 0.00050 -0.00323
Cr1 0.00140 -0.00041 0.01242
Cr2 0.00000 0.00214 0.00525
Cr3 -0.03750 0.03494 -0.09854
Cr4 -0.00030 -0.00010 0.01364
Pt1 0.00139 -0.00119 0.00276
Pt2 -0.06477 0.00367 -0.11568
Pt3 0.00036 -0.00126 0.00747
Pt4 -0.00027 -0.00026 0.00629

F21 moved by 0.01500 0.00001 0.00007
Be1 0.00063 -0.00352 0.00817
Be2 0.00090 0.00147 0.00632
F1 0.00111 -0.00033 -0.00270
F2 -0.00080 0.00103 -0.00217
F3 0.00561 -0.00814 -0.00931
F4 -0.00295 0.00174 -0.00086
F5 0.00037 0.00125 -0.00096
F6 -0.00192 0.00036 0.00208
F7 -0.00324 -0.00132 0.00272
F8 0.01075 0.00341 -0.00210
F9 0.00247 0.00036 -0.00545
F10 0.02584 -0.00815 0.01234
F11 -0.00062 -0.00304 0.00262
F12 0.01080 0.00500 0.00534
F13 0.00612 0.01283 -0.00382
F14 0.00234 0.00133 0.00067
F15 0.00139 0.00087 -0.00390
F16 0.01301 0.01942 -0.02596
F17 0.02559 0.00023 0.01631
F18 0.00138 -0.00333 -0.00688
F19 -0.00075 0.00052 -0.00156
F20 -0.02203 -0.00668 -0.01936
F21 -0.11892 -0.00449 0.08425
F22 0.00249 -0.00195 0.00198
F23 -0.02014 -0.02110 0.02423
F24 0.00133 0.00121 -0.00210
Cr1 0.03190 -0.01164 -0.03913
Cr2 0.00004 -0.00066 0.00775
Cr3 -0.00094 -0.00103 0.00716
Cr4 -0.00196 0.00136 0.00298
Pt1 -0.00397 -0.00811 -0.00800
Pt2 0.00100 0.01001 -0.00674
Pt3 0.04218 0.02212 -0.04339
Pt4 -0.00902 -0.00104 -0.00083

F21 moved by -0.01500 -0.00001 -0.00007
Be1 0.00028 -0.00337 -0.00288
Be2 0.00099 0.00102 -0.00486
F1 -0.00068 0.00163 0.00123
F2 0.00091 -0.00067 0.00140
F3 -0.00627 0.00789 0.00797
F4 0.00194 -0.00114 -0.00128
F5 -0.00145 -0.00078 0.00251
F6 -0.00041 0.00215 0.00587
F7 0.00296 -0.00003 -0.00281
F8 -0.01067 -0.00288 0.00283
F9 -0.00398 0.00109 0.00588
F10 -0.02710 0.00721 -0.01421
F11 0.00044 0.00150 -0.00419
F12 -0.01424 -0.00028 -0.00512
F13 -0.00477 -0.01183 0.00367
F14 -0.00160 -0.00241 0.00044
F15 -0.00081 -0.00107 0.00279
F16 0.01018 0.01876 -0.02060
F17 0.02818 0.00230 0.02273
F18 0.00136 -0.00325 -0.00267
F19 -0.00017 0.00276 0.00472
F20 -0.01862 -0.00726 -0.01381
F21 0.11945 0.00448 -0.08434
F22 -0.00248 0.00019 -0.00170
F23 -0.02064 -0.02432 0.03059
F24 0.00131 0.00121 0.00134
Cr1 -0.03111 0.01228 0.04275
Cr2 0.00181 0.00233 -0.00590
Cr3 -0.00065 -0.00116 -0.00627
Cr4 0.00204 -0.00146 -0.00043
Pt1 0.00459 0.00602 0.00758
Pt2 -0.00064 0.01233 -0.01732
Pt3 -0.03920 -0.02361 0.04314
Pt4 0.00904 0.00036 0.00065

F21 moved by -0.00005 0.01500 -0.00012
Be1 0.00050 -0.00330 0.00281
Be2 0.00087 0.00127 0.00087
F1 0.00023 0.00062 -0.00083
F2 0.00005 0.00019 -0.00042
F3 -0.00462 -0.00063 0.00390
F4 0.00097 -0.00137 -0.00318
F5 -0.00050 0.00027 0.00076
F6 -0.00115 0.00128 0.00394
F7 0.00004 0.00952 0.00507
F8 0.00162 -0.00082 -0.00611
F9 -0.00050 0.00046 -0.00031
F10 -0.00647 0.00498 0.00242
F11 0.00169 0.01093 0.00211
F12 -0.00145 0.00097 0.00693
F13 0.00181 0.00443 -0.00029
F14 0.00154 -0.00014 0.00114
F15 0.00045 0.00028 -0.00088
F16 0.01163 0.01910 -0.02334
F17 0.02686 0.00124 0.01944
F18 0.00142 -0.00333 -0.00472
F19 -0.00035 0.00165 0.00134
F20 -0.02036 -0.00697 -0.01665
F21 -0.00425 -0.10854 -0.02081
F22 0.00113 -0.00105 0.00118
F23 -0.02039 -0.02268 0.02732
F24 0.00131 0.00118 -0.00048
Cr1 -0.02542 0.04662 0.04319
Cr2 0.00069 0.00041 0.00113
Cr3 -0.00080 -0.00106 0.00061
Cr4 -0.00021 -0.00406 0.00457
Pt1 0.00157 -0.01328 -0.00746
Pt2 0.00020 0.01113 -0.01191
Pt3 0.03525 0.05024 -0.02955
Pt4 -0.00339 0.00045 -0.00210

F21 moved by 0.00005 -0.01500 0.00012
Be1 0.00041 -0.00359 0.00243
Be2 0.00102 0.00122 0.00054
F1 0.00018 0.00069 -0.00062
F2 0.00007 0.00016 -0.00033
F3 0.00397 0.00027 -0.00532
F4 -0.00201 0.00202 0.00112
F5 -0.00058 0.00018 0.00082
F6 -0.00117 0.00124 0.00403
F7 -0.00030 -0.01072 -0.00471
F8 -0.00148 0.00148 0.00656
F9 -0.00107 0.00099 0.00083
F10 0.00511 -0.00637 -0.00453
F11 -0.00174 -0.01277 -0.00432
F12 -0.00178 0.00394 -0.00626
F13 -0.00055 -0.00362 0.00020
F14 -0.00087 -0.00099 -0.00005
F15 0.00013 -0.00048 -0.00019
F16 0.01155 0.01908 -0.02319
F17 0.02692 0.00130 0.01963
F18 0.00132 -0.00325 -0.00481
F19 -0.00056 0.00166 0.00186
F20 -0.02027 -0.00698 -0.01649
F21 0.00499 0.11133 0.02039
F22 -0.00114 -0.00071 -0.00093
F23 -0.02039 -0.02276 0.02754
F24 0.00133 0.00125 -0.00027
Cr1 0.02650 -0.04725 -0.04036
Cr2 0.00117 0.00127 0.00063
Cr3 -0.00079 -0.00113 0.00021
Cr4 0.00012 0.00398 -0.00215
Pt1 -0.00074 0.01104 0.00721
Pt2 0.00015 0.01121 -0.01220
Pt3 -0.03302 -0.05264 0.03047
Pt4 0.00350 -0.00107 0.00198

F21 moved by -0.00047 -0.00057 0.01498
Be1 -0.00002 -0.00341 -0.00837
Be2 0.00119 0.00067 -0.01046
F1 -0.00158 0.00259 0.00308
F2 0.00178 -0.00153 0.00319
F3 -0.01261 0.01112 0.00757
F4 -0.00025 -0.00048 0.00769
F5 -0.00233 -0.00175 0.00426
F6 0.00041 0.00312 0.00778
F7 0.00242 0.00417 0.00028
F8 -0.00516 -0.00564 0.00216
F9 -0.00665 0.00147 0.01064
F10 -0.01689 0.00381 -0.03397
F11 -0.00288 0.00445 -0.00170
F12 0.00174 0.00807 0.00227
F13 -0.00567 -0.01554 0.00603
F14 -0.00050 -0.00113 0.00056
F15 -0.00166 -0.00198 0.00603
F16 0.00878 0.01842 -0.01795
F17 0.02945 0.00334 0.02592
F18 0.00129 -0.00312 -0.00076
F19 0.00021 0.00371 0.00788
F20 -0.01692 -0.00755 -0.01106
F21 0.09009 -0.01856 -0.15340
F22 -0.00295 0.00113 -0.00153
F23 -0.02087 -0.02593 0.03376
F24 0.00136 0.00128 0.00319
Cr1 -0.02919 0.02124 0.10012
Cr2 0.00229 0.00306 -0.01252
Cr3 -0.00052 -0.00115 -0.01293
Cr4 -0.00030 0.00060 -0.00492
Pt1 -0.00057 0.00713 -0.00216
Pt2 -0.00146 0.01349 -0.02259
Pt3 -0.02356 -0.02301 0.06511
Pt4 0.01153 -0.00210 -0.00352

F21 moved by 0.00047 0.00057 -0.01498
Be1 0.00093 -0.00346 0.01363
Be2 0.00069 0.00182 0.01189
F1 0.00200 -0.00129 -0.00454
F2 -0.00166 0.00188 -0.00395
F3 0.01169 -0.01120 -0.00887
F4 -0.00079 0.00109 -0.00941
F5 0.00124 0.00221 -0.00269
F6 -0.00272 -0.00059 0.00018
F7 -0.00267 -0.00547 -0.00038
F8 0.00525 0.00620 -0.00180
F9 0.00513 -0.00003 -0.01020
F10 0.01589 -0.00541 0.03186
F11 0.00283 -0.00615 0.00008
F12 -0.00514 -0.00323 -0.00153
F13 0.00701 0.01660 -0.00626
F14 0.00119 -0.00001 0.00056
F15 0.00224 0.00179 -0.00714
F16 0.01441 0.01976 -0.02860
F17 0.02432 -0.00080 0.01314
F18 0.00146 -0.00346 -0.00878
F19 -0.00113 -0.00043 -0.00472
F20 -0.02372 -0.00639 -0.02209
F21 -0.08749 0.01592 0.14925
F22 0.00299 -0.00289 0.00185
F23 -0.01990 -0.01950 0.02108
F24 0.00129 0.00115 -0.00394
Cr1 0.02666 -0.01824 -0.09240
Cr2 -0.00045 -0.00140 0.01433
Cr3 -0.00107 -0.00104 0.01378
Cr4 0.00030 -0.00071 0.00760
Pt1 0.00150 -0.00930 0.00197
Pt2 0.00182 0.00884 -0.00150
Pt3 0.02742 0.02230 -0.06602
Pt4 -0.01152 0.00144 0.00334

F22 moved by 0.01500 0.00001 0.00007
Be1 0.00021 -0.00359 -0.00434
Be2 0.00115 0.00101 -0.00634
F1 -0.00484 0.00129 -0.00321
F2 0.02471 0.00007 -0.00534
F3 -0.00118 0.00065 0.00189
F4 0.00087 -0.00115 0.00135
F5 -0.00388 -0.00135 0.00178
F6 0.00727 0.01212 0.01410
F7 0.00093 0.00057 0.00211
F8 -0.00093 -0.00065 0.00211
F9 0.02541 0.00626 -0.01560
F10 0.00983 0.00155 0.01254
F11 -0.00228 -0.00055 -0.00289
F12 0.00105 -0.00346 -0.00095
F13 0.00085 0.00537 -0.00521
F14 0.00347 -0.00084 -0.00361
F15 -0.00104 -0.00157 0.00404
F16 0.01014 0.01864 -0.02057
F17 0.02850 0.00257 0.02358
F18 0.00128 -0.00316 -0.00228
F19 0.00014 0.00320 0.00605
F20 -0.01830 -0.00711 -0.01354
F21 0.00308 0.00239 -0.00316
F22 -0.13397 -0.04495 -0.10412
F23 -0.02070 -0.02470 0.03143
F24 0.00131 0.00126 0.00183
Cr1 -0.00230 0.00376 -0.00656
Cr2 0.06106 0.03818 0.06367
Cr3 -0.00169 -0.00350 -0.00089
Cr4 0.00024 -0.00039 -0.00745
Pt1 0.00211 -0.00218 0.00769
Pt2 -0.00083 0.01250 -0.01862
Pt3 -0.01073 -0.01172 -0.00251
Pt4 0.01903 -0.00052 0.05268

F22 moved by -0.01500 -0.00001 -0.00007
Be1 0.00069 -0.00329 0.00956
Be2 0.00073 0.00148 0.00773
F1 0.00533 0.00002 0.00192
F2 -0.02438 0.00059 0.00391
F3 0.00051 -0.00096 -0.00328
F4 -0.00190 0.00177 -0.00338
F5 0.00288 0.00185 0.00001
F6 -0.00966 -0.00975 -0.00629
F7 -0.00121 -0.00188 -0.00208
F8 0.00111 0.00128 -0.00169
F9 -0.02716 -0.00524 0.01616
F10 -0.01092 -0.00297 -0.01465
F11 0.00215 -0.00099 0.00114
F12 -0.00432 0.00829 0.00157
F13 0.00040 -0.00444 0.00496
F14 -0.00282 -0.00022 0.00488
F15 0.00161 0.00136 -0.00511
F16 0.01303 0.01954 -0.02595
F17 0.02529 -0.00002 0.01551
F18 0.00146 -0.00342 -0.00725
F19 -0.00106 0.00010 -0.00285
F20 -0.02233 -0.00684 -0.01959
F21 -0.00193 0.00014 0.00256
F22 0.13565 0.04665 0.10677
F23 -0.02008 -0.02074 0.02344
F24 0.00133 0.00117 -0.00257
Cr1 0.00411 -0.00398 0.00803
Cr2 -0.06205 -0.03928 -0.06591
Cr3 0.00026 0.00135 0.00161
Cr4 -0.00026 0.00030 0.00990
Pt1 -0.00149 -0.00006 -0.00795
Pt2 0.00117 0.00985 -0.00551
Pt3 0.01163 0.00904 0.00511
Pt4 -0.01777 -0.00070 -0.05102

F22 moved by -0.00005 0.01500 -0.00012
Be1 0.00043 -0.00346 0.00196
Be2 0.00097 0.00122 0.00004
F1 -0.00023 0.02232 0.00024
F2 0.00263 -0.00293 -0.00879
F3 -0.00050 0.00001 -0.00054
F4 -0.00053 0.00037 -0.00082
F5 -0.00202 -0.00281 -0.00167
F6 0.00571 0.00314 0.01017
F7 -0.00004 -0.00058 0.00028
F8 0.00000 0.00020 0.00052
F9 0.00698 0.00625 -0.00461
F10 -0.00287 -0.00020 -0.00436
F11 0.00006 -0.00072 -0.00057
F12 -0.00187 0.00323 0.00091
F13 -0.00182 0.00170 -0.00237
F14 -0.00042 -0.00182 0.00415
F15 0.00015 -0.00025 -0.00009
F16 0.01147 0.01909 -0.02330
F17 0.02705 0.00139 0.01993
F18 0.00136 -0.00327 -0.00453
F19 -0.00040 0.00180 0.00203
F20 -0.02030 -0.00669 -0.01659
F21 -0.00056 0.00108 0.00173
F22 -0.04332 -0.10756 -0.01538
F23 -0.02043 -0.02290 0.02781
F24 0.00132 0.00122 -0.00016
Cr1 0.00187 -0.00131 -0.00044
Cr2 0.04818 0.06212 0.05044
Cr3 -0.00131 -0.00586 0.00510
Cr4 -0.00006 0.00003 0.00034
Pt1 0.00087 -0.00112 -0.00340
Pt2 0.00008 0.01123 -0.01268
Pt3 0.00284 -0.00698 0.00665
Pt4 -0.01528 0.03206 -0.03229

F22 moved by 0.00005 -0.01500 0.00012
Be1 0.00048 -0.00342 0.00332
Be2 0.00092 0.00127 0.00141
F1 0.00059 -0.02099 -0.00228
F2 -0.00255 0.00321 0.00805
F3 -0.00016 -0.00033 -0.00088
F4 -0.00051 0.00026 -0.00123
F5 0.00097 0.00325 0.00333
F6 -0.00804 -0.00057 -0.00224
F7 -0.00024 -0.00074 -0.00028
F8 0.00019 0.00044 -0.00011
F9 -0.00877 -0.00484 0.00526
F10 0.00159 -0.00127 0.00207
F11 -0.00014 -0.00085 -0.00114
F12 -0.00144 0.00168 -0.00026
F13 0.00315 -0.00090 0.00254
F14 0.00116 0.00068 -0.00299
F15 0.00043 0.00006 -0.00102
F16 0.01173 0.01909 -0.02326
F17 0.02673 0.00114 0.01912
F18 0.00138 -0.00331 -0.00502
F19 -0.00052 0.00148 0.00113
F20 -0.02034 -0.00726 -0.01658
F21 0.00165 0.00141 -0.00226
F22 0.04536 0.10593 0.01761
F23 -0.02035 -0.02253 0.02702
F24 0.00132 0.00121 -0.00060
Cr1 -0.00001 0.00104 0.00200
Cr2 -0.04834 -0.06072 -0.05078
Cr3 -0.00036 0.00370 -0.00417
Cr4 0.00004 -0.00011 0.00220
Pt1 -0.00026 -0.00109 0.00295
Pt2 0.00027 0.01110 -0.01139
Pt3 -0.00162 0.00458 -0.00428
Pt4 0.01570 -0.03261 0.03246

F22 moved by -0.00047 -0.00057 0.01498
Be1 0.00002 -0.00370 -0.00964
Be2 0.00131 0.00084 -0.01170
F1 -0.00088 0.00129 -0.00010
F2 -0.00258 -0.00642 0.00268
F3 -0.00190 0.00138 0.00384
F4 0.00180 -0.00208 0.00311
F5 0.00189 0.00060 0.02065
F6 0.01023 0.01227 0.01031
F7 0.00174 0.00145 0.00372
F8 -0.00173 -0.00141 0.00369
F9 0.01132 -0.00365 -0.03129
F10 0.01296 0.00253 0.02018
F11 -0.00297 -0.00040 -0.00320
F12 0.00189 -0.00497 -0.00156
F13 0.00202 0.00551 -0.00396
F14 -0.00389 0.00166 -0.00184
F15 -0.00206 -0.00269 0.00753
F16 0.00897 0.01800 -0.01812
F17 0.02971 0.00353 0.02662
F18 0.00122 -0.00307 -0.00040
F19 0.00059 0.00439 0.00944
F20 -0.01683 -0.00737 -0.01111
F21 0.00241 0.00226 -0.00192
F22 -0.09875 -0.01165 -0.20764
F23 -0.02092 -0.02622 0.03447
F24 0.00131 0.00129 0.00350
Cr1 -0.00364 0.00496 -0.01252
Cr2 0.03851 0.02621 0.08748
Cr3 0.00105 0.00164 -0.00751
Cr4 0.00037 -0.00055 -0.01409
Pt1 0.00372 -0.00291 0.01871
Pt2 -0.00167 0.01373 -0.02374
Pt3 -0.00133 -0.01479 -0.01127
Pt4 0.02610 -0.01169 0.11536

F22 moved by 0.00047 0.00057 -0.01498
Be1 0.00087 -0.00318 0.01476
Be2 0.00058 0.00164 0.01298
F1 0.00130 0.00013 -0.00123
F2 0.00280 0.00683 -0.00330
F3 0.00123 -0.00168 -0.00520
F4 -0.00282 0.00267 -0.00511
F5 -0.00310 -0.00018 -0.02010
F6 -0.01268 -0.00989 -0.00233
F7 -0.00199 -0.00274 -0.00367
F8 0.00189 0.00204 -0.00323
F9 -0.01262 0.00520 0.03138
F10 -0.01386 -0.00385 -0.02192
F11 0.00276 -0.00112 0.00141
F12 -0.00508 0.00967 0.00214
F13 -0.00068 -0.00439 0.00364
F14 0.00444 -0.00270 0.00280
F15 0.00261 0.00246 -0.00853
F16 0.01416 0.02017 -0.02833
F17 0.02411 -0.00096 0.01252
F18 0.00152 -0.00351 -0.00909
F19 -0.00150 -0.00106 -0.00618
F20 -0.02374 -0.00659 -0.02195
F21 -0.00121 0.00025 0.00124
F22 0.09830 0.01444 0.20522
F23 -0.01987 -0.01925 0.02046
F24 0.00133 0.00114 -0.00421
Cr1 0.00536 -0.00510 0.01390
Cr2 -0.04028 -0.02720 -0.08846
Cr3 -0.00265 -0.00383 0.00802
Cr4 -0.00038 0.00046 0.01642
Pt1 -0.00297 0.00063 -0.01815
Pt2 0.00200 0.00864 -0.00049
Pt3 0.00261 0.01187 0.01375
Pt4 -0.02243 0.00900 -0.10950

F23 moved by 0.01500 0.00001 0.00007
Be1 0.03801 -0.02494 0.04633
Be2 -0.00379 0.00504 0.00316
F1 0.00044 0.00048 -0.00093
F2 0.00008 0.00017 -0.00077
F3 -0.00018 -0.00032 -0.00111
F4 -0.00068 0.00049 -0.00111
F5 -0.00047 0.00043 0.00079
F6 -0.00128 0.00112 0.00334
F7 -0.00033 -0.00088 -0.00032
F8 0.00023 0.00047 -0.00003
F9 -0.00056 0.00071 -0.00019
F10 -0.00088 -0.00070 -0.00161
F11 -0.00008 -0.00080 -0.00093
F12 -0.00162 0.00238 0.00025
F13 0.00067 0.00049 -0.00012
F14 0.00033 -0.00055 0.00051
F15 0.00077 -0.00052 -0.00087
F16 0.00368 0.02564 -0.02976
F17 0.03988 -0.00482 0.01926
F18 -0.00097 0.00359 -0.00968
F19 -0.00466 0.00091 0.00107
F20 -0.02375 -0.01160 -0.01368
F21 0.00080 0.00125 -0.00075
F22 -0.00030 -0.00091 -0.00039
F23 -0.14641 -0.04958 0.02810
F24 0.02403 -0.01297 0.01191
Cr1 0.00085 -0.00004 0.00171
Cr2 0.00136 0.00088 0.00184
Cr3 -0.00351 -0.00031 0.00178
Cr4 0.00028 -0.00008 0.00215
Pt1 0.00041 -0.00113 0.00012
Pt2 0.07707 0.06772 -0.06260
Pt3 0.00058 -0.00129 0.00170
Pt4 0.00000 -0.00033 0.00047

F23 moved by -0.01500 -0.00001 -0.00007
Be1 -0.03607 0.01835 -0.04166
Be2 0.00574 -0.00261 -0.00171
F1 -0.00002 0.00084 -0.00053
F2 0.00003 0.00018 0.00003
F3 -0.00048 0.00001 -0.00030
F4 -0.00036 0.00013 -0.00094
F5 -0.00062 0.00003 0.00078
F6 -0.00104 0.00139 0.00463
F7 0.00006 -0.00044 0.00034
F8 -0.00005 0.00017 0.00046
F9 -0.00100 0.00075 0.00071
F10 -0.00031 -0.00074 -0.00056
F11 -0.00004 -0.00077 -0.00082
F12 -0.00167 0.00250 0.00039
F13 0.00062 0.00037 0.00002
F14 0.00038 -0.00058 0.00061
F15 -0.00019 0.00034 -0.00024
F16 0.01954 0.01231 -0.01653
F17 0.01429 0.00691 0.01993
F18 0.00357 -0.01022 0.00022
F19 0.00377 0.00240 0.00233
F20 -0.01687 -0.00231 -0.01943
F21 0.00033 0.00126 0.00017
F22 0.00029 -0.00084 0.00064
F23 0.10505 0.00613 0.02542
F24 -0.02180 0.01595 -0.01326
Cr1 0.00097 -0.00020 -0.00020
Cr2 0.00051 0.00081 -0.00008
Cr3 0.00193 -0.00188 -0.00098
Cr4 -0.00035 -0.00004 0.00032
Pt1 0.00023 -0.00113 -0.00037
Pt2 -0.07712 -0.04745 0.04032
Pt3 0.00061 -0.00130 0.00061
Pt4 0.00007 -0.00033 -0.00062

F23 moved by -0.00005 0.01500 -0.00012
Be1 -0.01676 0.04111 -0.04787
Be2 -0.00454 -0.01149 -0.00659
F1 0.00151 -0.00083 -0.00272
F2 -0.00077 0.00106 -0.00239
F3 0.00051 -0.00100 -0.00297
F4 -0.00145 0.00116 -0.00307
F5 0.00051 0.00145 -0.00092
F6 -0.00220 0.00001 0.00208
F7 -0.00107 -0.00162 -0.00179
F8 0.00090 0.00114 -0.00154
F9 0.00082 0.00064 -0.00285
F10 -0.00264 -0.00053 -0.00474
F11 -0.00021 -0.00089 -0.00123
F12 -0.00150 0.00200 -0.00017
F13 0.00080 0.00087 -0.00055
F14 0.00020 -0.00046 0.00020
F15 0.00146 0.00152 -0.00171
F16 0.02107 0.01479 -0.03625
F17 0.02529 0.01023 0.02998
F18 0.00844 0.03123 -0.02264
F19 -0.00174 -0.00387 -0.00124
F20 -0.02331 -0.00883 -0.01745
F21 0.00221 0.00127 -0.00348
F22 -0.00198 -0.00110 -0.00346
F23 -0.04631 -0.19008 0.18730
F24 -0.01073 0.00754 -0.00877
Cr1 0.00114 -0.00033 0.00783
Cr2 0.00148 0.00110 0.00736
Cr3 -0.00345 0.00175 0.00697
Cr4 0.00087 0.00068 0.00805
Pt1 0.00095 -0.00113 0.00155
Pt2 0.05022 0.10416 -0.08583
Pt3 0.00045 -0.00125 0.00492
Pt4 -0.00016 -0.00031 0.00369

F23 moved by 0.00005 -0.01500 0.00012
Be1 0.01659 -0.04716 0.05001
Be2 0.00635 0.01399 0.00804
F1 -0.00112 0.00217 0.00130
F2 0.00090 -0.00072 0.00166
F3 -0.00119 0.00070 0.00158
F4 0.00042 -0.00056 0.00106
F5 -0.00161 -0.00102 0.00253
F6 -0.00010 0.00254 0.00590
F7 0.00081 0.00033 0.00184
F8 -0.00073 -0.00051 0.00199
F9 -0.00241 0.00082 0.00341
F10 0.00148 -0.00091 0.00263
F11 0.00009 -0.00067 -0.00051
F12 -0.00179 0.00288 0.00082
F13 0.00049 -0.00001 0.00045
F14 0.00051 -0.00067 0.00092
F15 -0.00087 -0.00170 0.00061
F16 0.00161 0.02340 -0.00968
F17 0.02871 -0.00777 0.00901
F18 -0.00552 -0.03697 0.01224
F19 0.00091 0.00719 0.00483
F20 -0.01732 -0.00506 -0.01580
F21 -0.00110 0.00123 0.00295
F22 0.00201 -0.00065 0.00377
F23 0.00981 0.14702 -0.13398
F24 0.01334 -0.00531 0.00793
Cr1 0.00067 0.00010 -0.00641
Cr2 0.00038 0.00059 -0.00569
Cr3 0.00194 -0.00407 -0.00623
Cr4 -0.00095 -0.00083 -0.00568
Pt1 -0.00031 -0.00113 -0.00182
Pt2 -0.05298 -0.08558 0.06656
Pt3 0.00074 -0.00134 -0.00267
Pt4 0.00023 -0.00035 -0.00388

F23 moved by -0.00047 -0.00057 0.01498
Be1 0.03249 -0.05055 0.10956
Be2 0.00660 0.01296 0.01683
F1 -0.00180 0.00279 0.00301
F2 0.00178 -0.00161 0.00340
F3 -0.00219 0.00171 0.00297
F4 0.00146 -0.00180 0.00265
F5 -0.00247 -0.00191 0.00454
F6 0.00065 0.00355 0.00828
F7 0.00221 0.00181 0.00385
F8 -0.00149 -0.00135 0.00420
F9 -0.00403 0.00090 0.00658
F10 0.00348 -0.00108 0.00622
F11 0.00025 -0.00057 -0.00015
F12 -0.00194 0.00332 0.00133
F13 0.00034 -0.00045 0.00094
F14 0.00066 -0.00076 0.00128
F15 0.00007 -0.00021 -0.00133
F16 -0.00017 0.00667 -0.01769
F17 0.01839 -0.00317 -0.00456
F18 -0.00357 -0.02814 0.00016
F19 0.00632 0.00581 0.03939
F20 -0.01979 -0.00956 -0.01125
F21 -0.00270 0.00119 0.00608
F22 0.00404 -0.00041 0.00741
F23 -0.00905 0.14233 -0.22970
F24 0.01457 -0.01152 0.00105
Cr1 0.00061 0.00071 -0.01299
Cr2 -0.00013 0.00026 -0.01278
Cr3 0.00271 -0.00305 -0.01394
Cr4 -0.00569 -0.00541 -0.01358
Pt1 -0.00094 -0.00114 -0.00350
Pt2 -0.04196 -0.05961 0.10555
Pt3 0.00088 -0.00138 -0.00644
Pt4 0.00042 -0.00037 -0.00764

F23 moved by 0.00047 0.00057 -0.01498
Be1 -0.03580 0.05033 -0.11391
Be2 -0.00474 -0.01046 -0.01563
F1 0.00222 -0.00149 -0.00447
F2 -0.00167 0.00197 -0.00416
F3 0.00153 -0.00203 -0.00437
F4 -0.00251 0.00244 -0.00468
F5 0.00139 0.00236 -0.00297
F6 -0.00297 -0.00103 -0.00034
F7 -0.00250 -0.00315 -0.00385
F8 0.00168 0.00199 -0.00380
F9 0.00248 0.00055 -0.00609
F10 -0.00468 -0.00036 -0.00840
F11 -0.00037 -0.00099 -0.00160
F12 -0.00135 0.00155 -0.00069
F13 0.00095 0.00131 -0.00106
F14 0.00005 -0.00036 -0.00016
F15 0.00047 -0.00004 0.00034
F16 0.02290 0.03098 -0.02872
F17 0.03529 0.00591 0.04352
F18 0.00633 0.02198 -0.00966
F19 -0.00745 -0.00255 -0.03740
F20 -0.02091 -0.00453 -0.02174
F21 0.00384 0.00131 -0.00667
F22 -0.00406 -0.00136 -0.00718
F23 -0.02358 -0.18905 0.29026
F24 -0.01193 0.01396 -0.00158
Cr1 0.00120 -0.00096 0.01453
Cr2 0.00200 0.00144 0.01460
Cr3 -0.00424 0.00081 0.01478
Cr4 0.00577 0.00542 0.01607
Pt1 0.00158 -0.00112 0.00327
Pt2 0.03912 0.07663 -0.12486
Pt3 0.00031 -0.00121 0.00877
Pt4 -0.00035 -0.00028 0.00752

F24 moved by 0.01500 0.00001 0.00007
Be1 0.14409 -0.03356 -0.00378
Be2 0.03528 -0.03344 0.00236
F1 0.00020 0.00067 -0.00072
F2 0.00005 0.00018 -0.00038
F3 -0.00017 -0.00034 -0.00087
F4 -0.00102 0.00094 0.00091
F5 -0.00054 0.00023 0.00078
F6 -0.00117 0.00126 0.00400
F7 -0.00054 -0.00103 -0.00016
F8 -0.00010 0.00030 -0.00003
F9 -0.00078 0.00073 0.00026
F10 -0.00054 -0.00076 -0.00105
F11 -0.00006 -0.00078 -0.00087
F12 -0.00164 0.00244 0.00031
F13 0.00065 0.00043 -0.00005
F14 0.00035 -0.00056 0.00056
F15 -0.00430 -0.00711 0.00598
F16 0.01107 0.01863 -0.02292
F17 0.02277 -0.00792 0.01341
F18 0.07806 -0.00417 -0.00443
F19 0.01723 -0.01220 -0.01539
F20 -0.02060 -0.00703 -0.01684
F21 0.00057 0.00124 -0.00024
F22 0.00000 -0.00087 0.00013
F23 0.00268 -0.03483 0.04121
F24 -0.29370 0.10217 0.00485
Cr1 0.00000 -0.00005 0.00033
Cr2 0.00092 0.00084 0.00088
Cr3 -0.00072 -0.00117 0.00050
Cr4 0.00622 0.00340 0.00338
Pt1 0.00032 -0.00113 -0.00013
Pt2 0.00476 0.01511 -0.01340
Pt3 0.00061 -0.00130 0.00114
Pt4 0.00003 -0.00032 -0.00008

F24 moved by -0.01500 -0.00001 -0.00007
Be1 -0.12584 0.02285 0.00819
Be2 -0.03454 0.03897 -0.00117
F1 0.00021 0.00064 -0.00073
F2 0.00007 0.00017 -0.00037
F3 -0.00051 0.00003 -0.00055
F4 0.00001 -0.00032 -0.00289
F5 -0.00054 0.00022 0.00079
F6 -0.00115 0.00126 0.00397
F7 0.00025 -0.00029 0.00018
F8 0.00028 0.00034 0.00044
F9 -0.00079 0.00073 0.00026
F10 -0.00065 -0.00068 -0.00111
F11 -0.00006 -0.00078 -0.00087
F12 -0.00164 0.00244 0.00033
F13 0.00065 0.00043 -0.00006
F14 0.00036 -0.00056 0.00056
F15 0.00497 0.00663 -0.00684
F16 0.01209 0.01953 -0.02360
F17 0.03117 0.01019 0.02547
F18 -0.07556 -0.00109 -0.00524
F19 -0.01794 0.01513 0.01811
F20 -0.02003 -0.00692 -0.01631
F21 0.00056 0.00126 -0.00034
F22 0.00000 -0.00088 0.00013
F23 -0.04314 -0.01106 0.01416
F24 0.27934 -0.09904 -0.00454
Cr1 0.00179 -0.00017 0.00118
Cr2 0.00094 0.00085 0.00089
Cr3 -0.00087 -0.00102 0.00031
Cr4 -0.00608 -0.00344 -0.00091
Pt1 0.00032 -0.00113 -0.00013
Pt2 -0.00429 0.00733 -0.01073
Pt3 0.00057 -0.00129 0.00115
Pt4 0.00003 -0.00033 -0.00007

F24 moved by -0.00005 0.01500 -0.00012
Be1 -0.00962 0.02838 0.00234
Be2 -0.05386 0.11924 -0.00654
F1 0.00020 0.00066 -0.00070
F2 0.00009 0.00014 -0.00035
F3 -0.00027 -0.00027 -0.00131
F4 -0.00016 -0.00012 0.00066
F5 -0.00055 0.00021 0.00078
F6 -0.00114 0.00130 0.00405
F7 0.00020 -0.00035 -0.00005
F8 0.00059 0.00069 0.00021
F9 -0.00080 0.00073 0.00030
F10 -0.00051 -0.00078 -0.00104
F11 -0.00006 -0.00078 -0.00087
F12 -0.00165 0.00244 0.00033
F13 0.00064 0.00042 -0.00005
F14 0.00036 -0.00056 0.00056
F15 -0.00029 0.02959 -0.02095
F16 0.01189 0.01959 -0.02374
F17 0.02397 0.03615 0.03650
F18 0.00221 -0.00024 -0.00570
F19 -0.01504 0.00928 0.01716
F20 -0.01971 -0.00677 -0.01584
F21 0.00058 0.00122 -0.00025
F22 0.00002 -0.00087 0.00017
F23 -0.03490 -0.01625 0.01444
F24 0.10689 -0.21833 0.00824
Cr1 0.00063 0.00101 0.00075
Cr2 0.00092 0.00081 0.00083
Cr3 -0.00093 -0.00088 0.00022
Cr4 -0.00601 -0.00783 -0.00030
Pt1 0.00032 -0.00113 -0.00014
Pt2 -0.00463 0.00491 -0.01098
Pt3 0.00060 -0.00129 0.00111
Pt4 0.00004 -0.00033 -0.00012

F24 moved by 0.00005 -0.01500 0.00012
Be1 0.01009 -0.03523 0.00293
Be2 0.04862 -0.10548 0.00707
F1 0.00021 0.00065 -0.00075
F2 0.00003 0.00021 -0.00041
F3 -0.00039 -0.00006 -0.00008
F4 -0.00088 0.00076 -0.00266
F5 -0.00053 0.00025 0.00079
F6 -0.00118 0.00122 0.00392
F7 -0.00048 -0.00096 0.00006
F8 -0.00039 -0.00004 0.00019
F9 -0.00076 0.00073 0.00022
F10 -0.00068 -0.00066 -0.00113
F11 -0.00006 -0.00078 -0.00087
F12 -0.00164 0.00243 0.00031
F13 0.00065 0.00044 -0.00006
F14 0.00035 -0.00056 0.00055
F15 0.00073 -0.02932 0.01925
F16 0.01129 0.01859 -0.02280
F17 0.02955 -0.03302 0.00324
F18 0.00043 -0.00654 -0.00385
F19 0.01432 -0.00584 -0.01409
F20 -0.02091 -0.00718 -0.01728
F21 0.00055 0.00129 -0.00032
F22 -0.00002 -0.00088 0.00009
F23 -0.00573 -0.02901 0.04049
F24 -0.09634 0.20831 -0.00814
Cr1 0.00119 -0.00124 0.00075
Cr2 0.00094 0.00087 0.00095
Cr3 -0.00067 -0.00131 0.00060
Cr4 0.00590 0.00769 0.00284
Pt1 0.00033 -0.00113 -0.00010
Pt2 0.00489 0.01742 -0.01319
Pt3 0.00058 -0.00130 0.00120
Pt4 0.00003 -0.00033 -0.00003

F24 moved by -0.00047 -0.00057 0.01498
Be1 -0.01101 -0.00310 0.03748
Be2 0.00586 -0.00984 0.03403
F1 -0.00080 0.00171 0.00127
F2 0.00105 -0.00084 0.00167
F3 -0.00131 0.00074 0.00037
F4 0.00135 0.00029 0.00727
F5 -0.00149 -0.00079 0.00288
F6 -0.00013 0.00245 0.00612
F7 0.00053 0.00015 0.00166
F8 -0.00070 -0.00034 0.00191
F9 -0.00253 0.00082 0.00367
F10 0.00174 -0.00103 0.00289
F11 0.00010 -0.00067 -0.00049
F12 -0.00180 0.00292 0.00085
F13 0.00048 -0.00005 0.00049
F14 0.00052 -0.00067 0.00095
F15 0.00317 -0.01645 0.00432
F16 0.01029 0.01895 -0.02046
F17 0.02357 0.01491 0.02047
F18 -0.00083 -0.00478 -0.01825
F19 -0.01500 0.01096 0.00465
F20 -0.01862 -0.00740 -0.01368
F21 -0.00117 0.00118 0.00322
F22 0.00218 -0.00062 0.00406
F23 -0.00789 -0.03094 0.02888
F24 0.01167 0.01435 -0.06503
Cr1 -0.00073 0.00124 -0.00695
Cr2 0.00051 0.00047 -0.00653
Cr3 -0.00051 -0.00110 -0.00724
Cr4 0.00237 -0.00265 -0.00483
Pt1 -0.00036 -0.00113 -0.00194
Pt2 -0.00152 0.01297 -0.01691
Pt3 0.00079 -0.00134 -0.00294
Pt4 0.00024 -0.00035 -0.00415

F24 moved by 0.00047 0.00057 -0.01498
Be1 0.01051 -0.00371 -0.03190
Be2 -0.00347 0.01122 -0.03224
F1 0.00122 -0.00041 -0.00272
F2 -0.00094 0.00120 -0.00242
F3 0.00064 -0.00105 -0.00176
F4 -0.00244 0.00029 -0.00961
F5 0.00041 0.00125 -0.00130
F6 -0.00219 0.00007 0.00184
F7 -0.00080 -0.00146 -0.00163
F8 0.00088 0.00097 -0.00149
F9 0.00097 0.00064 -0.00315
F10 -0.00293 -0.00040 -0.00506
F11 -0.00022 -0.00089 -0.00125
F12 -0.00148 0.00196 -0.00021
F13 0.00081 0.00091 -0.00059
F14 0.00019 -0.00045 0.00017
F15 -0.00266 0.01659 -0.00545
F16 0.01289 0.01923 -0.02608
F17 0.03017 -0.01223 0.01851
F18 0.00349 -0.00194 0.00875
F19 0.01437 -0.00786 -0.00149
F20 -0.02202 -0.00654 -0.01946
F21 0.00230 0.00133 -0.00380
F22 -0.00218 -0.00113 -0.00380
F23 -0.03270 -0.01462 0.02595
F24 -0.00837 -0.01085 0.06402
Cr1 0.00257 -0.00150 0.00846
Cr2 0.00135 0.00122 0.00830
Cr3 -0.00107 -0.00110 0.00806
Cr4 -0.00241 0.00259 0.00725
Pt1 0.00100 -0.00113 0.00169
Pt2 0.00188 0.00937 -0.00715
Pt3 0.00040 -0.00125 0.00524
Pt4 -0.00017 -0.00031 0.00400

Cr1 moved by 0.01500 0.00001 0.00007
Be1 0.00235 -0.00280 0.00226
Be2 -0.00142 0.00192 0.00340
F1 0.00038 0.00050 -0.00096
F2 -0.00012 0.00040 -0.00070
F3 0.03812 -0.01372 -0.04160
F4 0.04376 -0.01853 0.04592
F5 -0.00044 0.00033 0.00036
F6 -0.00145 0.00089 0.00357
F7 0.04594 0.05043 -0.00892
F8 0.04653 0.04884 0.01231
F9 -0.00178 0.00100 0.00174
F10 0.05936 -0.04728 0.04139
F11 0.00011 0.00075 0.00067
F12 -0.00192 0.00475 -0.00017
F13 -0.00083 -0.00339 0.00120
F14 0.00121 -0.00041 0.00114
F15 -0.00220 -0.00066 -0.00189
F16 0.01185 0.01915 -0.02379
F17 0.02672 0.00100 0.01852
F18 0.00225 -0.00377 -0.00341
F19 -0.00339 0.00091 0.00177
F20 -0.02067 -0.00692 -0.01713
F21 0.03255 -0.02508 -0.02900
F22 -0.00324 0.00001 -0.00453
F23 -0.02044 -0.02245 0.02706
F24 0.00043 0.00092 -0.00211
Cr1 -0.37178 0.00868 -0.02565
Cr2 0.00198 0.00222 0.00181
Cr3 -0.00089 -0.00122 0.00175
Cr4 0.08065 -0.01400 0.00118
Pt1 -0.00380 -0.00044 -0.00145
Pt2 0.00053 0.01096 -0.01098
Pt3 0.03790 0.00987 0.00514
Pt4 0.00175 -0.00288 0.00077

Cr1 moved by -0.01500 -0.00001 -0.00007
Be1 -0.00144 -0.00410 0.00304
Be2 0.00331 0.00058 -0.00193
F1 0.00004 0.00080 -0.00051
F2 0.00023 -0.00003 -0.00008
F3 -0.04091 0.01556 0.04313
F4 -0.04240 0.01676 -0.04457
F5 -0.00063 0.00014 0.00119
F6 -0.00088 0.00162 0.00437
F7 -0.04377 -0.04763 0.00921
F8 -0.04895 -0.05246 -0.01163
F9 0.00023 0.00046 -0.00125
F10 -0.06370 0.04877 -0.04782
F11 -0.00023 -0.00231 -0.00239
F12 -0.00134 0.00014 0.00086
F13 0.00213 0.00427 -0.00132
F14 -0.00048 -0.00070 -0.00001
F15 0.00272 0.00043 0.00081
F16 0.01134 0.01903 -0.02277
F17 0.02705 0.00153 0.02052
F18 0.00049 -0.00281 -0.00615
F19 0.00251 0.00241 0.00142
F20 -0.01998 -0.00703 -0.01603
F21 -0.03035 0.02667 0.02598
F22 0.00319 -0.00175 0.00472
F23 -0.02034 -0.02297 0.02776
F24 0.00220 0.00151 0.00134
Cr1 0.37563 -0.01057 0.02710
Cr2 -0.00011 -0.00053 0.00003
Cr3 -0.00070 -0.00097 -0.00086
Cr4 -0.08064 0.01393 0.00161
Pt1 0.00446 -0.00181 0.00114
Pt2 -0.00017 0.01137 -0.01308
Pt3 -0.03684 -0.01247 -0.00319
Pt4 -0.00169 0.00216 -0.00095

Cr1 moved by -0.00005 0.01500 -0.00012
Be1 -0.00057 -0.00582 0.00020
Be2 0.00164 -0.00083 0.00154
F1 0.00011 0.00073 -0.00061
F2 0.00020 0.00000 -0.00014
F3 -0.02052 0.03096 0.03033
F4 -0.02393 0.03180 -0.03248
F5 -0.00058 0.00020 0.00112
F6 -0.00091 0.00157 0.00430
F7 0.04646 0.08117 -0.01591
F8 0.04209 0.07423 0.01546
F9 0.00089 0.00025 -0.00216
F10 -0.03935 0.06025 -0.03292
F11 -0.00033 -0.00042 0.00111
F12 -0.00197 0.00074 -0.00262
F13 0.00279 0.00552 -0.00179
F14 0.00023 -0.00061 0.00025
F15 -0.00252 -0.00432 -0.00050
F16 0.01138 0.01902 -0.02287
F17 0.02696 0.00141 0.01957
F18 0.00112 -0.00230 -0.00592
F19 -0.00314 -0.00203 0.00271
F20 -0.02008 -0.00702 -0.01618
F21 -0.01090 0.04813 0.01954
F22 0.00391 -0.00198 0.00536
F23 -0.02032 -0.02298 0.02836
F24 0.00138 0.00235 0.00110
Cr1 0.01263 -0.38444 0.02033
Cr2 -0.00043 -0.00080 0.00028
Cr3 -0.00070 -0.00094 -0.00057
Cr4 0.01508 0.08641 0.00036
Pt1 0.00086 0.00042 0.00049
Pt2 0.00015 0.01152 -0.01286
Pt3 -0.01796 -0.02471 -0.00490
Pt4 -0.00370 0.00253 -0.00025

Cr1 moved by 0.00005 -0.01500 0.00012
Be1 0.00148 -0.00104 0.00508
Be2 0.00024 0.00331 -0.00010
F1 0.00032 0.00057 -0.00085
F2 -0.00009 0.00036 -0.00062
F3 0.01836 -0.03037 -0.03015
F4 0.02455 -0.03207 0.03225
F5 -0.00050 0.00026 0.00044
F6 -0.00142 0.00094 0.00367
F7 -0.04060 -0.07467 0.01623
F8 -0.04807 -0.08123 -0.01476
F9 -0.00244 0.00121 0.00267
F10 0.03601 -0.06115 0.02862
F11 0.00021 -0.00115 -0.00281
F12 -0.00131 0.00413 0.00330
F13 -0.00150 -0.00465 0.00167
F14 0.00049 -0.00051 0.00087
F15 0.00305 0.00413 -0.00062
F16 0.01180 0.01916 -0.02368
F17 0.02682 0.00113 0.01948
F18 0.00162 -0.00428 -0.00361
F19 0.00228 0.00532 0.00045
F20 -0.02056 -0.00692 -0.01697
F21 0.01279 -0.04548 -0.02132
F22 -0.00393 0.00024 -0.00513
F23 -0.02046 -0.02245 0.02648
F24 0.00126 0.00007 -0.00186
Cr1 -0.00953 0.38345 -0.01974
Cr2 0.00229 0.00249 0.00153
Cr3 -0.00089 -0.00125 0.00142
Cr4 -0.01513 -0.08652 0.00258
Pt1 -0.00023 -0.00265 -0.00077
Pt2 0.00020 0.01081 -0.01122
Pt3 0.01911 0.02202 0.00710
Pt4 0.00377 -0.00322 0.00009

Cr1 moved by -0.00047 -0.00057 0.01498
Be1 0.00168 -0.00521 0.02633
Be2 0.00160 0.00465 0.02516
F1 0.00400 -0.00336 -0.00827
F2 -0.00371 0.00404 -0.00805
F3 -0.05024 0.03135 0.09699
F4 0.05163 -0.03372 0.09242
F5 0.00304 0.00413 -0.00697
F6 -0.00500 -0.00338 -0.00434
F7 0.00638 0.00454 0.04810
F8 -0.01267 -0.01295 0.04561
F9 0.00609 0.00031 -0.01299
F10 0.06175 -0.05112 0.09093
F11 0.00020 -0.00160 -0.00213
F12 -0.00123 -0.00053 -0.00117
F13 0.00182 0.00340 -0.00240
F14 -0.00014 -0.00012 -0.00102
F15 -0.00127 -0.00182 -0.00689
F16 0.01765 0.02054 -0.03474
F17 0.02134 -0.00325 0.00596
F18 0.00162 -0.00385 -0.01377
F19 0.00294 0.00325 -0.00485
F20 -0.02765 -0.00572 -0.02847
F21 -0.03901 0.04088 0.09312
F22 -0.00732 -0.00221 -0.01348
F23 -0.01938 -0.01570 0.01392
F24 0.00095 0.00111 -0.00811
Cr1 -0.01214 0.03026 -0.45578
Cr2 0.00223 0.00208 0.02854
Cr3 -0.00155 -0.00152 0.02914
Cr4 -0.00408 -0.00300 -0.04156
Pt1 0.00251 -0.00177 0.00752
Pt2 0.00368 0.00617 0.01070
Pt3 -0.00444 -0.00660 0.02433
Pt4 -0.00128 0.00070 0.01591

Cr1 moved by 0.00047 0.00057 -0.01498
Be1 -0.00078 -0.00172 -0.02103
Be2 0.00032 -0.00210 -0.02368
F1 -0.00359 0.00462 0.00680
F2 0.00383 -0.00364 0.00727
F3 0.04507 -0.02798 -0.09414
F4 -0.04822 0.03097 -0.09068
F5 -0.00407 -0.00366 0.00854
F6 0.00268 0.00591 0.01223
F7 -0.00719 -0.00669 -0.04805
F8 0.01339 0.01434 -0.04527
F9 -0.00767 0.00115 0.01342
F10 -0.06767 0.05307 -0.09647
F11 -0.00033 0.00006 0.00046
F12 -0.00202 0.00544 0.00188
F13 -0.00053 -0.00251 0.00226
F14 0.00087 -0.00098 0.00213
F15 0.00170 0.00149 0.00594
F16 0.00556 0.01762 -0.01183
F17 0.03242 0.00578 0.03307
F18 0.00112 -0.00273 0.00418
F19 -0.00374 0.00017 0.00817
F20 -0.01300 -0.00822 -0.00472
F21 0.04482 -0.04200 -0.10019
F22 0.00723 0.00043 0.01365
F23 -0.02139 -0.02971 0.04090
F24 0.00168 0.00131 0.00733
Cr1 0.01406 -0.03054 0.45986
Cr2 -0.00032 -0.00037 -0.02665
Cr3 -0.00004 -0.00067 -0.02820
Cr4 0.00404 0.00287 0.04354
Pt1 -0.00182 -0.00051 -0.00791
Pt2 -0.00332 0.01615 -0.03472
Pt3 0.00559 0.00404 -0.02230
Pt4 0.00134 -0.00141 -0.01609

Cr2 moved by 0.01500 0.00001 0.00007
Be1 0.00053 -0.00340 0.00404
Be2 0.00089 0.00130 0.00211
F1 0.05028 -0.05275 0.01273
F2 0.04524 -0.04820 -0.00859
F3 -0.00019 -0.00029 -0.00127
F4 -0.00086 0.00069 -0.00152
F5 0.03833 0.01364 -0.04141
F6 0.04483 0.02061 0.04954
F7 -0.00037 -0.00092 -0.00040
F8 0.00031 0.00051 -0.00013
F9 0.02873 0.02450 -0.02511
F10 -0.00391 -0.00164 -0.00585
F11 0.00078 -0.00092 -0.00032
F12 -0.00310 0.00616 0.00146
F13 0.00036 -0.00189 -0.00056
F14 0.00050 -0.00205 0.00210
F15 0.00056 0.00020 -0.00148
F16 0.00963 0.02015 -0.02388
F17 0.02668 0.00084 0.01866
F18 0.00143 -0.00336 -0.00534
F19 -0.00059 0.00133 0.00068
F20 -0.02249 -0.00622 -0.01569
F21 -0.00030 0.00102 0.00100
F22 0.06322 0.04974 0.04588
F23 -0.01996 -0.02216 0.02636
F24 0.00131 0.00120 -0.00081
Cr1 0.00195 -0.00146 0.00211
Cr2 -0.37575 -0.00947 -0.03235
Cr3 0.07901 0.01281 -0.00024
Cr4 -0.00008 0.00006 0.00302
Pt1 -0.00382 -0.00175 -0.00127
Pt2 -0.00287 0.01168 -0.01080
Pt3 0.00225 0.00117 0.00220
Pt4 0.03742 -0.01114 0.00483

Cr2 moved by -0.01500 -0.00001 -0.00007
Be1 0.00037 -0.00349 0.00115
Be2 0.00100 0.00119 -0.00075
F1 -0.04730 0.04977 -0.01429
F2 -0.04768 0.05276 0.00754
F3 -0.00049 -0.00001 -0.00011
F4 -0.00017 -0.00008 -0.00050
F5 -0.03753 -0.01121 0.04018
F6 -0.04967 -0.02070 -0.04508
F7 0.00009 -0.00038 0.00044
F8 -0.00014 0.00011 0.00056
F9 -0.03131 -0.02384 0.02797
F10 0.00276 0.00021 0.00374
F11 -0.00091 -0.00063 -0.00144
F12 -0.00019 -0.00126 -0.00081
F13 0.00090 0.00276 0.00041
F14 0.00020 0.00093 -0.00102
F15 0.00000 -0.00041 0.00044
F16 0.01359 0.01800 -0.02266
F17 0.02711 0.00170 0.02044
F18 0.00131 -0.00322 -0.00417
F19 -0.00033 0.00198 0.00255
F20 -0.01817 -0.00770 -0.01746
F21 0.00142 0.00149 -0.00155
F22 -0.06005 -0.04846 -0.04139
F23 -0.02082 -0.02329 0.02853
F24 0.00133 0.00123 0.00009
Cr1 -0.00014 0.00123 -0.00067
Cr2 0.37601 0.00962 0.03419
Cr3 -0.08065 -0.01498 0.00075
Cr4 0.00006 -0.00015 -0.00061
Pt1 0.00444 -0.00050 0.00108
Pt2 0.00321 0.01067 -0.01337
Pt3 -0.00106 -0.00382 0.00015
Pt4 -0.03722 0.01047 -0.00462

Cr2 moved by -0.00005 0.01500 -0.00012
Be1 0.00048 -0.00338 0.00359
Be2 0.00092 0.00139 0.00180
F1 -0.04320 0.07628 -0.01760
F2 -0.04817 0.08316 0.01452
F3 -0.00026 -0.00021 -0.00115
F4 -0.00081 0.00062 -0.00140
F5 0.01778 0.02939 -0.03004
F6 0.02509 0.03419 0.03640
F7 -0.00032 -0.00088 -0.00030
F8 0.00023 0.00043 0.00001
F9 0.00936 0.04627 -0.01961
F10 -0.00459 -0.00188 -0.00640
F11 0.00006 -0.00084 -0.00058
F12 -0.00378 0.00743 0.00191
F13 0.00096 -0.00123 0.00291
F14 0.00060 -0.00019 -0.00145
F15 0.00049 0.00012 -0.00126
F16 0.01370 0.01438 -0.02229
F17 0.02639 0.00092 0.01858
F18 0.00141 -0.00339 -0.00520
F19 -0.00055 0.00142 0.00093
F20 -0.01815 -0.01066 -0.01786
F21 -0.00099 0.00083 0.00199
F22 0.03888 0.06061 0.03056
F23 -0.02036 -0.02253 0.02698
F24 0.00132 0.00118 -0.00068
Cr1 0.00227 -0.00174 0.00172
Cr2 -0.00724 -0.38767 -0.01610
Cr3 -0.01567 0.08416 -0.00006
Cr4 -0.00009 0.00010 0.00256
Pt1 -0.00022 0.00056 -0.00069
Pt2 0.00181 0.01321 -0.01042
Pt3 0.00424 0.00152 0.00139
Pt4 0.01841 -0.02358 0.00693

Cr2 moved by 0.00005 -0.01500 0.00012
Be1 0.00043 -0.00350 0.00162
Be2 0.00097 0.00110 -0.00042
F1 0.04992 -0.08284 0.01612
F2 0.04204 -0.07502 -0.01562
F3 -0.00041 -0.00010 -0.00024
F4 -0.00022 -0.00001 -0.00063
F5 -0.01746 -0.02806 0.03002
F6 -0.02916 -0.03262 -0.03030
F7 0.00004 -0.00043 0.00033
F8 -0.00005 0.00020 0.00041
F9 -0.01163 -0.04463 0.02125
F10 0.00341 0.00045 0.00426
F11 -0.00019 -0.00072 -0.00117
F12 0.00049 -0.00255 -0.00127
F13 0.00032 0.00210 -0.00305
F14 0.00011 -0.00094 0.00252
F15 0.00008 -0.00033 0.00019
F16 0.00952 0.02378 -0.02420
F17 0.02740 0.00163 0.02051
F18 0.00133 -0.00319 -0.00432
F19 -0.00036 0.00189 0.00227
F20 -0.02252 -0.00327 -0.01524
F21 0.00211 0.00167 -0.00256
F22 -0.03674 -0.06180 -0.02819
F23 -0.02042 -0.02292 0.02790
F24 0.00132 0.00125 -0.00005
Cr1 -0.00045 0.00151 -0.00024
Cr2 0.00792 0.38889 0.01876
Cr3 0.01411 -0.08638 0.00043
Cr4 0.00007 -0.00018 -0.00011
Pt1 0.00088 -0.00280 0.00047
Pt2 -0.00148 0.00915 -0.01375
Pt3 -0.00306 -0.00413 0.00093
Pt4 -0.01831 0.02283 -0.00696

Cr2 moved by -0.00047 -0.00057 0.01498
Be1 0.00125 -0.00293 0.02591
Be2 0.00022 0.00192 0.02418
F1 -0.00821 0.00759 0.04629
F2 0.01078 -0.01165 0.04649
F3 0.00321 -0.00372 -0.00885
F4 -0.00423 0.00393 -0.00878
F5 -0.04504 -0.02770 0.09884
F6 0.04811 0.03293 0.09117
F7 -0.00365 -0.00441 -0.00737
F8 0.00364 0.00393 -0.00708
F9 -0.04388 -0.04432 0.10111
F10 -0.00732 0.00054 -0.01378
F11 -0.00056 -0.00121 -0.00244
F12 -0.00024 -0.00106 -0.00210
F13 0.00104 0.00357 -0.00183
F14 0.00063 0.00028 -0.00051
F15 0.00477 0.00486 -0.01591
F16 0.01181 0.02521 -0.02738
F17 0.02169 -0.00281 0.00617
F18 0.00169 -0.00368 -0.01301
F19 -0.00247 -0.00357 -0.01335
F20 -0.02142 -0.01000 -0.02106
F21 0.00751 0.00143 -0.01359
F22 0.06287 0.04827 0.09084
F23 -0.01940 -0.01634 0.01409
F24 0.00134 0.00109 -0.00775
Cr1 0.00158 -0.00041 0.02818
Cr2 -0.01819 -0.00547 -0.45433
Cr3 -0.00472 -0.00793 -0.04350
Cr4 -0.00021 0.00020 0.03052
Pt1 0.00249 -0.00060 0.00755
Pt2 0.00316 0.00654 0.01171
Pt3 -0.00098 -0.00239 0.01697
Pt4 -0.00727 0.00793 0.02228

Cr2 moved by 0.00047 0.00057 -0.01498
Be1 -0.00035 -0.00396 -0.02077
Be2 0.00167 0.00057 -0.02286
F1 0.00804 -0.00549 -0.04781
F2 -0.01009 0.01117 -0.04718
F3 -0.00389 0.00342 0.00749
F4 0.00321 -0.00331 0.00679
F5 0.04898 0.03217 -0.10253
F6 -0.05437 -0.03354 -0.08623
F7 0.00339 0.00312 0.00741
F8 -0.00347 -0.00331 0.00752
F9 0.03733 0.04209 -0.09337
F10 0.00621 -0.00196 0.01173
F11 0.00043 -0.00033 0.00070
F12 -0.00305 0.00597 0.00277
F13 0.00022 -0.00266 0.00166
F14 0.00008 -0.00139 0.00157
F15 -0.00421 -0.00508 0.01490
F16 0.01149 0.01285 -0.01925
F17 0.03210 0.00537 0.03294
F18 0.00105 -0.00289 0.00351
F19 0.00157 0.00689 0.01661
F20 -0.01932 -0.00384 -0.01219
F21 -0.00641 0.00106 0.01307
F22 -0.05893 -0.04706 -0.08802
F23 -0.02138 -0.02911 0.04081
F24 0.00130 0.00133 0.00704
Cr1 0.00022 0.00018 -0.02681
Cr2 0.02004 0.00688 0.45387
Cr3 0.00315 0.00579 0.04481
Cr4 0.00019 -0.00029 -0.02817
Pt1 -0.00189 -0.00167 -0.00766
Pt2 -0.00281 0.01581 -0.03591
Pt3 0.00214 -0.00027 -0.01460
Pt4 0.00738 -0.00851 -0.02215

Cr3 moved by 0.01500 0.00001 0.00007
Be1 0.00013 -0.00332 0.00150
Be2 0.00105 0.00197 0.00080
F1 0.03958 -0.01428 -0.04086
F2 0.04326 -0.01530 0.04464
F3 -0.00041 -0.00008 -0.00051
F4 -0.00042 0.00022 -0.00083
F5 0.04830 0.05165 0.01497
F6 0.04569 0.05372 -0.00310
F7 -0.00005 -0.00056 0.00017
F8 0.00001 0.00024 0.00037
F9 -0.00294 0.00094 0.00016
F10 -0.00022 -0.00067 -0.00048
F11 -0.00029 -0.00074 -0.00097
F12 -0.00162 0.00230 0.00033
F13 0.00085 0.00075 0.00087
F14 0.00025 -0.00025 -0.00036
F15 0.00022 -0.00020 -0.00035
F16 0.06439 -0.01968 -0.06599
F17 0.02409 0.00044 0.01760
F18 0.00112 -0.00352 -0.00447
F19 -0.00038 0.00181 0.00204
F20 0.02013 -0.03881 0.02127
F21 0.00045 0.00125 -0.00008
F22 -0.00096 -0.00130 0.00191
F23 -0.02312 -0.02534 0.03065
F24 0.00139 0.00108 -0.00013
Cr1 0.00083 -0.00003 0.00014
Cr2 0.08079 -0.01377 -0.00120
Cr3 -0.37353 0.00266 -0.00320
Cr4 -0.00006 -0.00011 0.00058
Pt1 0.00124 -0.00062 -0.00008
Pt2 0.03350 0.02338 -0.01640
Pt3 0.00064 -0.00147 0.00077
Pt4 -0.00391 -0.00237 -0.00007

Cr3 moved by -0.01500 -0.00001 -0.00007
Be1 0.00077 -0.00357 0.00374
Be2 0.00083 0.00053 0.00062
F1 -0.04117 0.01780 0.04237
F2 -0.04058 0.01337 -0.04199
F3 -0.00025 -0.00023 -0.00090
F4 -0.00062 0.00040 -0.00121
F5 -0.05207 -0.05565 -0.01335
F6 -0.04552 -0.04703 0.01145
F7 -0.00023 -0.00075 -0.00016
F8 0.00017 0.00040 0.00005
F9 0.00133 0.00051 0.00039
F10 -0.00097 -0.00076 -0.00169
F11 0.00017 -0.00082 -0.00078
F12 -0.00166 0.00257 0.00031
F13 0.00044 0.00011 -0.00098
F14 0.00046 -0.00087 0.00147
F15 0.00036 0.00001 -0.00074
F16 -0.03908 0.05592 0.01600
F17 0.02965 0.00205 0.02143
F18 0.00162 -0.00306 -0.00507
F19 -0.00054 0.00148 0.00115
F20 -0.06246 0.02656 -0.05749
F21 0.00068 0.00125 -0.00051
F22 0.00101 -0.00042 -0.00164
F23 -0.01767 -0.02005 0.02419
F24 0.00125 0.00134 -0.00062
Cr1 0.00099 -0.00021 0.00139
Cr2 -0.07893 0.01542 0.00322
Cr3 0.37108 -0.00435 0.00381
Cr4 0.00004 0.00002 0.00190
Pt1 -0.00059 -0.00164 -0.00016
Pt2 -0.03304 -0.00092 -0.00802
Pt3 0.00054 -0.00112 0.00154
Pt4 0.00398 0.00171 -0.00006

Cr3 moved by -0.00005 0.01500 -0.00012
Be1 0.00075 -0.00368 0.00291
Be2 0.00083 0.00023 -0.00050
F1 -0.02132 0.03260 0.03154
F2 -0.02173 0.03029 -0.02908
F3 -0.00042 -0.00008 -0.00049
F4 -0.00042 0.00020 -0.00083
F5 0.04405 0.07751 0.02073
F6 0.04520 0.08162 -0.00781
F7 -0.00006 -0.00056 0.00020
F8 0.00000 0.00022 0.00038
F9 -0.00217 -0.00326 -0.00010
F10 -0.00012 -0.00065 -0.00034
F11 0.00005 -0.00078 -0.00082
F12 -0.00149 0.00214 0.00023
F13 0.00050 0.00038 -0.00092
F14 0.00032 -0.00079 0.00127
F15 0.00013 -0.00024 0.00005
F16 -0.01335 0.07588 0.00430
F17 0.03024 0.00340 0.02304
F18 0.00154 -0.00278 -0.00450
F19 -0.00043 0.00173 0.00182
F20 -0.04315 0.04744 -0.05507
F21 0.00058 0.00129 -0.00024
F22 -0.00239 -0.00567 0.00262
F23 -0.01959 -0.01984 0.02571
F24 0.00124 0.00143 -0.00031
Cr1 0.00078 0.00004 0.00011
Cr2 0.01449 0.08619 -0.00173
Cr3 0.00446 -0.39277 0.00412
Cr4 0.00007 0.00001 0.00049
Pt1 -0.00012 -0.00167 -0.00018
Pt2 -0.01772 -0.01104 -0.01649
Pt3 0.00040 -0.00141 0.00083
Pt4 -0.00116 0.00262 -0.00127

Cr3 moved by 0.00005 -0.01500 0.00012
Be1 0.00015 -0.00321 0.00236
Be2 0.00106 0.00227 0.00194
F1 0.02012 -0.03025 -0.03117
F2 0.02338 -0.03066 0.02992
F3 -0.00025 -0.00024 -0.00092
F4 -0.00063 0.00042 -0.00121
F5 -0.05145 -0.08474 -0.01931
F6 -0.04152 -0.07146 0.01624
F7 -0.00023 -0.00075 -0.00018
F8 0.00019 0.00041 0.00003
F9 0.00058 0.00471 0.00060
F10 -0.00108 -0.00079 -0.00184
F11 -0.00017 -0.00079 -0.00092
F12 -0.00180 0.00273 0.00040
F13 0.00079 0.00048 0.00082
F14 0.00039 -0.00034 -0.00016
F15 0.00045 0.00005 -0.00115
F16 0.03783 -0.03809 -0.05243
F17 0.02352 -0.00090 0.01600
F18 0.00120 -0.00380 -0.00504
F19 -0.00049 0.00156 0.00135
F20 0.00089 -0.06086 0.01968
F21 0.00056 0.00122 -0.00035
F22 0.00244 0.00394 -0.00245
F23 -0.02117 -0.02555 0.02910
F24 0.00140 0.00100 -0.00045
Cr1 0.00104 -0.00027 0.00143
Cr2 -0.01270 -0.08449 0.00394
Cr3 -0.00523 0.39002 -0.00346
Cr4 -0.00010 -0.00010 0.00202
Pt1 0.00076 -0.00058 -0.00006
Pt2 0.01800 0.03351 -0.00767
Pt3 0.00079 -0.00117 0.00149
Pt4 0.00125 -0.00328 0.00117

Cr3 moved by -0.00047 -0.00057 0.01498
Be1 0.00117 -0.00289 0.02641
Be2 0.00042 0.00247 0.02569
F1 -0.04884 0.03394 0.09491
F2 0.05169 -0.03009 0.09350
F3 0.00335 -0.00382 -0.00922
F4 -0.00441 0.00406 -0.00912
F5 -0.01136 -0.01026 0.04758
F6 0.00473 0.00628 0.04959
F7 -0.00379 -0.00459 -0.00768
F8 0.00376 0.00407 -0.00732
F9 0.00067 -0.00241 -0.00481
F10 -0.00892 0.00009 -0.01604
F11 -0.00089 -0.00118 -0.00249
F12 -0.00113 0.00093 -0.00161
F13 0.00135 0.00215 -0.00254
F14 -0.00057 -0.00014 -0.00121
F15 0.00497 0.00507 -0.01671
F16 -0.04287 0.06336 0.07367
F17 0.02173 -0.00316 0.00486
F18 0.00147 -0.00378 -0.01321
F19 -0.00254 -0.00376 -0.01387
F20 0.03041 -0.05742 0.08211
F21 0.00733 0.00135 -0.01343
F22 -0.00101 0.00394 -0.00756
F23 -0.01891 -0.01624 0.01333
F24 0.00145 0.00096 -0.00803
Cr1 0.00209 -0.00089 0.02947
Cr2 -0.00241 -0.00257 -0.04341
Cr3 0.00890 0.01318 -0.45464
Cr4 -0.00030 0.00023 0.03170
Pt1 0.00309 -0.00145 0.00751
Pt2 -0.00095 0.00477 0.01907
Pt3 0.00012 -0.00150 0.01685
Pt4 0.00019 -0.00069 0.01631

Cr3 moved by 0.00047 0.00057 -0.01498
Be1 -0.00027 -0.00400 -0.02122
Be2 0.00146 0.00001 -0.02435
F1 0.04491 -0.02892 -0.09234
F2 -0.04695 0.02720 -0.09031
F3 -0.00401 0.00352 0.00784
F4 0.00337 -0.00346 0.00710
F5 0.01082 0.01144 -0.04605
F6 -0.00755 -0.00448 -0.04166
F7 0.00354 0.00328 0.00770
F8 -0.00359 -0.00343 0.00777
F9 -0.00238 0.00381 0.00547
F10 0.00775 -0.00153 0.01391
F11 0.00076 -0.00038 0.00075
F12 -0.00216 0.00396 0.00227
F13 -0.00006 -0.00130 0.00242
F14 0.00127 -0.00098 0.00232
F15 -0.00440 -0.00527 0.01567
F16 0.07106 -0.02883 -0.12527
F17 0.03199 0.00567 0.03420
F18 0.00127 -0.00278 0.00369
F19 0.00163 0.00707 0.01710
F20 -0.07609 0.04761 -0.12061
F21 -0.00622 0.00114 0.01289
F22 0.00118 -0.00556 0.00798
F23 -0.02189 -0.02915 0.04152
F24 0.00119 0.00147 0.00730
Cr1 -0.00028 0.00064 -0.02800
Cr2 0.00420 0.00419 0.04462
Cr3 -0.01091 -0.01634 0.45830
Cr4 0.00028 -0.00031 -0.02931
Pt1 -0.00246 -0.00082 -0.00776
Pt2 0.00156 0.01758 -0.04320
Pt3 0.00108 -0.00108 -0.01461
Pt4 -0.00011 0.00003 -0.01645

Cr4 moved by 0.01500 0.00001 0.00007
Be1 -0.01018 0.00922 0.02339
Be2 0.01507 0.01267 -0.01996
F1 0.00017 0.00065 -0.00069
F2 0.00010 0.00017 -0.00036
F3 0.04830 -0.05080 0.01131
F4 0.04577 -0.04758 -0.00905
F5 -0.00052 0.00020 0.00084
F6 -0.00113 0.00131 0.00399
F7 0.04114 0.01395 0.04145
F8 0.04321 0.01852 -0.04469
F9 -0.00082 0.00075 0.00022
F10 -0.00197 -0.00024 0.00033
F11 -0.00018 -0.00111 -0.00178
F12 -0.00143 0.00210 0.00122
F13 0.00067 0.00060 -0.00008
F14 0.00012 -0.00060 0.00044
F15 0.05521 0.02638 -0.04400
F16 0.01180 0.01929 -0.02339
F17 0.02733 0.00206 0.02562
F18 -0.00425 -0.00813 -0.00750
F19 0.06450 0.02901 0.04441
F20 -0.02004 -0.00691 -0.01633
F21 -0.00139 0.00106 -0.00071
F22 0.00020 -0.00096 0.00047
F23 -0.02005 -0.02183 0.02167
F24 0.00747 -0.00471 0.00195
Cr1 0.08152 0.01528 -0.00049
Cr2 0.00088 0.00078 0.00079
Cr3 -0.00085 -0.00101 0.00026
Cr4 -0.37652 -0.01858 0.00125
Pt1 0.00127 -0.00165 0.00003
Pt2 -0.00219 0.00953 -0.01207
Pt3 -0.00329 0.00073 0.00133
Pt4 0.00006 -0.00016 -0.00015

Cr4 moved by -0.01500 -0.00001 -0.00007
Be1 0.01114 -0.01612 -0.01812
Be2 -0.01324 -0.01018 0.02144
F1 0.00022 0.00064 -0.00075
F2 0.00004 0.00020 -0.00041
F3 -0.04638 0.04630 -0.01283
F4 -0.04933 0.05237 0.00660
F5 -0.00053 0.00024 0.00076
F6 -0.00119 0.00123 0.00395
F7 -0.04390 -0.01761 -0.04483
F8 -0.04092 -0.01565 0.04199
F9 -0.00079 0.00073 0.00028
F10 0.00071 -0.00118 -0.00254
F11 0.00005 -0.00045 0.00004
F12 -0.00186 0.00277 -0.00057
F13 0.00062 0.00027 -0.00003
F14 0.00059 -0.00053 0.00067
F15 -0.05647 -0.02865 0.04663
F16 0.01138 0.01888 -0.02313
F17 0.02645 0.00048 0.01344
F18 0.00696 0.00156 -0.00204
F19 -0.06366 -0.02365 -0.03768
F20 -0.02059 -0.00704 -0.01682
F21 0.00258 0.00141 0.00008
F22 -0.00021 -0.00083 -0.00019
F23 -0.02074 -0.02361 0.03319
F24 -0.00484 0.00715 -0.00271
Cr1 -0.07971 -0.01554 0.00179
Cr2 0.00099 0.00092 0.00097
Cr3 -0.00074 -0.00118 0.00057
Cr4 0.37698 0.01868 0.00126
Pt1 -0.00063 -0.00062 -0.00029
Pt2 0.00254 0.01280 -0.01203
Pt3 0.00449 -0.00331 0.00094
Pt4 -0.00001 -0.00049 0.00004

Cr4 moved by -0.00005 0.01500 -0.00012
Be1 0.00015 0.01424 0.02174
Be2 0.00462 0.01757 -0.01663
F1 0.00022 0.00065 -0.00073
F2 0.00006 0.00018 -0.00039
F3 -0.03940 0.06826 -0.01932
F4 -0.04593 0.07778 0.01151
F5 -0.00054 0.00023 0.00076
F6 -0.00117 0.00124 0.00398
F7 0.02113 0.03002 0.02809
F8 0.02260 0.03230 -0.03342
F9 -0.00093 0.00077 0.00048
F10 0.00198 -0.00555 -0.00298
F11 -0.00001 -0.00101 -0.00155
F12 -0.00150 0.00242 0.00121
F13 0.00049 0.00011 0.00008
F14 0.00026 -0.00057 0.00054
F15 0.03081 0.03547 -0.03227
F16 0.01175 0.01928 -0.02341
F17 0.02787 0.00168 0.02460
F18 -0.00110 -0.01002 -0.00176
F19 0.03190 0.04023 0.03283
F20 -0.02010 -0.00689 -0.01640
F21 0.00199 -0.00279 0.00032
F22 -0.00028 -0.00080 -0.00027
F23 -0.02040 -0.02207 0.02219
F24 0.00472 -0.00652 -0.00318
Cr1 -0.01335 0.08626 0.00080
Cr2 0.00103 0.00097 0.00090
Cr3 -0.00085 -0.00103 0.00043
Cr4 -0.01713 -0.38138 0.01192
Pt1 0.00071 -0.00164 -0.00020
Pt2 -0.00151 0.00947 -0.01197
Pt3 0.00171 0.00157 0.00188
Pt4 0.00023 -0.00043 -0.00010

Cr4 moved by 0.00005 -0.01500 0.00012
Be1 0.00091 -0.02129 -0.01641
Be2 -0.00276 -0.01495 0.01804
F1 0.00020 0.00066 -0.00072
F2 0.00006 0.00017 -0.00037
F3 0.04479 -0.07616 0.01786
F4 0.03878 -0.06944 -0.01419
F5 -0.00054 0.00023 0.00081
F6 -0.00114 0.00128 0.00399
F7 -0.02291 -0.03206 -0.02963
F8 -0.02079 -0.03073 0.03199
F9 -0.00063 0.00069 0.00003
F10 -0.00323 0.00413 0.00088
F11 -0.00011 -0.00055 -0.00020
F12 -0.00178 0.00245 -0.00058
F13 0.00080 0.00075 -0.00019
F14 0.00045 -0.00056 0.00058
F15 -0.03151 -0.03600 0.03299
F16 0.01143 0.01890 -0.02312
F17 0.02592 0.00085 0.01448
F18 0.00377 0.00345 -0.00779
F19 -0.03157 -0.03642 -0.02779
F20 -0.02053 -0.00706 -0.01674
F21 -0.00082 0.00529 -0.00088
F22 0.00028 -0.00095 0.00052
F23 -0.02039 -0.02337 0.03270
F24 -0.00208 0.00895 0.00236
Cr1 0.01522 -0.08651 0.00029
Cr2 0.00084 0.00071 0.00087
Cr3 -0.00074 -0.00116 0.00039
Cr4 0.01701 0.38080 -0.00864
Pt1 -0.00007 -0.00061 -0.00005
Pt2 0.00185 0.01288 -0.01214
Pt3 -0.00054 -0.00416 0.00040
Pt4 -0.00017 -0.00022 -0.00005

Cr4 moved by -0.00047 -0.00057 0.01498
Be1 0.00526 0.00612 0.02823
Be2 -0.00540 -0.00574 0.02580
F1 0.00422 -0.00359 -0.00871
F2 -0.00395 0.00429 -0.00853
F3 -0.01013 0.00565 0.04711
F4 0.01103 -0.01060 0.04548
F5 0.00325 0.00434 -0.00748
F6 -0.00526 -0.00365 -0.00486
F7 0.04399 0.02487 0.08858
F8 -0.04725 -0.03119 0.09692
F9 0.00628 0.00033 -0.01344
F10 -0.00256 -0.00492 -0.00931
F11 -0.00101 -0.00123 -0.00266
F12 -0.00093 0.00059 -0.00232
F13 0.00122 0.00208 -0.00212
F14 -0.00049 -0.00016 -0.00112
F15 -0.06786 -0.04514 0.10906
F16 0.01799 0.02064 -0.03544
F17 0.02135 -0.00310 0.00410
F18 0.00251 -0.00267 -0.01026
F19 0.05632 0.04093 0.10259
F20 -0.02815 -0.00566 -0.02925
F21 0.00236 0.00468 -0.00645
F22 -0.00861 -0.00196 -0.01547
F23 -0.01943 -0.01604 0.01326
F24 0.00319 0.00005 -0.00636
Cr1 -0.00105 -0.00532 -0.04154
Cr2 0.00262 0.00242 0.03039
Cr3 -0.00159 -0.00161 0.03092
Cr4 0.01467 0.02120 -0.47249
Pt1 0.00322 -0.00075 0.00783
Pt2 0.00432 0.00590 0.01268
Pt3 0.00059 -0.00097 0.01815
Pt4 -0.00070 0.00019 0.01638

Cr4 moved by 0.00047 0.00057 -0.01498
Be1 -0.00416 -0.01284 -0.02297
Be2 0.00714 0.00816 -0.02442
F1 -0.00381 0.00488 0.00725
F2 0.00406 -0.00392 0.00776
F3 0.00900 -0.00526 -0.04853
F4 -0.01160 0.01053 -0.04742
F5 -0.00432 -0.00388 0.00902
F6 0.00294 0.00617 0.01279
F7 -0.04834 -0.02930 -0.09206
F8 0.05248 0.03595 -0.10142
F9 -0.00782 0.00113 0.01387
F10 0.00121 0.00364 0.00699
F11 0.00090 -0.00033 0.00093
F12 -0.00235 0.00427 0.00299
F13 0.00006 -0.00121 0.00200
F14 0.00120 -0.00095 0.00224
F15 0.06256 0.04059 -0.10374
F16 0.00521 0.01752 -0.01112
F17 0.03244 0.00565 0.03493
F18 0.00018 -0.00386 0.00079
F19 -0.05278 -0.03403 -0.09452
F20 -0.01248 -0.00828 -0.00393
F21 -0.00112 -0.00229 0.00573
F22 0.00856 0.00020 0.01564
F23 -0.02135 -0.02941 0.04158
F24 -0.00051 0.00231 0.00564
Cr1 0.00294 0.00510 0.04361
Cr2 -0.00075 -0.00073 -0.02851
Cr3 -0.00001 -0.00057 -0.03000
Cr4 -0.01432 -0.02167 0.47168
Pt1 -0.00258 -0.00152 -0.00809
Pt2 -0.00395 0.01642 -0.03672
Pt3 0.00058 -0.00163 -0.01581
Pt4 0.00076 -0.00086 -0.01650

Pt1 moved by 0.01500 0.00001 0.00007
Be1 0.00053 -0.00339 0.00479
Be2 0.00086 0.00130 0.00292
F1 0.00056 0.00043 -0.00072
F2 -0.00037 0.00011 -0.00249
F3 0.00001 -0.00044 -0.00114
F4 -0.00054 0.00031 -0.00168
F5 -0.00018 0.00055 0.00040
F6 -0.00118 0.00119 0.00328
F7 -0.00055 -0.00064 -0.00207
F8 0.00039 0.00051 0.00019
F9 -0.00506 -0.00058 -0.00122
F10 0.00139 -0.00113 0.00242
F11 0.11367 0.01710 0.08168
F12 0.00630 -0.01868 -0.01195
F13 0.00858 0.02218 -0.01325
F14 0.10590 -0.01715 0.07593
F15 0.00067 0.00035 -0.00202
F16 0.01211 0.01925 -0.02435
F17 0.02639 0.00086 0.01827
F18 0.00140 -0.00333 -0.00553
F19 -0.00070 0.00110 0.00017
F20 -0.02104 -0.00682 -0.01767
F21 -0.00371 0.00229 -0.00131
F22 0.00175 -0.00023 0.00366
F23 -0.02029 -0.02209 0.02618
F24 0.00132 0.00120 -0.00106
Cr1 -0.00321 0.00043 0.00285
Cr2 -0.00324 0.00029 0.00297
Cr3 0.00011 -0.00151 0.00324
Cr4 0.00092 0.00037 0.00422
Pt1 -0.47449 -0.00046 -0.05715
Pt2 0.00048 0.01071 -0.00999
Pt3 0.12408 0.01489 -0.03855
Pt4 0.12710 -0.01901 -0.04133

Pt1 moved by -0.01500 -0.00001 -0.00007
Be1 0.00037 -0.00350 0.00045
Be2 0.00103 0.00118 -0.00151
F1 -0.00014 0.00088 -0.00075
F2 0.00048 0.00023 0.00174
F3 -0.00068 0.00013 -0.00027
F4 -0.00050 0.00031 -0.00036
F5 -0.00090 -0.00009 0.00118
F6 -0.00114 0.00133 0.00469
F7 0.00028 -0.00068 0.00208
F8 -0.00021 0.00013 0.00023
F9 0.00342 0.00191 0.00151
F10 -0.00245 -0.00018 -0.00465
F11 -0.10508 -0.01838 -0.07569
F12 -0.00951 0.02430 0.01278
F13 -0.00738 -0.02059 0.01294
F14 -0.11396 0.01621 -0.08257
F15 -0.00010 -0.00055 0.00094
F16 0.01106 0.01892 -0.02217
F17 0.02740 0.00168 0.02081
F18 0.00134 -0.00325 -0.00401
F19 -0.00022 0.00219 0.00302
F20 -0.01958 -0.00713 -0.01546
F21 0.00492 0.00009 0.00095
F22 -0.00189 -0.00140 -0.00337
F23 -0.02049 -0.02335 0.02868
F24 0.00132 0.00123 0.00031
Cr1 0.00507 -0.00068 -0.00134
Cr2 0.00505 0.00139 -0.00118
Cr3 -0.00170 -0.00068 -0.00242
Cr4 -0.00095 -0.00045 -0.00174
Pt1 0.47520 0.00253 0.05690
Pt2 -0.00013 0.01163 -0.01413
Pt3 -0.12637 -0.02059 0.04358
Pt4 -0.12356 0.01522 0.03853

Pt1 moved by -0.00005 0.01500 -0.00012
Be1 0.00045 -0.00342 0.00257
Be2 0.00094 0.00123 0.00065
F1 0.00040 0.00053 0.00056
F2 -0.00010 0.00044 -0.00050
F3 -0.00045 0.00003 -0.00048
F4 -0.00033 0.00006 -0.00083
F5 -0.00044 0.00039 0.00059
F6 -0.00134 0.00101 0.00382
F7 0.00005 -0.00039 0.00017
F8 -0.00009 0.00017 -0.00098
F9 0.00638 -0.01160 -0.00690
F10 0.00039 -0.00072 0.00054
F11 0.01826 0.03931 0.01701
F12 -0.01071 0.03455 0.03255
F13 0.01030 0.03284 -0.03380
F14 -0.01895 0.03922 -0.01874
F15 0.00033 -0.00006 -0.00056
F16 0.01151 0.01913 -0.02319
F17 0.02691 0.00128 0.01957
F18 0.00137 -0.00329 -0.00474
F19 -0.00044 0.00166 0.00157
F20 -0.02030 -0.00697 -0.01648
F21 -0.00662 -0.01086 0.00746
F22 -0.00117 -0.00087 -0.00183
F23 -0.02039 -0.02274 0.02745
F24 0.00133 0.00121 -0.00035
Cr1 0.00164 0.00139 0.00015
Cr2 0.00031 0.00252 0.00140
Cr3 -0.00028 -0.00164 0.00002
Cr4 -0.00053 -0.00056 0.00152
Pt1 0.00102 -0.34875 0.00465
Pt2 0.00015 0.01118 -0.01211
Pt3 0.02865 0.11108 -0.04994
Pt4 -0.02824 0.11262 0.04887

Pt1 moved by 0.00005 -0.01500 0.00012
Be1 0.00046 -0.00346 0.00266
Be2 0.00095 0.00126 0.00075
F1 0.00001 0.00077 -0.00200
F2 0.00022 -0.00008 -0.00025
F3 -0.00021 -0.00031 -0.00092
F4 -0.00071 0.00054 -0.00122
F5 -0.00062 0.00008 0.00099
F6 -0.00097 0.00152 0.00413
F7 -0.00030 -0.00094 -0.00016
F8 0.00026 0.00048 0.00140
F9 -0.00762 0.01297 0.00703
F10 -0.00153 -0.00067 -0.00277
F11 -0.01847 -0.04077 -0.01862
F12 0.00564 -0.02605 -0.02912
F13 -0.00722 -0.02834 0.03080
F14 0.01974 -0.04023 0.01971
F15 0.00024 -0.00014 -0.00053
F16 0.01166 0.01904 -0.02332
F17 0.02688 0.00126 0.01951
F18 0.00136 -0.00329 -0.00479
F19 -0.00049 0.00164 0.00162
F20 -0.02031 -0.00698 -0.01665
F21 0.00743 0.01327 -0.00769
F22 0.00109 -0.00086 0.00214
F23 -0.02039 -0.02271 0.02741
F24 0.00132 0.00121 -0.00040
Cr1 0.00021 -0.00167 0.00144
Cr2 0.00152 -0.00085 0.00034
Cr3 -0.00130 -0.00055 0.00079
Cr4 0.00050 0.00048 0.00096
Pt1 -0.00039 0.34122 -0.00480
Pt2 0.00020 0.01115 -0.01201
Pt3 -0.02994 -0.11468 0.05384
Pt4 0.03078 -0.11432 -0.05060

Pt1 moved by -0.00047 -0.00057 0.01498
Be1 0.00064 -0.00329 0.00831
Be2 0.00075 0.00141 0.00646
F1 0.00080 0.00009 -0.00311
F2 -0.00073 0.00063 -0.00277
F3 0.00048 -0.00080 -0.00226
F4 -0.00102 0.00059 -0.00275
F5 0.00027 0.00092 -0.00062
F6 -0.00165 0.00079 0.00218
F7 -0.00090 -0.00116 -0.00237
F8 0.00067 0.00082 -0.00202
F9 -0.00881 0.00876 -0.00219
F10 0.00715 0.00251 0.01749
F11 0.08109 0.01373 0.11484
F12 -0.00998 0.02968 0.04115
F13 -0.00801 -0.02684 0.04379
F14 0.07750 -0.01646 0.11477
F15 0.00142 0.00115 -0.00439
F16 0.01307 0.01942 -0.02607
F17 0.02558 0.00021 0.01624
F18 0.00145 -0.00340 -0.00677
F19 -0.00098 0.00032 -0.00215
F20 -0.02211 -0.00665 -0.01949
F21 -0.00690 -0.00576 -0.00302
F22 0.00769 -0.00392 0.01841
F23 -0.02014 -0.02107 0.02415
F24 0.00133 0.00118 -0.00217
Cr1 -0.00031 0.00047 0.00840
Cr2 -0.00012 0.00027 0.00835
Cr3 -0.00084 -0.00106 0.00797
Cr4 0.00011 -0.00004 0.00910
Pt1 -0.03969 0.01130 -0.43705
Pt2 0.00102 0.00997 -0.00665
Pt3 -0.05169 -0.05344 0.04569
Pt4 -0.04716 0.03965 0.03826

Pt1 moved by 0.00047 0.00057 -0.01498
Be1 0.00026 -0.00360 -0.00307
Be2 0.00113 0.00108 -0.00506
F1 -0.00039 0.00121 0.00166
F2 0.00086 -0.00028 0.00202
F3 -0.00115 0.00049 0.00087
F4 -0.00002 0.00002 0.00072
F5 -0.00135 -0.00046 0.00219
F6 -0.00067 0.00173 0.00579
F7 0.00061 -0.00015 0.00238
F8 -0.00049 -0.00020 0.00245
F9 0.00741 -0.00743 0.00258
F10 -0.00831 -0.00400 -0.01920
F11 -0.07531 -0.01460 -0.11328
F12 0.00606 -0.02238 -0.03944
F13 0.01012 0.03060 -0.04547
F14 -0.08280 0.01588 -0.11709
F15 -0.00084 -0.00135 0.00331
F16 0.01010 0.01876 -0.02046
F17 0.02821 0.00233 0.02283
F18 0.00129 -0.00318 -0.00276
F19 0.00006 0.00297 0.00534
F20 -0.01852 -0.00729 -0.01365
F21 0.00782 0.00814 0.00265
F22 -0.00775 0.00210 -0.01862
F23 -0.02064 -0.02436 0.03070
F24 0.00131 0.00125 0.00142
Cr1 0.00214 -0.00075 -0.00691
Cr2 0.00199 0.00140 -0.00657
Cr3 -0.00076 -0.00113 -0.00715
Cr4 -0.00013 -0.00003 -0.00662
Pt1 0.04065 -0.01684 0.43716
Pt2 -0.00067 0.01236 -0.01746
Pt3 0.05096 0.04922 -0.04260
Pt4 0.04879 -0.04152 -0.03895

Pt2 moved by 0.01500 0.00001 0.00007
Be1 -0.00994 0.00295 -0.00996
Be2 0.01009 0.01515 0.01993
F1 -0.00070 0.00094 -0.00265
F2 -0.00212 0.00239 -0.00043
F3 0.00017 -0.00070 -0.00166
F4 -0.00103 0.00077 -0.00209
F5 0.00028 0.00037 -0.00118
F6 -0.00239 -0.00106 0.00221
F7 -0.00047 -0.00104 -0.00102
F8 0.00070 0.00093 -0.00073
F9 0.00010 0.00068 -0.00134
F10 -0.00166 -0.00062 -0.00298
F11 -0.00014 -0.00084 -0.00106
F12 -0.00157 0.00221 0.00007
F13 0.00072 0.00065 -0.00034
F14 0.00028 -0.00052 0.00039
F15 0.00182 0.00111 -0.00831
F16 0.06999 0.06877 -0.05293
F17 0.16011 0.01844 0.09525
F18 -0.00384 -0.00991 -0.00546
F19 0.00046 0.00205 0.00424
F20 0.09637 0.03978 0.05559
F21 0.00141 0.00127 -0.00195
F22 -0.00101 -0.00100 -0.00179
F23 0.05708 0.03005 -0.00965
F24 0.00585 -0.00353 -0.00213
Cr1 0.00125 -0.00012 0.00435
Cr2 -0.00212 0.00252 0.00395
Cr3 0.03255 -0.01894 -0.00031
Cr4 -0.00239 -0.00169 0.00532
Pt1 0.00063 -0.00114 0.00075
Pt2 -0.41101 -0.14838 -0.08941
Pt3 0.00051 -0.00127 0.00312
Pt4 0.00001 -0.00026 0.00187

Pt2 moved by -0.01500 -0.00001 -0.00007
Be1 0.01103 -0.00990 0.01526
Be2 -0.00836 -0.01267 -0.01854
F1 0.00107 0.00042 0.00120
F2 0.00228 -0.00208 -0.00028
F3 -0.00084 0.00039 0.00026
F4 -0.00001 -0.00016 0.00006
F5 -0.00142 0.00005 0.00275
F6 0.00017 0.00361 0.00572
F7 0.00020 -0.00027 0.00104
F8 -0.00052 -0.00029 0.00116
F9 -0.00168 0.00078 0.00187
F10 0.00047 -0.00081 0.00082
F11 0.00001 -0.00072 -0.00068
F12 -0.00172 0.00267 0.00058
F13 0.00057 0.00021 0.00024
F14 0.00043 -0.00061 0.00072
F15 -0.00125 -0.00132 0.00727
F16 -0.04835 -0.03332 0.00906
F17 -0.11405 -0.01832 -0.06456
F18 0.00650 0.00337 -0.00413
F19 -0.00139 0.00124 -0.00107
F20 -0.12997 -0.05094 -0.08127
F21 -0.00029 0.00124 0.00138
F22 0.00102 -0.00076 0.00206
F23 -0.09698 -0.07249 0.06189
F24 -0.00322 0.00599 0.00139
Cr1 0.00057 -0.00012 -0.00286
Cr2 0.00398 -0.00082 -0.00216
Cr3 -0.03401 0.01665 0.00121
Cr4 0.00238 0.00162 -0.00288
Pt1 0.00001 -0.00112 -0.00101
Pt2 0.41261 0.17019 0.06605
Pt3 0.00068 -0.00132 -0.00083
Pt4 0.00006 -0.00040 -0.00204

Pt2 moved by -0.00005 0.01500 -0.00012
Be1 -0.00566 0.01285 -0.01731
Be2 0.00506 0.01175 0.00858
F1 -0.00177 0.00308 0.00125
F2 -0.00118 0.00138 0.00068
F3 -0.00101 0.00052 0.00069
F4 0.00021 -0.00044 0.00050
F5 -0.00111 -0.00152 0.00370
F6 -0.00040 0.00296 0.00611
F7 0.00068 0.00020 0.00141
F8 -0.00049 -0.00028 0.00163
F9 -0.00205 0.00075 0.00260
F10 0.00094 -0.00086 0.00165
F11 0.00005 -0.00070 -0.00060
F12 -0.00175 0.00276 0.00069
F13 0.00053 0.00010 0.00032
F14 0.00047 -0.00064 0.00083
F15 0.00044 -0.00050 -0.00155
F16 0.05447 0.12750 -0.08133
F17 0.04625 0.03246 0.02653
F18 -0.00026 -0.00851 -0.00199
F19 0.00098 0.00337 0.00920
F20 0.00519 0.04081 -0.00781
F21 -0.00066 0.00123 0.00209
F22 0.00137 -0.00078 0.00283
F23 0.03963 0.07429 -0.03904
F24 0.00520 -0.00501 0.00136
Cr1 0.00072 0.00020 -0.00443
Cr2 0.00147 0.00283 -0.00385
Cr3 0.01134 -0.02324 -0.00671
Cr4 -0.00162 -0.00180 -0.00436
Pt1 -0.00015 -0.00113 -0.00139
Pt2 -0.15774 -0.27199 0.10201
Pt3 0.00070 -0.00132 -0.00168
Pt4 0.00014 -0.00033 -0.00290

Pt2 moved by 0.00005 -0.01500 0.00012
Be1 0.00670 -0.01976 0.02250
Be2 -0.00321 -0.00909 -0.00717
F1 0.00216 -0.00175 -0.00267
F2 0.00131 -0.00106 -0.00142
F3 0.00034 -0.00083 -0.00209
F4 -0.00125 0.00106 -0.00253
F5 -0.00003 0.00192 -0.00213
F6 -0.00188 -0.00047 0.00180
F7 -0.00096 -0.00151 -0.00139
F8 0.00067 0.00092 -0.00121
F9 0.00049 0.00071 -0.00207
F10 -0.00212 -0.00058 -0.00381
F11 -0.00018 -0.00086 -0.00114
F12 -0.00153 0.00211 -0.00005
F13 0.00076 0.00076 -0.00042
F14 0.00024 -0.00049 0.00029
F15 0.00014 0.00029 0.00045
F16 -0.03530 -0.09269 0.04013
F17 0.00737 -0.02974 0.01247
F18 0.00292 0.00200 -0.00755
F19 -0.00190 -0.00007 -0.00601
F20 -0.04509 -0.05526 -0.02491
F21 0.00178 0.00128 -0.00266
F22 -0.00137 -0.00097 -0.00257
F23 -0.07636 -0.11567 0.08816
F24 -0.00256 0.00743 -0.00210
Cr1 0.00110 -0.00044 0.00593
Cr2 0.00042 -0.00114 0.00565
Cr3 -0.01291 0.02117 0.00755
Cr4 0.00159 0.00171 0.00683
Pt1 0.00079 -0.00113 0.00113
Pt2 0.15746 0.29374 -0.12602
Pt3 0.00048 -0.00126 0.00397
Pt4 -0.00007 -0.00032 0.00275

Pt2 moved by -0.00047 -0.00057 0.01498
Be1 -0.00019 -0.01144 0.02446
Be2 0.00285 0.00423 0.01938
F1 0.00221 -0.00174 -0.00636
F2 -0.00153 0.00252 -0.00593
F3 0.00260 -0.00310 -0.00741
F4 -0.00360 0.00334 -0.00743
F5 0.00153 0.00426 -0.00584
F6 -0.00459 0.00065 0.00553
F7 -0.00304 -0.00380 -0.00613
F8 0.00301 0.00328 -0.00579
F9 0.00449 0.00047 -0.01009
F10 -0.00724 -0.00014 -0.01303
F11 -0.00056 -0.00113 -0.00205
F12 -0.00116 0.00100 -0.00130
F13 0.00114 0.00185 -0.00169
F14 -0.00014 -0.00023 -0.00061
F15 0.00317 0.00362 -0.01254
F16 -0.04137 -0.06278 0.08972
F17 0.11762 0.01285 0.12926
F18 -0.00219 -0.00066 -0.00552
F19 -0.00182 -0.00196 -0.01109
F20 0.06130 0.01476 0.08818
F21 0.00592 0.00131 -0.01069
F22 -0.00650 -0.00167 -0.01172
F23 -0.07488 -0.10007 0.13920
F24 -0.00027 0.00261 -0.00526
Cr1 0.00184 -0.00075 0.02357
Cr2 0.00216 0.00259 0.02489
Cr3 -0.00661 -0.00385 0.03162
Cr4 0.00000 0.00038 0.02597
Pt1 0.00237 -0.00113 0.00535
Pt2 -0.05605 0.13609 -0.50268
Pt3 0.00013 -0.00114 0.01345
Pt4 -0.00059 -0.00023 0.01226

Pt2 moved by 0.00047 0.00057 -0.01498
Be1 0.00131 0.00485 -0.01935
Be2 -0.00118 -0.00173 -0.01807
F1 -0.00187 0.00308 0.00493
F2 0.00175 -0.00222 0.00523
F3 -0.00327 0.00282 0.00603
F4 0.00257 -0.00273 0.00540
F5 -0.00267 -0.00382 0.00740
F6 0.00225 0.00218 0.00295
F7 0.00280 0.00249 0.00613
F8 -0.00283 -0.00265 0.00625
F9 -0.00610 0.00101 0.01061
F10 0.00607 -0.00131 0.01087
F11 0.00044 -0.00043 0.00031
F12 -0.00213 0.00388 0.00194
F13 0.00015 -0.00100 0.00160
F14 0.00085 -0.00090 0.00174
F15 -0.00259 -0.00381 0.01150
F16 0.06039 0.09488 -0.13151
F17 -0.07027 -0.01154 -0.09414
F18 0.00510 -0.00611 -0.00434
F19 0.00087 0.00524 0.01436
F20 -0.09613 -0.02742 -0.11752
F21 -0.00480 0.00116 0.01014
F22 0.00651 -0.00011 0.01202
F23 0.03800 0.06106 -0.08925
F24 0.00294 -0.00027 0.00453
Cr1 -0.00005 0.00052 -0.02208
Cr2 -0.00035 -0.00089 -0.02308
Cr3 0.00503 0.00169 -0.03065
Cr4 -0.00002 -0.00045 -0.02359
Pt1 -0.00173 -0.00113 -0.00562
Pt2 0.05723 -0.11448 0.47856
Pt3 0.00108 -0.00144 -0.01120
Pt4 0.00065 -0.00042 -0.01241

Pt3 moved by 0.01500 0.00001 0.00007
Be1 0.00040 -0.00349 0.00223
Be2 0.00103 0.00122 0.00025
F1 0.00000 0.00084 -0.00039
F2 0.00008 0.00012 -0.00051
F3 -0.00254 0.00172 -0.00206
F4 -0.00202 0.00147 -0.00022
F5 -0.00081 -0.00016 0.00112
F6 -0.00124 0.00107 0.00407
F7 0.00087 -0.00051 0.00242
F8 -0.00073 -0.00058 -0.00131
F9 -0.01005 0.00441 0.01102
F10 0.01860 0.01542 0.02476
F11 0.06365 -0.04778 -0.01158
F12 0.09759 -0.10005 0.02022
F13 -0.00859 -0.01450 0.00547
F14 -0.00747 -0.00291 -0.00121
F15 0.00029 -0.00016 -0.00021
F16 0.01147 0.01907 -0.02307
F17 0.02699 0.00135 0.01979
F18 0.00134 -0.00327 -0.00469
F19 -0.00029 0.00182 0.00188
F20 -0.02020 -0.00699 -0.01637
F21 0.04017 0.03454 -0.02149
F22 -0.01129 0.00136 -0.00233
F23 -0.02041 -0.02284 0.02767
F24 0.00134 0.00123 -0.00020
Cr1 0.03826 -0.01856 -0.00359
Cr2 0.00261 0.00449 -0.00038
Cr3 -0.00075 -0.00129 0.00001
Cr4 -0.00390 0.00108 0.00129
Pt1 0.12729 0.03011 -0.04763
Pt2 0.00010 0.01126 -0.01246
Pt3 -0.41875 0.09832 -0.01967
Pt4 0.07695 -0.00783 0.04687

Pt3 moved by -0.01500 -0.00001 -0.00007
Be1 0.00051 -0.00339 0.00306
Be2 0.00086 0.00127 0.00120
F1 0.00042 0.00045 -0.00107
F2 0.00002 0.00024 -0.00026
F3 0.00186 -0.00201 0.00066
F4 0.00101 -0.00090 -0.00182
F5 -0.00027 0.00063 0.00044
F6 -0.00109 0.00144 0.00388
F7 -0.00111 -0.00080 -0.00244
F8 0.00088 0.00121 0.00170
F9 0.00847 -0.00294 -0.01064
F10 -0.01806 -0.01615 -0.02464
F11 -0.06809 0.05132 0.00989
F12 -0.09938 0.09837 -0.01951
F13 0.00974 0.01532 -0.00558
F14 0.00804 0.00166 0.00242
F15 0.00030 -0.00003 -0.00091
F16 0.01172 0.01911 -0.02349
F17 0.02679 0.00118 0.01926
F18 0.00140 -0.00332 -0.00486
F19 -0.00063 0.00146 0.00128
F20 -0.02044 -0.00696 -0.01679
F21 -0.04100 -0.03344 0.02388
F22 0.01110 -0.00302 0.00227
F23 -0.02037 -0.02259 0.02716
F24 0.00130 0.00120 -0.00056
Cr1 -0.03660 0.01844 0.00533
Cr2 -0.00072 -0.00280 0.00222
Cr3 -0.00085 -0.00090 0.00086
Cr4 0.00389 -0.00116 0.00129
Pt1 -0.12318 -0.02826 0.04486
Pt2 0.00025 0.01107 -0.01160
Pt3 0.41994 -0.10290 0.02138
Pt4 -0.07669 0.00717 -0.04918

Pt3 moved by -0.00005 0.01500 -0.00012
Be1 0.00045 -0.00346 0.00263
Be2 0.00093 0.00122 0.00076
F1 0.00035 0.00054 -0.00043
F2 -0.00003 0.00038 0.00001
F3 -0.00195 0.00168 -0.00050
F4 -0.00204 0.00195 -0.00141
F5 -0.00060 0.00023 0.00050
F6 -0.00166 0.00063 0.00381
F7 0.00013 -0.00043 -0.00310
F8 0.00012 -0.00040 0.00344
F9 0.00014 0.00150 0.00178
F10 0.00004 0.03217 0.00881
F11 -0.05835 0.13015 0.01957
F12 -0.10687 0.19982 -0.01899
F13 0.00743 -0.00288 -0.00059
F14 0.00653 0.00592 -0.00677
F15 0.00012 -0.00021 -0.00058
F16 0.01157 0.01910 -0.02323
F17 0.02689 0.00126 0.01950
F18 0.00138 -0.00329 -0.00479
F19 -0.00063 0.00152 0.00156
F20 -0.02030 -0.00699 -0.01654
F21 0.02310 0.05250 -0.01993
F22 -0.01023 -0.00685 -0.01359
F23 -0.02039 -0.02271 0.02742
F24 0.00132 0.00122 -0.00038
Cr1 0.01195 -0.02332 -0.00526
Cr2 0.00336 0.00360 -0.00011
Cr3 -0.00096 -0.00121 0.00003
Cr4 0.00201 0.00281 0.00159
Pt1 0.01946 0.11291 -0.04766
Pt2 0.00018 0.01117 -0.01203
Pt3 0.09928 -0.53502 0.06454
Pt4 0.00729 0.02446 0.01963

Pt3 moved by 0.00005 -0.01500 0.00012
Be1 0.00045 -0.00342 0.00258
Be2 0.00096 0.00127 0.00061
F1 0.00006 0.00077 -0.00102
F2 0.00015 -0.00003 -0.00076
F3 0.00127 -0.00198 -0.00088
F4 0.00101 -0.00136 -0.00061
F5 -0.00047 0.00023 0.00109
F6 -0.00065 0.00191 0.00416
F7 -0.00036 -0.00084 0.00312
F8 0.00002 0.00101 -0.00305
F9 -0.00150 -0.00010 -0.00157
F10 -0.00031 -0.03321 -0.00996
F11 0.05123 -0.12398 -0.02067
F12 0.11506 -0.21153 0.02021
F13 -0.00598 0.00408 0.00027
F14 -0.00601 -0.00705 0.00746
F15 0.00046 0.00000 -0.00049
F16 0.01160 0.01907 -0.02328
F17 0.02691 0.00128 0.01959
F18 0.00136 -0.00329 -0.00473
F19 -0.00028 0.00178 0.00164
F20 -0.02032 -0.00696 -0.01658
F21 -0.02318 -0.05047 0.02097
F22 0.01027 0.00511 0.01397
F23 -0.02040 -0.02274 0.02746
F24 0.00133 0.00121 -0.00036
Cr1 -0.01018 0.02323 0.00682
Cr2 -0.00160 -0.00202 0.00187
Cr3 -0.00062 -0.00097 0.00074
Cr4 -0.00203 -0.00293 0.00087
Pt1 -0.01613 -0.11289 0.04585
Pt2 0.00016 0.01118 -0.01212
Pt3 -0.10548 0.53837 -0.06401
Pt4 -0.00681 -0.02475 -0.01953

Pt3 moved by -0.00047 -0.00057 0.01498
Be1 0.00091 -0.00314 0.01562
Be2 0.00053 0.00165 0.01387
F1 0.00211 -0.00145 -0.00507
F2 -0.00192 0.00218 -0.00463
F3 0.00106 -0.00155 -0.00504
F4 -0.00208 0.00212 -0.00517
F5 0.00137 0.00222 -0.00339
F6 -0.00314 -0.00098 -0.00054
F7 -0.00137 -0.00411 -0.00452
F8 0.00134 0.00338 -0.00373
F9 -0.00123 0.00250 -0.00376
F10 0.05264 0.03150 0.11262
F11 -0.00360 0.01824 0.04712
F12 0.01068 -0.00724 0.04985
F13 -0.00381 -0.00062 -0.00805
F14 0.00124 -0.01057 0.01688
F15 0.00278 0.00267 -0.00919
F16 0.01489 0.01988 -0.02952
F17 0.02389 -0.00115 0.01200
F18 0.00154 -0.00353 -0.00938
F19 -0.00162 -0.00131 -0.00681
F20 -0.02432 -0.00629 -0.02306
F21 -0.04696 -0.03265 0.06605
F22 -0.00329 0.00466 -0.01195
F23 -0.01982 -0.01897 0.01994
F24 0.00133 0.00113 -0.00449
Cr1 0.00339 -0.00449 0.02433
Cr2 0.00180 0.00104 0.01687
Cr3 -0.00125 -0.00129 0.01622
Cr4 0.00017 0.00070 0.01834
Pt1 -0.04450 -0.05733 0.04393
Pt2 0.00210 0.00844 0.00031
Pt3 -0.00759 0.07430 -0.46643
Pt4 0.04271 -0.01997 0.13044

Pt3 moved by 0.00047 0.00057 -0.01498
Be1 0.00000 -0.00374 -0.01028
Be2 0.00136 0.00083 -0.01237
F1 -0.00167 0.00274 0.00358
F2 0.00201 -0.00180 0.00385
F3 -0.00176 0.00127 0.00364
F4 0.00107 -0.00152 0.00313
F5 -0.00244 -0.00174 0.00492
F6 0.00079 0.00347 0.00846
F7 0.00113 0.00278 0.00450
F8 -0.00120 -0.00273 0.00409
F9 -0.00028 -0.00108 0.00429
F10 -0.04936 -0.03014 -0.10913
F11 0.00336 -0.01969 -0.04913
F12 -0.01484 0.01329 -0.04954
F13 0.00518 0.00165 0.00794
F14 -0.00047 0.00991 -0.01630
F15 -0.00219 -0.00285 0.00804
F16 0.00831 0.01830 -0.01705
F17 0.02988 0.00367 0.02702
F18 0.00120 -0.00305 -0.00019
F19 0.00069 0.00458 0.00993
F20 -0.01634 -0.00765 -0.01013
F21 0.04428 0.03259 -0.06307
F22 0.00274 -0.00635 0.01170
F23 -0.02096 -0.02644 0.03486
F24 0.00131 0.00129 0.00371
Cr1 -0.00156 0.00417 -0.02279
Cr2 0.00018 0.00076 -0.01495
Cr3 -0.00035 -0.00091 -0.01528
Cr4 -0.00019 -0.00077 -0.01568
Pt1 0.04694 0.05631 -0.04430
Pt2 -0.00174 0.01388 -0.02433
Pt3 0.01117 -0.08065 0.46925
Pt4 -0.04624 0.01960 -0.13872

Pt4 moved by 0.01500 0.00001 0.00007
Be1 0.00043 -0.00345 0.00201
Be2 0.00096 0.00122 0.00008
F1 -0.00080 0.00164 -0.00220
F2 0.00119 0.00000 0.00217
F3 -0.00065 0.00028 -0.00029
F4 -0.00057 0.00048 -0.00089
F5 -0.00277 -0.00166 -0.00037
F6 -0.00270 0.00011 0.00491
F7 -0.00009 -0.00059 -0.00007
F8 -0.00013 0.00012 0.00059
F9 0.04355 -0.03578 -0.02465
F10 -0.01176 -0.00287 -0.00317
F11 -0.00786 0.00134 -0.00291
F12 -0.01098 0.01791 0.00569
F13 0.09673 0.09645 0.01830
F14 0.06820 0.05176 -0.01120
F15 0.00016 -0.00023 -0.00014
F16 0.01152 0.01902 -0.02293
F17 0.02703 0.00139 0.01990
F18 0.00136 -0.00328 -0.00455
F19 -0.00042 0.00177 0.00197
F20 -0.02002 -0.00707 -0.01629
F21 -0.00851 -0.00213 0.01089
F22 0.01767 -0.01590 0.02372
F23 -0.02043 -0.02290 0.02779
F24 0.00132 0.00122 -0.00018
Cr1 0.00263 -0.00385 -0.00061
Cr2 0.03836 0.01935 -0.00460
Cr3 -0.00475 -0.00232 0.00042
Cr4 0.00003 0.00015 0.00057
Pt1 0.12395 -0.02827 -0.04396
Pt2 0.00016 0.01127 -0.01263
Pt3 0.07732 0.00650 0.04999
Pt4 -0.42016 -0.10171 -0.01767

Pt4 moved by -0.01500 -0.00001 -0.00007
Be1 0.00047 -0.00343 0.00318
Be2 0.00093 0.00127 0.00127
F1 0.00124 -0.00034 0.00077
F2 -0.00111 0.00036 -0.00289
F3 -0.00003 -0.00058 -0.00109
F4 -0.00046 0.00013 -0.00113
F5 0.00169 0.00214 0.00194
F6 0.00036 0.00237 0.00307
F7 -0.00019 -0.00072 0.00010
F8 0.00030 0.00051 -0.00017
F9 -0.04300 0.03567 0.02209
F10 0.01075 0.00153 0.00131
F11 0.00788 -0.00303 0.00107
F12 0.00783 -0.01305 -0.00505
F13 -0.09677 -0.10198 -0.01836
F14 -0.06319 -0.04778 0.01218
F15 0.00041 0.00002 -0.00091
F16 0.01165 0.01915 -0.02357
F17 0.02677 0.00116 0.01921
F18 0.00138 -0.00330 -0.00497
F19 -0.00050 0.00153 0.00124
F20 -0.02060 -0.00688 -0.01682
F21 0.00965 0.00464 -0.01133
F22 -0.01937 0.01481 -0.02575
F23 -0.02036 -0.02255 0.02710
F24 0.00132 0.00121 -0.00055
Cr1 -0.00083 0.00362 0.00206
Cr2 -0.03632 -0.01756 0.00615
Cr3 0.00315 0.00013 0.00030
Cr4 -0.00006 -0.00024 0.00186
Pt1 -0.12677 0.03013 0.04616
Pt2 0.00018 0.01109 -0.01152
Pt3 -0.07631 -0.00908 -0.04550
Pt4 0.41990 0.09906 0.01824

Pt4 moved by -0.00005 0.01500 -0.00012
Be1 0.00045 -0.00342 0.00261
Be2 0.00094 0.00123 0.00069
F1 0.00017 -0.00015 -0.00405
F2 -0.00027 0.00055 0.00276
F3 -0.00028 -0.00016 -0.00041
F4 -0.00001 -0.00032 -0.00082
F5 0.00103 0.00205 0.00049
F6 0.00037 0.00291 0.00429
F7 -0.00005 -0.00046 -0.00038
F8 -0.00005 0.00019 -0.00009
F9 -0.02506 0.05347 0.01969
F10 0.00993 -0.00643 0.01293
F11 -0.00627 0.00578 0.00638
F12 -0.00822 -0.00115 0.00075
F13 0.10412 0.19870 0.01637
F14 0.05861 0.13117 -0.02185
F15 0.00031 -0.00008 -0.00059
F16 0.01176 0.01896 -0.02323
F17 0.02689 0.00128 0.01954
F18 0.00137 -0.00329 -0.00475
F19 -0.00047 0.00162 0.00156
F20 -0.02014 -0.00708 -0.01657
F21 -0.00020 0.00200 -0.00190
F22 -0.00083 0.03188 -0.01051
F23 -0.02040 -0.02273 0.02744
F24 0.00132 0.00121 -0.00037
Cr1 -0.00158 0.00271 0.00173
Cr2 -0.01002 -0.02239 0.00770
Cr3 -0.00283 0.00184 -0.00004
Cr4 0.00015 -0.00014 0.00165
Pt1 -0.01847 0.11350 0.04488
Pt2 0.00023 0.01119 -0.01204
Pt3 -0.00768 0.02311 -0.01935
Pt4 -0.09480 -0.53759 -0.05482

Pt4 moved by 0.00005 -0.01500 0.00012
Be1 0.00046 -0.00346 0.00267
Be2 0.00095 0.00126 0.00075
F1 0.00030 0.00143 0.00263
F2 0.00035 -0.00015 -0.00352
F3 -0.00039 -0.00015 -0.00101
F4 -0.00104 0.00095 -0.00123
F5 -0.00210 -0.00158 0.00106
F6 -0.00269 -0.00041 0.00366
F7 -0.00023 -0.00086 0.00039
F8 0.00024 0.00044 0.00050
F9 0.02477 -0.05253 -0.02082
F10 -0.01117 0.00501 -0.01522
F11 0.00633 -0.00734 -0.00769
F12 0.00477 0.00637 0.00009
F13 -0.11419 -0.21462 -0.01677
F14 -0.05091 -0.12453 0.02222
F15 0.00027 -0.00012 -0.00052
F16 0.01142 0.01922 -0.02331
F17 0.02689 0.00126 0.01951
F18 0.00137 -0.00329 -0.00479
F19 -0.00045 0.00167 0.00161
F20 -0.02049 -0.00686 -0.01657
F21 0.00113 0.00045 0.00164
F22 -0.00010 -0.03325 0.00971
F23 -0.02038 -0.02270 0.02740
F24 0.00132 0.00121 -0.00039
Cr1 0.00350 -0.00306 -0.00021
Cr2 0.01194 0.02422 -0.00599
Cr3 0.00123 -0.00407 0.00087
Cr4 -0.00018 0.00006 0.00087
Pt1 0.01643 -0.11346 -0.04361
Pt2 0.00013 0.01115 -0.01204
Pt3 0.00845 -0.02534 0.02141
Pt4 0.10208 0.54306 0.05639

Pt4 moved by -0.00047 -0.00057 0.01498
Be1 0.00090 -0.00315 0.01546
Be2 0.00055 0.00166 0.01371
F1 0.00155 -0.00254 -0.00424
F2 -0.00123 0.00361 -0.00523
F3 0.00158 -0.00199 -0.00520
F4 -0.00250 0.00210 -0.00532
F5 0.00070 0.00156 -0.00317
F6 -0.00291 -0.00123 -0.00039
F7 -0.00201 -0.00265 -0.00412
F8 0.00191 0.00225 -0.00403
F9 -0.04451 0.02899 0.06268
F10 -0.00433 -0.00582 -0.01381
F11 0.00123 0.00953 0.01530
F12 -0.00547 0.00354 -0.00779
F13 0.00386 -0.00663 0.04787
F14 -0.00787 -0.03020 0.05110
F15 0.00278 0.00265 -0.00906
F16 0.01483 0.01993 -0.02949
F17 0.02392 -0.00112 0.01208
F18 0.00153 -0.00352 -0.00933
F19 -0.00158 -0.00124 -0.00668
F20 -0.02434 -0.00627 -0.02302
F21 0.00015 -0.00076 -0.00413
F22 0.04842 -0.03152 0.10946
F23 -0.01982 -0.01901 0.02003
F24 0.00133 0.00113 -0.00444
Cr1 0.00167 -0.00008 0.01675
Cr2 0.00480 0.00822 0.02341
Cr3 -0.00067 -0.00224 0.01666
Cr4 -0.00019 0.00006 0.01760
Pt1 -0.04370 0.04578 0.03875
Pt2 0.00207 0.00846 0.00019
Pt3 0.04767 0.01859 0.14133
Pt4 -0.00032 -0.03810 -0.46327

Pt4 moved by 0.00047 0.00057 -0.01498
Be1 0.00000 -0.00373 -0.01033
Be2 0.00134 0.00082 -0.01241
F1 -0.00109 0.00386 0.00283
F2 0.00130 -0.00326 0.00452
F3 -0.00226 0.00168 0.00384
F4 0.00149 -0.00150 0.00333
F5 -0.00174 -0.00107 0.00473
F6 0.00056 0.00374 0.00835
F7 0.00176 0.00137 0.00417
F8 -0.00174 -0.00163 0.00446
F9 0.04643 -0.02987 -0.06533
F10 0.00369 0.00447 0.01215
F11 -0.00138 -0.01066 -0.01659
F12 0.00215 0.00143 0.00842
F13 -0.00164 0.00880 -0.04793
F14 0.00885 0.02941 -0.04963
F15 -0.00222 -0.00287 0.00805
F16 0.00833 0.01825 -0.01699
F17 0.02988 0.00368 0.02704
F18 0.00120 -0.00305 -0.00017
F19 0.00067 0.00456 0.00994
F20 -0.01626 -0.00768 -0.01007
F21 0.00097 0.00323 0.00349
F22 -0.05316 0.03255 -0.11540
F23 -0.02096 -0.02646 0.03489
F24 0.00131 0.00129 0.00373
Cr1 0.00002 -0.00003 -0.01536
Cr2 -0.00294 -0.00666 -0.02164
Cr3 -0.00093 0.00007 -0.01602
Cr4 0.00018 -0.00016 -0.01526
Pt1 0.04292 -0.04717 -0.03921
Pt2 -0.00174 0.01390 -0.02440
Pt3 -0.04293 -0.02075 -0.13088
Pt4 -0.00205 0.03346 0.46338
```

### The stretched cell

Its vectors, as rows in Å, are:

```
 4.4963   0.0000   0.0006
-0.0189   4.8463   0.0001
-0.6612  -0.5583  18.8161
```

It returned this stress in GPa, positive in tension:

```
 0.7836   0.0221   0.0080
 0.0221   0.7702  -0.0157
 0.0080  -0.0157   0.8001
```

So its pressure is -0.7844 GPa from the relaxed cell's -0.0003, at a volume +1.20% from it. The largest force left on an atom is 41.2 meV/Å. Its displaced cells returned these forces in eV/Å, with the shifts in Å:

```
at rest
Be1 0.00050 -0.00313 0.00246
Be2 0.00050 0.00105 0.00059
F1 0.00023 0.00064 -0.00068
F2 -0.00010 0.00028 -0.00043
F3 -0.00029 -0.00009 -0.00059
F4 -0.00070 0.00039 -0.00115
F5 -0.00054 0.00017 0.00051
F6 -0.00110 0.00117 0.00362
F7 0.00006 -0.00067 -0.00002
F8 -0.00005 0.00040 0.00021
F9 -0.00050 0.00052 0.00004
F10 -0.00023 -0.00058 -0.00085
F11 -0.00022 -0.00066 -0.00080
F12 -0.00160 0.00235 0.00049
F13 0.00051 0.00047 -0.00017
F14 0.00052 -0.00047 0.00062
F15 0.00017 -0.00020 -0.00048
F16 0.01343 0.01626 -0.02472
F17 0.02446 0.00449 0.02240
F18 0.00111 -0.00295 -0.00400
F19 -0.00040 0.00127 0.00145
F20 -0.01782 -0.00921 -0.01828
F21 0.00044 0.00097 -0.00027
F22 -0.00029 -0.00057 -0.00013
F23 -0.02259 -0.01813 0.02937
F24 0.00127 0.00116 -0.00016
Cr1 0.00089 -0.00017 0.00051
Cr2 0.00083 0.00087 0.00131
Cr3 -0.00056 -0.00114 0.00046
Cr4 0.00004 0.00001 0.00124
Pt1 0.00029 -0.00097 -0.00011
Pt2 0.00094 0.00844 -0.01357
Pt3 0.00060 -0.00134 0.00152
Pt4 0.00022 -0.00064 -0.00043

Be1 moved by 0.01500 0.00000 0.00000
Be1 -0.26262 -0.00198 -0.00539
Be2 0.05586 -0.02315 0.00172
F1 0.00038 0.00045 -0.00094
F2 -0.00020 0.00040 -0.00069
F3 0.00034 -0.00024 0.00005
F4 -0.00167 0.00015 -0.00411
F5 -0.00038 0.00033 0.00028
F6 -0.00124 0.00101 0.00333
F7 0.00132 0.00039 0.00056
F8 0.00004 0.00040 0.00012
F9 -0.00029 0.00051 -0.00040
F10 -0.00066 -0.00041 -0.00140
F11 -0.00024 -0.00068 -0.00085
F12 -0.00158 0.00229 0.00043
F13 0.00053 0.00053 -0.00024
F14 0.00050 -0.00046 0.00057
F15 -0.00203 0.00497 -0.00701
F16 0.01568 0.01790 -0.02719
F17 0.02195 0.00980 0.02930
F18 0.03896 0.05049 -0.00523
F19 0.02902 -0.00953 -0.01496
F20 -0.01753 -0.00915 -0.01801
F21 0.00065 0.00102 -0.00080
F22 -0.00056 -0.00062 -0.00061
F23 0.01397 -0.03557 0.06005
F24 0.12527 -0.00802 -0.00777
Cr1 0.00262 -0.00116 0.00179
Cr2 0.00091 0.00090 0.00220
Cr3 -0.00090 -0.00075 0.00137
Cr4 -0.00962 -0.00032 0.00594
Pt1 0.00037 -0.00099 0.00011
Pt2 -0.00959 0.00344 -0.01436
Pt3 0.00056 -0.00134 0.00201
Pt4 0.00019 -0.00063 0.00011

Be1 moved by -0.01500 0.00000 0.00000
Be1 0.28262 -0.01268 0.00828
Be2 -0.05536 0.02600 -0.00055
F1 0.00006 0.00082 -0.00041
F2 0.00002 0.00017 -0.00017
F3 -0.00089 0.00008 -0.00124
F4 0.00026 0.00063 0.00186
F5 -0.00068 0.00001 0.00079
F6 -0.00097 0.00136 0.00388
F7 -0.00121 -0.00175 -0.00060
F8 -0.00017 0.00042 0.00029
F9 -0.00074 0.00053 0.00048
F10 0.00018 -0.00075 -0.00030
F11 -0.00020 -0.00065 -0.00076
F12 -0.00162 0.00241 0.00055
F13 0.00049 0.00040 -0.00010
F14 0.00054 -0.00049 0.00066
F15 0.00234 -0.00547 0.00620
F16 0.01112 0.01461 -0.02223
F17 0.02699 -0.00089 0.01538
F18 -0.03596 -0.05318 -0.00278
F19 -0.03068 0.01248 0.01843
F20 -0.01811 -0.00926 -0.01855
F21 0.00024 0.00093 0.00023
F22 -0.00001 -0.00056 0.00038
F23 -0.06009 -0.00083 -0.00095
F24 -0.14069 0.01455 0.00850
Cr1 -0.00089 0.00082 -0.00074
Cr2 0.00077 0.00085 0.00037
Cr3 -0.00022 -0.00154 -0.00047
Cr4 0.01004 0.00039 -0.00347
Pt1 0.00019 -0.00098 -0.00032
Pt2 0.01173 0.01351 -0.01272
Pt3 0.00067 -0.00132 0.00097
Pt4 0.00024 -0.00063 -0.00092

Be1 moved by -0.00006 0.01500 0.00000
Be1 0.00182 -0.27040 0.00299
Be2 0.02306 0.03054 0.00088
F1 0.00019 0.00070 -0.00064
F2 -0.00009 0.00026 -0.00036
F3 0.00017 -0.00188 0.00353
F4 -0.00123 0.00236 -0.00081
F5 -0.00058 0.00013 0.00052
F6 -0.00109 0.00120 0.00360
F7 -0.00196 -0.00292 -0.00118
F8 0.00000 0.00076 -0.00136
F9 -0.00053 0.00052 0.00010
F10 -0.00013 -0.00057 -0.00045
F11 -0.00023 -0.00066 -0.00081
F12 -0.00160 0.00235 0.00046
F13 0.00051 0.00046 -0.00016
F14 0.00052 -0.00048 0.00062
F15 -0.00685 -0.01314 0.01108
F16 0.01200 0.01397 -0.02291
F17 0.01804 -0.00550 0.01256
F18 0.04176 0.10812 -0.00568
F19 -0.01692 0.04606 0.04448
F20 -0.01849 -0.00968 -0.01904
F21 0.00021 0.00111 0.00003
F22 -0.00023 -0.00059 -0.00004
F23 -0.04483 0.02833 -0.01827
F24 -0.02884 0.03335 0.00078
Cr1 0.00150 -0.00257 -0.00195
Cr2 0.00081 0.00088 0.00118
Cr3 -0.00032 -0.00138 0.00028
Cr4 0.01248 0.01767 0.01087
Pt1 0.00028 -0.00096 -0.00010
Pt2 0.00978 0.02392 -0.02117
Pt3 0.00057 -0.00135 0.00142
Pt4 0.00022 -0.00061 -0.00045

Be1 moved by 0.00006 -0.01500 0.00000
Be1 -0.01068 0.25549 0.00204
Be2 -0.02197 -0.02865 0.00032
F1 0.00026 0.00058 -0.00072
F2 -0.00011 0.00030 -0.00049
F3 -0.00072 0.00172 -0.00463
F4 -0.00019 -0.00161 -0.00153
F5 -0.00049 0.00024 0.00053
F6 -0.00112 0.00115 0.00362
F7 0.00208 0.00154 0.00115
F8 -0.00014 0.00007 0.00177
F9 -0.00051 0.00053 0.00001
F10 -0.00038 -0.00056 -0.00126
F11 -0.00021 -0.00067 -0.00080
F12 -0.00160 0.00234 0.00052
F13 0.00051 0.00048 -0.00018
F14 0.00053 -0.00047 0.00062
F15 0.00722 0.01270 -0.01193
F16 0.01480 0.01852 -0.02650
F17 0.03088 0.01448 0.03215
F18 -0.03251 -0.10281 -0.00239
F19 0.01680 -0.04468 -0.04499
F20 -0.01714 -0.00873 -0.01751
F21 0.00066 0.00085 -0.00061
F22 -0.00032 -0.00060 -0.00018
F23 0.00081 -0.06563 0.08032
F24 0.03201 -0.03132 -0.00115
Cr1 0.00032 0.00217 0.00301
Cr2 0.00088 0.00086 0.00136
Cr3 -0.00080 -0.00090 0.00062
Cr4 -0.01227 -0.01748 -0.00854
Pt1 0.00030 -0.00100 -0.00011
Pt2 -0.00773 -0.00696 -0.00578
Pt3 0.00065 -0.00131 0.00155
Pt4 0.00020 -0.00064 -0.00033

Be1 moved by -0.00053 -0.00044 0.01498
Be1 -0.00039 0.01273 -0.28339
Be2 -0.00212 0.00296 -0.04309
F1 0.00341 -0.00277 -0.00693
F2 -0.00324 0.00358 -0.00677
F3 0.00307 -0.00235 -0.00614
F4 -0.00465 0.00454 -0.00638
F5 0.00247 0.00353 -0.00602
F6 -0.00433 -0.00251 -0.00297
F7 -0.00460 -0.00529 -0.00669
F8 0.00208 0.00281 -0.00608
F9 0.00493 0.00029 -0.01068
F10 -0.00719 0.00026 -0.01309
F11 -0.00073 -0.00097 -0.00201
F12 -0.00112 0.00095 -0.00115
F13 0.00099 0.00188 -0.00180
F14 0.00001 -0.00015 -0.00059
F15 -0.00698 -0.00965 0.01862
F16 0.02061 0.01884 -0.03715
F17 0.02878 0.01152 0.03865
F18 -0.00185 -0.00885 0.02718
F19 -0.02770 0.04263 0.09498
F20 -0.02241 -0.00805 -0.02638
F21 0.00590 0.00120 -0.01101
F22 -0.00719 -0.00137 -0.01238
F23 0.01871 -0.07104 0.13621
F24 -0.00916 0.00051 0.03457
Cr1 0.00043 -0.00263 0.02377
Cr2 0.00217 0.00187 0.02443
Cr3 -0.00141 -0.00084 0.02403
Cr4 0.02127 0.01902 0.02705
Pt1 0.00248 -0.00102 0.00537
Pt2 -0.01204 -0.00965 0.00923
Pt3 0.00017 -0.00144 0.01427
Pt4 -0.00036 -0.00055 0.01230

Be1 moved by 0.00053 0.00044 -0.01498
Be1 -0.00551 -0.00335 0.28885
Be2 0.00302 -0.00117 0.04426
F1 -0.00298 0.00403 0.00559
F2 0.00307 -0.00300 0.00591
F3 -0.00361 0.00212 0.00500
F4 0.00325 -0.00377 0.00407
F5 -0.00352 -0.00319 0.00710
F6 0.00214 0.00490 0.01016
F7 0.00472 0.00392 0.00664
F8 -0.00222 -0.00196 0.00650
F9 -0.00597 0.00075 0.01073
F10 0.00673 -0.00137 0.01144
F11 0.00029 -0.00035 0.00040
F12 -0.00208 0.00375 0.00214
F13 0.00003 -0.00095 0.00145
F14 0.00104 -0.00079 0.00181
F15 0.00740 0.00934 -0.01977
F16 0.00619 0.01368 -0.01227
F17 0.02021 -0.00244 0.00634
F18 0.00340 0.00159 -0.03507
F19 0.02901 -0.04677 -0.10120
F20 -0.01321 -0.01034 -0.01015
F21 -0.00506 0.00073 0.01047
F22 0.00659 0.00017 0.01213
F23 -0.06013 0.02815 -0.06872
F24 0.01329 0.00137 -0.03518
Cr1 0.00139 0.00228 -0.02281
Cr2 -0.00047 -0.00011 -0.02184
Cr3 0.00030 -0.00144 -0.02312
Cr4 -0.02122 -0.01924 -0.02462
Pt1 -0.00191 -0.00094 -0.00558
Pt2 0.01401 0.02633 -0.03629
Pt3 0.00103 -0.00124 -0.01125
Pt4 0.00079 -0.00072 -0.01316

Be2 moved by 0.01500 0.00000 0.00000
Be1 0.05585 0.01921 0.00252
Be2 -0.25372 -0.00125 0.00171
F1 0.00017 0.00072 -0.00055
F2 -0.00004 0.00022 -0.00031
F3 -0.00159 0.00124 -0.00324
F4 0.00011 -0.00026 0.00031
F5 -0.00062 0.00012 0.00068
F6 -0.00103 0.00125 0.00378
F7 -0.00008 -0.00053 0.00093
F8 -0.00090 -0.00021 0.00053
F9 -0.00062 0.00053 0.00028
F10 -0.00008 -0.00064 -0.00077
F11 -0.00020 -0.00065 -0.00076
F12 -0.00161 0.00239 0.00053
F13 0.00050 0.00044 -0.00013
F14 0.00054 -0.00048 0.00064
F15 0.02063 0.01307 -0.02126
F16 0.01255 0.01593 -0.02390
F17 0.04495 0.01615 0.03882
F18 0.11903 0.00639 -0.00169
F19 -0.00788 -0.00357 -0.00432
F20 -0.01795 -0.00945 -0.01826
F21 0.00043 0.00091 -0.00012
F22 -0.00015 -0.00055 0.00012
F23 -0.02776 -0.02340 0.03491
F24 0.03660 -0.05057 0.00291
Cr1 -0.00127 0.00048 0.00136
Cr2 0.00081 0.00086 0.00081
Cr3 -0.00054 -0.00125 0.00011
Cr4 0.01331 0.00361 -0.00435
Pt1 0.00022 -0.00098 -0.00024
Pt2 0.00944 0.01227 -0.01160
Pt3 0.00068 -0.00135 0.00124
Pt4 0.00023 -0.00065 -0.00070

Be2 moved by -0.01500 0.00000 0.00000
Be1 -0.05537 -0.02626 0.00242
Be2 0.27310 0.01154 -0.00002
F1 0.00029 0.00055 -0.00080
F2 -0.00014 0.00035 -0.00055
F3 0.00102 -0.00142 0.00216
F4 -0.00151 0.00104 -0.00264
F5 -0.00045 0.00023 0.00037
F6 -0.00118 0.00111 0.00345
F7 0.00021 -0.00080 -0.00097
F8 0.00083 0.00104 -0.00012
F9 -0.00040 0.00052 -0.00019
F10 -0.00040 -0.00052 -0.00093
F11 -0.00024 -0.00067 -0.00084
F12 -0.00159 0.00231 0.00046
F13 0.00052 0.00050 -0.00021
F14 0.00050 -0.00047 0.00059
F15 -0.02074 -0.01352 0.02027
F16 0.01433 0.01660 -0.02555
F17 0.00353 -0.00758 0.00546
F18 -0.13425 -0.01639 -0.00653
F19 0.00720 0.00619 0.00739
F20 -0.01762 -0.00896 -0.01827
F21 0.00045 0.00105 -0.00043
F22 -0.00042 -0.00061 -0.00036
F23 -0.01734 -0.01274 0.02367
F24 -0.03338 0.04987 -0.00309
Cr1 0.00310 -0.00086 -0.00034
Cr2 0.00086 0.00089 0.00178
Cr3 -0.00059 -0.00101 0.00079
Cr4 -0.01355 -0.00364 0.00678
Pt1 0.00034 -0.00098 0.00002
Pt2 -0.00784 0.00457 -0.01539
Pt3 0.00053 -0.00132 0.00177
Pt4 0.00021 -0.00062 -0.00014

Be2 moved by -0.00006 0.01500 0.00000
Be1 -0.02424 0.02638 0.00453
Be2 -0.00984 -0.25364 -0.00158
F1 0.00029 0.00054 -0.00090
F2 -0.00024 0.00047 -0.00064
F3 -0.00112 0.00202 -0.00130
F4 -0.00020 -0.00144 -0.00478
F5 -0.00044 0.00033 0.00045
F6 -0.00124 0.00099 0.00340
F7 0.00013 -0.00046 0.00123
F8 -0.00186 -0.00186 0.00121
F9 -0.00038 0.00051 -0.00025
F10 -0.00070 -0.00037 -0.00146
F11 -0.00022 -0.00067 -0.00082
F12 -0.00159 0.00231 0.00046
F13 0.00052 0.00051 -0.00022
F14 0.00052 -0.00047 0.00059
F15 0.01011 0.04241 -0.04738
F16 0.01286 0.01593 -0.02417
F17 0.03131 0.05573 0.07883
F18 0.02644 0.02764 -0.00348
F19 0.00171 -0.01094 -0.01002
F20 -0.02082 -0.01068 -0.02119
F21 0.00065 0.00102 -0.00081
F22 -0.00048 -0.00063 -0.00045
F23 -0.01896 -0.03071 0.04053
F24 -0.03137 0.10444 -0.00569
Cr1 0.00151 -0.00219 0.00372
Cr2 0.00088 0.00098 0.00185
Cr3 0.00001 -0.00188 0.00151
Cr4 0.01160 0.01635 -0.00494
Pt1 0.00034 -0.00099 0.00003
Pt2 0.01408 0.02035 -0.01007
Pt3 0.00059 -0.00136 0.00184
Pt4 0.00019 -0.00063 -0.00003

Be2 moved by 0.00006 -0.01500 0.00000
Be1 0.02534 -0.03245 0.00038
Be2 0.00059 0.26502 0.00123
F1 0.00016 0.00073 -0.00047
F2 0.00005 0.00009 -0.00021
F3 0.00058 -0.00218 0.00013
F4 -0.00122 0.00219 0.00251
F5 -0.00064 0.00004 0.00061
F6 -0.00096 0.00137 0.00383
F7 0.00002 -0.00090 -0.00125
F8 0.00175 0.00272 -0.00082
F9 -0.00065 0.00053 0.00035
F10 0.00020 -0.00076 -0.00025
F11 -0.00022 -0.00066 -0.00080
F12 -0.00161 0.00239 0.00052
F13 0.00049 0.00042 -0.00012
F14 0.00053 -0.00049 0.00065
F15 -0.00860 -0.04200 0.04337
F16 0.01400 0.01660 -0.02528
F17 0.01884 -0.04559 -0.03023
F18 -0.02355 -0.03330 -0.00450
F19 -0.00243 0.01353 0.01306
F20 -0.01475 -0.00772 -0.01532
F21 0.00023 0.00095 0.00023
F22 -0.00007 -0.00056 0.00023
F23 -0.02612 -0.00550 0.01810
F24 0.04103 -0.11380 0.00609
Cr1 0.00027 0.00185 -0.00265
Cr2 0.00081 0.00076 0.00069
Cr3 -0.00113 -0.00038 -0.00060
Cr4 -0.01161 -0.01652 0.00736
Pt1 0.00023 -0.00097 -0.00024
Pt2 -0.01240 -0.00351 -0.01699
Pt3 0.00063 -0.00130 0.00113
Pt4 0.00023 -0.00061 -0.00076

Be2 moved by -0.00053 -0.00044 0.01498
Be1 0.00036 -0.00436 -0.04121
Be2 0.00714 -0.00032 -0.27750
F1 0.00342 -0.00272 -0.00707
F2 -0.00342 0.00376 -0.00691
F3 0.00253 -0.00412 -0.00576
F4 -0.00332 0.00288 -0.00643
F5 0.00250 0.00363 -0.00610
F6 -0.00444 -0.00268 -0.00306
F7 -0.00216 -0.00318 -0.00656
F8 0.00480 0.00530 -0.00676
F9 0.00507 0.00028 -0.01086
F10 -0.00724 0.00021 -0.01322
F11 -0.00074 -0.00098 -0.00205
F12 -0.00111 0.00092 -0.00116
F13 0.00100 0.00191 -0.00183
F14 -0.00001 -0.00015 -0.00061
F15 -0.01607 -0.04393 0.09375
F16 0.01738 0.01582 -0.03277
F17 0.03658 0.06273 0.12638
F18 -0.00263 -0.00437 0.02767
F19 0.00097 0.01154 0.02024
F20 -0.02625 -0.00900 -0.03134
F21 0.00598 0.00118 -0.01121
F22 -0.00730 -0.00135 -0.01261
F23 -0.02027 -0.02522 0.04539
F24 0.00202 -0.00489 0.03248
Cr1 0.00361 0.00061 0.02456
Cr2 0.00213 0.00195 0.02480
Cr3 -0.00045 -0.00209 0.02503
Cr4 -0.02109 -0.01781 0.02565
Pt1 0.00255 -0.00102 0.00547
Pt2 0.01876 0.01742 0.00657
Pt3 0.00010 -0.00140 0.01453
Pt4 -0.00036 -0.00055 0.01252

Be2 moved by 0.00053 0.00044 -0.01498
Be1 0.00053 -0.00158 0.04615
Be2 -0.01355 -0.01335 0.28036
F1 -0.00295 0.00400 0.00571
F2 0.00322 -0.00321 0.00606
F3 -0.00308 0.00392 0.00461
F4 0.00190 -0.00202 0.00413
F5 -0.00359 -0.00329 0.00712
F6 0.00224 0.00502 0.01031
F7 0.00226 0.00183 0.00653
F8 -0.00487 -0.00448 0.00715
F9 -0.00603 0.00077 0.01092
F10 0.00678 -0.00137 0.01156
F11 0.00031 -0.00034 0.00045
F12 -0.00209 0.00379 0.00215
F13 0.00002 -0.00097 0.00148
F14 0.00105 -0.00080 0.00183
F15 0.02010 0.05041 -0.10449
F16 0.00946 0.01667 -0.01665
F17 0.01516 -0.04716 -0.07323
F18 0.00645 -0.00113 -0.03573
F19 -0.00177 -0.00912 -0.01750
F20 -0.00931 -0.00942 -0.00518
F21 -0.00513 0.00077 0.01070
F22 0.00672 0.00022 0.01231
F23 -0.02487 -0.01113 0.01351
F24 -0.00013 0.00861 -0.03299
Cr1 -0.00185 -0.00099 -0.02365
Cr2 -0.00049 -0.00022 -0.02216
Cr3 -0.00068 -0.00017 -0.02412
Cr4 0.02124 0.01799 -0.02313
Pt1 -0.00198 -0.00093 -0.00569
Pt2 -0.01698 -0.00032 -0.03370
Pt3 0.00110 -0.00129 -0.01149
Pt4 0.00081 -0.00073 -0.01339

F1 moved by 0.01500 0.00000 0.00000
Be1 0.00066 -0.00317 0.00568
Be2 0.00043 0.00113 0.00378
F1 -0.13487 0.08766 0.05042
F2 0.02120 -0.01816 0.00721
F3 0.00018 -0.00056 -0.00170
F4 -0.00121 0.00090 -0.00220
F5 -0.01013 -0.00519 0.00763
F6 0.03076 0.00613 0.00628
F7 -0.00043 -0.00118 -0.00101
F8 0.00042 0.00090 -0.00077
F9 0.00969 -0.00101 -0.00488
F10 -0.00130 -0.00047 -0.00274
F11 -0.00022 -0.00074 -0.00095
F12 -0.00143 0.00188 0.00017
F13 0.00032 0.00073 -0.00005
F14 0.00055 -0.00037 0.00062
F15 0.00076 0.00049 -0.00258
F16 0.01950 0.01076 -0.03537
F17 0.02391 0.00385 0.02061
F18 0.00112 -0.00296 -0.00508
F19 -0.00069 0.00057 -0.00059
F20 -0.02071 -0.00782 -0.01751
F21 0.00132 0.00101 -0.00201
F22 -0.00517 -0.00103 -0.00151
F23 -0.02228 -0.01681 0.02732
F24 0.00127 0.00117 -0.00116
Cr1 0.00107 -0.00028 0.00427
Cr2 0.04605 -0.03985 -0.00774
Cr3 0.03898 -0.02141 -0.04465
Cr4 0.00003 0.00002 0.00520
Pt1 0.00064 -0.00081 0.00046
Pt2 -0.00013 0.00652 -0.01146
Pt3 0.00039 -0.00122 0.00341
Pt4 -0.00069 -0.00070 0.00087

F1 moved by -0.01500 0.00000 0.00000
Be1 0.00033 -0.00309 -0.00073
Be2 0.00057 0.00097 -0.00260
F1 0.13577 -0.08843 -0.04873
F2 -0.02145 0.01865 -0.00812
F3 -0.00075 0.00040 0.00052
F4 -0.00020 -0.00012 -0.00012
F5 0.00906 0.00548 -0.00649
F6 -0.03288 -0.00347 0.00034
F7 0.00055 -0.00016 0.00098
F8 -0.00054 -0.00009 0.00119
F9 -0.01082 0.00221 0.00525
F10 0.00081 -0.00069 0.00103
F11 -0.00023 -0.00059 -0.00066
F12 -0.00177 0.00284 0.00081
F13 0.00069 0.00020 -0.00034
F14 0.00049 -0.00058 0.00062
F15 -0.00041 -0.00089 0.00160
F16 0.00740 0.02169 -0.01425
F17 0.02502 0.00513 0.02420
F18 0.00109 -0.00295 -0.00293
F19 -0.00011 0.00196 0.00349
F20 -0.01497 -0.01052 -0.01891
F21 -0.00044 0.00095 0.00146
F22 0.00466 -0.00019 0.00119
F23 -0.02290 -0.01944 0.03141
F24 0.00127 0.00115 0.00083
Cr1 0.00071 -0.00007 -0.00321
Cr2 -0.04674 0.04533 0.01037
Cr3 -0.03817 0.01717 0.04289
Cr4 0.00005 -0.00001 -0.00271
Pt1 -0.00009 -0.00116 -0.00066
Pt2 0.00195 0.01033 -0.01564
Pt3 0.00082 -0.00146 -0.00038
Pt4 0.00122 -0.00055 -0.00170

F1 moved by -0.00006 0.01500 0.00000
Be1 0.00030 -0.00308 -0.00097
Be2 0.00058 0.00096 -0.00281
F1 0.09104 -0.16363 -0.03034
F2 -0.01903 0.02605 -0.00844
F3 -0.00079 0.00043 0.00060
F4 -0.00016 -0.00015 -0.00005
F5 0.00485 0.02441 -0.00520
F6 -0.00504 -0.00970 -0.00708
F7 0.00058 -0.00012 0.00104
F8 -0.00056 -0.00013 0.00126
F9 -0.00390 -0.00051 0.00605
F10 0.00084 -0.00073 0.00109
F11 -0.00023 -0.00059 -0.00064
F12 -0.00178 0.00284 0.00083
F13 0.00049 -0.00018 0.00006
F14 0.00043 -0.00056 0.00068
F15 -0.00046 -0.00094 0.00174
F16 0.00458 0.01681 -0.01458
F17 0.02508 0.00520 0.02433
F18 0.00109 -0.00295 -0.00286
F19 -0.00008 0.00201 0.00363
F20 -0.01631 -0.01146 -0.01752
F21 -0.00052 0.00094 0.00161
F22 0.00058 0.01937 0.00268
F23 -0.02286 -0.01965 0.03160
F24 0.00128 0.00115 0.00089
Cr1 0.00072 -0.00008 -0.00346
Cr2 -0.04977 0.07894 0.01016
Cr3 -0.01432 0.02857 0.02964
Cr4 0.00005 -0.00001 -0.00297
Pt1 0.00005 -0.00114 -0.00058
Pt2 0.00146 0.01076 -0.01614
Pt3 0.00080 -0.00145 -0.00060
Pt4 0.00105 -0.00138 -0.00366

F1 moved by 0.00006 -0.01500 0.00000
Be1 0.00068 -0.00318 0.00587
Be2 0.00042 0.00113 0.00395
F1 -0.08615 0.15921 0.03039
F2 0.01849 -0.02522 0.00746
F3 0.00021 -0.00060 -0.00177
F4 -0.00124 0.00093 -0.00226
F5 -0.00582 -0.02406 0.00584
F6 0.00281 0.01185 0.01440
F7 -0.00046 -0.00121 -0.00107
F8 0.00046 0.00093 -0.00083
F9 0.00288 0.00140 -0.00595
F10 -0.00129 -0.00044 -0.00276
F11 -0.00021 -0.00073 -0.00097
F12 -0.00141 0.00185 0.00014
F13 0.00052 0.00110 -0.00046
F14 0.00061 -0.00039 0.00055
F15 0.00079 0.00053 -0.00269
F16 0.02232 0.01582 -0.03494
F17 0.02386 0.00379 0.02051
F18 0.00112 -0.00296 -0.00514
F19 -0.00071 0.00053 -0.00071
F20 -0.01936 -0.00689 -0.01889
F21 0.00142 0.00101 -0.00217
F22 -0.00112 -0.02049 -0.00243
F23 -0.02232 -0.01662 0.02716
F24 0.00127 0.00117 -0.00121
Cr1 0.00104 -0.00026 0.00449
Cr2 0.04578 -0.07028 -0.00734
Cr3 0.01473 -0.03215 -0.03041
Cr4 0.00003 0.00002 0.00544
Pt1 0.00050 -0.00084 0.00040
Pt2 0.00038 0.00609 -0.01101
Pt3 0.00041 -0.00123 0.00362
Pt4 -0.00065 0.00016 0.00279

F1 moved by -0.00053 -0.00044 0.01498
Be1 0.00023 -0.00309 -0.00381
Be2 0.00063 0.00083 -0.00580
F1 0.04970 -0.02594 -0.12907
F2 -0.00800 0.00757 -0.01570
F3 -0.00122 0.00088 0.00162
F4 0.00030 -0.00062 0.00091
F5 0.00645 0.00369 -0.00538
F6 -0.00764 -0.00898 -0.00050
F7 0.00103 0.00034 0.00197
F8 -0.00102 -0.00059 0.00215
F9 -0.00340 0.00680 0.00146
F10 0.00166 -0.00092 0.00266
F11 -0.00009 -0.00058 -0.00039
F12 -0.00186 0.00284 0.00106
F13 0.00062 0.00030 0.00542
F14 0.00094 -0.00017 0.00050
F15 -0.00100 -0.00159 0.00368
F16 0.00521 0.02160 -0.01900
F17 0.02607 0.00581 0.02618
F18 0.00110 -0.00290 -0.00188
F19 0.00018 0.00265 0.00550
F20 -0.01823 -0.00717 -0.00561
F21 -0.00151 0.00088 0.00343
F22 -0.00267 0.00107 0.00022
F23 -0.02289 -0.02011 0.03316
F24 0.00127 0.00116 0.00181
Cr1 0.00067 -0.00005 -0.00691
Cr2 0.01315 -0.01551 0.04806
Cr3 -0.03884 0.02654 0.08945
Cr4 0.00006 -0.00002 -0.00661
Pt1 0.00022 0.00024 -0.00236
Pt2 -0.00092 0.00990 -0.01942
Pt3 0.00096 -0.00102 -0.00275
Pt4 -0.00119 -0.00387 -0.00401

F1 moved by 0.00053 0.00044 -0.01498
Be1 0.00076 -0.00318 0.00875
Be2 0.00037 0.00127 0.00699
F1 -0.05367 0.03105 0.13113
F2 0.00798 -0.00710 0.01493
F3 0.00065 -0.00105 -0.00279
F4 -0.00170 0.00140 -0.00322
F5 -0.00758 -0.00335 0.00652
F6 0.00550 0.01146 0.00785
F7 -0.00091 -0.00168 -0.00199
F8 0.00091 0.00139 -0.00173
F9 0.00228 -0.00562 -0.00138
F10 -0.00216 -0.00024 -0.00436
F11 -0.00035 -0.00074 -0.00122
F12 -0.00134 0.00186 -0.00008
F13 0.00041 0.00064 -0.00543
F14 0.00010 -0.00077 0.00071
F15 0.00134 0.00118 -0.00465
F16 0.02182 0.01081 -0.03054
F17 0.02285 0.00316 0.01862
F18 0.00111 -0.00302 -0.00613
F19 -0.00098 -0.00011 -0.00259
F20 -0.01738 -0.01129 -0.03155
F21 0.00237 0.00109 -0.00397
F22 0.00203 -0.00220 -0.00057
F23 -0.02230 -0.01614 0.02557
F24 0.00127 0.00116 -0.00214
Cr1 0.00113 -0.00030 0.00796
Cr2 -0.01096 0.01657 -0.04501
Cr3 0.04138 -0.03196 -0.09213
Cr4 0.00003 0.00002 0.00912
Pt1 0.00036 -0.00217 0.00215
Pt2 0.00282 0.00697 -0.00770
Pt3 0.00025 -0.00166 0.00577
Pt4 0.00161 0.00256 0.00323

F2 moved by 0.01500 0.00000 0.00000
Be1 0.00038 -0.00311 -0.00069
Be2 0.00056 0.00090 -0.00273
F1 0.02158 -0.01803 -0.00851
F2 -0.14451 0.08718 -0.04407
F3 -0.00075 0.00040 0.00054
F4 -0.00018 -0.00013 -0.00011
F5 0.02597 0.00388 -0.00644
F6 -0.01109 -0.00406 -0.00284
F7 0.00056 -0.00015 0.00099
F8 -0.00054 -0.00010 0.00120
F9 -0.00357 0.00020 0.00260
F10 0.00089 -0.00070 0.00113
F11 -0.00022 -0.00060 -0.00064
F12 -0.00172 0.00270 0.00078
F13 0.00040 0.00027 -0.00018
F14 0.00022 -0.00056 0.00123
F15 -0.00043 -0.00091 0.00164
F16 0.01048 0.01768 -0.02546
F17 0.02544 0.00556 0.02450
F18 0.00112 -0.00290 -0.00293
F19 -0.00011 0.00197 0.00351
F20 -0.01100 -0.01452 -0.00790
F21 -0.00042 0.00096 0.00142
F22 0.02270 0.00171 -0.00123
F23 -0.02262 -0.01897 0.03115
F24 0.00126 0.00117 0.00084
Cr1 0.00070 -0.00002 -0.00323
Cr2 0.04610 -0.04233 0.01140
Cr3 0.03800 -0.02101 0.04535
Cr4 0.00006 -0.00001 -0.00276
Pt1 -0.00015 -0.00114 -0.00087
Pt2 -0.00105 0.00702 -0.01554
Pt3 0.00065 -0.00140 -0.00048
Pt4 0.00127 -0.00094 -0.00167

F2 moved by -0.01500 0.00000 0.00000
Be1 0.00061 -0.00315 0.00563
Be2 0.00044 0.00121 0.00391
F1 -0.02107 0.01937 0.00711
F2 0.14439 -0.08461 0.04601
F3 0.00018 -0.00057 -0.00171
F4 -0.00122 0.00091 -0.00221
F5 -0.02697 -0.00379 0.00704
F6 0.00890 0.00644 0.01020
F7 -0.00043 -0.00118 -0.00102
F8 0.00043 0.00090 -0.00078
F9 0.00249 0.00094 -0.00256
F10 -0.00136 -0.00045 -0.00282
F11 -0.00023 -0.00073 -0.00097
F12 -0.00148 0.00200 0.00020
F13 0.00062 0.00068 -0.00016
F14 0.00080 -0.00038 -0.00004
F15 0.00077 0.00050 -0.00262
F16 0.01644 0.01475 -0.02383
F17 0.02348 0.00342 0.02031
F18 0.00108 -0.00301 -0.00509
F19 -0.00069 0.00057 -0.00061
F20 -0.02468 -0.00380 -0.02885
F21 0.00131 0.00100 -0.00198
F22 -0.02342 -0.00321 0.00155
F23 -0.02257 -0.01728 0.02758
F24 0.00128 0.00115 -0.00117
Cr1 0.00107 -0.00032 0.00429
Cr2 -0.04207 0.04035 -0.00868
Cr3 -0.04148 0.02085 -0.04749
Cr4 0.00003 0.00002 0.00526
Pt1 0.00074 -0.00082 0.00068
Pt2 0.00298 0.00989 -0.01157
Pt3 0.00056 -0.00128 0.00350
Pt4 -0.00093 -0.00035 0.00086

F2 moved by -0.00006 0.01500 0.00000
Be1 0.00061 -0.00315 0.00576
Be2 0.00044 0.00124 0.00409
F1 -0.01808 0.02613 0.00674
F2 0.08411 -0.15236 0.03465
F3 0.00021 -0.00059 -0.00176
F4 -0.00124 0.00094 -0.00226
F5 -0.00617 -0.01015 0.01058
F6 0.00363 0.03064 0.00689
F7 -0.00045 -0.00121 -0.00107
F8 0.00045 0.00093 -0.00082
F9 0.00006 0.01023 -0.00584
F10 -0.00150 -0.00047 -0.00302
F11 -0.00011 -0.00075 -0.00092
F12 -0.00147 0.00200 0.00020
F13 0.00048 0.00070 -0.00019
F14 0.00086 -0.00054 0.00106
F15 0.00080 0.00054 -0.00272
F16 0.01485 0.01373 -0.02537
F17 0.02338 0.00331 0.02009
F18 0.00108 -0.00302 -0.00514
F19 -0.00070 0.00053 -0.00070
F20 -0.02725 -0.00873 -0.02824
F21 0.00131 0.00099 -0.00200
F22 -0.00093 -0.00347 -0.00671
F23 -0.02254 -0.01721 0.02747
F24 0.00128 0.00114 -0.00121
Cr1 0.00111 -0.00036 0.00446
Cr2 -0.04320 0.07161 -0.00845
Cr3 -0.01472 0.02954 -0.02724
Cr4 0.00002 0.00002 0.00544
Pt1 0.00027 -0.00071 0.00034
Pt2 0.00293 0.00996 -0.01083
Pt3 0.00053 -0.00117 0.00357
Pt4 -0.00006 -0.00030 0.00314

F2 moved by 0.00006 -0.01500 0.00000
Be1 0.00038 -0.00312 -0.00085
Be2 0.00056 0.00087 -0.00293
F1 0.01889 -0.02512 -0.00822
F2 -0.08884 0.15867 -0.03414
F3 -0.00078 0.00043 0.00060
F4 -0.00015 -0.00016 -0.00005
F5 0.00508 0.01068 -0.00948
F6 -0.00594 -0.02818 -0.00021
F7 0.00059 -0.00013 0.00104
F8 -0.00057 -0.00013 0.00125
F9 -0.00109 -0.00931 0.00626
F10 0.00102 -0.00069 0.00133
F11 -0.00033 -0.00058 -0.00069
F12 -0.00173 0.00272 0.00079
F13 0.00054 0.00024 -0.00015
F14 0.00017 -0.00041 0.00013
F15 -0.00046 -0.00094 0.00177
F16 0.01205 0.01872 -0.02393
F17 0.02554 0.00567 0.02472
F18 0.00113 -0.00289 -0.00287
F19 -0.00009 0.00200 0.00361
F20 -0.00843 -0.00976 -0.00839
F21 -0.00045 0.00096 0.00147
F22 0.00043 0.00258 0.00646
F23 -0.02264 -0.01906 0.03127
F24 0.00126 0.00118 0.00090
Cr1 0.00067 0.00001 -0.00343
Cr2 0.05045 -0.07667 0.01128
Cr3 0.01218 -0.03071 0.02679
Cr4 0.00006 -0.00001 -0.00298
Pt1 0.00031 -0.00125 -0.00054
Pt2 -0.00102 0.00694 -0.01630
Pt3 0.00069 -0.00151 -0.00056
Pt4 0.00054 -0.00105 -0.00395

F2 moved by -0.00053 -0.00044 0.01498
Be1 0.00023 -0.00307 -0.00386
Be2 0.00062 0.00084 -0.00588
F1 0.00760 -0.00733 -0.01587
F2 -0.04034 0.03443 -0.12760
F3 -0.00122 0.00088 0.00164
F4 0.00032 -0.00064 0.00092
F5 0.00141 0.01064 -0.00384
F6 -0.00748 -0.00502 -0.00208
F7 0.00104 0.00035 0.00199
F8 -0.00102 -0.00060 0.00216
F9 0.00233 -0.00552 0.00096
F10 0.00185 -0.00089 0.00288
F11 0.00042 -0.00066 -0.00019
F12 -0.00162 0.00252 0.00090
F13 0.00007 -0.00042 -0.00008
F14 0.00152 -0.00080 0.00620
F15 -0.00100 -0.00160 0.00373
F16 0.01418 0.01302 -0.01058
F17 0.02584 0.00603 0.02634
F18 0.00111 -0.00290 -0.00187
F19 0.00019 0.00266 0.00553
F20 -0.00909 -0.01371 -0.01258
F21 -0.00131 0.00093 0.00317
F22 -0.00545 -0.00874 0.00226
F23 -0.02316 -0.02010 0.03318
F24 0.00126 0.00116 0.00184
Cr1 0.00059 0.00007 -0.00695
Cr2 -0.00814 0.01602 0.04845
Cr3 0.03632 -0.02707 0.08554
Cr4 0.00006 -0.00003 -0.00668
Pt1 -0.00178 -0.00111 -0.00247
Pt2 0.00152 0.00915 -0.01944
Pt3 0.00048 -0.00092 -0.00263
Pt4 0.00268 0.00241 -0.00504

F2 moved by 0.00053 0.00044 -0.01498
Be1 0.00075 -0.00319 0.00880
Be2 0.00038 0.00127 0.00707
F1 -0.00731 0.00869 0.01460
F2 0.04457 -0.03715 0.12982
F3 0.00067 -0.00103 -0.00280
F4 -0.00173 0.00140 -0.00324
F5 -0.00241 -0.01041 0.00502
F6 0.00533 0.00747 0.00938
F7 -0.00090 -0.00169 -0.00202
F8 0.00089 0.00141 -0.00174
F9 -0.00328 0.00634 -0.00091
F10 -0.00234 -0.00025 -0.00458
F11 -0.00085 -0.00067 -0.00141
F12 -0.00158 0.00217 0.00008
F13 0.00093 0.00133 -0.00027
F14 -0.00044 -0.00012 -0.00463
F15 0.00136 0.00119 -0.00469
F16 0.01262 0.01959 -0.03954
F17 0.02308 0.00294 0.01846
F18 0.00109 -0.00301 -0.00614
F19 -0.00098 -0.00012 -0.00263
F20 -0.02670 -0.00460 -0.02406
F21 0.00219 0.00103 -0.00373
F22 0.00474 0.00740 -0.00257
F23 -0.02201 -0.01615 0.02554
F24 0.00128 0.00115 -0.00217
Cr1 0.00120 -0.00043 0.00802
Cr2 0.00934 -0.01356 -0.04543
Cr3 -0.04106 0.02746 -0.08781
Cr4 0.00003 0.00003 0.00918
Pt1 0.00230 -0.00085 0.00226
Pt2 0.00031 0.00772 -0.00768
Pt3 0.00073 -0.00174 0.00563
Pt4 -0.00221 -0.00364 0.00428

F3 moved by 0.01500 0.00000 0.00000
Be1 0.00110 -0.00271 0.00586
Be2 -0.00077 0.00023 0.00329
F1 0.00071 0.00015 -0.00164
F2 -0.00059 0.00077 -0.00138
F3 -0.13283 0.08042 0.04694
F4 0.02062 -0.01858 0.00701
F5 -0.00010 0.00069 -0.00045
F6 -0.00158 0.00061 0.00263
F7 0.02853 0.00510 0.00281
F8 -0.01004 -0.00530 0.00752
F9 0.00042 0.00047 -0.00170
F10 -0.00377 0.00092 0.00151
F11 -0.00022 -0.00082 -0.00083
F12 -0.00150 0.00202 0.00040
F13 0.00075 0.00110 -0.00055
F14 0.00047 -0.00042 0.00044
F15 0.01544 -0.00014 -0.00403
F16 0.01423 0.01641 -0.02621
F17 0.02374 0.00387 0.02049
F18 0.00023 -0.00299 -0.00339
F19 -0.00401 -0.00045 -0.00148
F20 -0.01874 -0.00910 -0.01980
F21 0.00626 -0.00317 -0.01230
F22 -0.00111 -0.00074 -0.00169
F23 -0.02240 -0.01730 0.02751
F24 0.00145 0.00124 -0.00113
Cr1 0.03877 -0.01858 -0.04418
Cr2 0.00096 0.00094 0.00478
Cr3 -0.00062 -0.00119 0.00403
Cr4 0.04436 -0.03679 -0.00885
Pt1 0.00064 -0.00108 0.00066
Pt2 0.00131 0.00795 -0.01052
Pt3 -0.00162 -0.00295 0.00279
Pt4 -0.00008 -0.00057 0.00144

F3 moved by -0.01500 0.00000 0.00000
Be1 -0.00013 -0.00359 -0.00090
Be2 0.00183 0.00193 -0.00217
F1 -0.00024 0.00114 0.00026
F2 0.00037 -0.00021 0.00051
F3 0.13277 -0.08277 -0.04536
F4 -0.02206 0.01928 -0.00940
F5 -0.00099 -0.00034 0.00146
F6 -0.00064 0.00171 0.00461
F7 -0.02831 -0.00616 -0.00335
F8 0.00993 0.00608 -0.00698
F9 -0.00138 0.00058 0.00176
F10 0.00325 -0.00199 -0.00298
F11 -0.00022 -0.00051 -0.00078
F12 -0.00169 0.00268 0.00058
F13 0.00027 -0.00016 0.00020
F14 0.00056 -0.00052 0.00078
F15 -0.01520 -0.00007 0.00349
F16 0.01263 0.01611 -0.02323
F17 0.02518 0.00510 0.02434
F18 0.00193 -0.00291 -0.00470
F19 0.00331 0.00298 0.00439
F20 -0.01689 -0.00930 -0.01677
F21 -0.00538 0.00508 0.01158
F22 0.00053 -0.00039 0.00139
F23 -0.02278 -0.01894 0.03122
F24 0.00110 0.00108 0.00082
Cr1 -0.03504 0.01636 0.04251
Cr2 0.00069 0.00079 -0.00212
Cr3 -0.00051 -0.00109 -0.00310
Cr4 -0.04669 0.04045 0.01140
Pt1 -0.00006 -0.00086 -0.00086
Pt2 0.00056 0.00892 -0.01659
Pt3 0.00274 0.00024 0.00025
Pt4 0.00053 -0.00070 -0.00228

F3 moved by -0.00006 0.01500 0.00000
Be1 0.00034 -0.00499 0.00011
Be2 0.00186 0.00317 -0.00335
F1 -0.00025 0.00115 0.00028
F2 0.00038 -0.00022 0.00053
F3 0.08404 -0.15170 -0.02972
F4 -0.02009 0.02653 -0.00906
F5 -0.00099 -0.00035 0.00148
F6 -0.00063 0.00172 0.00462
F7 -0.00403 -0.01110 -0.01078
F8 0.00541 0.02619 -0.00462
F9 -0.00143 0.00059 0.00184
F10 0.00117 -0.00373 -0.00084
F11 -0.00030 -0.00057 -0.00094
F12 -0.00172 0.00266 0.00054
F13 0.00021 -0.00033 0.00025
F14 0.00052 -0.00055 0.00077
F15 -0.00254 -0.00397 0.00646
F16 0.01261 0.01610 -0.02320
F17 0.02513 0.00507 0.02456
F18 0.00068 -0.00373 -0.00496
F19 0.00065 0.01814 0.00672
F20 -0.01687 -0.00930 -0.01674
F21 -0.00744 0.00059 0.01049
F22 0.00051 -0.00039 0.00138
F23 -0.02281 -0.01895 0.03127
F24 0.00107 0.00106 0.00073
Cr1 -0.01133 0.02862 0.02810
Cr2 0.00071 0.00081 -0.00221
Cr3 -0.00051 -0.00109 -0.00316
Cr4 -0.04800 0.07061 0.00877
Pt1 0.00000 -0.00081 -0.00069
Pt2 0.00053 0.00892 -0.01667
Pt3 0.00246 0.00045 0.00022
Pt4 0.00066 -0.00064 -0.00223

F3 moved by 0.00006 -0.01500 0.00000
Be1 0.00066 -0.00138 0.00473
Be2 -0.00082 -0.00106 0.00452
F1 0.00070 0.00012 -0.00164
F2 -0.00057 0.00079 -0.00139
F3 -0.08021 0.14616 0.02997
F4 0.01834 -0.02549 0.00659
F5 -0.00007 0.00070 -0.00044
F6 -0.00158 0.00063 0.00260
F7 0.00411 0.00953 0.01082
F8 -0.00544 -0.02540 0.00457
F9 0.00043 0.00046 -0.00177
F10 -0.00168 0.00265 -0.00062
F11 -0.00014 -0.00075 -0.00067
F12 -0.00148 0.00204 0.00044
F13 0.00081 0.00127 -0.00060
F14 0.00052 -0.00040 0.00046
F15 0.00284 0.00332 -0.00734
F16 0.01424 0.01642 -0.02623
F17 0.02380 0.00390 0.02026
F18 0.00151 -0.00213 -0.00313
F19 -0.00147 -0.01553 -0.00337
F20 -0.01876 -0.00910 -0.01982
F21 0.00830 0.00147 -0.01108
F22 -0.00109 -0.00077 -0.00165
F23 -0.02236 -0.01731 0.02749
F24 0.00145 0.00127 -0.00103
Cr1 0.01455 -0.03017 -0.02862
Cr2 0.00097 0.00093 0.00483
Cr3 -0.00062 -0.00119 0.00406
Cr4 0.04269 -0.06403 -0.00616
Pt1 0.00059 -0.00113 0.00047
Pt2 0.00134 0.00796 -0.01046
Pt3 -0.00132 -0.00317 0.00281
Pt4 -0.00022 -0.00063 0.00138

F3 moved by -0.00053 -0.00044 0.01498
Be1 0.00113 0.00101 -0.00298
Be2 -0.00221 0.00028 -0.00466
F1 -0.00087 0.00181 0.00152
F2 0.00102 -0.00089 0.00179
F3 0.04580 -0.02626 -0.14766
F4 -0.00815 0.00742 -0.01632
F5 -0.00158 -0.00101 0.00279
F6 0.00004 0.00249 0.00595
F7 -0.00718 -0.01062 -0.00410
F8 0.00705 0.00483 -0.00557
F9 -0.00231 0.00059 0.00365
F10 0.00087 0.00211 0.02063
F11 -0.00020 -0.00053 -0.00065
F12 -0.00175 0.00277 0.00077
F13 0.00034 -0.00003 0.00039
F14 0.00055 -0.00062 0.00092
F15 -0.00156 0.00671 0.00031
F16 0.01152 0.01592 -0.02121
F17 0.02629 0.00607 0.02633
F18 0.00399 -0.00525 0.00904
F19 -0.00351 0.00253 0.00173
F20 -0.01565 -0.00943 -0.01471
F21 -0.00793 0.00555 0.00788
F22 0.00228 -0.00036 0.00438
F23 -0.02313 -0.02034 0.03309
F24 0.00110 0.00053 0.00094
Cr1 -0.03715 0.02640 0.09122
Cr2 0.00030 0.00042 -0.00676
Cr3 -0.00042 -0.00100 -0.00791
Cr4 0.01142 -0.01831 0.04901
Pt1 -0.00016 -0.00077 -0.00158
Pt2 0.00023 0.00943 -0.02062
Pt3 -0.00077 -0.00107 -0.00280
Pt4 0.00061 -0.00039 -0.00484

F3 moved by 0.00053 0.00044 -0.01498
Be1 -0.00013 -0.00722 0.00798
Be2 0.00317 0.00180 0.00591
F1 0.00133 -0.00055 -0.00288
F2 -0.00121 0.00147 -0.00265
F3 -0.05094 0.02999 0.15023
F4 0.00691 -0.00677 0.01412
F5 0.00052 0.00136 -0.00175
F6 -0.00225 -0.00014 0.00126
F7 0.00740 0.00941 0.00421
F8 -0.00727 -0.00405 0.00610
F9 0.00130 0.00046 -0.00358
F10 -0.00139 -0.00335 -0.02335
F11 -0.00023 -0.00080 -0.00095
F12 -0.00145 0.00193 0.00021
F13 0.00067 0.00097 -0.00073
F14 0.00049 -0.00033 0.00032
F15 0.00180 -0.00697 -0.00132
F16 0.01534 0.01661 -0.02825
F17 0.02264 0.00290 0.01845
F18 -0.00165 -0.00076 -0.01651
F19 0.00269 0.00004 0.00112
F20 -0.02000 -0.00897 -0.02185
F21 0.00896 -0.00369 -0.00859
F22 -0.00286 -0.00081 -0.00466
F23 -0.02206 -0.01591 0.02562
F24 0.00144 0.00178 -0.00128
Cr1 0.04278 -0.02993 -0.09408
Cr2 0.00139 0.00133 0.00938
Cr3 -0.00070 -0.00128 0.00885
Cr4 -0.01088 0.01768 -0.04607
Pt1 0.00073 -0.00119 0.00135
Pt2 0.00165 0.00745 -0.00648
Pt3 0.00203 -0.00160 0.00581
Pt4 -0.00018 -0.00088 0.00404

F4 moved by 0.01500 0.00000 0.00000
Be1 -0.00045 -0.00368 -0.00157
Be2 0.00129 0.00158 -0.00196
F1 -0.00028 0.00117 0.00033
F2 0.00042 -0.00026 0.00059
F3 0.02107 -0.01920 -0.00797
F4 -0.14528 0.09115 -0.05223
F5 -0.00101 -0.00037 0.00156
F6 -0.00058 0.00178 0.00470
F7 -0.01020 -0.00594 -0.00682
F8 0.03245 0.00408 -0.00638
F9 -0.00123 0.00054 0.00155
F10 0.00815 -0.00729 0.01086
F11 -0.00024 -0.00065 -0.00084
F12 -0.00171 0.00246 0.00041
F13 0.00053 0.00045 0.00003
F14 0.00046 -0.00054 0.00069
F15 -0.00354 -0.00209 0.00262
F16 0.01256 0.01609 -0.02310
F17 0.02519 0.00517 0.02437
F18 0.00122 -0.00289 -0.00326
F19 0.01317 0.00119 0.00488
F20 -0.01682 -0.00931 -0.01664
F21 -0.00194 0.00234 0.00016
F22 0.00110 -0.00055 0.00218
F23 -0.02281 -0.01905 0.03139
F24 0.00083 0.00149 0.00167
Cr1 0.04084 -0.02185 0.04610
Cr2 0.00050 0.00058 -0.00240
Cr3 -0.00049 -0.00107 -0.00340
Cr4 0.04671 -0.04055 0.01243
Pt1 0.00026 -0.00079 -0.00058
Pt2 0.00056 0.00898 -0.01683
Pt3 -0.00088 -0.00283 -0.00019
Pt4 0.00016 -0.00016 -0.00240

F4 moved by -0.01500 0.00000 0.00000
Be1 0.00149 -0.00264 0.00644
Be2 -0.00032 0.00056 0.00317
F1 0.00073 0.00009 -0.00170
F2 -0.00061 0.00084 -0.00146
F3 -0.02160 0.01911 0.00677
F4 0.14364 -0.08863 0.05299
F5 -0.00005 0.00072 -0.00053
F6 -0.00164 0.00056 0.00252
F7 0.01036 0.00465 0.00693
F8 -0.03251 -0.00359 0.00623
F9 0.00023 0.00052 -0.00149
F10 -0.00871 0.00625 -0.01275
F11 -0.00020 -0.00067 -0.00077
F12 -0.00149 0.00225 0.00057
F13 0.00048 0.00048 -0.00037
F14 0.00058 -0.00040 0.00054
F15 0.00380 0.00170 -0.00359
F16 0.01430 0.01643 -0.02635
F17 0.02373 0.00379 0.02042
F18 0.00100 -0.00302 -0.00474
F19 -0.01390 0.00118 -0.00158
F20 -0.01882 -0.00909 -0.01993
F21 0.00285 -0.00047 -0.00064
F22 -0.00170 -0.00061 -0.00248
F23 -0.02237 -0.01719 0.02735
F24 0.00167 0.00083 -0.00203
Cr1 -0.04131 0.02371 -0.04813
Cr2 0.00118 0.00117 0.00505
Cr3 -0.00063 -0.00121 0.00434
Cr4 -0.04421 0.03689 -0.00973
Pt1 0.00032 -0.00115 0.00036
Pt2 0.00132 0.00790 -0.01027
Pt3 0.00213 0.00015 0.00326
Pt4 0.00028 -0.00112 0.00156

F4 moved by -0.00006 0.01500 0.00000
Be1 0.00027 -0.00114 0.00670
Be2 -0.00015 -0.00073 0.00294
F1 0.00073 0.00011 -0.00169
F2 -0.00063 0.00082 -0.00144
F3 -0.01910 0.02580 0.00658
F4 0.08767 -0.15359 0.03446
F5 -0.00008 0.00072 -0.00054
F6 -0.00163 0.00055 0.00255
F7 0.00527 0.02966 0.00555
F8 -0.00556 -0.01016 0.01098
F9 0.00018 0.00054 -0.00139
F10 -0.01066 0.00117 -0.01178
F11 -0.00018 -0.00069 -0.00074
F12 -0.00152 0.00229 0.00074
F13 0.00046 0.00043 -0.00036
F14 0.00062 -0.00038 0.00057
F15 0.00224 0.01395 -0.00587
F16 0.01430 0.01643 -0.02633
F17 0.02374 0.00386 0.02038
F18 0.00109 -0.00306 -0.00478
F19 -0.00173 -0.00235 -0.00496
F20 -0.01880 -0.00908 -0.01991
F21 0.00185 -0.00068 -0.00126
F22 -0.00178 -0.00055 -0.00259
F23 -0.02234 -0.01724 0.02716
F24 0.00187 0.00075 -0.00034
Cr1 -0.01670 0.03181 -0.03088
Cr2 0.00121 0.00119 0.00502
Cr3 -0.00064 -0.00121 0.00430
Cr4 -0.04382 0.06508 -0.00794
Pt1 0.00029 -0.00122 0.00016
Pt2 0.00128 0.00787 -0.01026
Pt3 0.00183 0.00030 0.00351
Pt4 0.00040 -0.00123 0.00143

F4 moved by 0.00006 -0.01500 0.00000
Be1 0.00075 -0.00513 -0.00175
Be2 0.00116 0.00292 -0.00185
F1 -0.00027 0.00117 0.00032
F2 0.00042 -0.00026 0.00058
F3 0.01888 -0.02623 -0.00786
F4 -0.09323 0.15984 -0.03541
F5 -0.00101 -0.00036 0.00156
F6 -0.00058 0.00177 0.00470
F7 -0.00526 -0.03102 -0.00611
F8 0.00543 0.01120 -0.01049
F9 -0.00118 0.00052 0.00148
F10 0.01013 -0.00243 0.00999
F11 -0.00026 -0.00064 -0.00086
F12 -0.00168 0.00241 0.00025
F13 0.00055 0.00050 0.00001
F14 0.00042 -0.00056 0.00066
F15 -0.00191 -0.01444 0.00529
F16 0.01255 0.01609 -0.02310
F17 0.02519 0.00512 0.02445
F18 0.00111 -0.00287 -0.00322
F19 0.00096 0.00511 0.00793
F20 -0.01682 -0.00931 -0.01664
F21 -0.00094 0.00258 0.00079
F22 0.00121 -0.00059 0.00230
F23 -0.02284 -0.01901 0.03158
F24 0.00066 0.00153 -0.00003
Cr1 0.01690 -0.03092 0.03031
Cr2 0.00045 0.00055 -0.00242
Cr3 -0.00049 -0.00106 -0.00339
Cr4 0.04938 -0.07177 0.01090
Pt1 0.00028 -0.00074 -0.00039
Pt2 0.00059 0.00900 -0.01686
Pt3 -0.00060 -0.00294 -0.00050
Pt4 0.00004 -0.00004 -0.00226

F4 moved by -0.00053 -0.00044 0.01498
Be1 -0.00247 -0.00282 -0.00281
Be2 0.00197 -0.00257 -0.00471
F1 -0.00080 0.00173 0.00138
F2 0.00095 -0.00081 0.00164
F3 0.00765 -0.00793 -0.01566
F4 -0.04874 0.03488 -0.12008
F5 -0.00151 -0.00094 0.00264
F6 -0.00004 0.00240 0.00579
F7 -0.00616 -0.00481 -0.00573
F8 0.00161 0.01131 -0.00428
F9 -0.00224 0.00060 0.00350
F10 0.00944 -0.00631 0.00550
F11 -0.00017 -0.00061 -0.00062
F12 -0.00172 0.00289 0.00076
F13 0.00034 -0.00007 0.00039
F14 0.00062 -0.00057 0.00095
F15 0.00304 -0.00283 -0.00001
F16 0.01167 0.01593 -0.02145
F17 0.02581 0.00602 0.02600
F18 0.00096 -0.00228 -0.00306
F19 -0.00018 -0.00503 0.00249
F20 -0.01580 -0.00943 -0.01497
F21 0.00068 -0.00127 0.00808
F22 0.00200 -0.00033 0.00389
F23 -0.02280 -0.02011 0.03302
F24 0.00310 0.00268 0.00751
Cr1 0.03968 -0.02866 0.08468
Cr2 0.00037 0.00050 -0.00625
Cr3 -0.00043 -0.00102 -0.00737
Cr4 -0.00845 0.01283 0.04775
Pt1 -0.00039 -0.00079 -0.00173
Pt2 0.00017 0.00954 -0.02018
Pt3 0.00151 -0.00164 -0.00251
Pt4 0.00035 -0.00049 -0.00460

F4 moved by 0.00053 0.00044 -0.01498
Be1 0.00341 -0.00343 0.00779
Be2 -0.00096 0.00463 0.00593
F1 0.00125 -0.00047 -0.00274
F2 -0.00113 0.00139 -0.00250
F3 -0.00835 0.00786 0.01461
F4 0.05152 -0.03754 0.12017
F5 0.00045 0.00129 -0.00158
F6 -0.00217 -0.00003 0.00141
F7 0.00634 0.00352 0.00583
F8 -0.00167 -0.01063 0.00482
F9 0.00122 0.00044 -0.00342
F10 -0.01011 0.00530 -0.00726
F11 -0.00026 -0.00072 -0.00098
F12 -0.00148 0.00181 0.00023
F13 0.00068 0.00102 -0.00073
F14 0.00042 -0.00038 0.00028
F15 -0.00264 0.00232 -0.00097
F16 0.01519 0.01660 -0.02800
F17 0.02310 0.00296 0.01879
F18 0.00124 -0.00362 -0.00497
F19 -0.00057 0.00743 0.00039
F20 -0.01984 -0.00897 -0.02160
F21 0.00013 0.00331 -0.00898
F22 -0.00258 -0.00086 -0.00413
F23 -0.02237 -0.01613 0.02569
F24 -0.00049 -0.00031 -0.00756
Cr1 -0.04143 0.03106 -0.08663
Cr2 0.00131 0.00125 0.00885
Cr3 -0.00069 -0.00126 0.00829
Cr4 0.00803 -0.01218 -0.04490
Pt1 0.00097 -0.00117 0.00152
Pt2 0.00170 0.00734 -0.00694
Pt3 -0.00033 -0.00104 0.00552
Pt4 0.00009 -0.00077 0.00379

F5 moved by 0.01500 0.00000 0.00000
Be1 0.00065 -0.00317 0.00544
Be2 0.00042 0.00114 0.00363
F1 -0.00936 0.00591 0.00610
F2 0.02632 -0.00511 0.00248
F3 0.00015 -0.00055 -0.00163
F4 -0.00117 0.00087 -0.00214
F5 -0.13574 -0.08547 0.04359
F6 0.01998 0.02045 0.01173
F7 -0.00040 -0.00114 -0.00095
F8 0.00041 0.00087 -0.00072
F9 0.00503 0.00445 -0.01159
F10 -0.00107 -0.00041 -0.00242
F11 -0.00027 -0.00071 -0.00097
F12 -0.00136 0.00174 0.00012
F13 0.00060 0.00080 -0.00027
F14 0.00052 -0.00032 0.00058
F15 0.00072 0.00045 -0.00245
F16 0.03038 0.01667 -0.02673
F17 0.02373 0.00374 0.02062
F18 0.00110 -0.00298 -0.00502
F19 -0.00067 0.00061 -0.00047
F20 -0.02239 -0.00905 -0.02034
F21 0.00134 0.00102 -0.00202
F22 -0.00367 -0.00201 0.00200
F23 -0.02242 -0.01709 0.02739
F24 0.00128 0.00116 -0.00110
Cr1 0.00099 -0.00021 0.00405
Cr2 0.03665 0.01695 -0.04023
Cr3 0.04771 0.04452 -0.00732
Cr4 0.00003 0.00001 0.00498
Pt1 0.00064 -0.00089 0.00065
Pt2 0.00152 0.00820 -0.01125
Pt3 0.00032 -0.00141 0.00340
Pt4 -0.00195 0.00092 0.00083

F5 moved by -0.01500 0.00000 0.00000
Be1 0.00035 -0.00311 -0.00051
Be2 0.00057 0.00097 -0.00245
F1 0.00980 -0.00465 -0.00755
F2 -0.02659 0.00592 -0.00286
F3 -0.00073 0.00038 0.00047
F4 -0.00022 -0.00009 -0.00017
F5 0.13421 0.08340 -0.04522
F6 -0.02216 -0.01815 -0.00443
F7 0.00052 -0.00019 0.00093
F8 -0.00051 -0.00007 0.00114
F9 -0.00605 -0.00344 0.01184
F10 0.00061 -0.00076 0.00073
F11 -0.00017 -0.00061 -0.00064
F12 -0.00184 0.00296 0.00086
F13 0.00041 0.00013 -0.00007
F14 0.00052 -0.00063 0.00065
F15 -0.00039 -0.00086 0.00149
F16 -0.00349 0.01615 -0.02314
F17 0.02519 0.00522 0.02419
F18 0.00111 -0.00293 -0.00299
F19 -0.00012 0.00192 0.00338
F20 -0.01334 -0.00941 -0.01618
F21 -0.00048 0.00093 0.00149
F22 0.00314 0.00094 -0.00245
F23 -0.02275 -0.01914 0.03133
F24 0.00126 0.00116 0.00078
Cr1 0.00079 -0.00013 -0.00304
Cr2 -0.03680 -0.01702 0.04545
Cr3 -0.04644 -0.04302 0.00830
Cr4 0.00005 0.00000 -0.00252
Pt1 -0.00008 -0.00106 -0.00087
Pt2 0.00029 0.00866 -0.01589
Pt3 0.00088 -0.00127 -0.00038
Pt4 0.00246 -0.00221 -0.00167

F5 moved by -0.00006 0.01500 0.00000
Be1 0.00065 -0.00319 0.00581
Be2 0.00044 0.00120 0.00403
F1 -0.00511 0.02481 0.00357
F2 0.00365 -0.01020 0.00988
F3 0.00021 -0.00061 -0.00176
F4 -0.00123 0.00093 -0.00226
F5 -0.08683 -0.15711 0.02727
F6 0.01850 0.02682 0.01179
F7 -0.00046 -0.00120 -0.00107
F8 0.00046 0.00093 -0.00084
F9 0.00726 0.00003 -0.01065
F10 -0.00117 -0.00040 -0.00262
F11 -0.00023 -0.00074 -0.00098
F12 -0.00129 0.00155 0.00004
F13 0.00063 0.00080 -0.00025
F14 0.00059 -0.00038 0.00073
F15 0.00080 0.00054 -0.00272
F16 0.01517 0.01424 -0.03055
F17 0.02372 0.00365 0.02033
F18 0.00110 -0.00299 -0.00514
F19 -0.00071 0.00053 -0.00072
F20 -0.01895 0.00611 -0.02134
F21 0.00148 0.00103 -0.00227
F22 -0.00185 -0.00357 -0.00044
F23 -0.02233 -0.01688 0.02713
F24 0.00127 0.00116 -0.00121
Cr1 0.00100 -0.00021 0.00453
Cr2 0.01188 0.02870 -0.02548
Cr3 0.05111 0.07812 -0.00624
Cr4 0.00003 0.00001 0.00547
Pt1 0.00062 -0.00083 0.00055
Pt2 0.00101 0.00736 -0.00924
Pt3 0.00018 -0.00135 0.00356
Pt4 -0.00163 0.00114 0.00105

F5 moved by 0.00006 -0.01500 0.00000
Be1 0.00034 -0.00309 -0.00089
Be2 0.00056 0.00092 -0.00285
F1 0.00548 -0.02360 -0.00448
F2 -0.00381 0.01057 -0.01081
F3 -0.00080 0.00044 0.00060
F4 -0.00016 -0.00015 -0.00005
F5 0.08109 0.15182 -0.02769
F6 -0.02039 -0.02422 -0.00442
F7 0.00059 -0.00012 0.00105
F8 -0.00058 -0.00014 0.00126
F9 -0.00827 0.00115 0.01077
F10 0.00071 -0.00077 0.00092
F11 -0.00021 -0.00059 -0.00064
F12 -0.00191 0.00316 0.00093
F13 0.00038 0.00013 -0.00009
F14 0.00045 -0.00057 0.00049
F15 -0.00047 -0.00095 0.00177
F16 0.01174 0.01807 -0.01893
F17 0.02517 0.00530 0.02444
F18 0.00111 -0.00293 -0.00287
F19 -0.00008 0.00201 0.00364
F20 -0.01671 -0.02448 -0.01566
F21 -0.00062 0.00092 0.00174
F22 0.00132 0.00248 -0.00004
F23 -0.02285 -0.01934 0.03159
F24 0.00127 0.00116 0.00090
Cr1 0.00078 -0.00013 -0.00349
Cr2 -0.01156 -0.02810 0.02956
Cr3 -0.04663 -0.07365 0.00724
Cr4 0.00005 0.00000 -0.00299
Pt1 -0.00006 -0.00112 -0.00075
Pt2 0.00092 0.00955 -0.01788
Pt3 0.00102 -0.00133 -0.00052
Pt4 0.00212 -0.00244 -0.00186

F5 moved by -0.00053 -0.00044 0.01498
Be1 0.00023 -0.00312 -0.00434
Be2 0.00067 0.00095 -0.00626
F1 0.00784 -0.00579 -0.00699
F2 -0.00793 0.01084 -0.00527
F3 -0.00128 0.00093 0.00179
F4 0.00040 -0.00070 0.00106
F5 0.05357 0.03745 -0.14385
F6 -0.00976 -0.00794 -0.01235
F7 0.00110 0.00042 0.00210
F8 -0.00108 -0.00066 0.00229
F9 -0.00932 -0.00403 0.00887
F10 0.00225 -0.00079 0.00352
F11 -0.00020 -0.00052 -0.00051
F12 -0.00178 0.00287 0.00105
F13 0.00036 0.00006 0.00007
F14 0.00052 -0.00062 0.00072
F15 -0.00109 -0.00169 0.00398
F16 0.01303 0.00857 -0.02266
F17 0.02591 0.00557 0.02625
F18 0.00110 -0.00293 -0.00174
F19 0.00022 0.00275 0.00581
F20 -0.02044 -0.01152 -0.01771
F21 -0.00136 0.00092 0.00326
F22 0.00082 -0.00308 0.02086
F23 -0.02277 -0.01998 0.03339
F24 0.00126 0.00114 0.00199
Cr1 0.00046 0.00019 -0.00743
Cr2 -0.04164 -0.03067 0.10023
Cr3 0.00961 0.01440 0.04838
Cr4 0.00007 -0.00003 -0.00720
Pt1 -0.00013 -0.00116 -0.00148
Pt2 -0.00063 0.01081 -0.02057
Pt3 0.00096 -0.00159 -0.00273
Pt4 -0.00094 -0.00106 -0.00451

F5 moved by 0.00053 0.00044 -0.01498
Be1 0.00076 -0.00314 0.00922
Be2 0.00033 0.00116 0.00738
F1 -0.00728 0.00701 0.00552
F2 0.00764 -0.01016 0.00428
F3 0.00069 -0.00110 -0.00294
F4 -0.00178 0.00148 -0.00336
F5 -0.04975 -0.03301 0.13998
F6 0.00739 0.01016 0.01948
F7 -0.00098 -0.00174 -0.00212
F8 0.00096 0.00145 -0.00185
F9 0.00817 0.00499 -0.00862
F10 -0.00270 -0.00037 -0.00518
F11 -0.00024 -0.00080 -0.00109
F12 -0.00142 0.00183 -0.00006
F13 0.00066 0.00087 -0.00042
F14 0.00052 -0.00033 0.00050
F15 0.00142 0.00127 -0.00491
F16 0.01388 0.02408 -0.02674
F17 0.02302 0.00341 0.01859
F18 0.00111 -0.00298 -0.00625
F19 -0.00101 -0.00021 -0.00287
F20 -0.01511 -0.00678 -0.01879
F21 0.00221 0.00103 -0.00378
F22 -0.00135 0.00189 -0.02020
F23 -0.02241 -0.01629 0.02537
F24 0.00128 0.00117 -0.00229
Cr1 0.00133 -0.00052 0.00840
Cr2 0.03907 0.02896 -0.09307
Cr3 -0.01122 -0.01733 -0.04792
Cr4 0.00002 0.00004 0.00964
Pt1 0.00071 -0.00078 0.00127
Pt2 0.00250 0.00608 -0.00661
Pt3 0.00024 -0.00110 0.00575
Pt4 0.00135 -0.00022 0.00365

F6 moved by 0.01500 0.00000 0.00000
Be1 0.00036 -0.00312 -0.00079
Be2 0.00057 0.00091 -0.00278
F1 0.03202 -0.00333 -0.00597
F2 -0.01010 0.00507 -0.00712
F3 -0.00076 0.00040 0.00057
F4 -0.00016 -0.00015 -0.00008
F5 0.02054 0.01973 -0.00672
F6 -0.14788 -0.09223 -0.05252
F7 0.00057 -0.00014 0.00101
F8 -0.00055 -0.00011 0.00121
F9 -0.00291 -0.00089 0.00035
F10 0.00118 -0.00060 0.00152
F11 -0.00028 -0.00059 -0.00072
F12 -0.00157 0.00236 0.00069
F13 0.00040 0.00037 -0.00023
F14 0.00050 -0.00048 0.00058
F15 -0.00044 -0.00091 0.00169
F16 0.00972 0.01588 -0.02295
F17 0.02538 0.00523 0.02454
F18 0.00112 -0.00291 -0.00289
F19 -0.00010 0.00197 0.00354
F20 -0.00314 -0.00866 -0.01472
F21 -0.00033 0.00098 0.00128
F22 0.00811 0.00625 0.01181
F23 -0.02277 -0.01920 0.03126
F24 0.00126 0.00117 0.00088
Cr1 0.00060 0.00009 -0.00333
Cr2 0.04581 0.02684 0.05255
Cr3 0.04325 0.03901 0.00992
Cr4 0.00007 -0.00002 -0.00285
Pt1 0.00026 -0.00116 -0.00060
Pt2 0.00010 0.00917 -0.01653
Pt3 0.00053 -0.00180 -0.00050
Pt4 -0.00134 0.00087 -0.00216

F6 moved by -0.01500 0.00000 0.00000
Be1 0.00063 -0.00314 0.00568
Be2 0.00042 0.00119 0.00392
F1 -0.03161 0.00428 0.00518
F2 0.00988 -0.00443 0.00612
F3 0.00018 -0.00057 -0.00173
F4 -0.00122 0.00093 -0.00222
F5 -0.02163 -0.01933 0.00778
F6 0.14582 0.09626 0.05657
F7 -0.00044 -0.00119 -0.00103
F8 0.00044 0.00090 -0.00078
F9 0.00185 0.00188 -0.00035
F10 -0.00164 -0.00056 -0.00319
F11 -0.00016 -0.00073 -0.00088
F12 -0.00162 0.00234 0.00029
F13 0.00062 0.00057 -0.00010
F14 0.00053 -0.00046 0.00065
F15 0.00077 0.00051 -0.00264
F16 0.01722 0.01670 -0.02647
F17 0.02355 0.00376 0.02029
F18 0.00109 -0.00299 -0.00510
F19 -0.00069 0.00056 -0.00062
F20 -0.03262 -0.00996 -0.02224
F21 0.00119 0.00098 -0.00181
F22 -0.00859 -0.00731 -0.01187
F23 -0.02242 -0.01707 0.02751
F24 0.00128 0.00115 -0.00118
Cr1 0.00118 -0.00043 0.00433
Cr2 -0.04187 -0.02281 -0.04682
Cr3 -0.04671 -0.04498 -0.00918
Cr4 0.00002 0.00003 0.00530
Pt1 0.00031 -0.00080 0.00037
Pt2 0.00184 0.00772 -0.01058
Pt3 0.00067 -0.00087 0.00350
Pt4 0.00172 -0.00211 0.00130

F6 moved by -0.00006 0.01500 0.00000
Be1 0.00032 -0.00310 -0.00125
Be2 0.00057 0.00084 -0.00327
F1 0.00492 -0.01002 -0.01109
F2 -0.00525 0.02966 -0.00572
F3 -0.00083 0.00047 0.00074
F4 -0.00009 -0.00022 0.00008
F5 0.01854 0.02557 -0.00700
F6 -0.09272 -0.15741 -0.03384
F7 0.00064 -0.00006 0.00116
F8 -0.00061 -0.00018 0.00136
F9 -0.00204 -0.00101 0.00134
F10 0.00147 -0.00058 0.00196
F11 -0.00030 -0.00056 -0.00073
F12 -0.00157 0.00236 0.00071
F13 0.00041 0.00038 -0.00039
F14 0.00049 -0.00051 0.00057
F15 -0.00053 -0.00102 0.00201
F16 0.01289 0.02759 -0.02138
F17 0.02546 0.00544 0.02491
F18 0.00110 -0.00289 -0.00271
F19 -0.00006 0.00208 0.00386
F20 -0.01519 -0.01145 -0.01337
F21 -0.00042 0.00098 0.00148
F22 0.01041 0.00124 0.01116
F23 -0.02276 -0.01935 0.03161
F24 0.00127 0.00118 0.00100
Cr1 0.00052 0.00014 -0.00393
Cr2 0.01949 0.03327 0.03431
Cr3 0.04481 0.06960 0.01008
Cr4 0.00007 -0.00002 -0.00346
Pt1 0.00021 -0.00122 -0.00048
Pt2 -0.00069 0.00974 -0.01630
Pt3 0.00042 -0.00193 -0.00064
Pt4 -0.00096 0.00098 -0.00276

F6 moved by 0.00006 -0.01500 0.00000
Be1 0.00067 -0.00317 0.00616
Be2 0.00042 0.00126 0.00442
F1 -0.00444 0.01149 0.00965
F2 0.00517 -0.02910 0.00537
F3 0.00025 -0.00065 -0.00191
F4 -0.00131 0.00101 -0.00239
F5 -0.01994 -0.02549 0.00814
F6 0.09469 0.16545 0.03970
F7 -0.00053 -0.00127 -0.00119
F8 0.00052 0.00098 -0.00093
F9 0.00099 0.00202 -0.00132
F10 -0.00193 -0.00059 -0.00363
F11 -0.00013 -0.00076 -0.00088
F12 -0.00163 0.00234 0.00026
F13 0.00060 0.00056 0.00003
F14 0.00055 -0.00044 0.00065
F15 0.00087 0.00062 -0.00298
F16 0.01401 0.00485 -0.02844
F17 0.02347 0.00353 0.01992
F18 0.00111 -0.00303 -0.00529
F19 -0.00074 0.00045 -0.00095
F20 -0.02047 -0.00678 -0.02321
F21 0.00129 0.00097 -0.00202
F22 -0.01092 -0.00249 -0.01132
F23 -0.02241 -0.01690 0.02712
F24 0.00127 0.00114 -0.00131
Cr1 0.00126 -0.00048 0.00495
Cr2 -0.01623 -0.03030 -0.03007
Cr3 -0.05148 -0.07865 -0.00959
Cr4 0.00002 0.00003 0.00594
Pt1 0.00035 -0.00073 0.00031
Pt2 0.00251 0.00709 -0.01083
Pt3 0.00078 -0.00075 0.00370
Pt4 0.00137 -0.00222 0.00193

F6 moved by -0.00053 -0.00044 0.01498
Be1 0.00023 -0.00315 -0.00389
Be2 0.00065 0.00086 -0.00588
F1 0.00190 -0.00966 -0.00461
F2 -0.00613 0.00273 -0.00592
F3 -0.00124 0.00088 0.00167
F4 0.00034 -0.00064 0.00095
F5 0.00627 0.00690 -0.01444
F6 -0.04962 -0.02932 -0.11443
F7 0.00105 0.00037 0.00200
F8 -0.00103 -0.00061 0.00220
F9 -0.00015 0.00296 0.00856
F10 0.00201 -0.00083 0.00310
F11 -0.00011 -0.00057 -0.00046
F12 -0.00178 0.00290 0.00104
F13 0.00039 -0.00007 0.00011
F14 0.00057 -0.00053 0.00079
F15 -0.00103 -0.00161 0.00377
F16 0.01681 0.01817 -0.02532
F17 0.02589 0.00594 0.02647
F18 0.00104 -0.00283 -0.00178
F19 0.00020 0.00268 0.00558
F20 -0.01678 -0.00347 -0.01744
F21 -0.00132 0.00091 0.00317
F22 0.00902 0.00529 0.00568
F23 -0.02320 -0.01974 0.03327
F24 0.00126 0.00118 0.00184
Cr1 0.00053 0.00012 -0.00705
Cr2 0.04380 0.03185 0.08821
Cr3 -0.01139 -0.01701 0.04454
Cr4 0.00006 -0.00002 -0.00679
Pt1 -0.00040 -0.00112 -0.00172
Pt2 0.00018 0.00934 -0.01624
Pt3 0.00070 -0.00144 -0.00260
Pt4 0.00127 -0.00046 -0.00437

F6 moved by 0.00053 0.00044 -0.01498
Be1 0.00076 -0.00311 0.00880
Be2 0.00035 0.00124 0.00703
F1 -0.00150 0.01083 0.00314
F2 0.00587 -0.00221 0.00496
F3 0.00065 -0.00106 -0.00283
F4 -0.00173 0.00143 -0.00326
F5 -0.00722 -0.00645 0.01537
F6 0.04341 0.02837 0.11948
F7 -0.00093 -0.00170 -0.00202
F8 0.00092 0.00141 -0.00176
F9 -0.00077 -0.00183 -0.00815
F10 -0.00247 -0.00033 -0.00478
F11 -0.00033 -0.00076 -0.00115
F12 -0.00142 0.00181 -0.00006
F13 0.00062 0.00101 -0.00046
F14 0.00047 -0.00042 0.00044
F15 0.00136 0.00121 -0.00472
F16 0.00997 0.01426 -0.02406
F17 0.02304 0.00303 0.01834
F18 0.00117 -0.00308 -0.00623
F19 -0.00099 -0.00014 -0.00266
F20 -0.01887 -0.01505 -0.01908
F21 0.00218 0.00104 -0.00370
F22 -0.00945 -0.00631 -0.00594
F23 -0.02197 -0.01652 0.02547
F24 0.00127 0.00114 -0.00215
Cr1 0.00126 -0.00046 0.00806
Cr2 -0.03885 -0.02747 -0.08292
Cr3 0.01079 0.01545 -0.04409
Cr4 0.00002 0.00003 0.00926
Pt1 0.00097 -0.00083 0.00151
Pt2 0.00170 0.00751 -0.01103
Pt3 0.00050 -0.00124 0.00563
Pt4 -0.00079 -0.00082 0.00352

F7 moved by 0.01500 0.00000 0.00000
Be1 0.00177 -0.00516 -0.00224
Be2 0.00035 0.00110 -0.00164
F1 -0.00025 0.00116 0.00028
F2 0.00039 -0.00024 0.00054
F3 0.02808 -0.00417 -0.00676
F4 -0.01098 0.00563 -0.00767
F5 -0.00100 -0.00034 0.00152
F6 -0.00060 0.00175 0.00464
F7 -0.14469 -0.08672 -0.04838
F8 0.02160 0.02008 -0.00791
F9 -0.00130 0.00055 0.00165
F10 0.02137 -0.00282 -0.00202
F11 -0.00048 -0.00057 -0.00020
F12 -0.00171 0.00255 0.00046
F13 0.00039 0.00012 0.00011
F14 0.00053 -0.00054 0.00077
F15 -0.00270 -0.00246 0.00055
F16 0.01257 0.01608 -0.02315
F17 0.02514 0.00506 0.02404
F18 0.00118 -0.00232 -0.00314
F19 0.00329 0.00971 0.01409
F20 -0.01686 -0.00932 -0.01672
F21 -0.00253 0.00125 0.00222
F22 0.00077 -0.00045 0.00173
F23 -0.02286 -0.01908 0.03177
F24 0.00086 0.00149 0.00054
Cr1 0.04302 0.03902 0.01094
Cr2 0.00062 0.00070 -0.00223
Cr3 -0.00050 -0.00108 -0.00321
Cr4 0.04204 0.02245 0.04894
Pt1 -0.00016 -0.00080 -0.00083
Pt2 0.00073 0.00907 -0.01668
Pt3 0.00165 -0.00109 0.00029
Pt4 0.00029 -0.00058 -0.00232

F7 moved by -0.01500 0.00000 0.00000
Be1 -0.00077 -0.00112 0.00712
Be2 0.00063 0.00099 0.00281
F1 0.00070 0.00012 -0.00164
F2 -0.00057 0.00080 -0.00139
F3 -0.02871 0.00373 0.00607
F4 0.00955 -0.00484 0.00523
F5 -0.00007 0.00069 -0.00044
F6 -0.00160 0.00062 0.00258
F7 0.14475 0.08732 0.04553
F8 -0.02176 -0.01919 0.00836
F9 0.00028 0.00049 -0.00156
F10 -0.02175 0.00136 -0.00022
F11 0.00005 -0.00075 -0.00137
F12 -0.00149 0.00216 0.00052
F13 0.00062 0.00081 -0.00045
F14 0.00052 -0.00041 0.00047
F15 0.00297 0.00198 -0.00161
F16 0.01427 0.01645 -0.02627
F17 0.02380 0.00393 0.02078
F18 0.00104 -0.00358 -0.00486
F19 -0.00408 -0.00706 -0.01097
F20 -0.01875 -0.00909 -0.01982
F21 0.00348 0.00081 -0.00274
F22 -0.00136 -0.00073 -0.00198
F23 -0.02232 -0.01718 0.02699
F24 0.00167 0.00084 -0.00085
Cr1 -0.04352 -0.04304 -0.01007
Cr2 0.00107 0.00106 0.00479
Cr3 -0.00062 -0.00120 0.00410
Cr4 -0.03965 -0.02032 -0.04343
Pt1 0.00070 -0.00116 0.00061
Pt2 0.00114 0.00781 -0.01047
Pt3 -0.00035 -0.00160 0.00270
Pt4 0.00015 -0.00069 0.00148

F7 moved by -0.00006 0.01500 0.00000
Be1 0.00156 -0.00535 -0.00217
Be2 0.00063 0.00126 -0.00189
F1 -0.00028 0.00117 0.00033
F2 0.00041 -0.00026 0.00058
F3 0.00524 -0.01028 -0.01073
F4 -0.00590 0.03076 -0.00432
F5 -0.00101 -0.00037 0.00155
F6 -0.00059 0.00178 0.00469
F7 -0.08423 -0.15481 -0.03591
F8 0.01920 0.02602 -0.00758
F9 -0.00131 0.00056 0.00168
F10 0.00048 -0.00339 0.00553
F11 -0.00053 -0.00071 -0.00119
F12 -0.00157 0.00258 0.00050
F13 0.00039 0.00013 0.00011
F14 0.00042 -0.00055 0.00072
F15 -0.00174 -0.00357 0.00140
F16 0.01254 0.01608 -0.02310
F17 0.02515 0.00509 0.02417
F18 0.00108 -0.00245 -0.00329
F19 0.00636 0.00556 0.01324
F20 -0.01683 -0.00932 -0.01666
F21 -0.00023 0.01040 0.00530
F22 0.00091 -0.00047 0.00193
F23 -0.02288 -0.01910 0.03185
F24 0.00089 0.00146 0.00065
Cr1 0.04431 0.07045 0.01090
Cr2 0.00058 0.00065 -0.00238
Cr3 -0.00049 -0.00108 -0.00339
Cr4 0.01531 0.03092 0.02908
Pt1 0.00030 -0.00070 -0.00054
Pt2 0.00070 0.00910 -0.01683
Pt3 0.00082 -0.00108 -0.00191
Pt4 0.00030 -0.00046 -0.00238

F7 moved by 0.00006 -0.01500 0.00000
Be1 -0.00057 -0.00092 0.00709
Be2 0.00036 0.00082 0.00308
F1 0.00073 0.00009 -0.00169
F2 -0.00061 0.00083 -0.00145
F3 -0.00579 0.01032 0.00952
F4 0.00460 -0.02989 0.00255
F5 -0.00005 0.00072 -0.00052
F6 -0.00163 0.00057 0.00253
F7 0.08879 0.15915 0.03457
F8 -0.01965 -0.02547 0.00813
F9 0.00032 0.00050 -0.00162
F10 -0.00102 0.00249 -0.00721
F11 0.00011 -0.00061 -0.00037
F12 -0.00163 0.00212 0.00048
F13 0.00063 0.00082 -0.00046
F14 0.00062 -0.00039 0.00051
F15 0.00201 0.00312 -0.00248
F16 0.01432 0.01645 -0.02635
F17 0.02378 0.00389 0.02063
F18 0.00113 -0.00346 -0.00473
F19 -0.00712 -0.00309 -0.01025
F20 -0.01880 -0.00908 -0.01991
F21 0.00110 -0.00857 -0.00617
F22 -0.00149 -0.00070 -0.00220
F23 -0.02230 -0.01716 0.02688
F24 0.00164 0.00087 -0.00096
Cr1 -0.04803 -0.07757 -0.01023
Cr2 0.00110 0.00109 0.00502
Cr3 -0.00063 -0.00120 0.00431
Cr4 -0.01381 -0.02980 -0.02522
Pt1 0.00028 -0.00124 0.00031
Pt2 0.00117 0.00778 -0.01028
Pt3 0.00033 -0.00168 0.00493
Pt4 0.00013 -0.00081 0.00154

F7 moved by -0.00053 -0.00044 0.01498
Be1 0.00101 -0.00417 -0.00392
Be2 0.00146 0.00230 -0.00575
F1 -0.00073 0.00167 0.00122
F2 0.00087 -0.00075 0.00152
F3 0.00161 -0.01046 -0.00446
F4 -0.00708 0.00508 -0.00673
F5 -0.00146 -0.00085 0.00251
F6 -0.00011 0.00232 0.00564
F7 -0.04123 -0.02998 -0.12707
F8 0.00666 0.00727 -0.01513
F9 -0.00215 0.00057 0.00332
F10 -0.00466 0.00740 0.00123
F11 0.00072 -0.00029 0.00414
F12 -0.00202 0.00318 0.00059
F13 0.00049 0.00031 0.00022
F14 0.00114 -0.00048 0.00120
F15 0.00193 -0.00003 0.01347
F16 0.01177 0.01595 -0.02166
F17 0.02584 0.00573 0.02649
F18 0.00096 -0.00266 -0.00231
F19 0.00614 0.00866 0.00847
F20 -0.01591 -0.00940 -0.01517
F21 0.00320 0.00598 0.00022
F22 0.00170 -0.00028 0.00343
F23 -0.02301 -0.01985 0.03307
F24 0.00113 0.00105 0.00142
Cr1 -0.01018 -0.01851 0.04632
Cr2 0.00048 0.00058 -0.00575
Cr3 -0.00045 -0.00102 -0.00682
Cr4 0.04036 0.02744 0.08968
Pt1 -0.00170 -0.00082 -0.00240
Pt2 0.00019 0.00939 -0.01976
Pt3 0.00292 -0.00429 -0.00295
Pt4 0.00014 -0.00105 -0.00440

F7 moved by 0.00053 0.00044 -0.01498
Be1 -0.00001 -0.00211 0.00883
Be2 -0.00044 -0.00016 0.00690
F1 0.00118 -0.00039 -0.00258
F2 -0.00106 0.00130 -0.00237
F3 -0.00222 0.01019 0.00321
F4 0.00562 -0.00432 0.00431
F5 0.00038 0.00120 -0.00144
F6 -0.00209 0.00005 0.00159
F7 0.03723 0.02540 0.12438
F8 -0.00666 -0.00635 0.01546
F9 0.00114 0.00046 -0.00324
F10 0.00429 -0.00866 -0.00283
F11 -0.00119 -0.00101 -0.00603
F12 -0.00117 0.00151 0.00040
F13 0.00052 0.00062 -0.00056
F14 -0.00011 -0.00047 0.00002
F15 -0.00151 -0.00035 -0.01384
F16 0.01507 0.01657 -0.02776
F17 0.02309 0.00326 0.01834
F18 0.00124 -0.00324 -0.00571
F19 -0.00680 -0.00600 -0.00548
F20 -0.01971 -0.00900 -0.02137
F21 -0.00241 -0.00419 -0.00075
F22 -0.00227 -0.00089 -0.00368
F23 -0.02217 -0.01641 0.02567
F24 0.00141 0.00126 -0.00174
Cr1 0.01247 0.01887 -0.04578
Cr2 0.00120 0.00117 0.00833
Cr3 -0.00067 -0.00125 0.00771
Cr4 -0.03687 -0.02485 -0.08426
Pt1 0.00229 -0.00113 0.00219
Pt2 0.00167 0.00749 -0.00738
Pt3 -0.00175 0.00165 0.00592
Pt4 0.00031 -0.00021 0.00354

F8 moved by 0.01500 0.00000 0.00000
Be1 0.00059 -0.00304 0.00461
Be2 -0.00037 -0.00075 0.00532
F1 0.00069 0.00013 -0.00162
F2 -0.00057 0.00080 -0.00139
F3 -0.01025 0.00527 0.00633
F4 0.03171 -0.00481 0.00174
F5 -0.00008 0.00068 -0.00044
F6 -0.00159 0.00063 0.00261
F7 0.02174 0.01878 0.00804
F8 -0.13582 -0.08877 0.04990
F9 0.00030 0.00049 -0.00158
F10 -0.00512 -0.00036 -0.00222
F11 -0.00019 -0.00076 -0.00079
F12 -0.00177 0.00210 0.00060
F13 0.00067 0.00092 -0.00047
F14 0.00054 -0.00040 0.00049
F15 0.00505 0.00794 -0.01288
F16 0.01422 0.01641 -0.02621
F17 0.02371 0.00383 0.02011
F18 0.00167 -0.00265 -0.00478
F19 -0.00309 -0.00089 0.00083
F20 -0.01876 -0.00911 -0.01981
F21 0.01053 0.00252 -0.00517
F22 -0.00128 -0.00070 -0.00191
F23 -0.02240 -0.01734 0.02777
F24 0.00109 0.00166 -0.00091
Cr1 0.04759 0.04360 -0.00913
Cr2 0.00105 0.00101 0.00476
Cr3 -0.00061 -0.00120 0.00404
Cr4 0.03895 0.01917 -0.04188
Pt1 0.00061 -0.00115 0.00041
Pt2 0.00141 0.00805 -0.01052
Pt3 -0.00023 -0.00129 0.00272
Pt4 -0.00001 -0.00075 0.00138

F8 moved by -0.01500 0.00000 0.00000
Be1 0.00039 -0.00320 0.00032
Be2 0.00138 0.00287 -0.00420
F1 -0.00024 0.00114 0.00027
F2 0.00038 -0.00022 0.00052
F3 0.00967 -0.00548 -0.00759
F4 -0.03320 0.00590 -0.00345
F5 -0.00099 -0.00034 0.00149
F6 -0.00062 0.00173 0.00462
F7 -0.02159 -0.02019 -0.00800
F8 0.13531 0.08755 -0.05253
F9 -0.00132 0.00057 0.00168
F10 0.00456 -0.00086 0.00056
F11 -0.00025 -0.00057 -0.00082
F12 -0.00142 0.00259 0.00042
F13 0.00035 0.00002 0.00013
F14 0.00051 -0.00055 0.00075
F15 -0.00472 -0.00843 0.01209
F16 0.01263 0.01612 -0.02322
F17 0.02522 0.00515 0.02471
F18 0.00053 -0.00327 -0.00322
F19 0.00237 0.00349 0.00197
F20 -0.01687 -0.00930 -0.01674
F21 -0.00953 -0.00041 0.00434
F22 0.00073 -0.00046 0.00166
F23 -0.02278 -0.01892 0.03096
F24 0.00146 0.00065 0.00060
Cr1 -0.04345 -0.04022 0.01008
Cr2 0.00062 0.00073 -0.00219
Cr3 -0.00051 -0.00108 -0.00315
Cr4 -0.04081 -0.02114 0.04709
Pt1 -0.00002 -0.00082 -0.00065
Pt2 0.00045 0.00882 -0.01661
Pt3 0.00135 -0.00137 0.00028
Pt4 0.00043 -0.00051 -0.00222

F8 moved by -0.00006 0.01500 0.00000
Be1 0.00049 -0.00278 0.00486
Be2 -0.00012 -0.00122 0.00536
F1 0.00072 0.00009 -0.00168
F2 -0.00060 0.00082 -0.00144
F3 -0.00598 0.02568 0.00463
F4 0.00303 -0.01039 0.00960
F5 -0.00005 0.00072 -0.00050
F6 -0.00161 0.00060 0.00254
F7 0.01980 0.02521 0.00829
F8 -0.08992 -0.16425 0.03159
F9 0.00038 0.00048 -0.00172
F10 -0.00119 0.01862 -0.00363
F11 -0.00012 -0.00074 -0.00085
F12 -0.00159 0.00177 0.00026
F13 0.00068 0.00094 -0.00049
F14 0.00054 -0.00040 0.00046
F15 0.00793 0.00460 -0.01273
F16 0.01427 0.01641 -0.02630
F17 0.02365 0.00382 0.02000
F18 0.00167 -0.00258 -0.00487
F19 -0.00210 -0.00218 -0.00041
F20 -0.01881 -0.00910 -0.01990
F21 0.00354 -0.00019 -0.00607
F22 -0.00131 -0.00073 -0.00195
F23 -0.02238 -0.01729 0.02762
F24 0.00125 0.00153 -0.00083
Cr1 0.05057 0.07645 -0.00886
Cr2 0.00104 0.00100 0.00499
Cr3 -0.00062 -0.00120 0.00425
Cr4 0.01505 0.03026 -0.02839
Pt1 0.00049 -0.00113 0.00033
Pt2 0.00142 0.00802 -0.01034
Pt3 -0.00015 -0.00209 0.00460
Pt4 0.00003 -0.00076 0.00154

F8 moved by 0.00006 -0.01500 0.00000
Be1 0.00050 -0.00346 0.00009
Be2 0.00111 0.00334 -0.00419
F1 -0.00027 0.00117 0.00032
F2 0.00041 -0.00025 0.00057
F3 0.00533 -0.02586 -0.00536
F4 -0.00441 0.01095 -0.01200
F5 -0.00101 -0.00037 0.00153
F6 -0.00060 0.00176 0.00467
F7 -0.01934 -0.02630 -0.00819
F8 0.08547 0.15950 -0.03253
F9 -0.00139 0.00058 0.00180
F10 0.00067 -0.01972 0.00144
F11 -0.00031 -0.00059 -0.00075
F12 -0.00161 0.00293 0.00077
F13 0.00033 -0.00001 0.00016
F14 0.00050 -0.00054 0.00077
F15 -0.00764 -0.00494 0.01185
F16 0.01259 0.01611 -0.02315
F17 0.02527 0.00516 0.02481
F18 0.00054 -0.00333 -0.00314
F19 0.00138 0.00476 0.00320
F20 -0.01682 -0.00930 -0.01666
F21 -0.00267 0.00198 0.00549
F22 0.00071 -0.00043 0.00165
F23 -0.02280 -0.01896 0.03110
F24 0.00129 0.00078 0.00050
Cr1 -0.04323 -0.07007 0.00958
Cr2 0.00064 0.00074 -0.00235
Cr3 -0.00050 -0.00108 -0.00332
Cr4 -0.01649 -0.03150 0.03254
Pt1 0.00009 -0.00084 -0.00057
Pt2 0.00044 0.00885 -0.01676
Pt3 0.00139 -0.00054 -0.00152
Pt4 0.00042 -0.00052 -0.00238

F8 moved by -0.00053 -0.00044 0.01498
Be1 0.00041 -0.00473 -0.00404
Be2 0.00088 0.00221 -0.00666
F1 -0.00078 0.00172 0.00132
F2 0.00092 -0.00079 0.00161
F3 0.00754 -0.00562 -0.00674
F4 -0.00830 0.01164 -0.00612
F5 -0.00151 -0.00090 0.00260
F6 -0.00007 0.00236 0.00574
F7 -0.00947 -0.01006 -0.01641
F8 0.06096 0.04265 -0.13659
F9 -0.00245 0.00065 0.00376
F10 -0.00257 -0.00337 -0.00018
F11 0.00018 -0.00095 -0.00089
F12 -0.00154 0.00252 0.00540
F13 0.00025 -0.00005 0.00041
F14 0.00065 -0.00056 0.00103
F15 -0.00795 -0.00877 0.00893
F16 0.01168 0.01592 -0.02151
F17 0.02594 0.00580 0.02636
F18 0.00067 -0.00305 -0.00221
F19 -0.00269 0.00161 0.01571
F20 -0.01582 -0.00941 -0.01503
F21 -0.00230 -0.00506 0.00139
F22 0.00166 -0.00025 0.00345
F23 -0.02297 -0.01991 0.03354
F24 0.00102 0.00114 0.00157
Cr1 0.00968 0.01125 0.04724
Cr2 0.00053 0.00067 -0.00614
Cr3 -0.00044 -0.00103 -0.00717
Cr4 -0.04436 -0.03391 0.09897
Pt1 0.00019 -0.00208 -0.00235
Pt2 0.00024 0.00950 -0.02006
Pt3 -0.00075 0.00181 -0.00234
Pt4 0.00060 -0.00094 -0.00469

F8 moved by 0.00053 0.00044 -0.01498
Be1 0.00058 -0.00158 0.00894
Be2 0.00013 -0.00008 0.00779
F1 0.00124 -0.00043 -0.00268
F2 -0.00112 0.00134 -0.00244
F3 -0.00799 0.00541 0.00548
F4 0.00680 -0.01078 0.00363
F5 0.00041 0.00127 -0.00155
F6 -0.00213 -0.00002 0.00151
F7 0.00947 0.00860 0.01627
F8 -0.05619 -0.03767 0.13287
F9 0.00143 0.00040 -0.00365
F10 0.00213 0.00235 -0.00143
F11 -0.00063 -0.00037 -0.00071
F12 -0.00167 0.00219 -0.00473
F13 0.00077 0.00098 -0.00075
F14 0.00039 -0.00039 0.00020
F15 0.00811 0.00818 -0.00973
F16 0.01516 0.01659 -0.02791
F17 0.02299 0.00318 0.01847
F18 0.00153 -0.00286 -0.00580
F19 0.00183 0.00092 -0.01221
F20 -0.01978 -0.00898 -0.02151
F21 0.00327 0.00713 -0.00198
F22 -0.00219 -0.00092 -0.00366
F23 -0.02221 -0.01634 0.02522
F24 0.00151 0.00118 -0.00189
Cr1 -0.00836 -0.01222 -0.04653
Cr2 0.00114 0.00106 0.00867
Cr3 -0.00068 -0.00125 0.00805
Cr4 0.04024 0.03040 -0.09222
Pt1 0.00036 0.00014 0.00214
Pt2 0.00163 0.00738 -0.00709
Pt3 0.00199 -0.00451 0.00526
Pt4 -0.00018 -0.00031 0.00388

F9 moved by 0.01500 0.00000 0.00000
Be1 0.00071 -0.00315 0.00790
Be2 0.00038 0.00120 0.00611
F1 0.01052 -0.00274 -0.00338
F2 -0.00310 0.00082 0.00236
F3 0.00061 -0.00101 -0.00240
F4 -0.00144 0.00106 -0.00291
F5 0.00499 0.00797 -0.00783
F6 -0.00348 -0.00032 0.00384
F7 -0.00074 -0.00150 -0.00172
F8 0.00076 0.00131 -0.00166
F9 -0.11534 0.00674 0.07958
F10 0.00237 0.00041 0.00106
F11 0.00169 -0.00238 -0.00065
F12 0.00377 -0.00964 -0.00278
F13 0.01239 -0.00185 0.00457
F14 0.00017 0.00165 0.00401
F15 0.00120 0.00100 -0.00409
F16 0.01492 0.01665 -0.02721
F17 0.02322 0.00336 0.01912
F18 0.00111 -0.00300 -0.00584
F19 -0.00089 0.00007 -0.00206
F20 -0.01925 -0.00903 -0.02069
F21 0.00368 0.00131 -0.00603
F22 0.02649 0.00791 0.01267
F23 -0.02227 -0.01655 0.02610
F24 0.00128 0.00116 -0.00188
Cr1 -0.00012 0.00147 0.00728
Cr2 0.02970 0.01027 -0.03611
Cr3 -0.00267 -0.00246 0.00181
Cr4 0.00006 -0.00014 0.00809
Pt1 -0.00368 0.00565 -0.00813
Pt2 0.00159 0.00751 -0.00803
Pt3 -0.00867 -0.00052 0.00096
Pt4 0.04005 -0.02323 -0.04206

F9 moved by -0.01500 0.00000 0.00000
Be1 0.00028 -0.00311 -0.00302
Be2 0.00062 0.00090 -0.00499
F1 -0.00996 0.00392 0.00173
F2 0.00291 -0.00030 -0.00310
F3 -0.00120 0.00086 0.00125
F4 0.00005 -0.00030 0.00062
F5 -0.00608 -0.00756 0.00881
F6 0.00125 0.00266 0.00350
F7 0.00088 0.00018 0.00171
F8 -0.00089 -0.00051 0.00211
F9 0.11504 -0.00816 -0.08019
F10 -0.00286 -0.00158 -0.00278
F11 -0.00216 0.00109 -0.00095
F12 -0.00703 0.01447 0.00380
F13 -0.01125 0.00265 -0.00451
F14 0.00092 -0.00258 -0.00294
F15 -0.00087 -0.00142 0.00317
F16 0.01193 0.01587 -0.02220
F17 0.02571 0.00563 0.02572
F18 0.00110 -0.00291 -0.00215
F19 0.00010 0.00247 0.00500
F20 -0.01636 -0.00937 -0.01584
F21 -0.00285 0.00063 0.00557
F22 -0.02698 -0.00858 -0.01325
F23 -0.02292 -0.01972 0.03267
F24 0.00126 0.00116 0.00158
Cr1 0.00191 -0.00184 -0.00631
Cr2 -0.02702 -0.00777 0.03676
Cr3 0.00145 0.00018 -0.00096
Cr4 0.00002 0.00015 -0.00568
Pt1 0.00426 -0.00742 0.00809
Pt2 0.00028 0.00937 -0.01915
Pt3 0.00993 -0.00218 0.00208
Pt4 -0.04147 0.02312 0.04383

F9 moved by -0.00006 0.01500 0.00000
Be1 0.00048 -0.00313 0.00220
Be2 0.00050 0.00104 0.00032
F1 -0.00140 -0.00030 0.00545
F2 -0.00047 0.01012 -0.00627
F3 -0.00034 -0.00002 -0.00053
F4 -0.00070 0.00041 -0.00108
F5 0.00337 -0.00044 -0.00381
F6 -0.00248 -0.00032 0.00593
F7 0.00009 -0.00064 0.00006
F8 -0.00009 0.00035 0.00035
F9 0.00766 -0.10571 0.01817
F10 -0.00142 -0.00075 -0.00191
F11 -0.00135 -0.00027 -0.00136
F12 -0.00281 0.00627 0.00067
F13 0.00053 -0.00103 -0.00655
F14 -0.00146 0.01033 -0.00174
F15 0.00012 -0.00026 -0.00031
F16 0.01321 0.01654 -0.02446
F17 0.02453 0.00455 0.02258
F18 0.00110 -0.00296 -0.00392
F19 -0.00038 0.00133 0.00163
F20 -0.01784 -0.00914 -0.01803
F21 0.00007 0.00069 0.00043
F22 0.00563 0.00492 -0.00402
F23 -0.02261 -0.01821 0.02953
F24 0.00128 0.00116 -0.00008
Cr1 0.00115 -0.00064 0.00015
Cr2 0.02389 0.04499 -0.03781
Cr3 -0.00022 -0.00516 -0.00266
Cr4 0.00004 0.00005 0.00090
Pt1 -0.00105 -0.01284 0.00724
Pt2 0.00089 0.00844 -0.01381
Pt3 0.00419 -0.00049 0.00337
Pt4 -0.03411 0.05110 0.02937

F9 moved by 0.00006 -0.01500 0.00000
Be1 0.00051 -0.00313 0.00271
Be2 0.00049 0.00106 0.00084
F1 0.00191 0.00161 -0.00685
F2 0.00024 -0.00942 0.00507
F3 -0.00024 -0.00015 -0.00066
F4 -0.00070 0.00039 -0.00123
F5 -0.00447 0.00073 0.00488
F6 0.00027 0.00270 0.00132
F7 0.00003 -0.00069 -0.00009
F8 -0.00001 0.00044 0.00008
F9 -0.00813 0.10700 -0.01840
F10 0.00096 -0.00042 0.00021
F11 0.00095 -0.00106 -0.00022
F12 -0.00035 -0.00161 0.00030
F13 0.00043 0.00199 0.00618
F14 0.00244 -0.01149 0.00340
F15 0.00022 -0.00014 -0.00065
F16 0.01364 0.01598 -0.02497
F17 0.02440 0.00443 0.02224
F18 0.00111 -0.00296 -0.00409
F19 -0.00042 0.00121 0.00129
F20 -0.01779 -0.00927 -0.01852
F21 0.00082 0.00126 -0.00099
F22 -0.00607 -0.00602 0.00366
F23 -0.02257 -0.01805 0.02922
F24 0.00127 0.00116 -0.00024
Cr1 0.00062 0.00030 0.00088
Cr2 -0.02159 -0.04368 0.03929
Cr3 -0.00085 0.00289 0.00364
Cr4 0.00004 -0.00003 0.00157
Pt1 0.00142 0.01089 -0.00744
Pt2 0.00098 0.00844 -0.01331
Pt3 -0.00302 -0.00215 -0.00035
Pt4 0.03350 -0.05220 -0.02882

F9 moved by -0.00053 -0.00044 0.01498
Be1 0.00005 -0.00309 -0.00844
Be2 0.00074 0.00075 -0.01050
F1 -0.00510 0.00670 0.00069
F2 0.00258 -0.00602 0.00053
F3 -0.00203 0.00175 0.00310
F4 0.00083 -0.00109 0.00237
F5 -0.01241 -0.01069 0.00890
F6 -0.00063 0.00259 0.01178
F7 0.00172 0.00100 0.00343
F8 -0.00174 -0.00138 0.00387
F9 0.08225 0.01956 -0.14427
F10 -0.00325 -0.00245 -0.00255
F11 -0.00093 -0.00031 -0.00081
F12 -0.00784 0.01782 0.00598
F13 0.00332 -0.00480 0.00187
F14 -0.00225 -0.00596 -0.00040
F15 -0.00188 -0.00262 0.00677
F16 0.01068 0.01543 -0.01982
F17 0.02695 0.00679 0.02901
F18 0.00108 -0.00285 -0.00032
F19 0.00060 0.00367 0.00850
F20 -0.01482 -0.00937 -0.01341
F21 -0.00544 0.00032 0.01023
F22 -0.01777 -0.00634 -0.03254
F23 -0.02325 -0.02128 0.03593
F24 0.00125 0.00116 0.00329
Cr1 0.00247 -0.00266 -0.01289
Cr2 -0.02221 -0.01681 0.09143
Cr3 -0.00075 -0.00151 -0.00480
Cr4 0.00001 0.00021 -0.01249
Pt1 -0.00122 -0.00758 -0.00191
Pt2 -0.00027 0.01017 -0.02467
Pt3 0.01189 0.00020 -0.00216
Pt4 -0.02263 0.01868 0.06429

F9 moved by 0.00053 0.00044 -0.01498
Be1 0.00093 -0.00318 0.01336
Be2 0.00026 0.00135 0.01166
F1 0.00564 -0.00553 -0.00197
F2 -0.00280 0.00667 -0.00130
F3 0.00148 -0.00191 -0.00426
F4 -0.00224 0.00185 -0.00469
F5 0.01163 0.01129 -0.00797
F6 -0.00159 -0.00024 -0.00488
F7 -0.00157 -0.00235 -0.00345
F8 0.00160 0.00220 -0.00344
F9 -0.08513 -0.02345 0.14856
F10 0.00276 0.00132 0.00083
F11 0.00051 -0.00103 -0.00080
F12 0.00461 -0.01297 -0.00490
F13 -0.00222 0.00571 -0.00229
F14 0.00323 0.00484 0.00153
F15 0.00222 0.00221 -0.00772
F16 0.01616 0.01709 -0.02959
F17 0.02197 0.00220 0.01580
F18 0.00112 -0.00305 -0.00769
F19 -0.00140 -0.00113 -0.00558
F20 -0.02079 -0.00903 -0.02313
F21 0.00625 0.00161 -0.01071
F22 0.01700 0.00502 0.03228
F23 -0.02192 -0.01497 0.02281
F24 0.00129 0.00116 -0.00361
Cr1 -0.00066 0.00228 0.01389
Cr2 0.02836 0.02172 -0.09546
Cr3 -0.00040 -0.00080 0.00552
Cr4 0.00008 -0.00020 0.01495
Pt1 0.00152 0.00578 0.00164
Pt2 0.00214 0.00670 -0.00245
Pt3 -0.01067 -0.00289 0.00527
Pt4 0.02065 -0.01826 -0.06222

F10 moved by 0.01500 0.00000 0.00000
Be1 0.00007 -0.00301 -0.00450
Be2 0.00066 0.00061 -0.00643
F1 -0.00082 0.00171 0.00122
F2 0.00102 -0.00098 0.00167
F3 -0.00383 0.00136 0.00034
F4 0.00776 -0.01005 0.00868
F5 -0.00138 -0.00075 0.00293
F6 0.00030 0.00287 0.00596
F7 0.02155 0.00030 -0.00342
F8 -0.00492 -0.00054 -0.00242
F9 0.00211 -0.00064 -0.00289
F10 -0.13013 0.04391 -0.10345
F11 0.00283 -0.00028 -0.00535
F12 -0.00133 -0.00245 -0.00432
F13 0.00315 0.00634 -0.00145
F14 -0.00172 -0.00073 -0.00142
F15 -0.00088 -0.00155 0.00349
F16 0.01155 0.01589 -0.02123
F17 0.02607 0.00598 0.02662
F18 0.00111 -0.00285 -0.00167
F19 0.00023 0.00245 0.00548
F20 -0.01565 -0.00943 -0.01474
F21 0.02761 -0.00505 -0.01677
F22 0.01017 -0.00257 0.01351
F23 -0.02302 -0.02017 0.03356
F24 0.00131 0.00122 0.00216
Cr1 0.06164 -0.03688 0.06557
Cr2 -0.00251 -0.00318 -0.00575
Cr3 -0.00024 -0.00072 -0.00780
Cr4 -0.00138 0.00256 -0.00054
Pt1 0.00245 -0.00001 0.00764
Pt2 0.00015 0.00956 -0.02064
Pt3 0.01704 -0.00235 0.05031
Pt4 -0.01096 0.00946 -0.00436

F10 moved by -0.01500 0.00000 0.00000
Be1 0.00091 -0.00326 0.00945
Be2 0.00035 0.00150 0.00762
F1 0.00128 -0.00044 -0.00259
F2 -0.00122 0.00155 -0.00254
F3 0.00318 -0.00148 -0.00175
F4 -0.00910 0.01067 -0.01085
F5 0.00031 0.00110 -0.00189
F6 -0.00251 -0.00052 0.00126
F7 -0.02155 -0.00137 0.00398
F8 0.00474 0.00136 0.00268
F9 -0.00315 0.00170 0.00299
F10 0.12795 -0.04174 0.09946
F11 -0.00321 -0.00098 0.00360
F12 -0.00184 0.00723 0.00546
F13 -0.00216 -0.00546 0.00111
F14 0.00277 -0.00020 0.00265
F15 0.00123 0.00115 -0.00447
F16 0.01531 0.01663 -0.02820
F17 0.02285 0.00299 0.01818
F18 0.00110 -0.00306 -0.00635
F19 -0.00102 0.00009 -0.00258
F20 -0.01998 -0.00897 -0.02182
F21 -0.02655 0.00655 0.01617
F22 -0.01084 0.00143 -0.01383
F23 -0.02216 -0.01607 0.02517
F24 0.00123 0.00110 -0.00249
Cr1 -0.05704 0.03389 -0.06055
Cr2 0.00419 0.00495 0.00837
Cr3 -0.00088 -0.00155 0.00874
Cr4 0.00131 -0.00251 0.00310
Pt1 -0.00186 -0.00193 -0.00784
Pt2 0.00172 0.00731 -0.00646
Pt3 -0.01704 -0.00086 -0.04906
Pt4 0.01169 -0.01082 0.00324

F10 moved by -0.00006 0.01500 0.00000
Be1 0.00067 -0.00314 0.00329
Be2 0.00045 0.00126 0.00137
F1 0.00035 0.00049 -0.00103
F2 -0.00023 0.00039 -0.00076
F3 0.00114 -0.00328 0.00206
F4 -0.00747 0.00222 -0.00715
F5 -0.00036 0.00036 0.00030
F6 -0.00113 0.00116 0.00336
F7 -0.00209 -0.00363 0.00787
F8 0.00024 0.01953 -0.00180
F9 0.00051 0.00036 -0.00184
F10 0.04209 -0.10204 0.01694
F11 0.00071 -0.00193 -0.00428
F12 0.00091 0.00367 0.00345
F13 0.00062 0.00105 -0.00070
F14 0.00043 -0.00044 0.00036
F15 0.00033 -0.00005 -0.00070
F16 0.01366 0.01630 -0.02515
F17 0.02427 0.00430 0.02192
F18 0.00112 -0.00299 -0.00421
F19 -0.00036 0.00152 0.00130
F20 -0.01808 -0.00917 -0.01871
F21 -0.00770 0.00650 0.00503
F22 0.00162 0.00007 0.00257
F23 -0.02254 -0.01788 0.02887
F24 0.00123 0.00110 -0.00053
Cr1 -0.04438 0.05893 -0.04810
Cr2 0.00001 -0.00016 0.00267
Cr3 -0.00053 -0.00108 0.00151
Cr4 0.00051 -0.00486 -0.00299
Pt1 -0.00016 -0.00111 0.00275
Pt2 0.00103 0.00830 -0.01271
Pt3 0.01494 0.03077 0.03061
Pt4 -0.00180 -0.00653 -0.00558

F10 moved by 0.00006 -0.01500 0.00000
Be1 0.00032 -0.00312 0.00159
Be2 0.00055 0.00085 -0.00025
F1 0.00011 0.00080 -0.00032
F2 0.00003 0.00015 -0.00008
F3 -0.00173 0.00309 -0.00332
F4 0.00608 -0.00141 0.00487
F5 -0.00073 -0.00001 0.00074
F6 -0.00107 0.00118 0.00390
F7 0.00224 0.00222 -0.00790
F8 -0.00032 -0.01876 0.00276
F9 -0.00147 0.00068 0.00188
F10 -0.04455 0.10100 -0.02058
F11 -0.00117 0.00059 0.00263
F12 -0.00414 0.00093 -0.00273
F13 0.00042 -0.00008 0.00035
F14 0.00058 -0.00051 0.00083
F15 -0.00001 -0.00037 -0.00022
F16 0.01318 0.01622 -0.02426
F17 0.02466 0.00468 0.02292
F18 0.00109 -0.00291 -0.00378
F19 -0.00043 0.00103 0.00164
F20 -0.01753 -0.00923 -0.01782
F21 0.00880 -0.00457 -0.00572
F22 -0.00208 -0.00125 -0.00269
F23 -0.02264 -0.01839 0.02990
F24 0.00131 0.00122 0.00023
Cr1 0.04813 -0.05949 0.05122
Cr2 0.00161 0.00185 -0.00013
Cr3 -0.00059 -0.00119 -0.00066
Cr4 -0.00035 0.00490 0.00537
Pt1 0.00076 -0.00081 -0.00276
Pt2 0.00084 0.00858 -0.01446
Pt3 -0.01405 -0.03329 -0.02784
Pt4 0.00220 0.00544 0.00469

F10 moved by -0.00053 -0.00044 0.01498
Be1 -0.00004 -0.00274 -0.00953
Be2 0.00057 0.00046 -0.01155
F1 -0.00163 0.00251 0.00275
F2 0.00184 -0.00183 0.00322
F3 0.00209 -0.00013 0.02192
F4 0.01109 -0.01022 0.00517
F5 -0.00206 -0.00156 0.00469
F6 0.00119 0.00392 0.00760
F7 -0.00157 0.00578 0.00200
F8 -0.00129 -0.00267 0.00080
F9 0.00124 -0.00047 -0.00142
F10 -0.09854 0.02158 -0.20191
F11 -0.00443 -0.00273 -0.00278
F12 -0.00041 -0.00195 -0.00303
F13 0.00387 0.00761 -0.00189
F14 -0.00218 -0.00084 -0.00158
F15 -0.00165 -0.00232 0.00655
F16 0.01018 0.01563 -0.01871
F17 0.02724 0.00706 0.02968
F18 0.00117 -0.00289 0.00028
F19 0.00050 0.00341 0.00837
F20 -0.01409 -0.00960 -0.01217
F21 0.01271 0.00474 -0.03193
F22 0.01271 -0.00333 0.02008
F23 -0.02334 -0.02166 0.03658
F24 0.00128 0.00116 0.00366
Cr1 0.04386 -0.03015 0.09227
Cr2 -0.00366 -0.00420 -0.01136
Cr3 -0.00007 -0.00055 -0.01385
Cr4 0.00152 -0.00194 -0.00651
Pt1 0.00385 0.00059 0.01672
Pt2 -0.00041 0.01036 -0.02577
Pt3 0.02048 0.00476 0.10408
Pt4 -0.00199 0.01220 -0.01244

F10 moved by 0.00053 0.00044 -0.01498
Be1 0.00104 -0.00352 0.01456
Be2 0.00042 0.00165 0.01283
F1 0.00209 -0.00125 -0.00413
F2 -0.00204 0.00242 -0.00412
F3 -0.00256 -0.00006 -0.02200
F4 -0.01231 0.01084 -0.00746
F5 0.00101 0.00191 -0.00367
F6 -0.00342 -0.00158 -0.00042
F7 0.00159 -0.00705 -0.00216
F8 0.00117 0.00346 -0.00051
F9 -0.00232 0.00154 0.00158
F10 0.09765 -0.01813 0.20174
F11 0.00416 0.00149 0.00131
F12 -0.00282 0.00689 0.00420
F13 -0.00294 -0.00684 0.00160
F14 0.00331 -0.00006 0.00285
F15 0.00202 0.00194 -0.00759
F16 0.01670 0.01690 -0.03078
F17 0.02165 0.00189 0.01506
F18 0.00104 -0.00302 -0.00832
F19 -0.00131 -0.00091 -0.00554
F20 -0.02157 -0.00880 -0.02443
F21 -0.01210 -0.00265 0.03176
F22 -0.01354 0.00226 -0.02072
F23 -0.02184 -0.01456 0.02209
F24 0.00126 0.00116 -0.00401
Cr1 -0.03796 0.02693 -0.08801
Cr2 0.00542 0.00604 0.01406
Cr3 -0.00106 -0.00174 0.01487
Cr4 -0.00143 0.00196 0.00931
Pt1 -0.00339 -0.00255 -0.01769
Pt2 0.00229 0.00650 -0.00125
Pt3 -0.02257 -0.00927 -0.10646
Pt4 0.00233 -0.01379 0.01142

F11 moved by 0.01500 0.00000 0.00000
Be1 0.00047 -0.00314 0.00197
Be2 0.00052 0.00105 0.00007
F1 0.00021 0.00060 -0.00054
F2 -0.00006 0.00041 0.00019
F3 -0.00029 -0.00017 -0.00057
F4 -0.00071 0.00044 -0.00111
F5 -0.00055 0.00015 0.00056
F6 -0.00116 0.00112 0.00369
F7 -0.00022 -0.00099 0.00089
F8 -0.00002 0.00049 0.00062
F9 0.00141 -0.00062 -0.00069
F10 0.00278 0.00034 -0.00495
F11 -0.19575 0.05847 -0.07493
F12 0.01164 -0.02040 -0.00144
F13 0.00192 0.00297 -0.00227
F14 0.01955 0.00045 0.01517
F15 0.00006 -0.00033 -0.00011
F16 0.01328 0.01623 -0.02444
F17 0.02458 0.00460 0.02271
F18 0.00110 -0.00294 -0.00384
F19 -0.00033 0.00139 0.00181
F20 -0.01764 -0.00923 -0.01800
F21 0.00007 0.00277 -0.00306
F22 -0.00252 -0.00053 -0.00296
F23 -0.02262 -0.01828 0.02967
F24 0.00127 0.00116 -0.00001
Cr1 0.00107 -0.00043 0.00082
Cr2 0.00167 0.00103 0.00089
Cr3 -0.00078 -0.00104 -0.00035
Cr4 -0.00007 0.00005 0.00031
Pt1 0.10246 0.01742 0.07583
Pt2 0.00088 0.00852 -0.01406
Pt3 0.06521 -0.05471 -0.00261
Pt4 -0.00743 -0.00686 0.00072

F11 moved by -0.01500 0.00000 0.00000
Be1 0.00052 -0.00312 0.00300
Be2 0.00048 0.00106 0.00113
F1 0.00023 0.00065 -0.00082
F2 -0.00011 0.00017 -0.00108
F3 -0.00029 -0.00001 -0.00060
F4 -0.00068 0.00035 -0.00120
F5 -0.00049 0.00019 0.00049
F6 -0.00105 0.00125 0.00351
F7 0.00032 -0.00034 -0.00098
F8 -0.00008 0.00030 -0.00020
F9 -0.00241 0.00166 0.00069
F10 -0.00326 -0.00157 0.00337
F11 0.19990 -0.05477 0.08115
F12 -0.01479 0.02462 0.00227
F13 -0.00087 -0.00203 0.00200
F14 -0.01894 -0.00148 -0.01469
F15 0.00028 -0.00007 -0.00088
F16 0.01358 0.01629 -0.02501
F17 0.02434 0.00437 0.02208
F18 0.00111 -0.00296 -0.00418
F19 -0.00046 0.00113 0.00107
F20 -0.01800 -0.00917 -0.01857
F21 0.00075 -0.00080 0.00252
F22 0.00194 -0.00066 0.00270
F23 -0.02256 -0.01797 0.02905
F24 0.00127 0.00116 -0.00032
Cr1 0.00068 0.00006 0.00024
Cr2 -0.00001 0.00072 0.00176
Cr3 -0.00033 -0.00124 0.00129
Cr4 0.00017 -0.00003 0.00222
Pt1 -0.11002 -0.01988 -0.08299
Pt2 0.00099 0.00835 -0.01303
Pt3 -0.06018 0.04777 0.00523
Pt4 0.00797 0.00597 -0.00124

F11 moved by -0.00006 0.01500 0.00000
Be1 0.00048 -0.00313 0.00215
Be2 0.00051 0.00105 0.00026
F1 0.00016 0.00072 -0.00060
F2 -0.00004 0.00019 -0.00042
F3 -0.00045 0.00001 -0.00045
F4 -0.00069 0.00037 -0.00110
F5 -0.00059 0.00010 0.00065
F6 -0.00103 0.00127 0.00373
F7 0.00014 -0.00071 0.00033
F8 -0.00014 0.00032 -0.00008
F9 -0.00223 0.00091 0.00035
F10 0.00009 -0.00181 -0.00297
F11 0.05348 -0.17684 -0.04682
F12 -0.02409 0.02222 -0.00193
F13 -0.00214 -0.00163 0.00009
F14 -0.00073 -0.01726 -0.00219
F15 0.00012 -0.00026 -0.00027
F16 0.01335 0.01625 -0.02456
F17 0.02453 0.00455 0.02260
F18 0.00110 -0.00295 -0.00390
F19 -0.00035 0.00135 0.00166
F20 -0.01772 -0.00921 -0.01812
F21 -0.00177 0.01184 0.00480
F22 -0.00003 -0.00052 0.00026
F23 -0.02261 -0.01822 0.02956
F24 0.00127 0.00116 -0.00006
Cr1 0.00231 0.00016 -0.00015
Cr2 0.00066 0.00078 0.00091
Cr3 -0.00053 -0.00113 0.00011
Cr4 -0.00027 -0.00020 0.00082
Pt1 0.01659 0.03921 0.01510
Pt2 0.00090 0.00849 -0.01389
Pt3 -0.04268 0.11687 0.02414
Pt4 0.00239 0.00606 0.00996

F11 moved by 0.00006 -0.01500 0.00000
Be1 0.00051 -0.00314 0.00276
Be2 0.00049 0.00106 0.00090
F1 0.00031 0.00058 -0.00076
F2 -0.00017 0.00036 -0.00043
F3 -0.00014 -0.00018 -0.00072
F4 -0.00070 0.00042 -0.00121
F5 -0.00050 0.00025 0.00037
F6 -0.00118 0.00107 0.00353
F7 -0.00003 -0.00061 -0.00038
F8 0.00004 0.00047 0.00052
F9 0.00126 0.00012 -0.00028
F10 -0.00060 0.00071 0.00127
F11 -0.06140 0.18233 0.04581
F12 0.02155 -0.01796 0.00295
F13 0.00312 0.00260 -0.00051
F14 0.00166 0.01635 0.00331
F15 0.00021 -0.00015 -0.00069
F16 0.01351 0.01628 -0.02486
F17 0.02439 0.00442 0.02222
F18 0.00111 -0.00296 -0.00411
F19 -0.00045 0.00118 0.00126
F20 -0.01790 -0.00920 -0.01843
F21 0.00267 -0.00962 -0.00498
F22 -0.00056 -0.00059 -0.00054
F23 -0.02257 -0.01804 0.02919
F24 0.00127 0.00116 -0.00025
Cr1 -0.00051 -0.00053 0.00116
Cr2 0.00099 0.00094 0.00171
Cr3 -0.00060 -0.00114 0.00079
Cr4 0.00036 0.00022 0.00164
Pt1 -0.01538 -0.04059 -0.01474
Pt2 0.00097 0.00839 -0.01326
Pt3 0.05009 -0.12677 -0.02230
Pt4 -0.00181 -0.00745 -0.01098

F11 moved by -0.00053 -0.00044 0.01498
Be1 0.00046 -0.00314 0.00127
Be2 0.00054 0.00105 -0.00065
F1 0.00008 0.00079 -0.00026
F2 0.00007 0.00017 0.00016
F3 -0.00031 -0.00021 -0.00044
F4 -0.00073 0.00044 -0.00098
F5 -0.00069 0.00000 0.00081
F6 -0.00102 0.00127 0.00395
F7 0.00068 -0.00107 0.00516
F8 -0.00005 0.00035 0.00011
F9 -0.00037 -0.00001 0.00003
F10 -0.00485 -0.00408 -0.00291
F11 -0.06987 -0.04360 -0.14968
F12 -0.00116 -0.00199 -0.01696
F13 0.00209 0.00248 -0.00023
F14 0.01464 0.00249 -0.00410
F15 -0.00003 -0.00046 0.00039
F16 0.01309 0.01620 -0.02410
F17 0.02474 0.00474 0.02313
F18 0.00110 -0.00294 -0.00361
F19 -0.00021 0.00162 0.00228
F20 -0.01743 -0.00925 -0.01765
F21 0.00392 0.00305 -0.00126
F22 -0.00225 -0.00035 -0.00233
F23 -0.02266 -0.01847 0.03008
F24 0.00127 0.00116 0.00021
Cr1 0.00236 0.00175 -0.00060
Cr2 0.00138 0.00118 -0.00018
Cr3 -0.00065 -0.00111 -0.00111
Cr4 -0.00083 -0.00066 -0.00056
Pt1 0.06921 0.01516 0.10905
Pt2 0.00080 0.00863 -0.01478
Pt3 -0.01182 0.01844 0.05020
Pt4 -0.00149 0.00636 0.01544

F11 moved by 0.00053 0.00044 -0.01498
Be1 0.00054 -0.00312 0.00363
Be2 0.00046 0.00106 0.00179
F1 0.00037 0.00048 -0.00108
F2 -0.00026 0.00040 -0.00102
F3 -0.00028 0.00004 -0.00072
F4 -0.00066 0.00034 -0.00133
F5 -0.00037 0.00034 0.00023
F6 -0.00119 0.00109 0.00328
F7 -0.00052 -0.00028 -0.00493
F8 -0.00006 0.00044 0.00031
F9 -0.00062 0.00107 0.00004
F10 0.00431 0.00285 0.00126
F11 0.07541 0.04287 0.15084
F12 -0.00207 0.00660 0.01787
F13 -0.00112 -0.00155 -0.00014
F14 -0.01391 -0.00351 0.00518
F15 0.00036 0.00005 -0.00134
F16 0.01375 0.01632 -0.02533
F17 0.02419 0.00424 0.02169
F18 0.00111 -0.00297 -0.00439
F19 -0.00059 0.00092 0.00064
F20 -0.01820 -0.00916 -0.01889
F21 -0.00302 -0.00113 0.00071
F22 0.00169 -0.00082 0.00208
F23 -0.02252 -0.01778 0.02866
F24 0.00127 0.00116 -0.00052
Cr1 -0.00056 -0.00204 0.00161
Cr2 0.00028 0.00056 0.00279
Cr3 -0.00047 -0.00117 0.00200
Cr4 0.00089 0.00065 0.00302
Pt1 -0.07382 -0.01781 -0.11229
Pt2 0.00106 0.00825 -0.01236
Pt3 0.01260 -0.02045 -0.04640
Pt4 0.00191 -0.00794 -0.01686

F12 moved by 0.01500 0.00000 0.00000
Be1 0.00051 -0.00313 0.00294
Be2 0.00049 0.00106 0.00107
F1 0.00039 0.00044 -0.00093
F2 -0.00021 0.00042 -0.00045
F3 -0.00019 -0.00019 -0.00073
F4 -0.00081 0.00046 -0.00128
F5 -0.00028 0.00048 0.00037
F6 -0.00108 0.00122 0.00343
F7 -0.00004 -0.00064 -0.00044
F8 -0.00024 0.00041 0.00025
F9 0.00490 -0.00069 -0.00605
F10 0.00004 0.00191 0.00046
F11 0.01288 -0.02341 -0.00060
F12 -0.13159 0.14016 0.00181
F13 0.00395 0.00006 -0.00557
F14 0.00196 0.00223 0.00226
F15 0.00025 -0.00011 -0.00081
F16 0.01356 0.01628 -0.02496
F17 0.02435 0.00439 0.02211
F18 0.00110 -0.00296 -0.00417
F19 -0.00045 0.00115 0.00114
F20 -0.01796 -0.00919 -0.01852
F21 0.01218 0.00119 0.00326
F22 0.00240 -0.00073 0.00344
F23 -0.02256 -0.01799 0.02908
F24 0.00127 0.00116 -0.00031
Cr1 0.00056 -0.00050 0.00087
Cr2 -0.00063 -0.00125 0.00252
Cr3 -0.00054 -0.00098 0.00094
Cr4 0.00026 0.00014 0.00193
Pt1 0.00712 -0.00641 -0.00625
Pt2 0.00099 0.00836 -0.01307
Pt3 0.09639 -0.10616 0.01083
Pt4 -0.00899 -0.00721 -0.00461

F12 moved by -0.01500 0.00000 0.00000
Be1 0.00048 -0.00313 0.00198
Be2 0.00051 0.00105 0.00010
F1 0.00006 0.00082 -0.00042
F2 0.00002 0.00015 -0.00041
F3 -0.00039 0.00003 -0.00044
F4 -0.00058 0.00032 -0.00103
F5 -0.00078 -0.00014 0.00067
F6 -0.00113 0.00114 0.00380
F7 0.00016 -0.00069 0.00042
F8 0.00012 0.00038 0.00014
F9 -0.00588 0.00174 0.00611
F10 -0.00046 -0.00315 -0.00210
F11 -0.01355 0.02213 -0.00108
F12 0.12958 -0.14112 -0.00110
F13 -0.00292 0.00083 0.00510
F14 -0.00094 -0.00312 -0.00104
F15 0.00009 -0.00030 -0.00016
F16 0.01330 0.01625 -0.02448
F17 0.02457 0.00459 0.02270
F18 0.00110 -0.00295 -0.00384
F19 -0.00034 0.00139 0.00177
F20 -0.01768 -0.00922 -0.01804
F21 -0.01121 0.00101 -0.00339
F22 -0.00297 -0.00043 -0.00370
F23 -0.02262 -0.01826 0.02966
F24 0.00127 0.00116 -0.00001
Cr1 0.00126 0.00017 0.00019
Cr2 0.00229 0.00299 0.00009
Cr3 -0.00058 -0.00130 -0.00004
Cr4 -0.00019 -0.00014 0.00057
Pt1 -0.00628 0.00431 0.00620
Pt2 0.00088 0.00851 -0.01404
Pt3 -0.09659 0.10917 -0.00784
Pt4 0.00940 0.00582 0.00365

F12 moved by -0.00006 0.01500 0.00000
Be1 0.00044 -0.00313 0.00108
Be2 0.00053 0.00101 -0.00083
F1 -0.00024 0.00113 -0.00020
F2 0.00024 -0.00008 -0.00025
F3 -0.00062 0.00021 -0.00018
F4 -0.00059 0.00033 -0.00062
F5 -0.00115 -0.00062 0.00098
F6 -0.00110 0.00117 0.00416
F7 0.00025 -0.00044 0.00084
F8 -0.00029 -0.00018 0.00031
F9 -0.01238 0.00434 0.01493
F10 -0.00495 0.00073 -0.00524
F11 -0.02316 0.01949 -0.00536
F12 0.14465 -0.25334 -0.01796
F13 0.00076 0.00257 -0.00061
F14 -0.00201 -0.00239 -0.00135
F15 -0.00008 -0.00050 0.00045
F16 0.01305 0.01620 -0.02404
F17 0.02478 0.00478 0.02325
F18 0.00110 -0.00294 -0.00354
F19 -0.00025 0.00159 0.00235
F20 -0.01740 -0.00925 -0.01759
F21 0.00264 -0.00077 0.00505
F22 -0.00608 0.00005 -0.00747
F23 -0.02267 -0.01853 0.03020
F24 0.00127 0.00116 0.00028
Cr1 0.00307 -0.00164 -0.00234
Cr2 0.00449 0.00573 -0.00169
Cr3 -0.00070 -0.00144 -0.00094
Cr4 -0.00033 -0.00007 -0.00042
Pt1 -0.01800 0.02242 0.02230
Pt2 0.00078 0.00866 -0.01497
Pt3 -0.10158 0.20729 -0.00116
Pt4 0.01553 -0.00356 0.00055

F12 moved by 0.00006 -0.01500 0.00000
Be1 0.00055 -0.00314 0.00390
Be2 0.00046 0.00109 0.00205
F1 0.00071 0.00012 -0.00118
F2 -0.00045 0.00066 -0.00062
F3 0.00005 -0.00039 -0.00100
F4 -0.00080 0.00044 -0.00170
F5 0.00010 0.00099 0.00005
F6 -0.00112 0.00118 0.00304
F7 -0.00013 -0.00090 -0.00087
F8 0.00018 0.00099 0.00003
F9 0.01174 -0.00346 -0.01534
F10 0.00472 -0.00195 0.00386
F11 0.02195 -0.02069 0.00363
F12 -0.13791 0.24467 0.02105
F13 0.00012 -0.00166 0.00041
F14 0.00306 0.00154 0.00260
F15 0.00043 0.00011 -0.00145
F16 0.01381 0.01632 -0.02543
F17 0.02413 0.00419 0.02153
F18 0.00110 -0.00296 -0.00449
F19 -0.00054 0.00094 0.00052
F20 -0.01824 -0.00916 -0.01899
F21 -0.00169 0.00249 -0.00569
F22 0.00561 -0.00121 0.00737
F23 -0.02250 -0.01771 0.02850
F24 0.00127 0.00116 -0.00062
Cr1 -0.00133 0.00145 0.00350
Cr2 -0.00292 -0.00411 0.00441
Cr3 -0.00042 -0.00082 0.00191
Cr4 0.00038 0.00004 0.00299
Pt1 0.01967 -0.02704 -0.02409
Pt2 0.00109 0.00821 -0.01209
Pt3 0.09194 -0.19395 0.00377
Pt4 -0.01506 0.00255 -0.00158

F12 moved by -0.00053 -0.00044 0.01498
Be1 0.00043 -0.00316 0.00082
Be2 0.00054 0.00102 -0.00107
F1 -0.00009 0.00096 -0.00011
F2 0.00020 0.00001 -0.00002
F3 -0.00036 -0.00004 -0.00031
F4 -0.00078 0.00062 -0.00090
F5 -0.00089 -0.00026 0.00106
F6 -0.00090 0.00142 0.00416
F7 0.00004 -0.00068 0.00007
F8 0.00004 0.00016 0.00534
F9 -0.00365 0.00062 0.00514
F10 -0.00500 0.00246 -0.00443
F11 -0.00189 -0.00283 -0.01824
F12 -0.00052 -0.01327 -0.06997
F13 -0.00481 0.00103 0.00603
F14 -0.00154 -0.00065 0.00060
F15 -0.00023 -0.00066 0.00067
F16 0.01298 0.01618 -0.02392
F17 0.02484 0.00483 0.02339
F18 0.00110 -0.00293 -0.00347
F19 -0.00028 0.00162 0.00260
F20 -0.01732 -0.00925 -0.01746
F21 0.00473 0.00732 0.00150
F22 -0.00145 -0.00007 -0.00178
F23 -0.02269 -0.01860 0.03035
F24 0.00126 0.00116 0.00034
Cr1 0.00032 -0.00296 -0.00104
Cr2 0.00189 0.00231 -0.00090
Cr3 -0.00055 -0.00124 -0.00139
Cr4 0.00090 0.00086 -0.00125
Pt1 -0.00970 0.02498 0.03688
Pt2 0.00075 0.00870 -0.01519
Pt3 0.01739 -0.01970 0.05008
Pt4 0.00526 0.00003 -0.00774

F12 moved by 0.00053 0.00044 -0.01498
Be1 0.00055 -0.00310 0.00407
Be2 0.00046 0.00108 0.00220
F1 0.00055 0.00031 -0.00125
F2 -0.00039 0.00056 -0.00083
F3 -0.00021 -0.00013 -0.00086
F4 -0.00062 0.00016 -0.00141
F5 -0.00018 0.00061 -0.00001
F6 -0.00130 0.00094 0.00308
F7 0.00009 -0.00066 -0.00010
F8 -0.00014 0.00062 -0.00476
F9 0.00263 0.00043 -0.00505
F10 0.00450 -0.00344 0.00278
F11 0.00141 0.00164 0.01660
F12 -0.00429 0.02083 0.07052
F13 0.00608 -0.00009 -0.00669
F14 0.00262 -0.00034 0.00061
F15 0.00056 0.00024 -0.00161
F16 0.01386 0.01634 -0.02551
F17 0.02410 0.00415 0.02144
F18 0.00111 -0.00298 -0.00453
F19 -0.00051 0.00092 0.00032
F20 -0.01830 -0.00916 -0.01908
F21 -0.00387 -0.00527 -0.00206
F22 0.00087 -0.00109 0.00152
F23 -0.02249 -0.01766 0.02840
F24 0.00128 0.00116 -0.00066
Cr1 0.00143 0.00259 0.00204
Cr2 -0.00021 -0.00057 0.00350
Cr3 -0.00057 -0.00104 0.00229
Cr4 -0.00079 -0.00084 0.00370
Pt1 0.01068 -0.02849 -0.03753
Pt2 0.00111 0.00819 -0.01195
Pt3 -0.01521 0.01546 -0.04614
Pt4 -0.00479 -0.00137 0.00686

F13 moved by 0.01500 0.00000 0.00000
Be1 0.00051 -0.00313 0.00294
Be2 0.00049 0.00106 0.00107
F1 0.00005 0.00063 -0.00057
F2 -0.00022 0.00025 -0.00087
F3 -0.00005 -0.00039 -0.00076
F4 -0.00068 0.00035 -0.00133
F5 -0.00044 0.00030 0.00037
F6 -0.00122 0.00107 0.00350
F7 -0.00006 -0.00079 -0.00004
F8 0.00011 0.00057 -0.00004
F9 0.01130 0.00075 0.00301
F10 0.00243 -0.00048 0.00266
F11 0.00119 -0.00326 0.00078
F12 0.00183 0.00267 -0.00476
F13 -0.12939 -0.14338 0.00148
F14 0.01379 0.02283 0.00084
F15 0.00026 -0.00009 -0.00080
F16 0.01354 0.01630 -0.02495
F17 0.02436 0.00439 0.02212
F18 0.00111 -0.00296 -0.00416
F19 -0.00044 0.00117 0.00115
F20 -0.01797 -0.00918 -0.01852
F21 0.00566 0.00211 -0.00622
F22 -0.00011 -0.00310 0.00104
F23 -0.02256 -0.01799 0.02909
F24 0.00127 0.00116 -0.00031
Cr1 -0.00059 0.00193 0.00170
Cr2 0.00047 0.00120 0.00168
Cr3 -0.00034 -0.00129 0.00110
Cr4 0.00007 -0.00015 0.00177
Pt1 0.00696 0.00487 -0.00649
Pt2 0.00098 0.00837 -0.01308
Pt3 -0.00831 0.00531 -0.00268
Pt4 0.09600 0.10891 0.00928

F13 moved by -0.01500 0.00000 0.00000
Be1 0.00047 -0.00313 0.00198
Be2 0.00051 0.00104 0.00009
F1 0.00041 0.00064 -0.00075
F2 0.00002 0.00032 0.00000
F3 -0.00052 0.00023 -0.00041
F4 -0.00072 0.00043 -0.00098
F5 -0.00062 0.00004 0.00068
F6 -0.00099 0.00128 0.00372
F7 0.00019 -0.00055 0.00001
F8 -0.00022 0.00023 0.00047
F9 -0.01238 0.00055 -0.00336
F10 -0.00290 -0.00069 -0.00436
F11 -0.00161 0.00199 -0.00237
F12 -0.00505 0.00200 0.00587
F13 0.12938 0.13881 -0.00153
F14 -0.01254 -0.02374 0.00046
F15 0.00007 -0.00032 -0.00016
F16 0.01331 0.01622 -0.02447
F17 0.02457 0.00459 0.02270
F18 0.00110 -0.00295 -0.00384
F19 -0.00036 0.00137 0.00177
F20 -0.01765 -0.00923 -0.01803
F21 -0.00480 -0.00016 0.00567
F22 -0.00053 0.00187 -0.00137
F23 -0.02262 -0.01827 0.02966
F24 0.00127 0.00116 -0.00001
Cr1 0.00235 -0.00229 -0.00065
Cr2 0.00117 0.00056 0.00093
Cr3 -0.00078 -0.00099 -0.00021
Cr4 0.00002 0.00016 0.00071
Pt1 -0.00666 -0.00696 0.00610
Pt2 0.00089 0.00851 -0.01404
Pt3 0.00956 -0.00809 0.00583
Pt4 -0.09432 -0.10467 -0.01011

F13 moved by -0.00006 0.01500 0.00000
Be1 0.00056 -0.00314 0.00385
Be2 0.00047 0.00110 0.00199
F1 0.00050 0.00002 -0.00082
F2 -0.00031 0.00050 -0.00130
F3 0.00032 -0.00087 -0.00108
F4 -0.00070 0.00036 -0.00169
F5 -0.00022 0.00050 0.00014
F6 -0.00121 0.00107 0.00309
F7 -0.00028 -0.00101 -0.00019
F8 0.00039 0.00086 -0.00026
F9 -0.00281 -0.00111 -0.00531
F10 0.00560 0.00000 0.00652
F11 0.00228 -0.00271 0.00123
F12 -0.00193 0.00445 0.00105
F13 -0.14513 -0.25757 0.01830
F14 0.02377 0.02014 0.00516
F15 0.00043 0.00010 -0.00139
F16 0.01381 0.01634 -0.02543
F17 0.02414 0.00419 0.02156
F18 0.00111 -0.00297 -0.00447
F19 -0.00052 0.00097 0.00058
F20 -0.01827 -0.00915 -0.01899
F21 0.01223 0.00472 -0.01521
F22 0.00441 0.00066 0.00446
F23 -0.02250 -0.01772 0.02853
F24 0.00127 0.00116 -0.00060
Cr1 -0.00286 0.00477 0.00348
Cr2 -0.00138 -0.00066 0.00414
Cr3 -0.00022 -0.00120 0.00205
Cr4 0.00020 -0.00031 0.00274
Pt1 0.01870 0.02338 -0.02291
Pt2 0.00108 0.00822 -0.01216
Pt3 -0.01429 -0.00410 0.00027
Pt4 0.10137 0.20902 0.00264

F13 moved by 0.00006 -0.01500 0.00000
Be1 0.00043 -0.00312 0.00102
Be2 0.00053 0.00100 -0.00089
F1 -0.00005 0.00128 -0.00044
F2 0.00011 0.00006 0.00045
F3 -0.00092 0.00073 -0.00007
F4 -0.00069 0.00041 -0.00060
F5 -0.00087 -0.00016 0.00092
F6 -0.00101 0.00127 0.00416
F7 0.00042 -0.00032 0.00017
F8 -0.00052 -0.00007 0.00071
F9 0.00174 0.00192 0.00548
F10 -0.00619 -0.00116 -0.00838
F11 -0.00272 0.00148 -0.00286
F12 -0.00113 0.00023 -0.00021
F13 0.13633 0.24508 -0.02084
F14 -0.02195 -0.02096 -0.00380
F15 -0.00010 -0.00052 0.00046
F16 0.01303 0.01618 -0.02397
F17 0.02480 0.00480 0.02329
F18 0.00110 -0.00294 -0.00352
F19 -0.00028 0.00157 0.00237
F20 -0.01734 -0.00926 -0.01753
F21 -0.01170 -0.00293 0.01513
F22 -0.00524 -0.00187 -0.00505
F23 -0.02268 -0.01856 0.03025
F24 0.00127 0.00116 0.00030
Cr1 0.00474 -0.00524 -0.00254
Cr2 0.00308 0.00255 -0.00165
Cr3 -0.00087 -0.00111 -0.00122
Cr4 -0.00012 0.00032 -0.00033
Pt1 -0.01924 -0.02806 0.02432
Pt2 0.00078 0.00867 -0.01503
Pt3 0.01545 0.00168 0.00294
Pt4 -0.09019 -0.19413 -0.00305

F13 moved by -0.00053 -0.00044 0.01498
Be1 0.00043 -0.00312 0.00081
Be2 0.00053 0.00100 -0.00109
F1 0.00035 0.00090 0.00467
F2 -0.00008 0.00026 -0.00029
F3 -0.00069 0.00038 0.00001
F4 -0.00050 0.00020 -0.00057
F5 -0.00064 0.00007 0.00079
F6 -0.00116 0.00100 0.00390
F7 0.00036 -0.00037 0.00040
F8 -0.00039 0.00006 0.00079
F9 0.00366 -0.00571 0.00215
F10 -0.00177 -0.00113 -0.00298
F11 -0.00250 -0.00023 -0.00105
F12 -0.00716 0.00176 0.00696
F13 0.01161 0.03399 -0.07270
F14 -0.00238 0.00063 -0.01711
F15 -0.00014 -0.00057 0.00061
F16 0.01287 0.01626 -0.02382
F17 0.02485 0.00484 0.02342
F18 0.00110 -0.00294 -0.00344
F19 -0.00025 0.00162 0.00252
F20 -0.01731 -0.00924 -0.01731
F21 -0.00343 0.00067 0.00582
F22 -0.00529 -0.00326 -0.00413
F23 -0.02269 -0.01861 0.03037
F24 0.00127 0.00116 0.00037
Cr1 0.00221 -0.00196 -0.00189
Cr2 0.00043 0.00375 -0.00034
Cr3 0.00029 -0.00197 -0.00202
Cr4 0.00001 0.00014 -0.00078
Pt1 -0.01159 -0.03116 0.03977
Pt2 0.00072 0.00870 -0.01528
Pt3 0.00654 -0.00203 -0.00568
Pt4 0.01074 0.00489 0.04719

F13 moved by 0.00053 0.00044 -0.01498
Be1 0.00057 -0.00314 0.00415
Be2 0.00046 0.00111 0.00230
F1 0.00008 0.00034 -0.00621
F2 -0.00010 0.00031 -0.00056
F3 0.00011 -0.00055 -0.00117
F4 -0.00089 0.00058 -0.00174
F5 -0.00042 0.00026 0.00025
F6 -0.00105 0.00137 0.00333
F7 -0.00024 -0.00096 -0.00043
F8 0.00028 0.00074 -0.00037
F9 -0.00468 0.00689 -0.00205
F10 0.00130 -0.00003 0.00129
F11 0.00202 -0.00113 -0.00057
F12 0.00371 0.00296 -0.00568
F13 -0.00887 -0.02993 0.07240
F14 0.00347 -0.00144 0.01839
F15 0.00048 0.00017 -0.00160
F16 0.01399 0.01627 -0.02563
F17 0.02407 0.00412 0.02138
F18 0.00111 -0.00297 -0.00457
F19 -0.00055 0.00090 0.00037
F20 -0.01833 -0.00917 -0.01925
F21 0.00428 0.00127 -0.00633
F22 0.00475 0.00229 0.00383
F23 -0.02248 -0.01763 0.02835
F24 0.00127 0.00116 -0.00069
Cr1 -0.00041 0.00161 0.00291
Cr2 0.00128 -0.00203 0.00294
Cr3 -0.00143 -0.00029 0.00293
Cr4 0.00007 -0.00013 0.00328
Pt1 0.01164 0.02733 -0.03925
Pt2 0.00115 0.00817 -0.01184
Pt3 -0.00536 -0.00074 0.00873
Pt4 -0.01127 -0.00771 -0.04881

F14 moved by 0.01500 0.00000 0.00000
Be1 0.00047 -0.00313 0.00193
Be2 0.00052 0.00104 0.00003
F1 0.00025 0.00055 -0.00026
F2 -0.00037 0.00062 0.00059
F3 -0.00029 -0.00005 -0.00054
F4 -0.00078 0.00045 -0.00106
F5 -0.00054 0.00025 0.00056
F6 -0.00110 0.00116 0.00365
F7 0.00010 -0.00080 0.00062
F8 -0.00009 0.00045 0.00035
F9 -0.00088 -0.00142 -0.00277
F10 -0.00250 -0.00063 -0.00367
F11 0.01923 -0.00183 0.01451
F12 -0.00017 -0.00017 -0.00165
F13 0.01366 0.02314 -0.00189
F14 -0.20011 -0.05468 -0.08204
F15 0.00008 -0.00034 -0.00009
F16 0.01326 0.01624 -0.02440
F17 0.02459 0.00461 0.02274
F18 0.00110 -0.00295 -0.00383
F19 -0.00033 0.00142 0.00182
F20 -0.01762 -0.00923 -0.01796
F21 0.00231 0.00209 -0.00098
F22 0.00264 -0.00148 -0.00424
F23 -0.02262 -0.01829 0.02969
F24 0.00127 0.00116 0.00001
Cr1 0.00175 -0.00033 0.00004
Cr2 0.00106 0.00109 0.00156
Cr3 -0.00069 -0.00116 -0.00050
Cr4 -0.00018 -0.00010 0.00036
Pt1 0.11123 -0.02038 0.08296
Pt2 0.00088 0.00853 -0.01411
Pt3 -0.00707 0.00517 0.00242
Pt4 0.06096 0.04901 -0.00385

F14 moved by -0.01500 0.00000 0.00000
Be1 0.00051 -0.00313 0.00296
Be2 0.00048 0.00106 0.00110
F1 0.00020 0.00073 -0.00110
F2 0.00020 -0.00007 -0.00138
F3 -0.00025 -0.00008 -0.00061
F4 -0.00064 0.00030 -0.00125
F5 -0.00054 0.00010 0.00052
F6 -0.00109 0.00120 0.00358
F7 0.00005 -0.00056 -0.00063
F8 -0.00007 0.00038 0.00009
F9 -0.00009 0.00248 0.00285
F10 0.00201 -0.00051 0.00198
F11 -0.01925 0.00041 -0.01535
F12 -0.00307 0.00488 0.00256
F13 -0.01267 -0.02267 0.00170
F14 0.19643 0.05881 0.07543
F15 0.00026 -0.00009 -0.00084
F16 0.01358 0.01628 -0.02501
F17 0.02435 0.00438 0.02210
F18 0.00111 -0.00296 -0.00417
F19 -0.00046 0.00114 0.00111
F20 -0.01799 -0.00918 -0.01856
F21 -0.00146 -0.00016 0.00048
F22 -0.00321 0.00024 0.00391
F23 -0.02256 -0.01798 0.02907
F24 0.00127 0.00116 -0.00032
Cr1 0.00006 -0.00003 0.00096
Cr2 0.00066 0.00064 0.00098
Cr3 -0.00045 -0.00110 0.00137
Cr4 0.00027 0.00010 0.00207
Pt1 -0.10248 0.01787 -0.07621
Pt2 0.00099 0.00836 -0.01306
Pt3 0.00817 -0.00746 0.00026
Pt4 -0.06432 -0.05454 0.00341

F14 moved by -0.00006 0.01500 0.00000
Be1 0.00051 -0.00314 0.00279
Be2 0.00049 0.00107 0.00092
F1 0.00033 0.00054 -0.00038
F2 -0.00017 0.00022 -0.00077
F3 -0.00023 -0.00015 -0.00073
F4 -0.00077 0.00047 -0.00126
F5 -0.00037 0.00027 0.00040
F6 -0.00111 0.00115 0.00354
F7 0.00000 -0.00075 -0.00004
F8 0.00001 0.00048 0.00013
F9 0.00159 0.01159 -0.00514
F10 -0.00049 -0.00054 -0.00124
F11 0.00072 -0.01743 0.00173
F12 0.00108 0.00043 0.00043
F13 0.02341 0.02080 0.00228
F14 -0.05179 -0.17899 0.04747
F15 0.00023 -0.00013 -0.00069
F16 0.01350 0.01629 -0.02489
F17 0.02439 0.00442 0.02221
F18 0.00110 -0.00295 -0.00412
F19 -0.00042 0.00120 0.00125
F20 -0.01793 -0.00917 -0.01844
F21 0.00220 0.00136 -0.00067
F22 -0.00057 -0.00182 0.00199
F23 -0.02257 -0.01803 0.02917
F24 0.00127 0.00116 -0.00027
Cr1 0.00104 -0.00026 0.00095
Cr2 -0.00057 0.00124 0.00198
Cr3 -0.00025 -0.00135 0.00087
Cr4 0.00001 0.00000 0.00162
Pt1 -0.01751 0.03939 -0.01640
Pt2 0.00097 0.00838 -0.01322
Pt3 -0.00156 0.00535 -0.00868
Pt4 0.04347 0.11891 -0.02281

F14 moved by 0.00006 -0.01500 0.00000
Be1 0.00048 -0.00313 0.00214
Be2 0.00050 0.00104 0.00026
F1 0.00013 0.00072 -0.00099
F2 -0.00001 0.00035 -0.00007
F3 -0.00035 -0.00002 -0.00044
F4 -0.00062 0.00031 -0.00106
F5 -0.00069 0.00008 0.00063
F6 -0.00110 0.00120 0.00368
F7 0.00012 -0.00058 0.00000
F8 -0.00012 0.00032 0.00029
F9 -0.00262 -0.01025 0.00485
F10 0.00002 -0.00061 -0.00047
F11 -0.00105 0.01615 -0.00323
F12 -0.00425 0.00431 0.00064
F13 -0.02305 -0.02031 -0.00267
F14 0.06027 0.18491 -0.04684
F15 0.00011 -0.00027 -0.00027
F16 0.01335 0.01623 -0.02455
F17 0.02454 0.00455 0.02260
F18 0.00111 -0.00295 -0.00389
F19 -0.00037 0.00133 0.00166
F20 -0.01770 -0.00923 -0.01812
F21 -0.00131 0.00058 0.00013
F22 0.00004 0.00073 -0.00224
F23 -0.02261 -0.01822 0.02956
F24 0.00127 0.00116 -0.00006
Cr1 0.00074 -0.00010 0.00011
Cr2 0.00222 0.00047 0.00063
Cr3 -0.00088 -0.00092 0.00005
Cr4 0.00007 0.00001 0.00088
Pt1 0.01745 -0.04079 0.01563
Pt2 0.00090 0.00850 -0.01389
Pt3 0.00264 -0.00814 0.01187
Pt4 -0.04922 -0.12745 0.02314

F14 moved by -0.00053 -0.00044 0.01498
Be1 0.00045 -0.00313 0.00129
Be2 0.00053 0.00103 -0.00062
F1 0.00021 0.00070 -0.00080
F2 0.00055 0.00073 0.00488
F3 -0.00045 0.00007 -0.00028
F4 -0.00062 0.00033 -0.00082
F5 -0.00056 0.00028 0.00065
F6 -0.00113 0.00116 0.00378
F7 0.00022 -0.00055 0.00056
F8 -0.00020 0.00025 0.00062
F9 0.00289 -0.00228 -0.00063
F10 -0.00220 -0.00082 -0.00303
F11 0.01415 -0.00283 -0.00552
F12 -0.00006 0.00054 0.00058
F13 -0.00044 0.00349 -0.01777
F14 -0.07242 0.05405 -0.15349
F15 -0.00005 -0.00047 0.00032
F16 0.01312 0.01617 -0.02403
F17 0.02473 0.00474 0.02312
F18 0.00110 -0.00294 -0.00361
F19 -0.00028 0.00154 0.00223
F20 -0.01736 -0.00931 -0.01762
F21 0.00042 0.00147 -0.00021
F22 -0.00461 0.00286 -0.00239
F23 -0.02266 -0.01847 0.03007
F24 0.00127 0.00116 0.00021
Cr1 0.00144 -0.00050 -0.00100
Cr2 0.00239 -0.00102 0.00024
Cr3 -0.00143 -0.00047 -0.00126
Cr4 -0.00006 -0.00001 -0.00038
Pt1 0.07560 -0.02056 0.11276
Pt2 0.00083 0.00863 -0.01477
Pt3 -0.00082 -0.00900 0.01829
Pt4 -0.01451 -0.02682 0.04866

F14 moved by 0.00053 0.00044 -0.01498
Be1 0.00054 -0.00313 0.00366
Be2 0.00047 0.00108 0.00180
F1 0.00024 0.00057 -0.00055
F2 -0.00076 -0.00018 -0.00598
F3 -0.00013 -0.00025 -0.00089
F4 -0.00077 0.00045 -0.00150
F5 -0.00050 0.00006 0.00039
F6 -0.00108 0.00119 0.00345
F7 -0.00010 -0.00078 -0.00059
F8 0.00009 0.00054 -0.00019
F9 -0.00392 0.00335 0.00071
F10 0.00170 -0.00035 0.00132
F11 -0.01427 0.00148 0.00408
F12 -0.00309 0.00417 0.00044
F13 0.00147 -0.00264 0.01746
F14 0.06749 -0.05430 0.15194
F15 0.00039 0.00007 -0.00129
F16 0.01374 0.01636 -0.02541
F17 0.02419 0.00423 0.02168
F18 0.00111 -0.00297 -0.00440
F19 -0.00052 0.00099 0.00067
F20 -0.01828 -0.00910 -0.01893
F21 0.00045 0.00048 -0.00034
F22 0.00410 -0.00407 0.00208
F23 -0.02251 -0.01777 0.02865
F24 0.00127 0.00116 -0.00053
Cr1 0.00035 0.00015 0.00204
Cr2 -0.00074 0.00280 0.00238
Cr3 0.00033 -0.00183 0.00219
Cr4 0.00014 0.00002 0.00288
Pt1 -0.06979 0.01785 -0.10993
Pt2 0.00104 0.00825 -0.01234
Pt3 0.00203 0.00599 -0.01463
Pt4 0.01533 0.02611 -0.05025

F15 moved by 0.01500 0.00000 0.00000
Be1 -0.00161 -0.01019 -0.00508
Be2 0.02124 0.01042 -0.01637
F1 0.00082 0.00000 -0.00186
F2 -0.00070 0.00092 -0.00163
F3 0.01507 -0.00280 -0.00199
F4 -0.00438 0.00244 0.00168
F5 0.00004 0.00081 -0.00069
F6 -0.00172 0.00047 0.00235
F7 -0.00278 -0.00257 0.00160
F8 0.00486 0.00828 -0.00750
F9 0.00052 0.00048 -0.00200
F10 -0.00132 -0.00040 -0.00275
F11 -0.00033 -0.00071 -0.00100
F12 -0.00152 0.00209 0.00009
F13 0.00060 0.00074 -0.00048
F14 0.00042 -0.00042 0.00039
F15 -0.11289 -0.05972 0.09776
F16 0.01436 0.01637 -0.02654
F17 0.01869 0.00309 0.01706
F18 0.02351 0.01236 -0.01566
F19 0.01619 0.01141 0.00769
F20 -0.01917 -0.00917 -0.02030
F21 0.00153 0.00113 -0.00217
F22 -0.00157 -0.00074 -0.00241
F23 -0.02202 -0.01698 0.02920
F24 -0.00331 0.00040 0.00272
Cr1 -0.00167 -0.00285 -0.00098
Cr2 0.00108 0.00107 0.00565
Cr3 -0.00060 -0.00125 0.00497
Cr4 0.05296 0.02952 -0.05819
Pt1 0.00067 -0.00094 0.00096
Pt2 0.00234 0.00885 -0.01042
Pt3 0.00060 -0.00152 0.00388
Pt4 0.00010 -0.00059 0.00201

F15 moved by -0.01500 0.00000 0.00000
Be1 0.00276 0.00389 0.00987
Be2 -0.02013 -0.00841 0.01769
F1 -0.00036 0.00124 0.00049
F2 0.00051 -0.00033 0.00074
F3 -0.01556 0.00244 0.00044
F4 0.00295 -0.00165 -0.00389
F5 -0.00107 -0.00046 0.00174
F6 -0.00050 0.00189 0.00483
F7 0.00288 0.00119 -0.00153
F8 -0.00490 -0.00733 0.00777
F9 -0.00154 0.00057 0.00204
F10 0.00080 -0.00075 0.00100
F11 -0.00011 -0.00062 -0.00060
F12 -0.00168 0.00260 0.00089
F13 0.00041 0.00020 0.00013
F14 0.00062 -0.00053 0.00084
F15 0.11200 0.05752 -0.09548
F16 0.01251 0.01615 -0.02292
F17 0.03025 0.00588 0.02744
F18 -0.02171 -0.01872 0.00818
F19 -0.01681 -0.00834 -0.00470
F20 -0.01648 -0.00923 -0.01629
F21 -0.00061 0.00083 0.00155
F22 0.00098 -0.00044 0.00214
F23 -0.02317 -0.01929 0.02957
F24 0.00574 0.00214 -0.00318
Cr1 0.00335 0.00248 0.00210
Cr2 0.00060 0.00069 -0.00300
Cr3 -0.00052 -0.00103 -0.00398
Cr4 -0.05164 -0.02779 0.05754
Pt1 -0.00011 -0.00103 -0.00116
Pt2 -0.00041 0.00803 -0.01663
Pt3 0.00062 -0.00115 -0.00085
Pt4 0.00033 -0.00067 -0.00279

F15 moved by -0.00006 0.01500 0.00000
Be1 0.00568 -0.01601 -0.00723
Be2 0.01319 0.04284 -0.04318
F1 0.00091 -0.00011 -0.00204
F2 -0.00078 0.00104 -0.00183
F3 -0.00036 -0.00371 0.00619
F4 -0.00259 0.01463 -0.00358
F5 0.00015 0.00090 -0.00089
F6 -0.00182 0.00037 0.00213
F7 -0.00217 -0.00403 0.00001
F8 0.00816 0.00519 -0.00786
F9 0.00068 0.00047 -0.00234
F10 -0.00160 -0.00043 -0.00303
F11 -0.00036 -0.00072 -0.00106
F12 -0.00150 0.00204 0.00004
F13 0.00062 0.00078 -0.00053
F14 0.00040 -0.00041 0.00035
F15 -0.05807 -0.11747 0.11442
F16 0.01452 0.01637 -0.02680
F17 0.02306 -0.00005 0.01973
F18 0.01347 0.00398 -0.01129
F19 0.00675 0.01344 0.00907
F20 -0.01924 -0.00904 -0.02057
F21 0.00144 0.00136 -0.00219
F22 -0.00179 -0.00078 -0.00278
F23 -0.02298 -0.01655 0.02934
F24 -0.00577 0.03009 -0.01506
Cr1 0.00042 -0.00454 -0.00112
Cr2 0.00113 0.00111 0.00637
Cr3 -0.00063 -0.00124 0.00569
Cr4 0.02556 0.03512 -0.03831
Pt1 0.00074 -0.00094 0.00113
Pt2 0.00218 0.00832 -0.00948
Pt3 0.00054 -0.00146 0.00428
Pt4 0.00008 -0.00058 0.00240

F15 moved by 0.00006 -0.01500 0.00000
Be1 -0.00478 0.00973 0.01211
Be2 -0.01327 -0.04159 0.04748
F1 -0.00046 0.00137 0.00069
F2 0.00060 -0.00045 0.00095
F3 -0.00020 0.00355 -0.00729
F4 0.00120 -0.01373 0.00091
F5 -0.00119 -0.00057 0.00193
F6 -0.00040 0.00199 0.00507
F7 0.00225 0.00268 0.00005
F8 -0.00816 -0.00439 0.00818
F9 -0.00169 0.00059 0.00240
F10 0.00110 -0.00074 0.00131
F11 -0.00009 -0.00061 -0.00055
F12 -0.00169 0.00265 0.00094
F13 0.00040 0.00016 0.00018
F14 0.00064 -0.00054 0.00088
F15 0.05831 0.11800 -0.11738
F16 0.01233 0.01615 -0.02264
F17 0.02585 0.00904 0.02478
F18 -0.01137 -0.00977 0.00340
F19 -0.00734 -0.01081 -0.00615
F20 -0.01640 -0.00937 -0.01600
F21 -0.00055 0.00060 0.00162
F22 0.00120 -0.00039 0.00251
F23 -0.02218 -0.01974 0.02943
F24 0.00849 -0.02835 0.01545
Cr1 0.00140 0.00410 0.00220
Cr2 0.00054 0.00064 -0.00374
Cr3 -0.00049 -0.00104 -0.00476
Cr4 -0.02463 -0.03485 0.03944
Pt1 -0.00018 -0.00102 -0.00135
Pt2 -0.00026 0.00859 -0.01761
Pt3 0.00068 -0.00122 -0.00126
Pt4 0.00035 -0.00068 -0.00322

F15 moved by -0.00053 -0.00044 0.01498
Be1 -0.00616 0.00897 0.02239
Be2 -0.02323 -0.04943 0.10439
F1 -0.00189 0.00289 0.00356
F2 0.00207 -0.00199 0.00386
F3 -0.00457 0.00694 0.00022
F4 0.00257 -0.00561 -0.00071
F5 -0.00255 -0.00212 0.00489
F6 0.00109 0.00372 0.00810
F7 0.00129 0.00143 0.01341
F8 -0.01278 -0.01222 0.00919
F9 -0.00418 0.00070 0.00729
F10 0.00382 -0.00083 0.00649
F11 0.00018 -0.00045 0.00010
F12 -0.00193 0.00332 0.00167
F13 0.00018 -0.00048 0.00092
F14 0.00090 -0.00069 0.00144
F15 0.10185 0.12330 -0.26091
F16 0.01032 0.01599 -0.01835
F17 0.02852 0.00770 0.06336
F18 -0.01632 -0.01793 -0.00111
F19 -0.00412 -0.00792 -0.02535
F20 -0.01289 -0.00934 -0.01096
F21 -0.00296 0.00062 0.00631
F22 0.00434 -0.00003 0.00809
F23 -0.02298 -0.01924 0.02857
F24 0.00817 -0.01967 0.00384
Cr1 -0.00033 0.00011 -0.00598
Cr2 -0.00006 0.00015 -0.01429
Cr3 -0.00042 -0.00071 -0.01578
Cr4 -0.04177 -0.03044 0.10215
Pt1 -0.00125 -0.00100 -0.00391
Pt2 -0.00649 0.00629 -0.02671
Pt3 0.00096 -0.00129 -0.00715
Pt4 0.00061 -0.00075 -0.00905

F15 moved by 0.00053 0.00044 -0.01498
Be1 0.00719 -0.01523 -0.01729
Be2 0.02063 0.04473 -0.09357
F1 0.00234 -0.00164 -0.00491
F2 -0.00224 0.00259 -0.00474
F3 0.00402 -0.00721 -0.00123
F4 -0.00401 0.00649 -0.00149
F5 0.00152 0.00245 -0.00384
F6 -0.00331 -0.00135 -0.00090
F7 -0.00119 -0.00278 -0.01399
F8 0.01298 0.01328 -0.00888
F9 0.00317 0.00037 -0.00724
F10 -0.00428 -0.00035 -0.00816
F11 -0.00062 -0.00088 -0.00171
F12 -0.00127 0.00139 -0.00069
F13 0.00083 0.00141 -0.00127
F14 0.00014 -0.00026 -0.00022
F15 -0.10282 -0.12037 0.25564
F16 0.01655 0.01654 -0.03110
F17 0.02039 0.00127 -0.01732
F18 0.01835 0.01188 -0.00700
F19 0.00324 0.01028 0.02848
F20 -0.02274 -0.00906 -0.02559
F21 0.00383 0.00134 -0.00683
F22 -0.00494 -0.00114 -0.00837
F23 -0.02220 -0.01696 0.03008
F24 -0.00561 0.02179 -0.00429
Cr1 0.00209 -0.00050 0.00678
Cr2 0.00173 0.00160 0.01695
Cr3 -0.00070 -0.00156 0.01670
Cr4 0.04679 0.03424 -0.10574
Pt1 0.00181 -0.00096 0.00370
Pt2 0.00825 0.01052 -0.00037
Pt3 0.00025 -0.00139 0.01020
Pt4 -0.00017 -0.00053 0.00820

F16 moved by 0.01500 0.00000 0.00000
Be1 0.00279 -0.00453 0.00971
Be2 -0.00040 0.00048 0.00448
F1 0.00624 -0.00814 -0.00896
F2 -0.00304 0.00165 0.00020
F3 0.00052 -0.00089 -0.00248
F4 -0.00158 0.00126 -0.00293
F5 0.01641 0.00184 0.00100
F6 -0.00482 0.00063 0.00682
F7 -0.00078 -0.00156 -0.00172
F8 0.00074 0.00125 -0.00147
F9 0.00098 0.00032 -0.00265
F10 -0.00211 -0.00035 -0.00416
F11 -0.00036 -0.00075 -0.00114
F12 -0.00146 0.00197 0.00005
F13 0.00063 0.00085 -0.00071
F14 0.00037 -0.00040 0.00030
F15 0.00109 0.00090 -0.00353
F16 -0.12405 0.00280 0.08968
F17 0.02032 0.00063 0.02314
F18 0.00155 -0.00222 -0.00617
F19 -0.00109 -0.00003 -0.00262
F20 0.00103 -0.01697 -0.00867
F21 0.00194 0.00103 -0.00323
F22 -0.00186 -0.00078 -0.00295
F23 -0.02949 -0.00817 0.01636
F24 0.00075 0.00157 -0.00157
Cr1 0.00117 -0.00042 0.00692
Cr2 -0.00094 0.00301 0.00190
Cr3 0.04800 -0.02481 -0.05327
Cr4 0.00028 0.00022 0.00801
Pt1 0.00085 -0.00105 0.00142
Pt2 0.06574 0.05249 -0.06980
Pt3 0.00048 -0.00138 0.00498
Pt4 0.00013 -0.00045 0.00302

F16 moved by -0.01500 0.00000 0.00000
Be1 -0.00177 -0.00175 -0.00480
Be2 0.00139 0.00162 -0.00335
F1 -0.00584 0.00957 0.00774
F2 0.00290 -0.00113 -0.00122
F3 -0.00110 0.00073 0.00132
F4 0.00018 -0.00048 0.00063
F5 -0.01747 -0.00173 0.00053
F6 0.00267 0.00175 0.00028
F7 0.00091 0.00023 0.00170
F8 -0.00086 -0.00046 0.00190
F9 -0.00199 0.00073 0.00274
F10 0.00165 -0.00082 0.00248
F11 -0.00007 -0.00058 -0.00046
F12 -0.00173 0.00274 0.00094
F13 0.00039 0.00008 0.00037
F14 0.00068 -0.00055 0.00092
F15 -0.00076 -0.00131 0.00259
F16 0.15134 0.02551 -0.13977
F17 0.02856 0.00827 0.02169
F18 0.00066 -0.00368 -0.00183
F19 0.00030 0.00257 0.00554
F20 -0.03698 -0.00105 -0.02801
F21 -0.00107 0.00092 0.00269
F22 0.00128 -0.00038 0.00271
F23 -0.01583 -0.02774 0.04204
F24 0.00178 0.00075 0.00126
Cr1 0.00060 0.00008 -0.00591
Cr2 0.00273 -0.00128 0.00074
Cr3 -0.05096 0.02412 0.05745
Cr4 -0.00019 -0.00020 -0.00557
Pt1 -0.00030 -0.00091 -0.00164
Pt2 -0.06212 -0.03350 0.04016
Pt3 0.00074 -0.00129 -0.00197
Pt4 0.00031 -0.00083 -0.00389

F16 moved by -0.00006 0.01500 0.00000
Be1 0.00214 -0.00541 0.00502
Be2 0.00016 0.00070 0.00012
F1 -0.00525 0.00110 0.00458
F2 0.00139 -0.00219 -0.00378
F3 -0.00014 -0.00025 -0.00092
F4 -0.00086 0.00057 -0.00148
F5 -0.00035 -0.00172 -0.00729
F6 -0.00153 0.01255 0.00607
F7 -0.00012 -0.00085 -0.00033
F8 0.00010 0.00054 -0.00011
F9 -0.00010 0.00081 -0.00076
F10 -0.00060 -0.00055 -0.00149
F11 -0.00025 -0.00068 -0.00086
F12 -0.00158 0.00229 0.00041
F13 0.00054 0.00055 -0.00017
F14 0.00050 -0.00044 0.00052
F15 0.00027 -0.00009 -0.00073
F16 0.00190 -0.13318 0.00349
F17 0.02178 0.00230 0.02306
F18 0.00121 -0.00246 -0.00408
F19 -0.00075 0.00097 0.00014
F20 -0.02334 -0.00478 -0.01611
F21 0.00071 0.00099 -0.00080
F22 -0.00065 -0.00055 -0.00107
F23 -0.01599 -0.02465 0.01896
F24 0.00085 0.00171 -0.00031
Cr1 0.00095 -0.00024 0.00169
Cr2 0.00180 -0.00371 0.00687
Cr3 -0.03781 0.05529 0.04736
Cr4 0.00025 0.00022 0.00251
Pt1 0.00042 -0.00093 0.00015
Pt2 0.05360 0.10417 -0.08309
Pt3 0.00058 -0.00133 0.00216
Pt4 0.00017 -0.00076 0.00025

F16 moved by 0.00006 -0.01500 0.00000
Be1 -0.00113 -0.00089 -0.00006
Be2 0.00083 0.00137 0.00104
F1 0.00573 0.00008 -0.00594
F2 -0.00158 0.00280 0.00284
F3 -0.00044 0.00007 -0.00026
F4 -0.00053 0.00023 -0.00083
F5 -0.00076 0.00212 0.00834
F6 -0.00074 -0.01020 0.00153
F7 0.00023 -0.00048 0.00030
F8 -0.00019 0.00024 0.00053
F9 -0.00087 0.00024 0.00083
F10 0.00013 -0.00062 -0.00022
F11 -0.00019 -0.00065 -0.00074
F12 -0.00162 0.00242 0.00057
F13 0.00047 0.00039 -0.00017
F14 0.00054 -0.00050 0.00071
F15 0.00006 -0.00031 -0.00023
F16 0.02358 0.16360 -0.05107
F17 0.02713 0.00669 0.02185
F18 0.00101 -0.00343 -0.00392
F19 -0.00006 0.00156 0.00275
F20 -0.01251 -0.01357 -0.02045
F21 0.00018 0.00096 0.00025
F22 0.00007 -0.00058 0.00078
F23 -0.02891 -0.01159 0.03935
F24 0.00169 0.00062 -0.00001
Cr1 0.00083 -0.00010 -0.00065
Cr2 -0.00020 0.00546 -0.00431
Cr3 0.03543 -0.05744 -0.04483
Cr4 -0.00016 -0.00020 -0.00001
Pt1 0.00015 -0.00102 -0.00036
Pt2 -0.04906 -0.08541 0.05256
Pt3 0.00062 -0.00135 0.00089
Pt4 0.00028 -0.00052 -0.00109

F16 moved by -0.00053 -0.00044 0.01498
Be1 -0.00209 -0.00126 -0.01034
Be2 0.00136 0.00164 -0.00762
F1 -0.01050 0.01121 0.00521
F2 -0.00085 -0.00043 0.01443
F3 -0.00181 0.00146 0.00301
F4 0.00096 -0.00126 0.00221
F5 -0.00297 -0.00571 0.00249
F6 0.00084 0.00441 0.00291
F7 0.00165 0.00101 0.00321
F8 -0.00159 -0.00122 0.00339
F9 -0.00306 0.00076 0.00495
F10 0.00333 -0.00101 0.00545
F11 0.00007 -0.00050 -0.00016
F12 -0.00184 0.00306 0.00133
F13 0.00025 -0.00028 0.00072
F14 0.00083 -0.00064 0.00132
F15 -0.00168 -0.00234 0.00590
F16 0.13317 0.04451 -0.23962
F17 0.02314 0.00368 0.02743
F18 0.00058 -0.00395 -0.00035
F19 0.00071 0.00360 0.00848
F20 -0.03018 -0.00600 -0.04613
F21 -0.00240 0.00087 0.00531
F22 0.00262 -0.00051 0.00536
F23 -0.03042 -0.03117 0.03725
F24 0.00171 0.00056 0.00280
Cr1 0.00033 0.00028 -0.01162
Cr2 -0.00011 0.00182 -0.00324
Cr3 -0.04309 0.02771 0.10103
Cr4 -0.00013 -0.00020 -0.01162
Pt1 -0.00091 -0.00091 -0.00300
Pt2 -0.03931 -0.04727 0.10159
Pt3 0.00084 -0.00125 -0.00506
Pt4 0.00058 -0.00065 -0.00705

F16 moved by 0.00053 0.00044 -0.01498
Be1 0.00313 -0.00506 0.01526
Be2 -0.00037 0.00047 0.00868
F1 0.01068 -0.00966 -0.00645
F2 0.00067 0.00097 -0.01458
F3 0.00123 -0.00160 -0.00415
F4 -0.00234 0.00202 -0.00450
F5 0.00183 0.00595 -0.00156
F6 -0.00298 -0.00202 0.00419
F7 -0.00150 -0.00232 -0.00322
F8 0.00145 0.00201 -0.00294
F9 0.00206 0.00029 -0.00489
F10 -0.00377 -0.00015 -0.00710
F11 -0.00051 -0.00082 -0.00144
F12 -0.00135 0.00164 -0.00034
F13 0.00076 0.00121 -0.00105
F14 0.00021 -0.00030 -0.00008
F15 0.00201 0.00191 -0.00681
F16 -0.10654 -0.02049 0.19042
F17 0.02585 0.00543 0.01723
F18 0.00163 -0.00193 -0.00764
F19 -0.00150 -0.00105 -0.00553
F20 -0.00541 -0.01256 0.00944
F21 0.00325 0.00108 -0.00581
F22 -0.00322 -0.00067 -0.00562
F23 -0.01439 -0.00455 0.02131
F24 0.00082 0.00178 -0.00310
Cr1 0.00144 -0.00063 0.01258
Cr2 0.00180 -0.00008 0.00604
Cr3 0.03758 -0.02692 -0.09519
Cr4 0.00022 0.00021 0.01402
Pt1 0.00146 -0.00104 0.00277
Pt2 0.04557 0.06895 -0.13415
Pt3 0.00037 -0.00143 0.00804
Pt4 -0.00013 -0.00062 0.00615

F17 moved by 0.01500 0.00000 0.00000
Be1 -0.00195 -0.00958 0.00652
Be2 0.02124 0.00748 0.01236
F1 -0.00034 0.00124 0.00096
F2 0.00091 -0.00080 0.00098
F3 -0.00101 0.00059 0.00126
F4 0.00004 -0.00035 0.00022
F5 -0.00127 -0.00059 0.00195
F6 -0.00018 0.00220 0.00511
F7 0.00075 0.00003 0.00143
F8 -0.00083 -0.00042 0.00165
F9 -0.00178 0.00058 0.00252
F10 0.00139 -0.00076 0.00204
F11 -0.00010 -0.00059 -0.00052
F12 -0.00171 0.00268 0.00087
F13 0.00040 0.00013 0.00021
F14 0.00064 -0.00055 0.00089
F15 -0.00564 -0.00164 0.00355
F16 0.00927 0.01353 -0.02636
F17 -0.14068 -0.04264 -0.10812
F18 0.02277 0.01397 0.00981
F19 0.00025 0.00246 0.00270
F20 -0.01557 -0.00653 -0.00451
F21 -0.00086 0.00094 0.00226
F22 0.00132 -0.00041 0.00273
F23 -0.00957 -0.01973 0.02185
F24 -0.00288 -0.00178 -0.00379
Cr1 0.00071 -0.00010 -0.00501
Cr2 0.00072 0.00038 -0.00397
Cr3 -0.00377 0.00211 -0.00478
Cr4 0.00050 0.00099 -0.00422
Pt1 -0.00024 -0.00097 -0.00139
Pt2 0.12641 0.04008 0.08568
Pt3 0.00071 -0.00131 -0.00149
Pt4 0.00035 -0.00066 -0.00340

F17 moved by -0.01500 0.00000 0.00000
Be1 0.00310 0.00328 -0.00150
Be2 -0.02019 -0.00514 -0.01085
F1 0.00078 0.00004 -0.00227
F2 -0.00107 0.00133 -0.00180
F3 0.00042 -0.00074 -0.00239
F4 -0.00142 0.00111 -0.00249
F5 0.00018 0.00091 -0.00087
F6 -0.00200 0.00019 0.00215
F7 -0.00060 -0.00135 -0.00142
F8 0.00069 0.00120 -0.00119
F9 0.00074 0.00046 -0.00238
F10 -0.00182 -0.00040 -0.00366
F11 -0.00034 -0.00074 -0.00108
F12 -0.00149 0.00203 0.00012
F13 0.00062 0.00079 -0.00054
F14 0.00040 -0.00040 0.00034
F15 0.00592 0.00120 -0.00411
F16 0.01751 0.01891 -0.02320
F17 0.18460 0.04858 0.14543
F18 -0.02102 -0.02038 -0.01838
F19 -0.00107 0.00006 0.00020
F20 -0.01973 -0.01169 -0.03135
F21 0.00170 0.00101 -0.00274
F22 -0.00185 -0.00074 -0.00292
F23 -0.03594 -0.01609 0.03677
F24 0.00525 0.00431 0.00360
Cr1 0.00105 -0.00025 0.00592
Cr2 0.00094 0.00135 0.00644
Cr3 0.00254 -0.00428 0.00555
Cr4 -0.00034 -0.00093 0.00655
Pt1 0.00079 -0.00098 0.00114
Pt2 -0.11896 -0.02070 -0.10602
Pt3 0.00050 -0.00136 0.00443
Pt4 0.00010 -0.00061 0.00247

F17 moved by -0.00006 0.01500 0.00000
Be1 0.00577 -0.01306 0.00934
Be2 0.01173 0.05118 0.05544
F1 -0.00042 0.00131 0.00065
F2 0.00099 -0.00087 0.00111
F3 -0.00090 0.00050 0.00100
F4 0.00000 -0.00024 0.00037
F5 -0.00125 -0.00068 0.00157
F6 -0.00038 0.00215 0.00509
F7 0.00062 -0.00006 0.00126
F8 -0.00072 -0.00027 0.00148
F9 -0.00167 0.00059 0.00228
F10 0.00124 -0.00076 0.00177
F11 -0.00011 -0.00060 -0.00055
F12 -0.00170 0.00265 0.00084
F13 0.00041 0.00016 0.00017
F14 0.00063 -0.00054 0.00087
F15 -0.00122 -0.00473 0.00267
F16 0.00961 0.01407 -0.02578
F17 -0.01979 -0.10374 -0.08745
F18 0.01418 0.00382 0.00332
F19 -0.00105 0.00260 0.00224
F20 -0.00893 -0.02096 -0.00965
F21 -0.00073 0.00094 0.00202
F22 0.00117 -0.00045 0.00247
F23 -0.02825 -0.00864 0.02357
F24 -0.00776 0.03407 0.01470
Cr1 0.00059 -0.00002 -0.00454
Cr2 0.00043 0.00051 -0.00336
Cr3 -0.00161 0.00127 -0.00450
Cr4 0.00087 0.00050 -0.00367
Pt1 -0.00020 -0.00097 -0.00127
Pt2 0.02739 0.04222 0.01086
Pt3 0.00071 -0.00131 -0.00122
Pt4 0.00034 -0.00065 -0.00312

F17 moved by 0.00006 -0.01500 0.00000
Be1 -0.00493 0.00682 -0.00439
Be2 -0.01185 -0.05019 -0.05818
F1 0.00086 -0.00006 -0.00200
F2 -0.00116 0.00145 -0.00197
F3 0.00034 -0.00066 -0.00216
F4 -0.00139 0.00100 -0.00270
F5 0.00020 0.00101 -0.00050
F6 -0.00183 0.00022 0.00211
F7 -0.00049 -0.00127 -0.00128
F8 0.00059 0.00108 -0.00105
F9 0.00063 0.00047 -0.00220
F10 -0.00174 -0.00040 -0.00348
F11 -0.00033 -0.00073 -0.00106
F12 -0.00150 0.00205 0.00015
F13 0.00061 0.00076 -0.00052
F14 0.00041 -0.00041 0.00036
F15 0.00153 0.00435 -0.00336
F16 0.01723 0.01848 -0.02364
F17 0.07009 0.11463 0.13689
F18 -0.01212 -0.00968 -0.01148
F19 0.00027 -0.00011 0.00062
F20 -0.02645 0.00242 -0.02669
F21 0.00162 0.00102 -0.00260
F22 -0.00174 -0.00074 -0.00269
F23 -0.01706 -0.02759 0.03526
F24 0.01057 -0.03241 -0.01581
Cr1 0.00118 -0.00034 0.00564
Cr2 0.00125 0.00124 0.00593
Cr3 0.00050 -0.00353 0.00541
Cr4 -0.00075 -0.00045 0.00616
Pt1 0.00075 -0.00099 0.00106
Pt2 -0.02589 -0.02551 -0.03833
Pt3 0.00052 -0.00134 0.00419
Pt4 0.00008 -0.00061 0.00231

F17 moved by -0.00053 -0.00044 0.01498
Be1 0.00740 -0.01236 0.01812
Be2 0.01477 0.05066 0.09641
F1 -0.00151 0.00250 0.00300
F2 0.00192 -0.00194 0.00342
F3 -0.00217 0.00200 0.00324
F4 0.00124 -0.00157 0.00236
F5 -0.00228 -0.00185 0.00412
F6 0.00096 0.00360 0.00774
F7 0.00163 0.00107 0.00408
F8 -0.00229 -0.00197 0.00392
F9 -0.00370 0.00068 0.00637
F10 0.00387 -0.00106 0.00641
F11 0.00009 -0.00047 -0.00008
F12 -0.00188 0.00319 0.00146
F13 0.00022 -0.00037 0.00079
F14 0.00083 -0.00066 0.00133
F15 -0.00474 -0.00259 0.03873
F16 0.01450 0.01703 -0.01941
F17 -0.09661 -0.10078 -0.22319
F18 0.01793 0.01116 -0.00161
F19 -0.00098 0.00130 0.00104
F20 -0.00085 -0.00714 -0.01091
F21 -0.00282 0.00086 0.00613
F22 0.00381 -0.00010 0.00711
F23 -0.02253 -0.00854 0.00460
F24 -0.00474 0.01818 0.00150
Cr1 -0.00010 -0.00009 -0.01322
Cr2 0.00004 -0.00004 -0.01228
Cr3 -0.00246 0.00205 -0.01424
Cr4 0.00590 0.00502 -0.01399
Pt1 -0.00103 -0.00095 -0.00336
Pt2 0.07414 0.02519 0.10445
Pt3 0.00088 -0.00130 -0.00607
Pt4 0.00057 -0.00069 -0.00798

F17 moved by 0.00053 0.00044 -0.01498
Be1 -0.00636 0.00611 -0.01340
Be2 -0.01647 -0.05510 -0.10343
F1 0.00198 -0.00123 -0.00436
F2 -0.00212 0.00251 -0.00429
F3 0.00160 -0.00218 -0.00441
F4 -0.00263 0.00237 -0.00467
F5 0.00122 0.00220 -0.00311
F6 -0.00318 -0.00126 -0.00051
F7 -0.00152 -0.00240 -0.00412
F8 0.00220 0.00278 -0.00350
F9 0.00271 0.00038 -0.00630
F10 -0.00436 -0.00012 -0.00813
F11 -0.00053 -0.00085 -0.00153
F12 -0.00131 0.00151 -0.00048
F13 0.00079 0.00131 -0.00114
F14 0.00021 -0.00029 -0.00010
F15 0.00516 0.00212 -0.04098
F16 0.01253 0.01550 -0.02985
F17 0.14253 0.11480 0.27254
F18 -0.01589 -0.01726 -0.00627
F19 0.00019 0.00129 0.00197
F20 -0.03419 -0.01108 -0.02552
F21 0.00370 0.00109 -0.00669
F22 -0.00439 -0.00105 -0.00739
F23 -0.02261 -0.02777 0.05404
F24 0.00726 -0.01592 -0.00159
Cr1 0.00189 -0.00025 0.01429
Cr2 0.00162 0.00177 0.01493
Cr3 0.00129 -0.00428 0.01517
Cr4 -0.00593 -0.00511 0.01650
Pt1 0.00161 -0.00101 0.00316
Pt2 -0.06720 -0.00666 -0.12710
Pt3 0.00033 -0.00137 0.00910
Pt4 -0.00013 -0.00058 0.00717

F18 moved by 0.01500 0.00000 0.00000
Be1 0.03729 0.03241 0.00227
Be2 0.13544 0.02858 0.00135
F1 0.00025 0.00063 -0.00069
F2 -0.00008 0.00025 -0.00042
F3 -0.00112 -0.00052 0.00224
F4 -0.00059 0.00039 -0.00130
F5 -0.00055 0.00017 0.00050
F6 -0.00109 0.00117 0.00356
F7 0.00013 -0.00069 -0.00016
F8 0.00053 0.00097 -0.00018
F9 -0.00048 0.00052 0.00003
F10 -0.00023 -0.00057 -0.00078
F11 -0.00022 -0.00066 -0.00081
F12 -0.00160 0.00235 0.00048
F13 0.00051 0.00047 -0.00017
F14 0.00052 -0.00047 0.00061
F15 0.02294 0.01251 -0.01692
F16 0.01389 0.01637 -0.02523
F17 0.04652 0.01791 0.04073
F18 -0.28330 -0.10401 -0.00853
F19 -0.00029 0.00981 0.00838
F20 -0.01703 -0.00925 -0.01743
F21 0.00038 0.00102 -0.00023
F22 -0.00029 -0.00057 -0.00015
F23 -0.02448 -0.01041 0.02389
F24 0.07988 0.00105 -0.00019
Cr1 0.00179 -0.00041 0.00047
Cr2 0.00085 0.00087 0.00135
Cr3 -0.00076 -0.00093 0.00037
Cr4 -0.00576 -0.00255 0.00204
Pt1 0.00029 -0.00097 -0.00009
Pt2 -0.00412 0.00655 -0.01616
Pt3 0.00057 -0.00134 0.00154
Pt4 0.00022 -0.00063 -0.00041

F18 moved by -0.01500 0.00000 0.00000
Be1 -0.03763 -0.04195 0.00268
Be2 -0.11783 -0.02256 0.00002
F1 0.00022 0.00066 -0.00069
F2 -0.00013 0.00031 -0.00043
F3 0.00060 0.00034 -0.00332
F4 -0.00082 0.00038 -0.00103
F5 -0.00055 0.00020 0.00052
F6 -0.00112 0.00116 0.00369
F7 0.00002 -0.00066 0.00013
F8 -0.00064 -0.00015 0.00060
F9 -0.00051 0.00052 0.00007
F10 -0.00026 -0.00058 -0.00092
F11 -0.00022 -0.00066 -0.00079
F12 -0.00160 0.00235 0.00050
F13 0.00051 0.00046 -0.00017
F14 0.00053 -0.00047 0.00062
F15 -0.02227 -0.01253 0.01547
F16 0.01298 0.01615 -0.02422
F17 0.00273 -0.00856 0.00455
F18 0.26952 0.09762 0.00016
F19 -0.00029 -0.00706 -0.00527
F20 -0.01857 -0.00915 -0.01910
F21 0.00049 0.00093 -0.00033
F22 -0.00026 -0.00057 -0.00011
F23 -0.02050 -0.02553 0.03460
F24 -0.07752 -0.00006 -0.00003
Cr1 0.00003 0.00004 0.00057
Cr2 0.00081 0.00085 0.00123
Cr3 -0.00037 -0.00134 0.00054
Cr4 0.00569 0.00251 0.00048
Pt1 0.00028 -0.00099 -0.00012
Pt2 0.00586 0.01027 -0.01097
Pt3 0.00063 -0.00133 0.00146
Pt4 0.00021 -0.00063 -0.00041

F18 moved by -0.00006 0.01500 0.00000
Be1 0.04876 0.09711 0.00222
Be2 0.01117 0.03146 0.00026
F1 0.00022 0.00064 -0.00062
F2 -0.00005 0.00022 -0.00037
F3 -0.00030 -0.00089 -0.00283
F4 -0.00064 0.00029 -0.00048
F5 -0.00056 0.00015 0.00054
F6 -0.00106 0.00124 0.00375
F7 0.00069 -0.00017 0.00031
F8 0.00024 0.00078 0.00014
F9 -0.00056 0.00053 0.00015
F10 -0.00015 -0.00062 -0.00078
F11 -0.00021 -0.00066 -0.00079
F12 -0.00160 0.00236 0.00051
F13 0.00050 0.00045 -0.00016
F14 0.00053 -0.00048 0.00062
F15 0.01567 0.00662 -0.01461
F16 0.01414 0.01674 -0.02567
F17 0.04161 0.01120 0.03741
F18 -0.09484 -0.20013 0.00055
F19 0.00767 0.02865 0.01946
F20 -0.01693 -0.00891 -0.01704
F21 0.00045 0.00094 -0.00022
F22 -0.00020 -0.00057 0.00000
F23 -0.01552 0.01469 0.00747
F24 -0.00042 0.00369 -0.00119
Cr1 0.00042 0.00084 0.00024
Cr2 0.00081 0.00081 0.00107
Cr3 -0.00081 -0.00071 0.00016
Cr4 -0.00481 -0.00694 0.00165
Pt1 0.00025 -0.00099 -0.00016
Pt2 -0.00531 0.00359 -0.01245
Pt3 0.00064 -0.00132 0.00136
Pt4 0.00022 -0.00063 -0.00051

F18 moved by 0.00006 -0.01500 0.00000
Be1 -0.05480 -0.11393 0.00276
Be2 -0.01046 -0.02937 0.00090
F1 0.00024 0.00064 -0.00074
F2 -0.00015 0.00034 -0.00049
F3 -0.00026 0.00068 0.00173
F4 -0.00076 0.00050 -0.00182
F5 -0.00052 0.00020 0.00049
F6 -0.00115 0.00110 0.00350
F7 -0.00058 -0.00118 -0.00035
F8 -0.00035 0.00002 0.00028
F9 -0.00044 0.00053 -0.00006
F10 -0.00034 -0.00055 -0.00091
F11 -0.00022 -0.00067 -0.00081
F12 -0.00159 0.00234 0.00047
F13 0.00051 0.00048 -0.00019
F14 0.00051 -0.00047 0.00060
F15 -0.01524 -0.00716 0.01360
F16 0.01269 0.01577 -0.02373
F17 0.00745 -0.00233 0.00749
F18 0.10467 0.20584 -0.00887
F19 -0.00876 -0.02656 -0.01709
F20 -0.01870 -0.00949 -0.01951
F21 0.00043 0.00102 -0.00033
F22 -0.00035 -0.00057 -0.00025
F23 -0.02993 -0.05156 0.05195
F24 0.00284 -0.00114 0.00088
Cr1 0.00137 -0.00120 0.00079
Cr2 0.00085 0.00092 0.00151
Cr3 -0.00031 -0.00156 0.00074
Cr4 0.00498 0.00701 0.00087
Pt1 0.00031 -0.00097 -0.00006
Pt2 0.00729 0.01330 -0.01471
Pt3 0.00057 -0.00134 0.00163
Pt4 0.00022 -0.00063 -0.00031

F18 moved by -0.00053 -0.00044 0.01498
Be1 -0.00330 -0.00865 0.03345
Be2 -0.00257 -0.00027 0.03240
F1 -0.00084 0.00178 0.00144
F2 0.00098 -0.00085 0.00170
F3 0.00034 -0.00093 0.01189
F4 0.00005 -0.00037 -0.00020
F5 -0.00155 -0.00097 0.00269
F6 -0.00001 0.00245 0.00593
F7 0.00089 0.00005 0.00174
F8 -0.00085 -0.00051 0.00197
F9 -0.00233 0.00061 0.00366
F10 0.00210 -0.00080 0.00352
F11 -0.00005 -0.00056 -0.00040
F12 -0.00176 0.00282 0.00103
F13 0.00035 -0.00001 0.00038
F14 0.00069 -0.00058 0.00102
F15 -0.01287 -0.00814 0.00280
F16 0.01122 0.01615 -0.02111
F17 0.03735 0.01133 0.02435
F18 0.00982 0.01076 -0.07180
F19 0.00511 0.01300 0.00362
F20 -0.01579 -0.00944 -0.01477
F21 -0.00154 0.00100 0.00346
F22 0.00206 -0.00030 0.00402
F23 -0.02776 -0.03591 0.03378
F24 -0.00148 0.00022 -0.01392
Cr1 0.00207 -0.00121 -0.00802
Cr2 0.00035 0.00048 -0.00652
Cr3 -0.00039 -0.00103 -0.00755
Cr4 -0.00228 0.00299 -0.00393
Pt1 -0.00045 -0.00095 -0.00195
Pt2 0.00132 0.00981 -0.01716
Pt3 0.00069 -0.00132 -0.00281
Pt4 0.00042 -0.00066 -0.00474

F18 moved by 0.00053 0.00044 -0.01498
Be1 0.00486 0.00351 -0.02865
Be2 0.00215 0.00229 -0.03118
F1 0.00129 -0.00051 -0.00280
F2 -0.00117 0.00142 -0.00257
F3 -0.00100 0.00084 -0.01358
F4 -0.00144 0.00114 -0.00210
F5 0.00048 0.00131 -0.00165
F6 -0.00220 -0.00010 0.00130
F7 -0.00076 -0.00138 -0.00175
F8 0.00073 0.00132 -0.00154
F9 0.00132 0.00044 -0.00359
F10 -0.00257 -0.00035 -0.00521
F11 -0.00039 -0.00077 -0.00120
F12 -0.00144 0.00188 -0.00005
F13 0.00067 0.00094 -0.00072
F14 0.00035 -0.00036 0.00021
F15 0.01346 0.00790 -0.00379
F16 0.01562 0.01637 -0.02833
F17 0.01175 -0.00222 0.02042
F18 -0.00688 -0.01773 0.06442
F19 -0.00595 -0.01062 -0.00068
F20 -0.01984 -0.00896 -0.02178
F21 0.00239 0.00095 -0.00400
F22 -0.00264 -0.00086 -0.00428
F23 -0.01746 -0.00068 0.02495
F24 0.00389 0.00223 0.01356
Cr1 -0.00030 0.00089 0.00903
Cr2 0.00132 0.00126 0.00913
Cr3 -0.00074 -0.00124 0.00845
Cr4 0.00238 -0.00302 0.00633
Pt1 0.00104 -0.00099 0.00174
Pt2 0.00054 0.00708 -0.00987
Pt3 0.00051 -0.00137 0.00585
Pt4 0.00002 -0.00062 0.00389

F19 moved by 0.01500 0.00000 0.00000
Be1 0.03082 -0.01995 -0.02548
Be2 -0.00702 0.00311 0.00168
F1 -0.00005 0.00096 -0.00012
F2 0.00018 -0.00003 0.00015
F3 -0.00394 0.00095 -0.00374
F4 0.01284 -0.00083 -0.00072
F5 -0.00083 -0.00013 0.00109
F6 -0.00081 0.00150 0.00424
F7 0.00374 0.00605 0.00674
F8 -0.00278 -0.00133 -0.00216
F9 -0.00097 0.00054 0.00101
F10 0.00038 -0.00054 0.00007
F11 -0.00015 -0.00062 -0.00061
F12 -0.00166 0.00250 0.00060
F13 0.00047 0.00035 -0.00003
F14 0.00059 -0.00050 0.00074
F15 0.01660 0.00665 -0.00335
F16 0.01274 0.01591 -0.02366
F17 0.02512 0.00383 0.02183
F18 0.00102 0.00523 0.00176
F19 -0.12360 -0.01631 -0.02512
F20 -0.01734 -0.00929 -0.01743
F21 0.00013 0.00108 0.00043
F22 0.00033 -0.00048 0.00096
F23 -0.02702 -0.01969 0.03623
F24 0.01780 -0.01317 -0.01505
Cr1 -0.00202 -0.00290 0.00360
Cr2 0.00070 0.00077 -0.00078
Cr3 -0.00049 -0.00114 -0.00171
Cr4 0.06214 0.03071 0.05573
Pt1 0.00003 -0.00096 -0.00064
Pt2 0.00204 0.00987 -0.01505
Pt3 0.00076 -0.00150 0.00031
Pt4 0.00027 -0.00066 -0.00159

F19 moved by -0.01500 0.00000 0.00000
Be1 -0.02889 0.01350 0.03009
Be2 0.00806 -0.00097 -0.00064
F1 0.00051 0.00031 -0.00126
F2 -0.00038 0.00060 -0.00102
F3 0.00338 -0.00114 0.00267
F4 -0.01423 0.00174 -0.00198
F5 -0.00024 0.00049 -0.00005
F6 -0.00140 0.00085 0.00297
F7 -0.00364 -0.00747 -0.00686
F8 0.00266 0.00218 0.00265
F9 -0.00002 0.00050 -0.00096
F10 -0.00088 -0.00060 -0.00178
F11 -0.00028 -0.00071 -0.00100
F12 -0.00154 0.00220 0.00037
F13 0.00055 0.00059 -0.00032
F14 0.00045 -0.00045 0.00049
F15 -0.01639 -0.00758 0.00244
F16 0.01413 0.01662 -0.02580
F17 0.02380 0.00515 0.02300
F18 0.00102 -0.01120 -0.00980
F19 0.12372 0.02108 0.03175
F20 -0.01829 -0.00911 -0.01915
F21 0.00075 0.00088 -0.00101
F22 -0.00093 -0.00069 -0.00124
F23 -0.01822 -0.01655 0.02228
F24 -0.01550 0.01586 0.01519
Cr1 0.00389 0.00252 -0.00253
Cr2 0.00098 0.00098 0.00343
Cr3 -0.00063 -0.00114 0.00266
Cr4 -0.06339 -0.03262 -0.05652
Pt1 0.00055 -0.00100 0.00044
Pt2 -0.00021 0.00697 -0.01204
Pt3 0.00044 -0.00118 0.00273
Pt4 0.00017 -0.00060 0.00078

F19 moved by -0.00006 0.01500 0.00000
Be1 -0.01095 0.04283 0.04992
Be2 -0.00440 -0.01121 0.01035
F1 -0.00046 0.00137 0.00069
F2 0.00060 -0.00045 0.00095
F3 -0.00200 0.01669 0.00091
F4 -0.00074 -0.00333 -0.00746
F5 -0.00119 -0.00057 0.00193
F6 -0.00040 0.00199 0.00508
F7 0.00838 0.00368 0.00768
F8 -0.00220 -0.00307 0.00043
F9 -0.00168 0.00058 0.00239
F10 0.00094 -0.00034 0.00135
F11 -0.00008 -0.00058 -0.00045
F12 -0.00172 0.00267 0.00084
F13 0.00041 0.00017 0.00018
F14 0.00066 -0.00054 0.00089
F15 0.00988 0.01189 -0.00886
F16 0.01214 0.01597 -0.02246
F17 0.02567 0.00586 0.02252
F18 0.00966 0.02492 0.00924
F19 -0.01769 -0.12516 -0.11548
F20 -0.01658 -0.00940 -0.01615
F21 -0.00064 0.00098 0.00171
F22 0.00122 -0.00039 0.00252
F23 -0.02347 -0.02366 0.03238
F24 -0.01265 0.00877 0.00979
Cr1 0.00007 -0.00390 0.00198
Cr2 0.00054 0.00064 -0.00375
Cr3 -0.00044 -0.00110 -0.00475
Cr4 0.02487 0.03794 0.03885
Pt1 -0.00025 -0.00096 -0.00136
Pt2 0.00143 0.00982 -0.01734
Pt3 0.00078 -0.00143 -0.00132
Pt4 0.00034 -0.00069 -0.00322

F19 moved by 0.00006 -0.01500 0.00000
Be1 0.01132 -0.04796 -0.04155
Be2 0.00531 0.01332 -0.00924
F1 0.00092 -0.00011 -0.00205
F2 -0.00079 0.00102 -0.00183
F3 0.00142 -0.01695 -0.00249
F4 -0.00067 0.00411 0.00521
F5 0.00013 0.00091 -0.00090
F6 -0.00182 0.00036 0.00214
F7 -0.00835 -0.00499 -0.00779
F8 0.00214 0.00389 0.00009
F9 0.00069 0.00047 -0.00233
F10 -0.00142 -0.00083 -0.00306
F11 -0.00035 -0.00075 -0.00116
F12 -0.00148 0.00203 0.00014
F13 0.00061 0.00077 -0.00053
F14 0.00039 -0.00041 0.00034
F15 -0.00974 -0.01239 0.00792
F16 0.01473 0.01656 -0.02699
F17 0.02328 0.00313 0.02233
F18 -0.00721 -0.03029 -0.01661
F19 0.01868 0.12674 0.11629
F20 -0.01906 -0.00900 -0.02042
F21 0.00153 0.00097 -0.00227
F22 -0.00180 -0.00077 -0.00281
F23 -0.02171 -0.01262 0.02608
F24 0.01511 -0.00661 -0.00997
Cr1 0.00168 0.00363 -0.00092
Cr2 0.00113 0.00110 0.00639
Cr3 -0.00068 -0.00118 0.00569
Cr4 -0.02574 -0.03836 -0.03787
Pt1 0.00082 -0.00099 0.00115
Pt2 0.00041 0.00701 -0.00975
Pt3 0.00043 -0.00124 0.00436
Pt4 0.00010 -0.00058 0.00239

F19 moved by -0.00053 -0.00044 0.01498
Be1 -0.01803 0.04409 0.10540
Be2 -0.00493 -0.01021 0.01866
F1 -0.00178 0.00277 0.00330
F2 0.00192 -0.00183 0.00359
F3 -0.00304 0.00438 -0.00012
F4 0.00207 -0.00583 0.00003
F5 -0.00244 -0.00198 0.00464
F6 0.00094 0.00354 0.00782
F7 0.01207 0.01066 0.00726
F8 -0.00047 -0.00125 0.01387
F9 -0.00396 0.00068 0.00685
F10 0.00374 -0.00076 0.00615
F11 0.00014 -0.00046 0.00002
F12 -0.00191 0.00325 0.00163
F13 0.00021 -0.00041 0.00086
F14 0.00087 -0.00067 0.00139
F15 0.00553 0.00690 -0.02654
F16 0.00941 0.01496 -0.01799
F17 0.02563 0.00527 0.02199
F18 0.00768 0.01427 -0.00173
F19 -0.02079 -0.11227 -0.24534
F20 -0.01438 -0.00987 -0.01221
F21 -0.00265 0.00070 0.00583
F22 0.00407 -0.00006 0.00760
F23 -0.02346 -0.02173 0.06807
F24 -0.01623 0.01746 0.00405
Cr1 0.00121 0.00132 -0.00614
Cr2 -0.00001 0.00021 -0.01337
Cr3 -0.00022 -0.00102 -0.01466
Cr4 0.03398 0.02572 0.09423
Pt1 -0.00114 -0.00100 -0.00368
Pt2 0.00447 0.01517 -0.02633
Pt3 0.00090 -0.00128 -0.00663
Pt4 0.00058 -0.00074 -0.00854

F19 moved by 0.00053 0.00044 -0.01498
Be1 0.01687 -0.04378 -0.09150
Be2 0.00594 0.01231 -0.01731
F1 0.00224 -0.00149 -0.00466
F2 -0.00213 0.00239 -0.00445
F3 0.00250 -0.00458 -0.00094
F4 -0.00345 0.00667 -0.00225
F5 0.00135 0.00233 -0.00363
F6 -0.00316 -0.00121 -0.00058
F7 -0.01217 -0.01219 -0.00732
F8 0.00031 0.00206 -0.01406
F9 0.00297 0.00037 -0.00677
F10 -0.00421 -0.00040 -0.00783
F11 -0.00058 -0.00086 -0.00163
F12 -0.00128 0.00145 -0.00065
F13 0.00081 0.00135 -0.00120
F14 0.00017 -0.00028 -0.00016
F15 -0.00510 -0.00715 0.02571
F16 0.01742 0.01754 -0.03143
F17 0.02326 0.00368 0.02275
F18 -0.00546 -0.02006 -0.00642
F19 0.02614 0.11090 0.24320
F20 -0.02125 -0.00853 -0.02435
F21 0.00351 0.00126 -0.00637
F22 -0.00463 -0.00108 -0.00788
F23 -0.02168 -0.01447 -0.00813
F24 0.01861 -0.01499 -0.00447
Cr1 0.00058 -0.00166 0.00700
Cr2 0.00167 0.00152 0.01597
Cr3 -0.00090 -0.00125 0.01556
Cr4 -0.03771 -0.02878 -0.09626
Pt1 0.00171 -0.00096 0.00347
Pt2 -0.00252 0.00180 -0.00078
Pt3 0.00031 -0.00139 0.00963
Pt4 -0.00014 -0.00052 0.00772

F20 moved by 0.01500 0.00000 0.00000
Be1 0.00077 -0.00380 -0.00215
Be2 0.00034 -0.00194 -0.00796
F1 -0.00267 0.00218 -0.00124
F2 0.00678 -0.00917 0.00843
F3 -0.00121 0.00086 0.00159
F4 0.00030 -0.00061 0.00086
F5 -0.00508 -0.00099 -0.00242
F6 0.01370 0.00396 0.00544
F7 0.00101 0.00032 0.00194
F8 -0.00102 -0.00060 0.00212
F9 -0.00196 0.00048 0.00297
F10 0.00191 -0.00083 0.00295
F11 -0.00004 -0.00057 -0.00041
F12 -0.00174 0.00277 0.00099
F13 0.00034 0.00001 0.00032
F14 0.00070 -0.00059 0.00108
F15 -0.00117 -0.00163 0.00434
F16 0.03258 0.01076 -0.03661
F17 0.02644 0.01309 0.03909
F18 0.00187 -0.00207 -0.00192
F19 0.00007 0.00251 0.00495
F20 -0.18540 -0.01164 -0.15523
F21 -0.00127 0.00092 0.00307
F22 0.00175 -0.00053 0.00337
F23 -0.02601 -0.02107 0.02965
F24 0.00094 0.00176 0.00164
Cr1 0.00053 0.00007 -0.00677
Cr2 -0.00146 0.00282 0.00017
Cr3 0.04103 -0.02224 0.05338
Cr4 0.00031 0.00021 -0.00654
Pt1 -0.00046 -0.00098 -0.00186
Pt2 0.09687 0.03832 0.06163
Pt3 0.00074 -0.00128 -0.00248
Pt4 0.00051 -0.00050 -0.00442

F20 moved by -0.01500 0.00000 0.00000
Be1 0.00020 -0.00244 0.00705
Be2 0.00067 0.00411 0.00920
F1 0.00306 -0.00085 -0.00029
F2 -0.00691 0.00959 -0.00913
F3 0.00064 -0.00103 -0.00277
F4 -0.00171 0.00139 -0.00319
F5 0.00397 0.00130 0.00331
F6 -0.01577 -0.00144 0.00217
F7 -0.00088 -0.00166 -0.00198
F8 0.00090 0.00141 -0.00170
F9 0.00097 0.00056 -0.00293
F10 -0.00240 -0.00032 -0.00466
F11 -0.00040 -0.00075 -0.00119
F12 -0.00146 0.00193 -0.00001
F13 0.00067 0.00092 -0.00066
F14 0.00034 -0.00035 0.00015
F15 0.00152 0.00123 -0.00534
F16 -0.00543 0.02145 -0.01280
F17 0.02229 -0.00445 0.00504
F18 0.00031 -0.00385 -0.00610
F19 -0.00087 0.00002 -0.00204
F20 0.15328 -0.00229 0.12199
F21 0.00216 0.00103 -0.00364
F22 -0.00235 -0.00063 -0.00365
F23 -0.01906 -0.01512 0.02921
F24 0.00161 0.00053 -0.00197
Cr1 0.00124 -0.00043 0.00785
Cr2 0.00301 -0.00104 0.00254
Cr3 -0.04055 0.01843 -0.04975
Cr4 -0.00024 -0.00021 0.00905
Pt1 0.00102 -0.00098 0.00165
Pt2 -0.10025 -0.02392 -0.09451
Pt3 0.00047 -0.00139 0.00551
Pt4 -0.00006 -0.00077 0.00359

F20 moved by -0.00006 0.01500 0.00000
Be1 0.00055 -0.00362 0.00361
Be2 0.00026 -0.00041 0.00075
F1 0.00159 -0.00167 0.00133
F2 -0.00549 0.00085 -0.00520
F3 -0.00018 -0.00018 -0.00082
F4 -0.00081 0.00049 -0.00139
F5 -0.00034 0.01545 -0.00114
F6 -0.00050 -0.00118 0.00936
F7 -0.00004 -0.00079 -0.00022
F8 0.00003 0.00050 0.00000
F9 -0.00034 0.00058 -0.00014
F10 -0.00047 -0.00055 -0.00126
F11 -0.00025 -0.00067 -0.00085
F12 -0.00159 0.00231 0.00044
F13 0.00054 0.00052 -0.00020
F14 0.00049 -0.00044 0.00050
F15 0.00020 -0.00004 -0.00062
F16 0.00550 0.02063 -0.02158
F17 0.02696 -0.00720 0.02399
F18 0.00105 -0.00266 -0.00424
F19 -0.00048 0.00107 0.00078
F20 -0.02232 -0.11424 -0.00440
F21 0.00063 0.00098 -0.00065
F22 -0.00031 -0.00029 -0.00030
F23 -0.02674 -0.02021 0.02733
F24 0.00122 0.00140 -0.00052
Cr1 0.00092 -0.00022 0.00133
Cr2 0.00150 -0.00300 -0.00221
Cr3 -0.03173 0.05240 -0.04664
Cr4 0.00014 0.00011 0.00208
Pt1 0.00039 -0.00097 0.00010
Pt2 0.04890 0.06311 0.01878
Pt3 0.00060 -0.00136 0.00194
Pt4 0.00015 -0.00074 0.00003

F20 moved by 0.00006 -0.01500 0.00000
Be1 0.00044 -0.00266 0.00130
Be2 0.00074 0.00251 0.00038
F1 -0.00115 0.00291 -0.00275
F2 0.00530 -0.00022 0.00433
F3 -0.00039 0.00002 -0.00034
F4 -0.00058 0.00027 -0.00092
F5 -0.00072 -0.01515 0.00267
F6 -0.00168 0.00352 -0.00213
F7 0.00018 -0.00055 0.00020
F8 -0.00016 0.00030 0.00043
F9 -0.00069 0.00046 0.00022
F10 0.00001 -0.00061 -0.00041
F11 -0.00019 -0.00065 -0.00075
F12 -0.00161 0.00239 0.00055
F13 0.00048 0.00040 -0.00014
F14 0.00055 -0.00050 0.00072
F15 0.00013 -0.00038 -0.00031
F16 0.02157 0.01186 -0.02794
F17 0.02182 0.01623 0.02069
F18 0.00115 -0.00324 -0.00376
F19 -0.00031 0.00148 0.00215
F20 -0.01432 0.09527 -0.03402
F21 0.00024 0.00097 0.00011
F22 -0.00027 -0.00088 0.00007
F23 -0.01845 -0.01610 0.03139
F24 0.00132 0.00092 0.00021
Cr1 0.00085 -0.00014 -0.00032
Cr2 0.00024 0.00477 0.00474
Cr3 0.03199 -0.05477 0.04954
Cr4 -0.00005 -0.00011 0.00037
Pt1 0.00016 -0.00099 -0.00032
Pt2 -0.04751 -0.04550 -0.04613
Pt3 0.00061 -0.00132 0.00106
Pt4 0.00030 -0.00054 -0.00091

F20 moved by -0.00053 -0.00044 0.01498
Be1 0.00074 -0.00385 -0.00559
Be2 0.00053 -0.00172 -0.01229
F1 0.00100 0.00137 0.01259
F2 0.01042 -0.00942 0.00528
F3 -0.00176 0.00144 0.00293
F4 0.00090 -0.00124 0.00211
F5 -0.00251 -0.00310 0.00099
F6 0.00215 0.00612 0.00445
F7 0.00160 0.00092 0.00314
F8 -0.00159 -0.00118 0.00329
F9 -0.00289 0.00076 0.00474
F10 0.00322 -0.00098 0.00528
F11 0.00006 -0.00051 -0.00018
F12 -0.00184 0.00303 0.00130
F13 0.00026 -0.00025 0.00075
F14 0.00081 -0.00064 0.00126
F15 -0.00178 -0.00247 0.00655
F16 0.02265 0.01857 -0.05185
F17 0.03746 0.01297 0.02974
F18 0.00190 -0.00177 -0.00049
F19 0.00045 0.00338 0.00754
F20 -0.14969 0.01089 -0.21752
F21 -0.00233 0.00088 0.00514
F22 0.00277 -0.00051 0.00535
F23 -0.01965 -0.01832 0.03439
F24 0.00098 0.00176 0.00282
Cr1 0.00034 0.00023 -0.01127
Cr2 0.00155 -0.00060 -0.00328
Cr3 0.03744 -0.03575 0.09929
Cr4 0.00025 0.00012 -0.01130
Pt1 -0.00084 -0.00090 -0.00294
Pt2 0.05610 0.02268 0.08951
Pt3 0.00083 -0.00124 -0.00493
Pt4 0.00049 -0.00068 -0.00682

F20 moved by 0.00053 0.00044 -0.01498
Be1 0.00023 -0.00240 0.01044
Be2 0.00048 0.00385 0.01347
F1 -0.00055 -0.00004 -0.01334
F2 -0.01031 0.00970 -0.00601
F3 0.00120 -0.00158 -0.00406
F4 -0.00231 0.00198 -0.00441
F5 0.00135 0.00339 -0.00007
F6 -0.00427 -0.00364 0.00270
F7 -0.00145 -0.00227 -0.00314
F8 0.00145 0.00200 -0.00285
F9 0.00185 0.00030 -0.00463
F10 -0.00369 -0.00015 -0.00694
F11 -0.00049 -0.00081 -0.00142
F12 -0.00136 0.00167 -0.00031
F13 0.00075 0.00118 -0.00109
F14 0.00023 -0.00032 -0.00003
F15 0.00213 0.00205 -0.00749
F16 0.00419 0.01404 0.00228
F17 0.01094 -0.00424 0.01495
F18 0.00029 -0.00415 -0.00750
F19 -0.00125 -0.00084 -0.00461
F20 0.11502 -0.02420 0.18005
F21 0.00319 0.00107 -0.00568
F22 -0.00331 -0.00067 -0.00556
F23 -0.02569 -0.01797 0.02417
F24 0.00156 0.00055 -0.00312
Cr1 0.00145 -0.00059 0.01225
Cr2 0.00012 0.00237 0.00601
Cr3 -0.03439 0.03030 -0.09361
Cr4 -0.00016 -0.00012 0.01371
Pt1 0.00140 -0.00106 0.00270
Pt2 -0.05891 -0.00739 -0.12069
Pt3 0.00038 -0.00142 0.00787
Pt4 -0.00006 -0.00058 0.00596

F21 moved by 0.01500 0.00000 0.00000
Be1 0.00070 -0.00335 0.00796
Be2 0.00050 0.00126 0.00618
F1 0.00112 -0.00033 -0.00263
F2 -0.00097 0.00116 -0.00219
F3 0.00554 -0.00790 -0.00904
F4 -0.00309 0.00177 -0.00098
F5 0.00037 0.00123 -0.00121
F6 -0.00186 0.00032 0.00182
F7 -0.00295 -0.00137 0.00262
F8 0.00993 0.00350 -0.00198
F9 0.00280 0.00016 -0.00575
F10 0.02680 -0.00848 0.01243
F11 -0.00059 -0.00287 0.00268
F12 0.01003 0.00450 0.00508
F13 0.00577 0.01252 -0.00350
F14 0.00243 0.00131 0.00072
F15 0.00124 0.00080 -0.00383
F16 0.01494 0.01654 -0.02750
F17 0.02318 0.00330 0.01905
F18 0.00105 -0.00295 -0.00599
F19 -0.00072 0.00017 -0.00168
F20 -0.01953 -0.00902 -0.02110
F21 -0.11418 -0.00529 0.07975
F22 0.00226 -0.00159 0.00171
F23 -0.02224 -0.01650 0.02605
F24 0.00129 0.00119 -0.00188
Cr1 0.02995 -0.00957 -0.03689
Cr2 -0.00010 -0.00072 0.00807
Cr3 -0.00064 -0.00107 0.00712
Cr4 -0.00192 0.00135 0.00302
Pt1 -0.00366 -0.00753 -0.00814
Pt2 0.00155 0.00756 -0.00795
Pt3 0.03998 0.02128 -0.04104
Pt4 -0.00897 -0.00136 -0.00102

F21 moved by -0.01500 0.00000 0.00000
Be1 0.00029 -0.00291 -0.00298
Be2 0.00050 0.00085 -0.00495
F1 -0.00066 0.00160 0.00125
F2 0.00076 -0.00059 0.00132
F3 -0.00609 0.00781 0.00794
F4 0.00171 -0.00102 -0.00144
F5 -0.00144 -0.00087 0.00224
F6 -0.00035 0.00203 0.00540
F7 0.00308 -0.00001 -0.00277
F8 -0.01014 -0.00279 0.00270
F9 -0.00375 0.00088 0.00574
F10 -0.02736 0.00782 -0.01382
F11 0.00010 0.00156 -0.00412
F12 -0.01336 0.00007 -0.00449
F13 -0.00470 -0.01145 0.00311
F14 -0.00136 -0.00222 0.00050
F15 -0.00089 -0.00120 0.00283
F16 0.01192 0.01599 -0.02195
F17 0.02574 0.00567 0.02573
F18 0.00116 -0.00296 -0.00203
F19 -0.00009 0.00235 0.00456
F20 -0.01610 -0.00938 -0.01547
F21 0.11450 0.00480 -0.07985
F22 -0.00282 0.00043 -0.00195
F23 -0.02294 -0.01974 0.03266
F24 0.00126 0.00112 0.00154
Cr1 -0.02920 0.01002 0.03999
Cr2 0.00176 0.00245 -0.00541
Cr3 -0.00049 -0.00120 -0.00615
Cr4 0.00210 -0.00135 -0.00047
Pt1 0.00420 0.00575 0.00776
Pt2 0.00032 0.00931 -0.01912
Pt3 -0.03701 -0.02287 0.04157
Pt4 0.00936 0.00006 0.00015

F21 moved by -0.00006 0.01500 0.00000
Be1 0.00054 -0.00300 0.00268
Be2 0.00043 0.00108 0.00077
F1 0.00025 0.00059 -0.00078
F2 -0.00011 0.00031 -0.00048
F3 -0.00441 -0.00053 0.00391
F4 0.00071 -0.00122 -0.00345
F5 -0.00048 0.00022 0.00050
F6 -0.00110 0.00120 0.00355
F7 0.00033 0.00888 0.00552
F8 0.00134 -0.00066 -0.00584
F9 -0.00019 0.00024 -0.00059
F10 -0.00622 0.00499 0.00279
F11 0.00159 0.00998 0.00144
F12 -0.00153 0.00073 0.00674
F13 0.00161 0.00422 -0.00030
F14 0.00162 -0.00009 0.00115
F15 0.00032 0.00017 -0.00081
F16 0.01347 0.01627 -0.02481
F17 0.02443 0.00446 0.02230
F18 0.00115 -0.00299 -0.00398
F19 -0.00028 0.00128 0.00119
F20 -0.01787 -0.00920 -0.01837
F21 -0.00436 -0.10444 -0.02007
F22 0.00084 -0.00075 0.00090
F23 -0.02259 -0.01808 0.02925
F24 0.00126 0.00112 -0.00027
Cr1 -0.02342 0.04465 0.04084
Cr2 0.00060 0.00044 0.00156
Cr3 -0.00056 -0.00110 0.00067
Cr4 -0.00022 -0.00408 0.00439
Pt1 0.00157 -0.01271 -0.00732
Pt2 0.00096 0.00840 -0.01338
Pt3 0.03350 0.04942 -0.02743
Pt4 -0.00319 0.00021 -0.00233

F21 moved by 0.00006 -0.01500 0.00000
Be1 0.00045 -0.00327 0.00225
Be2 0.00057 0.00103 0.00040
F1 0.00020 0.00068 -0.00058
F2 -0.00008 0.00026 -0.00038
F3 0.00387 0.00032 -0.00510
F4 -0.00210 0.00204 0.00112
F5 -0.00058 0.00012 0.00055
F6 -0.00111 0.00116 0.00367
F7 -0.00017 -0.01008 -0.00522
F8 -0.00150 0.00149 0.00630
F9 -0.00082 0.00080 0.00066
F10 0.00559 -0.00611 -0.00441
F11 -0.00197 -0.01151 -0.00348
F12 -0.00161 0.00400 -0.00574
F13 -0.00063 -0.00334 -0.00003
F14 -0.00062 -0.00086 0.00006
F15 0.00002 -0.00058 -0.00015
F16 0.01338 0.01625 -0.02463
F17 0.02449 0.00452 0.02251
F18 0.00106 -0.00291 -0.00403
F19 -0.00051 0.00126 0.00172
F20 -0.01776 -0.00921 -0.01819
F21 0.00482 0.10665 0.01972
F22 -0.00142 -0.00041 -0.00116
F23 -0.02259 -0.01817 0.02949
F24 0.00128 0.00119 -0.00005
Cr1 0.02451 -0.04543 -0.03858
Cr2 0.00107 0.00131 0.00104
Cr3 -0.00056 -0.00117 0.00023
Cr4 0.00025 0.00409 -0.00198
Pt1 -0.00083 0.01077 0.00710
Pt2 0.00092 0.00847 -0.01374
Pt3 -0.03128 -0.05193 0.02910
Pt4 0.00367 -0.00145 0.00150

F21 moved by -0.00053 -0.00044 0.01498
Be1 -0.00003 -0.00281 -0.00848
Be2 0.00064 0.00053 -0.01058
F1 -0.00156 0.00254 0.00309
F2 0.00166 -0.00147 0.00308
F3 -0.01241 0.01106 0.00777
F4 -0.00026 -0.00065 0.00755
F5 -0.00230 -0.00188 0.00401
F6 0.00047 0.00298 0.00720
F7 0.00266 0.00481 0.00042
F8 -0.00525 -0.00549 0.00179
F9 -0.00643 0.00124 0.01052
F10 -0.01738 0.00477 -0.03366
F11 -0.00301 0.00390 -0.00188
F12 0.00127 0.00768 0.00224
F13 -0.00563 -0.01516 0.00530
F14 -0.00030 -0.00095 0.00064
F15 -0.00172 -0.00215 0.00609
F16 0.01042 0.01572 -0.01918
F17 0.02700 0.00685 0.02907
F18 0.00114 -0.00289 -0.00020
F19 0.00032 0.00329 0.00774
F20 -0.01440 -0.00957 -0.01266
F21 0.08514 -0.01778 -0.14778
F22 -0.00331 0.00132 -0.00176
F23 -0.02327 -0.02136 0.03596
F24 0.00130 0.00116 0.00338
Cr1 -0.02649 0.01850 0.09695
Cr2 0.00227 0.00326 -0.01202
Cr3 -0.00042 -0.00120 -0.01278
Cr4 -0.00027 0.00060 -0.00480
Pt1 -0.00094 0.00677 -0.00146
Pt2 -0.00030 0.01019 -0.02474
Pt3 -0.02050 -0.02150 0.06316
Pt4 0.01189 -0.00228 -0.00400

F21 moved by 0.00053 0.00044 -0.01498
Be1 0.00102 -0.00345 0.01341
Be2 0.00035 0.00158 0.01175
F1 0.00201 -0.00128 -0.00445
F2 -0.00184 0.00205 -0.00396
F3 0.01159 -0.01099 -0.00882
F4 -0.00112 0.00140 -0.00956
F5 0.00125 0.00222 -0.00296
F6 -0.00268 -0.00061 0.00001
F7 -0.00250 -0.00611 -0.00055
F8 0.00504 0.00622 -0.00142
F9 0.00545 -0.00019 -0.01051
F10 0.01708 -0.00608 0.03200
F11 0.00264 -0.00536 0.00039
F12 -0.00456 -0.00300 -0.00117
F13 0.00669 0.01628 -0.00575
F14 0.00133 -0.00002 0.00061
F15 0.00207 0.00175 -0.00707
F16 0.01644 0.01681 -0.03026
F17 0.02191 0.00213 0.01573
F18 0.00107 -0.00302 -0.00780
F19 -0.00113 -0.00076 -0.00485
F20 -0.02124 -0.00884 -0.02390
F21 -0.08273 0.01476 0.14347
F22 0.00279 -0.00250 0.00159
F23 -0.02191 -0.01489 0.02276
F24 0.00124 0.00116 -0.00370
Cr1 0.02397 -0.01577 -0.08957
Cr2 -0.00062 -0.00154 0.01463
Cr3 -0.00070 -0.00107 0.01370
Cr4 0.00038 -0.00062 0.00748
Pt1 0.00179 -0.00861 0.00129
Pt2 0.00217 0.00668 -0.00237
Pt3 0.02427 0.02066 -0.06329
Pt4 -0.01151 0.00101 0.00313

F22 moved by 0.01500 0.00000 0.00000
Be1 0.00021 -0.00308 -0.00446
Be2 0.00064 0.00084 -0.00645
F1 -0.00465 0.00147 -0.00310
F2 0.02305 -0.00017 -0.00505
F3 -0.00111 0.00070 0.00198
F4 0.00069 -0.00109 0.00115
F5 -0.00390 -0.00140 0.00155
F6 0.00722 0.01178 0.01341
F7 0.00113 0.00054 0.00205
F8 -0.00106 -0.00061 0.00208
F9 0.02616 0.00626 -0.01624
F10 0.01032 0.00133 0.01275
F11 -0.00244 -0.00040 -0.00284
F12 0.00110 -0.00351 -0.00075
F13 0.00071 0.00533 -0.00512
F14 0.00341 -0.00073 -0.00358
F15 -0.00111 -0.00170 0.00408
F16 0.01184 0.01589 -0.02184
F17 0.02606 0.00596 0.02662
F18 0.00110 -0.00289 -0.00165
F19 0.00023 0.00278 0.00589
F20 -0.01576 -0.00922 -0.01515
F21 0.00300 0.00212 -0.00322
F22 -0.12991 -0.04210 -0.09988
F23 -0.02302 -0.02012 0.03353
F24 0.00126 0.00116 0.00203
Cr1 -0.00242 0.00384 -0.00665
Cr2 0.05867 0.03518 0.06201
Cr3 -0.00158 -0.00354 -0.00087
Cr4 0.00024 -0.00029 -0.00733
Pt1 0.00233 -0.00210 0.00753
Pt2 0.00018 0.00944 -0.02055
Pt3 -0.01077 -0.01129 -0.00213
Pt4 0.01821 -0.00037 0.05018

F22 moved by -0.01500 0.00000 0.00000
Be1 0.00077 -0.00318 0.00935
Be2 0.00036 0.00126 0.00759
F1 0.00517 -0.00019 0.00190
F2 -0.02306 0.00102 0.00357
F3 0.00054 -0.00086 -0.00315
F4 -0.00209 0.00187 -0.00345
F5 0.00292 0.00178 -0.00028
F6 -0.00949 -0.00958 -0.00632
F7 -0.00100 -0.00187 -0.00207
F8 0.00094 0.00141 -0.00165
F9 -0.02735 -0.00566 0.01636
F10 -0.01070 -0.00247 -0.01440
F11 0.00200 -0.00091 0.00123
F12 -0.00427 0.00816 0.00172
F13 0.00027 -0.00432 0.00463
F14 -0.00243 -0.00015 0.00495
F15 0.00144 0.00129 -0.00502
F16 0.01500 0.01663 -0.02757
F17 0.02288 0.00302 0.01821
F18 0.00111 -0.00301 -0.00635
F19 -0.00102 -0.00023 -0.00296
F20 -0.01986 -0.00918 -0.02139
F21 -0.00208 -0.00016 0.00263
F22 0.13098 0.04426 0.10192
F23 -0.02216 -0.01614 0.02523
F24 0.00128 0.00116 -0.00234
Cr1 0.00417 -0.00417 0.00767
Cr2 -0.05981 -0.03606 -0.06334
Cr3 0.00062 0.00131 0.00168
Cr4 -0.00015 0.00030 0.00978
Pt1 -0.00179 0.00016 -0.00775
Pt2 0.00168 0.00744 -0.00659
Pt3 0.01171 0.00852 0.00544
Pt4 -0.01656 -0.00145 -0.04925

F22 moved by -0.00006 0.01500 0.00000
Be1 0.00047 -0.00314 0.00174
Be2 0.00052 0.00103 -0.00015
F1 -0.00020 0.02057 0.00130
F2 0.00226 -0.00278 -0.00848
F3 -0.00046 0.00008 -0.00041
F4 -0.00069 0.00044 -0.00093
F5 -0.00200 -0.00288 -0.00208
F6 0.00566 0.00305 0.00967
F7 0.00017 -0.00057 0.00027
F8 -0.00015 0.00027 0.00053
F9 0.00756 0.00599 -0.00507
F10 -0.00232 0.00003 -0.00380
F11 -0.00010 -0.00063 -0.00052
F12 -0.00175 0.00301 0.00104
F13 -0.00197 0.00164 -0.00283
F14 -0.00032 -0.00174 0.00407
F15 0.00003 -0.00037 0.00001
F16 0.01326 0.01628 -0.02467
F17 0.02463 0.00464 0.02286
F18 0.00110 -0.00295 -0.00376
F19 -0.00033 0.00143 0.00193
F20 -0.01777 -0.00891 -0.01821
F21 -0.00061 0.00080 0.00166
F22 -0.04199 -0.10268 -0.01685
F23 -0.02263 -0.01832 0.02980
F24 0.00127 0.00116 0.00007
Cr1 0.00178 -0.00127 -0.00075
Cr2 0.04571 0.05983 0.04919
Cr3 -0.00103 -0.00600 0.00495
Cr4 -0.00001 0.00008 0.00027
Pt1 0.00075 -0.00103 -0.00313
Pt2 0.00084 0.00849 -0.01431
Pt3 0.00275 -0.00714 0.00674
Pt4 -0.01438 0.03159 -0.03019

F22 moved by 0.00006 -0.01500 0.00000
Be1 0.00052 -0.00313 0.00323
Be2 0.00048 0.00107 0.00136
F1 0.00061 -0.01933 -0.00320
F2 -0.00249 0.00328 0.00762
F3 -0.00011 -0.00025 -0.00078
F4 -0.00071 0.00035 -0.00140
F5 0.00097 0.00320 0.00321
F6 -0.00788 -0.00066 -0.00248
F7 -0.00005 -0.00077 -0.00031
F8 0.00004 0.00054 -0.00012
F9 -0.00878 -0.00497 0.00527
F10 0.00176 -0.00122 0.00197
F11 -0.00030 -0.00070 -0.00105
F12 -0.00147 0.00173 -0.00005
F13 0.00302 -0.00080 0.00275
F14 0.00139 0.00078 -0.00279
F15 0.00032 -0.00003 -0.00100
F16 0.01362 0.01625 -0.02478
F17 0.02429 0.00433 0.02194
F18 0.00111 -0.00296 -0.00426
F19 -0.00047 0.00109 0.00095
F20 -0.01787 -0.00949 -0.01837
F21 0.00145 0.00114 -0.00216
F22 0.04336 0.10163 0.01846
F23 -0.02255 -0.01792 0.02892
F24 0.00127 0.00116 -0.00040
Cr1 0.00004 0.00088 0.00184
Cr2 -0.04597 -0.05829 -0.04860
Cr3 -0.00017 0.00375 -0.00393
Cr4 0.00009 -0.00006 0.00226
Pt1 -0.00021 -0.00089 0.00272
Pt2 0.00103 0.00838 -0.01277
Pt3 -0.00150 0.00465 -0.00365
Pt4 0.01516 -0.03274 0.02963

F22 moved by -0.00053 -0.00044 0.01498
Be1 0.00001 -0.00306 -0.00962
Be2 0.00074 0.00071 -0.01169
F1 -0.00094 0.00255 -0.00019
F2 -0.00230 -0.00614 0.00217
F3 -0.00179 0.00142 0.00390
F4 0.00160 -0.00203 0.00281
F5 0.00184 0.00013 0.02069
F6 0.01014 0.01196 0.00961
F7 0.00194 0.00137 0.00361
F8 -0.00185 -0.00137 0.00360
F9 0.01136 -0.00358 -0.03154
F10 0.01324 0.00211 0.01992
F11 -0.00303 -0.00026 -0.00305
F12 0.00192 -0.00494 -0.00127
F13 0.00182 0.00515 -0.00383
F14 -0.00373 0.00170 -0.00175
F15 -0.00207 -0.00283 0.00748
F16 0.01063 0.01535 -0.01941
F17 0.02723 0.00704 0.02973
F18 0.00109 -0.00285 0.00010
F19 0.00070 0.00391 0.00921
F20 -0.01438 -0.00939 -0.01278
F21 0.00222 0.00196 -0.00189
F22 -0.09535 -0.01187 -0.20026
F23 -0.02332 -0.02162 0.03661
F24 0.00125 0.00116 0.00366
Cr1 -0.00367 0.00498 -0.01243
Cr2 0.03701 0.02450 0.08671
Cr3 0.00118 0.00147 -0.00719
Cr4 0.00033 -0.00040 -0.01374
Pt1 0.00395 -0.00284 0.01769
Pt2 -0.00044 0.01038 -0.02582
Pt3 -0.00160 -0.01392 -0.01067
Pt4 0.02428 -0.01074 0.10960

F22 moved by 0.00053 0.00044 -0.01498
Be1 0.00097 -0.00320 0.01441
Be2 0.00026 0.00139 0.01272
F1 0.00139 -0.00122 -0.00105
F2 0.00223 0.00677 -0.00290
F3 0.00124 -0.00155 -0.00499
F4 -0.00298 0.00275 -0.00511
F5 -0.00302 0.00019 -0.02065
F6 -0.01249 -0.00972 -0.00240
F7 -0.00176 -0.00271 -0.00360
F8 0.00168 0.00219 -0.00314
F9 -0.01212 0.00473 0.03120
F10 -0.01345 -0.00312 -0.02119
F11 0.00250 -0.00102 0.00141
F12 -0.00502 0.00946 0.00219
F13 -0.00076 -0.00398 0.00330
F14 0.00461 -0.00256 0.00283
F15 0.00239 0.00239 -0.00835
F16 0.01619 0.01718 -0.02995
F17 0.02172 0.00197 0.01516
F18 0.00112 -0.00306 -0.00806
F19 -0.00149 -0.00134 -0.00621
F20 -0.02120 -0.00902 -0.02370
F21 -0.00132 -0.00001 0.00123
F22 0.09453 0.01507 0.19781
F23 -0.02186 -0.01467 0.02220
F24 0.00129 0.00116 -0.00393
Cr1 0.00538 -0.00525 0.01334
Cr2 -0.03898 -0.02536 -0.08695
Cr3 -0.00230 -0.00374 0.00780
Cr4 -0.00024 0.00040 0.01607
Pt1 -0.00325 0.00086 -0.01715
Pt2 0.00230 0.00652 -0.00142
Pt3 0.00288 0.01094 0.01385
Pt4 -0.02041 0.00757 -0.10478

F23 moved by 0.01500 0.00000 0.00000
Be1 0.03803 -0.02568 0.04227
Be2 -0.00468 0.00459 0.00284
F1 0.00054 0.00037 -0.00096
F2 -0.00012 0.00033 -0.00101
F3 -0.00010 -0.00032 -0.00112
F4 -0.00091 0.00064 -0.00137
F5 -0.00038 0.00043 0.00034
F6 -0.00128 0.00099 0.00299
F7 -0.00021 -0.00095 -0.00045
F8 0.00015 0.00060 -0.00015
F9 -0.00016 0.00051 -0.00061
F10 -0.00066 -0.00055 -0.00161
F11 -0.00025 -0.00068 -0.00088
F12 -0.00157 0.00226 0.00039
F13 0.00054 0.00056 -0.00027
F14 0.00049 -0.00045 0.00054
F15 0.00074 -0.00058 -0.00088
F16 0.00661 0.02258 -0.03264
F17 0.03782 -0.00128 0.02281
F18 -0.00096 0.00420 -0.00897
F19 -0.00478 0.00037 0.00049
F20 -0.02130 -0.01334 -0.01550
F21 0.00078 0.00098 -0.00093
F22 -0.00071 -0.00061 -0.00089
F23 -0.15520 -0.04003 0.04487
F24 0.02281 -0.01360 0.01157
Cr1 0.00087 -0.00012 0.00193
Cr2 0.00124 0.00084 0.00273
Cr3 -0.00348 0.00008 0.00214
Cr4 0.00042 0.00006 0.00259
Pt1 0.00043 -0.00097 0.00023
Pt2 0.08455 0.06073 -0.07317
Pt3 0.00057 -0.00135 0.00231
Pt4 0.00018 -0.00064 0.00036

F23 moved by -0.01500 0.00000 0.00000
Be1 -0.03603 0.01967 -0.03780
Be2 0.00574 -0.00253 -0.00162
F1 -0.00008 0.00091 -0.00039
F2 -0.00009 0.00023 0.00016
F3 -0.00046 0.00015 -0.00004
F4 -0.00049 0.00011 -0.00095
F5 -0.00071 -0.00008 0.00068
F6 -0.00093 0.00134 0.00426
F7 0.00035 -0.00039 0.00043
F8 -0.00027 0.00021 0.00058
F9 -0.00083 0.00055 0.00071
F10 0.00018 -0.00061 -0.00008
F11 -0.00019 -0.00064 -0.00073
F12 -0.00163 0.00244 0.00059
F13 0.00048 0.00037 -0.00007
F14 0.00056 -0.00050 0.00070
F15 -0.00040 0.00019 -0.00011
F16 0.02026 0.00971 -0.01649
F17 0.01146 0.00982 0.02213
F18 0.00302 -0.01017 0.00104
F19 0.00401 0.00217 0.00263
F20 -0.01432 -0.00500 -0.02105
F21 0.00009 0.00097 0.00038
F22 0.00016 -0.00054 0.00063
F23 0.11005 0.00601 0.01159
F24 -0.02068 0.01647 -0.01244
Cr1 0.00093 -0.00023 -0.00089
Cr2 0.00042 0.00089 -0.00014
Cr3 0.00238 -0.00237 -0.00127
Cr4 -0.00038 -0.00009 -0.00013
Pt1 0.00014 -0.00099 -0.00045
Pt2 -0.08359 -0.04615 0.04864
Pt3 0.00064 -0.00132 0.00068
Pt4 0.00026 -0.00062 -0.00118

F23 moved by -0.00006 0.01500 0.00000
Be1 -0.01759 0.04442 -0.04820
Be2 -0.00485 -0.01159 -0.00703
F1 0.00154 -0.00085 -0.00266
F2 -0.00094 0.00118 -0.00240
F3 0.00052 -0.00090 -0.00280
F4 -0.00163 0.00128 -0.00314
F5 0.00048 0.00141 -0.00125
F6 -0.00215 -0.00005 0.00195
F7 -0.00088 -0.00163 -0.00179
F8 0.00074 0.00123 -0.00151
F9 0.00110 0.00045 -0.00306
F10 -0.00227 -0.00034 -0.00445
F11 -0.00037 -0.00075 -0.00115
F12 -0.00146 0.00194 0.00002
F13 0.00065 0.00088 -0.00065
F14 0.00037 -0.00038 0.00026
F15 0.00133 0.00141 -0.00154
F16 0.02302 0.00979 -0.03759
F17 0.02270 0.01395 0.03223
F18 0.00877 0.03055 -0.02077
F19 -0.00192 -0.00425 -0.00221
F20 -0.02076 -0.01124 -0.01866
F21 0.00206 0.00103 -0.00343
F22 -0.00228 -0.00077 -0.00368
F23 -0.04338 -0.16835 0.18124
F24 -0.01159 0.00818 -0.00833
Cr1 0.00115 -0.00046 0.00748
Cr2 0.00128 0.00103 0.00772
Cr3 -0.00295 0.00181 0.00694
Cr4 0.00104 0.00082 0.00785
Pt1 0.00092 -0.00099 0.00150
Pt2 0.04684 0.08318 -0.07941
Pt3 0.00047 -0.00137 0.00524
Pt4 0.00006 -0.00062 0.00328

F23 moved by 0.00006 -0.01500 0.00000
Be1 0.01744 -0.04958 0.04970
Be2 0.00577 0.01369 0.00822
F1 -0.00109 0.00217 0.00131
F2 0.00074 -0.00065 0.00156
F3 -0.00111 0.00074 0.00162
F4 0.00024 -0.00049 0.00086
F5 -0.00158 -0.00108 0.00230
F6 -0.00004 0.00240 0.00532
F7 0.00101 0.00032 0.00178
F8 -0.00084 -0.00045 0.00196
F9 -0.00207 0.00059 0.00315
F10 0.00183 -0.00084 0.00278
F11 -0.00006 -0.00057 -0.00045
F12 -0.00174 0.00277 0.00097
F13 0.00037 0.00005 0.00031
F14 0.00067 -0.00057 0.00097
F15 -0.00097 -0.00180 0.00056
F16 0.00339 0.02283 -0.01132
F17 0.02644 -0.00505 0.01256
F18 -0.00637 -0.03570 0.01197
F19 0.00119 0.00679 0.00549
F20 -0.01484 -0.00714 -0.01797
F21 -0.00118 0.00091 0.00292
F22 0.00170 -0.00035 0.00341
F23 0.00168 0.13246 -0.12238
F24 0.01407 -0.00601 0.00790
Cr1 0.00061 0.00013 -0.00652
Cr2 0.00037 0.00071 -0.00514
Cr3 0.00187 -0.00418 -0.00608
Cr4 -0.00100 -0.00087 -0.00546
Pt1 -0.00037 -0.00096 -0.00171
Pt2 -0.04724 -0.06832 0.05580
Pt3 0.00074 -0.00131 -0.00223
Pt4 0.00040 -0.00066 -0.00418

F23 moved by -0.00053 -0.00044 0.01498
Be1 0.02835 -0.04967 0.10028
Be2 0.00644 0.01254 0.01710
F1 -0.00186 0.00290 0.00318
F2 0.00170 -0.00163 0.00347
F3 -0.00217 0.00182 0.00323
F4 0.00136 -0.00183 0.00258
F5 -0.00256 -0.00213 0.00444
F6 0.00080 0.00346 0.00772
F7 0.00247 0.00186 0.00391
F8 -0.00167 -0.00139 0.00432
F9 -0.00382 0.00067 0.00660
F10 0.00403 -0.00109 0.00666
F11 0.00010 -0.00047 -0.00006
F12 -0.00189 0.00321 0.00150
F13 0.00021 -0.00040 0.00082
F14 0.00084 -0.00067 0.00135
F15 -0.00009 -0.00031 -0.00115
F16 0.00030 0.00576 -0.01675
F17 0.01655 -0.00139 -0.00314
F18 -0.00439 -0.02625 0.00027
F19 0.00666 0.00464 0.03944
F20 -0.01743 -0.01108 -0.01325
F21 -0.00292 0.00084 0.00634
F22 0.00392 -0.00010 0.00734
F23 0.00373 0.13837 -0.22768
F24 0.01432 -0.01158 0.00040
Cr1 0.00051 0.00083 -0.01368
Cr2 -0.00022 0.00044 -0.01276
Cr3 0.00285 -0.00357 -0.01433
Cr4 -0.00572 -0.00534 -0.01399
Pt1 -0.00107 -0.00095 -0.00347
Pt2 -0.05080 -0.05555 0.11383
Pt3 0.00088 -0.00128 -0.00631
Pt4 0.00059 -0.00069 -0.00824

F23 moved by 0.00053 0.00044 -0.01498
Be1 -0.03111 0.04992 -0.10395
Be2 -0.00546 -0.01040 -0.01613
F1 0.00231 -0.00163 -0.00453
F2 -0.00189 0.00220 -0.00434
F3 0.00160 -0.00200 -0.00438
F4 -0.00276 0.00262 -0.00489
F5 0.00148 0.00246 -0.00340
F6 -0.00301 -0.00111 -0.00050
F7 -0.00236 -0.00321 -0.00395
F8 0.00156 0.00218 -0.00391
F9 0.00282 0.00039 -0.00651
F10 -0.00451 -0.00008 -0.00836
F11 -0.00054 -0.00086 -0.00155
F12 -0.00130 0.00149 -0.00052
F13 0.00080 0.00134 -0.00117
F14 0.00020 -0.00028 -0.00012
F15 0.00040 -0.00015 0.00028
F16 0.02605 0.02630 -0.03252
F17 0.03227 0.01053 0.04778
F18 0.00661 0.02067 -0.00819
F19 -0.00768 -0.00210 -0.03774
F20 -0.01829 -0.00743 -0.02318
F21 0.00380 0.00112 -0.00688
F22 -0.00449 -0.00106 -0.00761
F23 -0.04021 -0.17580 0.28986
F24 -0.01176 0.01389 -0.00048
Cr1 0.00128 -0.00119 0.01473
Cr2 0.00188 0.00131 0.01539
Cr3 -0.00390 0.00122 0.01523
Cr4 0.00590 0.00545 0.01647
Pt1 0.00165 -0.00101 0.00326
Pt2 0.04850 0.06716 -0.13495
Pt3 0.00033 -0.00139 0.00933
Pt4 -0.00015 -0.00057 0.00742

F24 moved by 0.01500 0.00000 0.00000
Be1 0.14200 -0.03515 -0.00554
Be2 0.03488 -0.03335 0.00175
F1 0.00023 0.00065 -0.00068
F2 -0.00011 0.00029 -0.00044
F3 -0.00012 -0.00028 -0.00076
F4 -0.00111 0.00100 0.00067
F5 -0.00054 0.00018 0.00050
F6 -0.00111 0.00117 0.00362
F7 -0.00035 -0.00105 -0.00019
F8 -0.00024 0.00038 -0.00004
F9 -0.00048 0.00052 0.00003
F10 -0.00019 -0.00062 -0.00084
F11 -0.00022 -0.00066 -0.00081
F12 -0.00160 0.00235 0.00048
F13 0.00051 0.00047 -0.00017
F14 0.00052 -0.00047 0.00062
F15 -0.00431 -0.00749 0.00615
F16 0.01291 0.01584 -0.02430
F17 0.02048 -0.00483 0.01589
F18 0.07968 -0.00362 -0.00402
F19 0.01635 -0.01272 -0.01604
F20 -0.01815 -0.00926 -0.01858
F21 0.00045 0.00096 -0.00023
F22 -0.00030 -0.00057 -0.00015
F23 -0.00068 -0.03110 0.04305
F24 -0.29197 0.10519 0.00883
Cr1 -0.00002 -0.00011 0.00014
Cr2 0.00083 0.00087 0.00134
Cr3 -0.00050 -0.00123 0.00055
Cr4 0.00636 0.00350 0.00327
Pt1 0.00029 -0.00097 -0.00010
Pt2 0.00570 0.01209 -0.01511
Pt3 0.00062 -0.00135 0.00153
Pt4 0.00022 -0.00063 -0.00041

F24 moved by -0.01500 0.00000 0.00000
Be1 -0.12396 0.02483 0.00943
Be2 -0.03510 0.03858 -0.00074
F1 0.00023 0.00062 -0.00067
F2 -0.00008 0.00027 -0.00042
F3 -0.00046 0.00011 -0.00042
F4 -0.00027 -0.00022 -0.00293
F5 -0.00054 0.00017 0.00055
F6 -0.00109 0.00119 0.00361
F7 0.00047 -0.00030 0.00015
F8 0.00012 0.00043 0.00046
F9 -0.00052 0.00052 0.00005
F10 -0.00029 -0.00054 -0.00086
F11 -0.00022 -0.00067 -0.00080
F12 -0.00160 0.00235 0.00050
F13 0.00051 0.00046 -0.00017
F14 0.00052 -0.00048 0.00062
F15 0.00475 0.00682 -0.00690
F16 0.01392 0.01667 -0.02511
F17 0.02861 0.01354 0.02874
F18 -0.07773 -0.00097 -0.00410
F19 -0.01695 0.01490 0.01849
F20 -0.01747 -0.00915 -0.01797
F21 0.00043 0.00099 -0.00031
F22 -0.00028 -0.00059 -0.00010
F23 -0.04417 -0.00562 0.01617
F24 0.27790 -0.10203 -0.00788
Cr1 0.00178 -0.00023 0.00090
Cr2 0.00084 0.00087 0.00125
Cr3 -0.00062 -0.00105 0.00036
Cr4 -0.00612 -0.00344 -0.00079
Pt1 0.00028 -0.00099 -0.00012
Pt2 -0.00371 0.00487 -0.01203
Pt3 0.00059 -0.00133 0.00147
Pt4 0.00022 -0.00063 -0.00043

F24 moved by -0.00006 0.01500 0.00000
Be1 -0.01136 0.02929 0.00264
Be2 -0.05349 0.11560 -0.00507
F1 0.00024 0.00063 -0.00068
F2 -0.00009 0.00026 -0.00042
F3 -0.00021 -0.00020 -0.00121
F4 -0.00036 0.00001 0.00035
F5 -0.00054 0.00017 0.00050
F6 -0.00110 0.00119 0.00364
F7 0.00038 -0.00037 -0.00011
F8 0.00046 0.00078 0.00022
F9 -0.00050 0.00052 0.00005
F10 -0.00017 -0.00064 -0.00085
F11 -0.00022 -0.00066 -0.00081
F12 -0.00160 0.00235 0.00049
F13 0.00051 0.00047 -0.00017
F14 0.00052 -0.00047 0.00062
F15 -0.00076 0.02929 -0.02072
F16 0.01385 0.01681 -0.02530
F17 0.02130 0.03804 0.04070
F18 0.00128 -0.00064 -0.00493
F19 -0.01488 0.00903 0.01742
F20 -0.01719 -0.00896 -0.01764
F21 0.00047 0.00094 -0.00027
F22 -0.00029 -0.00057 -0.00013
F23 -0.03761 -0.01096 0.01629
F24 0.10984 -0.21436 0.00454
Cr1 0.00064 0.00097 0.00058
Cr2 0.00083 0.00085 0.00132
Cr3 -0.00068 -0.00096 0.00038
Cr4 -0.00605 -0.00783 -0.00010
Pt1 0.00029 -0.00097 -0.00011
Pt2 -0.00432 0.00236 -0.01235
Pt3 0.00061 -0.00133 0.00152
Pt4 0.00022 -0.00064 -0.00043

F24 moved by 0.00006 -0.01500 0.00000
Be1 0.01206 -0.03552 0.00231
Be2 0.04741 -0.10251 0.00556
F1 0.00022 0.00064 -0.00068
F2 -0.00010 0.00031 -0.00043
F3 -0.00036 0.00002 0.00005
F4 -0.00103 0.00079 -0.00263
F5 -0.00052 0.00017 0.00055
F6 -0.00111 0.00117 0.00358
F7 -0.00025 -0.00097 0.00007
F8 -0.00056 0.00003 0.00020
F9 -0.00052 0.00052 0.00005
F10 -0.00031 -0.00052 -0.00085
F11 -0.00022 -0.00066 -0.00080
F12 -0.00160 0.00235 0.00049
F13 0.00051 0.00047 -0.00017
F14 0.00052 -0.00047 0.00062
F15 0.00095 -0.02921 0.01917
F16 0.01302 0.01571 -0.02414
F17 0.02736 -0.02847 0.00475
F18 0.00080 -0.00549 -0.00310
F19 0.01429 -0.00634 -0.01463
F20 -0.01842 -0.00945 -0.01891
F21 0.00041 0.00101 -0.00028
F22 -0.00028 -0.00059 -0.00011
F23 -0.00738 -0.02514 0.04253
F24 -0.09962 0.20455 -0.00423
Cr1 0.00114 -0.00131 0.00045
Cr2 0.00084 0.00089 0.00127
Cr3 -0.00045 -0.00131 0.00052
Cr4 0.00604 0.00778 0.00264
Pt1 0.00028 -0.00098 -0.00011
Pt2 0.00610 0.01448 -0.01483
Pt3 0.00060 -0.00134 0.00149
Pt4 0.00021 -0.00063 -0.00041

F24 moved by -0.00053 -0.00044 0.01498
Be1 -0.01261 -0.00207 0.03752
Be2 0.00401 -0.00734 0.03351
F1 -0.00076 0.00169 0.00130
F2 0.00091 -0.00077 0.00157
F3 -0.00128 0.00079 0.00054
F4 0.00114 0.00022 0.00621
F5 -0.00148 -0.00089 0.00258
F6 -0.00008 0.00233 0.00569
F7 0.00075 0.00016 0.00162
F8 -0.00081 -0.00029 0.00191
F9 -0.00221 0.00061 0.00343
F10 0.00208 -0.00096 0.00306
F11 -0.00006 -0.00056 -0.00042
F12 -0.00175 0.00280 0.00100
F13 0.00035 0.00001 0.00034
F14 0.00068 -0.00057 0.00099
F15 0.00326 -0.01589 0.00358
F16 0.01203 0.01610 -0.02182
F17 0.02098 0.01914 0.02393
F18 -0.00179 -0.00408 -0.01774
F19 -0.01550 0.01122 0.00559
F20 -0.01602 -0.00957 -0.01526
F21 -0.00127 0.00087 0.00321
F22 0.00190 -0.00032 0.00373
F23 -0.01083 -0.02600 0.02988
F24 0.01680 0.00866 -0.06350
Cr1 -0.00067 0.00121 -0.00708
Cr2 0.00041 0.00055 -0.00602
Cr3 -0.00040 -0.00106 -0.00708
Cr4 0.00199 -0.00268 -0.00493
Pt1 -0.00042 -0.00096 -0.00184
Pt2 -0.00053 0.00962 -0.01855
Pt3 0.00078 -0.00131 -0.00253
Pt4 0.00041 -0.00066 -0.00446

F24 moved by 0.00053 0.00044 -0.01498
Be1 0.01226 -0.00412 -0.03223
Be2 -0.00248 0.00831 -0.03205
F1 0.00122 -0.00043 -0.00265
F2 -0.00110 0.00135 -0.00244
F3 0.00069 -0.00095 -0.00169
F4 -0.00257 0.00051 -0.00877
F5 0.00042 0.00123 -0.00154
F6 -0.00213 0.00002 0.00153
F7 -0.00062 -0.00147 -0.00164
F8 0.00069 0.00107 -0.00147
F9 0.00122 0.00045 -0.00336
F10 -0.00255 -0.00021 -0.00475
F11 -0.00038 -0.00076 -0.00118
F12 -0.00145 0.00190 -0.00002
F13 0.00066 0.00092 -0.00068
F14 0.00036 -0.00037 0.00024
F15 -0.00300 0.01578 -0.00456
F16 0.01483 0.01643 -0.02762
F17 0.02790 -0.00998 0.02081
F18 0.00392 -0.00197 0.00976
F19 0.01502 -0.00891 -0.00272
F20 -0.01961 -0.00885 -0.02130
F21 0.00214 0.00109 -0.00375
F22 -0.00248 -0.00084 -0.00400
F23 -0.03418 -0.01037 0.02881
F24 -0.01370 -0.00525 0.06291
Cr1 0.00247 -0.00158 0.00811
Cr2 0.00126 0.00120 0.00863
Cr3 -0.00072 -0.00122 0.00798
Cr4 -0.00193 0.00272 0.00736
Pt1 0.00099 -0.00100 0.00162
Pt2 0.00241 0.00725 -0.00852
Pt3 0.00043 -0.00137 0.00554
Pt4 0.00003 -0.00061 0.00361

Cr1 moved by 0.01500 0.00000 0.00000
Be1 0.00225 -0.00255 0.00210
Be2 -0.00169 0.00167 0.00329
F1 0.00039 0.00045 -0.00091
F2 -0.00027 0.00053 -0.00076
F3 0.03560 -0.01184 -0.03825
F4 0.04158 -0.01747 0.04201
F5 -0.00040 0.00027 0.00010
F6 -0.00140 0.00083 0.00319
F7 0.04458 0.04766 -0.00829
F8 0.04418 0.04538 0.01237
F9 -0.00154 0.00079 0.00155
F10 0.05755 -0.04520 0.03877
F11 -0.00002 0.00075 0.00073
F12 -0.00193 0.00456 0.00000
F13 -0.00096 -0.00333 0.00097
F14 0.00136 -0.00031 0.00120
F15 -0.00237 -0.00072 -0.00180
F16 0.01371 0.01632 -0.02528
F17 0.02429 0.00420 0.02138
F18 0.00199 -0.00343 -0.00281
F19 -0.00333 0.00046 0.00165
F20 -0.01818 -0.00916 -0.01887
F21 0.03055 -0.02328 -0.02634
F22 -0.00361 0.00026 -0.00477
F23 -0.02262 -0.01785 0.02897
F24 0.00037 0.00091 -0.00179
Cr1 -0.35892 0.00791 -0.02533
Cr2 0.00191 0.00228 0.00226
Cr3 -0.00064 -0.00127 0.00180
Cr4 0.08026 -0.01348 0.00075
Pt1 -0.00388 -0.00038 -0.00129
Pt2 0.00124 0.00829 -0.01238
Pt3 0.03792 0.00986 0.00545
Pt4 0.00202 -0.00312 0.00031

Cr1 moved by -0.01500 0.00000 0.00000
Be1 -0.00126 -0.00373 0.00289
Be2 0.00268 0.00044 -0.00206
F1 0.00006 0.00080 -0.00046
F2 0.00007 0.00005 -0.00011
F3 -0.03818 0.01378 0.03986
F4 -0.04059 0.01583 -0.04112
F5 -0.00065 0.00009 0.00093
F6 -0.00081 0.00153 0.00400
F7 -0.04197 -0.04497 0.00860
F8 -0.04687 -0.04868 -0.01170
F9 0.00052 0.00026 -0.00149
F10 -0.06115 0.04691 -0.04461
F11 -0.00041 -0.00207 -0.00230
F12 -0.00123 0.00015 0.00102
F13 0.00198 0.00428 -0.00133
F14 -0.00031 -0.00063 0.00004
F15 0.00267 0.00027 0.00084
F16 0.01315 0.01620 -0.02418
F17 0.02463 0.00478 0.02341
F18 0.00021 -0.00248 -0.00522
F19 0.00257 0.00211 0.00127
F20 -0.01745 -0.00922 -0.01771
F21 -0.02860 0.02442 0.02340
F22 0.00300 -0.00143 0.00448
F23 -0.02256 -0.01840 0.02974
F24 0.00217 0.00141 0.00144
Cr1 0.36249 -0.00993 0.02641
Cr2 -0.00022 -0.00052 0.00039
Cr3 -0.00048 -0.00101 -0.00083
Cr4 -0.08013 0.01349 0.00203
Pt1 0.00445 -0.00158 0.00102
Pt2 0.00064 0.00858 -0.01468
Pt3 -0.03682 -0.01253 -0.00281
Pt4 -0.00159 0.00179 -0.00117

Cr1 moved by -0.00006 0.01500 0.00000
Be1 -0.00050 -0.00550 -0.00007
Be2 0.00117 -0.00097 0.00137
F1 0.00012 0.00074 -0.00055
F2 0.00005 0.00009 -0.00018
F3 -0.01864 0.02978 0.02880
F4 -0.02278 0.03124 -0.03018
F5 -0.00058 0.00013 0.00087
F6 -0.00084 0.00148 0.00393
F7 0.04394 0.07708 -0.01484
F8 0.03877 0.06993 0.01570
F9 0.00118 0.00006 -0.00240
F10 -0.03687 0.05892 -0.03007
F11 -0.00046 -0.00033 0.00111
F12 -0.00191 0.00079 -0.00232
F13 0.00262 0.00549 -0.00174
F14 0.00038 -0.00054 0.00029
F15 -0.00251 -0.00452 -0.00041
F16 0.01319 0.01619 -0.02428
F17 0.02454 0.00464 0.02248
F18 0.00087 -0.00193 -0.00505
F19 -0.00307 -0.00251 0.00271
F20 -0.01757 -0.00925 -0.01786
F21 -0.00913 0.04616 0.01739
F22 0.00371 -0.00163 0.00510
F23 -0.02254 -0.01841 0.03035
F24 0.00133 0.00229 0.00127
Cr1 0.01168 -0.37238 0.01716
Cr2 -0.00056 -0.00079 0.00064
Cr3 -0.00048 -0.00098 -0.00055
Cr4 0.01495 0.08729 0.00077
Pt1 0.00099 0.00057 0.00033
Pt2 0.00096 0.00875 -0.01446
Pt3 -0.01837 -0.02396 -0.00479
Pt4 -0.00361 0.00207 -0.00055

Cr1 moved by 0.00006 -0.01500 0.00000
Be1 0.00149 -0.00075 0.00504
Be2 -0.00018 0.00307 -0.00016
F1 0.00032 0.00051 -0.00081
F2 -0.00023 0.00050 -0.00070
F3 0.01657 -0.02896 -0.02835
F4 0.02308 -0.03146 0.02966
F5 -0.00046 0.00021 0.00018
F6 -0.00137 0.00088 0.00327
F7 -0.03786 -0.07088 0.01523
F8 -0.04480 -0.07655 -0.01500
F9 -0.00220 0.00100 0.00245
F10 0.03432 -0.05957 0.02632
F11 0.00002 -0.00100 -0.00268
F12 -0.00127 0.00391 0.00334
F13 -0.00160 -0.00455 0.00139
F14 0.00067 -0.00040 0.00094
F15 0.00280 0.00412 -0.00058
F16 0.01367 0.01633 -0.02517
F17 0.02438 0.00433 0.02231
F18 0.00134 -0.00398 -0.00297
F19 0.00234 0.00504 0.00017
F20 -0.01807 -0.00916 -0.01871
F21 0.01071 -0.04403 -0.01904
F22 -0.00431 0.00046 -0.00537
F23 -0.02264 -0.01783 0.02836
F24 0.00121 0.00002 -0.00160
Cr1 -0.00870 0.37139 -0.01737
Cr2 0.00223 0.00255 0.00200
Cr3 -0.00064 -0.00130 0.00150
Cr4 -0.01489 -0.08732 0.00215
Pt1 -0.00044 -0.00251 -0.00059
Pt2 0.00092 0.00811 -0.01263
Pt3 0.01953 0.02119 0.00771
Pt4 0.00406 -0.00338 -0.00032

Cr1 moved by -0.00053 -0.00044 0.01498
Be1 0.00172 -0.00558 0.02584
Be2 0.00144 0.00431 0.02474
F1 0.00397 -0.00334 -0.00811
F2 -0.00386 0.00423 -0.00794
F3 -0.04660 0.02952 0.09405
F4 0.04765 -0.03196 0.08634
F5 0.00302 0.00419 -0.00714
F6 -0.00493 -0.00326 -0.00423
F7 0.00756 0.00570 0.04749
F8 -0.01226 -0.01231 0.04558
F9 0.00625 0.00019 -0.01312
F10 0.05948 -0.04849 0.08786
F11 0.00006 -0.00137 -0.00200
F12 -0.00123 -0.00056 -0.00099
F13 0.00169 0.00349 -0.00245
F14 0.00004 -0.00006 -0.00094
F15 -0.00126 -0.00180 -0.00685
F16 0.01985 0.01746 -0.03658
F17 0.01898 -0.00063 0.00833
F18 0.00105 -0.00327 -0.01258
F19 0.00291 0.00294 -0.00493
F20 -0.02515 -0.00840 -0.03031
F21 -0.03644 0.03831 0.08982
F22 -0.00745 -0.00189 -0.01331
F23 -0.02116 -0.01111 0.01538
F24 0.00093 0.00122 -0.00776
Cr1 -0.01235 0.02756 -0.43989
Cr2 0.00204 0.00179 0.02849
Cr3 -0.00101 -0.00154 0.02869
Cr4 -0.00476 -0.00114 -0.04032
Pt1 0.00266 -0.00162 0.00704
Pt2 0.00354 0.00468 0.01038
Pt3 -0.00522 -0.00763 0.02410
Pt4 -0.00114 0.00037 0.01529

Cr1 moved by 0.00053 0.00044 -0.01498
Be1 -0.00074 -0.00073 -0.02084
Be2 -0.00040 -0.00214 -0.02348
F1 -0.00352 0.00459 0.00673
F2 0.00367 -0.00364 0.00704
F3 0.04162 -0.02604 -0.09095
F4 -0.04496 0.02957 -0.08534
F5 -0.00406 -0.00384 0.00819
F6 0.00272 0.00563 0.01140
F7 -0.00798 -0.00784 -0.04749
F8 0.01267 0.01383 -0.04522
F9 -0.00726 0.00086 0.01313
F10 -0.06438 0.05051 -0.09263
F11 -0.00050 0.00006 0.00045
F12 -0.00193 0.00531 0.00203
F13 -0.00067 -0.00253 0.00207
F14 0.00102 -0.00087 0.00215
F15 0.00148 0.00127 0.00601
F16 0.00704 0.01507 -0.01292
F17 0.02991 0.00958 0.03643
F18 0.00116 -0.00265 0.00452
F19 -0.00359 -0.00028 0.00796
F20 -0.01052 -0.00999 -0.00631
F21 0.04192 -0.03980 -0.09697
F22 0.00680 0.00072 0.01298
F23 -0.02400 -0.02510 0.04329
F24 0.00160 0.00110 0.00741
Cr1 0.01431 -0.02809 0.44372
Cr2 -0.00034 -0.00003 -0.02577
Cr3 -0.00011 -0.00074 -0.02766
Cr4 0.00482 0.00111 0.04233
Pt1 -0.00205 -0.00033 -0.00736
Pt2 -0.00166 0.01217 -0.03741
Pt3 0.00637 0.00497 -0.02131
Pt4 0.00159 -0.00172 -0.01620

Cr2 moved by 0.01500 0.00000 0.00000
Be1 0.00056 -0.00316 0.00376
Be2 0.00048 0.00108 0.00187
F1 0.04789 -0.04901 0.01151
F2 0.04271 -0.04427 -0.00915
F3 -0.00015 -0.00019 -0.00110
F4 -0.00102 0.00075 -0.00160
F5 0.03716 0.01305 -0.03955
F6 0.04152 0.01799 0.04542
F7 -0.00014 -0.00091 -0.00038
F8 0.00014 0.00059 -0.00008
F9 0.02732 0.02299 -0.02241
F10 -0.00357 -0.00137 -0.00553
F11 0.00061 -0.00082 -0.00025
F12 -0.00307 0.00606 0.00159
F13 0.00015 -0.00176 -0.00071
F14 0.00071 -0.00187 0.00212
F15 0.00041 0.00008 -0.00134
F16 0.01160 0.01724 -0.02570
F17 0.02436 0.00409 0.02163
F18 0.00112 -0.00297 -0.00447
F19 -0.00052 0.00098 0.00062
F20 -0.02006 -0.00856 -0.01762
F21 -0.00049 0.00073 0.00112
F22 0.06051 0.04694 0.04344
F23 -0.02218 -0.01769 0.02838
F24 0.00127 0.00116 -0.00057
Cr1 0.00195 -0.00156 0.00169
Cr2 -0.36227 -0.00939 -0.02841
Cr3 0.07908 0.01289 -0.00021
Cr4 -0.00002 0.00010 0.00283
Pt1 -0.00387 -0.00152 -0.00113
Pt2 -0.00211 0.00894 -0.01226
Pt3 0.00235 0.00101 0.00239
Pt4 0.03757 -0.01161 0.00408

Cr2 moved by -0.01500 0.00000 0.00000
Be1 0.00043 -0.00311 0.00111
Be2 0.00051 0.00103 -0.00076
F1 -0.04489 0.04613 -0.01305
F2 -0.04545 0.04894 0.00802
F3 -0.00043 0.00003 -0.00004
F4 -0.00036 0.00002 -0.00069
F5 -0.03631 -0.01071 0.03786
F6 -0.04614 -0.01811 -0.04148
F7 0.00027 -0.00041 0.00037
F8 -0.00025 0.00020 0.00052
F9 -0.02935 -0.02270 0.02477
F10 0.00313 0.00022 0.00389
F11 -0.00106 -0.00050 -0.00137
F12 -0.00013 -0.00134 -0.00059
F13 0.00084 0.00270 0.00032
F14 0.00033 0.00093 -0.00092
F15 -0.00008 -0.00049 0.00041
F16 0.01529 0.01525 -0.02373
F17 0.02458 0.00490 0.02322
F18 0.00108 -0.00293 -0.00352
F19 -0.00027 0.00156 0.00233
F20 -0.01560 -0.00982 -0.01894
F21 0.00136 0.00123 -0.00164
F22 -0.05797 -0.04524 -0.03957
F23 -0.02301 -0.01858 0.03040
F24 0.00127 0.00116 0.00027
Cr1 -0.00018 0.00122 -0.00072
Cr2 0.36229 0.00955 0.03100
Cr3 -0.08025 -0.01514 0.00082
Cr4 0.00010 -0.00009 -0.00042
Pt1 0.00442 -0.00042 0.00097
Pt2 0.00398 0.00795 -0.01492
Pt3 -0.00114 -0.00375 0.00067
Pt4 -0.03700 0.01032 -0.00457

Cr2 moved by -0.00006 0.01500 0.00000
Be1 0.00051 -0.00312 0.00344
Be2 0.00048 0.00115 0.00165
F1 -0.03957 0.07144 -0.01616
F2 -0.04466 0.07823 0.01499
F3 -0.00022 -0.00013 -0.00102
F4 -0.00098 0.00070 -0.00152
F5 0.01704 0.02906 -0.02847
F6 0.02266 0.03249 0.03400
F7 -0.00011 -0.00087 -0.00031
F8 0.00008 0.00052 0.00003
F9 0.00804 0.04490 -0.01696
F10 -0.00428 -0.00160 -0.00614
F11 -0.00009 -0.00074 -0.00051
F12 -0.00372 0.00726 0.00199
F13 0.00083 -0.00113 0.00266
F14 0.00074 -0.00010 -0.00131
F15 0.00036 0.00002 -0.00117
F16 0.01559 0.01167 -0.02380
F17 0.02398 0.00413 0.02150
F18 0.00111 -0.00301 -0.00438
F19 -0.00049 0.00104 0.00080
F20 -0.01589 -0.01307 -0.01978
F21 -0.00113 0.00054 0.00204
F22 0.03611 0.05866 0.02867
F23 -0.02262 -0.01799 0.02896
F24 0.00127 0.00114 -0.00048
Cr1 0.00227 -0.00183 0.00143
Cr2 -0.00766 -0.37334 -0.01862
Cr3 -0.01522 0.08466 0.00070
Cr4 -0.00003 0.00014 0.00251
Pt1 -0.00041 0.00069 -0.00046
Pt2 0.00278 0.01040 -0.01222
Pt3 0.00436 0.00131 0.00167
Pt4 0.01887 -0.02328 0.00624

Cr2 moved by 0.00006 -0.01500 0.00000
Be1 0.00047 -0.00315 0.00146
Be2 0.00051 0.00095 -0.00051
F1 0.04607 -0.07778 0.01463
F2 0.03845 -0.07011 -0.01615
F3 -0.00037 -0.00004 -0.00014
F4 -0.00040 0.00008 -0.00079
F5 -0.01668 -0.02779 0.02793
F6 -0.02661 -0.03115 -0.02862
F7 0.00023 -0.00045 0.00029
F8 -0.00018 0.00027 0.00041
F9 -0.00972 -0.04365 0.01808
F10 0.00382 0.00043 0.00446
F11 -0.00036 -0.00058 -0.00111
F12 0.00052 -0.00255 -0.00101
F13 0.00017 0.00206 -0.00304
F14 0.00030 -0.00086 0.00250
F15 -0.00003 -0.00043 0.00023
F16 0.01131 0.02083 -0.02560
F17 0.02496 0.00486 0.02334
F18 0.00110 -0.00290 -0.00362
F19 -0.00030 0.00149 0.00212
F20 -0.01978 -0.00532 -0.01673
F21 0.00201 0.00142 -0.00258
F22 -0.03463 -0.05934 -0.02692
F23 -0.02256 -0.01828 0.02980
F24 0.00127 0.00118 0.00017
Cr1 -0.00049 0.00148 -0.00041
Cr2 0.00818 0.37462 0.02236
Cr3 0.01413 -0.08697 -0.00024
Cr4 0.00011 -0.00013 -0.00006
Pt1 0.00098 -0.00263 0.00027
Pt2 -0.00092 0.00649 -0.01496
Pt3 -0.00315 -0.00402 0.00135
Pt4 -0.01840 0.02192 -0.00696

Cr2 moved by -0.00053 -0.00044 0.01498
Be1 0.00140 -0.00322 0.02550
Be2 0.00001 0.00163 0.02394
F1 -0.00947 0.00922 0.04583
F2 0.00988 -0.01051 0.04645
F3 0.00315 -0.00359 -0.00863
F4 -0.00440 0.00409 -0.00871
F5 -0.04280 -0.02684 0.09458
F6 0.04437 0.03047 0.08796
F7 -0.00346 -0.00437 -0.00726
F8 0.00343 0.00406 -0.00693
F9 -0.04057 -0.04207 0.09589
F10 -0.00699 0.00084 -0.01337
F11 -0.00069 -0.00104 -0.00233
F12 -0.00026 -0.00096 -0.00182
F13 0.00085 0.00349 -0.00179
F14 0.00082 0.00027 -0.00043
F15 0.00447 0.00486 -0.01572
F16 0.01407 0.02189 -0.02921
F17 0.01930 -0.00014 0.00854
F18 0.00115 -0.00315 -0.01180
F19 -0.00251 -0.00379 -0.01338
F20 -0.01900 -0.01254 -0.02309
F21 0.00723 0.00128 -0.01341
F22 0.06112 0.04660 0.08936
F23 -0.02119 -0.01173 0.01559
F24 0.00131 0.00118 -0.00746
Cr1 0.00172 -0.00074 0.02753
Cr2 -0.01579 -0.00840 -0.44039
Cr3 -0.00504 -0.00586 -0.04243
Cr4 -0.00001 0.00006 0.03004
Pt1 0.00260 -0.00051 0.00703
Pt2 0.00325 0.00485 0.01110
Pt3 -0.00090 -0.00255 0.01705
Pt4 -0.00704 0.00724 0.02173

Cr2 moved by 0.00053 0.00044 -0.01498
Be1 -0.00042 -0.00304 -0.02068
Be2 0.00099 0.00047 -0.02287
F1 0.00938 -0.00718 -0.04721
F2 -0.00952 0.01027 -0.04727
F3 -0.00373 0.00343 0.00750
F4 0.00302 -0.00333 0.00643
F5 0.04652 0.03112 -0.09842
F6 -0.05037 -0.03114 -0.08370
F7 0.00360 0.00305 0.00726
F8 -0.00357 -0.00328 0.00737
F9 0.03480 0.03959 -0.08884
F10 0.00658 -0.00197 0.01179
F11 0.00024 -0.00027 0.00072
F12 -0.00294 0.00569 0.00282
F13 0.00013 -0.00251 0.00139
F14 0.00023 -0.00120 0.00161
F15 -0.00415 -0.00529 0.01484
F16 0.01289 0.01053 -0.02031
F17 0.02964 0.00914 0.03632
F18 0.00105 -0.00276 0.00382
F19 0.00173 0.00635 0.01636
F20 -0.01673 -0.00576 -0.01356
F21 -0.00638 0.00067 0.01291
F22 -0.05775 -0.04489 -0.08696
F23 -0.02399 -0.02454 0.04319
F24 0.00123 0.00114 0.00717
Cr1 0.00006 0.00040 -0.02662
Cr2 0.01728 0.00980 0.44047
Cr3 0.00395 0.00361 0.04381
Cr4 0.00009 -0.00005 -0.02768
Pt1 -0.00208 -0.00145 -0.00710
Pt2 -0.00139 0.01204 -0.03832
Pt3 0.00209 -0.00019 -0.01397
Pt4 0.00751 -0.00844 -0.02229

Cr3 moved by 0.01500 0.00000 0.00000
Be1 0.00016 -0.00289 0.00161
Be2 0.00053 0.00162 0.00073
F1 0.03778 -0.01267 -0.03843
F2 0.04092 -0.01416 0.04090
F3 -0.00034 -0.00003 -0.00044
F4 -0.00062 0.00031 -0.00102
F5 0.04525 0.04706 0.01412
F6 0.04514 0.05154 -0.00429
F7 0.00013 -0.00059 0.00010
F8 -0.00011 0.00034 0.00033
F9 -0.00262 0.00083 -0.00019
F10 0.00008 -0.00055 -0.00035
F11 -0.00045 -0.00063 -0.00091
F12 -0.00158 0.00221 0.00049
F13 0.00073 0.00080 0.00070
F14 0.00040 -0.00016 -0.00027
F15 0.00013 -0.00027 -0.00034
F16 0.06397 -0.02112 -0.06613
F17 0.02129 0.00340 0.02036
F18 0.00090 -0.00320 -0.00385
F19 -0.00032 0.00138 0.00180
F20 0.02210 -0.04009 0.01663
F21 0.00038 0.00098 -0.00015
F22 -0.00135 -0.00102 0.00159
F23 -0.02552 -0.02052 0.03256
F24 0.00133 0.00105 0.00000
Cr1 0.00081 -0.00009 0.00010
Cr2 0.08050 -0.01350 -0.00073
Cr3 -0.36267 0.00346 0.00009
Cr4 0.00000 -0.00005 0.00076
Pt1 0.00118 -0.00049 -0.00003
Pt2 0.03493 0.02118 -0.01667
Pt3 0.00066 -0.00149 0.00121
Pt4 -0.00368 -0.00265 -0.00030

Cr3 moved by -0.01500 0.00000 0.00000
Be1 0.00083 -0.00337 0.00333
Be2 0.00047 0.00049 0.00046
F1 -0.03937 0.01611 0.03998
F2 -0.03857 0.01246 -0.03857
F3 -0.00022 -0.00013 -0.00073
F4 -0.00077 0.00046 -0.00129
F5 -0.04890 -0.05098 -0.01297
F6 -0.04482 -0.04503 0.01188
F7 0.00000 -0.00074 -0.00013
F8 0.00000 0.00047 0.00010
F9 0.00153 0.00021 0.00029
F10 -0.00056 -0.00061 -0.00135
F11 0.00001 -0.00070 -0.00071
F12 -0.00162 0.00249 0.00049
F13 0.00028 0.00013 -0.00105
F14 0.00064 -0.00079 0.00149
F15 0.00022 -0.00013 -0.00063
F16 -0.03498 0.05175 0.01325
F17 0.02761 0.00554 0.02441
F18 0.00130 -0.00270 -0.00417
F19 -0.00047 0.00115 0.00110
F20 -0.05947 0.02333 -0.05623
F21 0.00051 0.00098 -0.00042
F22 0.00084 -0.00014 -0.00180
F23 -0.01967 -0.01569 0.02616
F24 0.00121 0.00127 -0.00032
Cr1 0.00097 -0.00027 0.00098
Cr2 -0.07882 0.01522 0.00354
Cr3 0.36067 -0.00534 0.00080
Cr4 0.00008 0.00006 0.00173
Pt1 -0.00063 -0.00148 -0.00017
Pt2 -0.03297 -0.00422 -0.01073
Pt3 0.00056 -0.00118 0.00179
Pt4 0.00411 0.00139 -0.00050

Cr3 moved by -0.00006 0.01500 0.00000
Be1 0.00089 -0.00337 0.00279
Be2 0.00038 0.00030 -0.00040
F1 -0.02002 0.03153 0.02988
F2 -0.02039 0.02996 -0.02691
F3 -0.00035 -0.00005 -0.00045
F4 -0.00062 0.00032 -0.00104
F5 0.04007 0.07230 0.02007
F6 0.04372 0.07899 -0.00867
F7 0.00010 -0.00060 0.00010
F8 -0.00010 0.00033 0.00031
F9 -0.00181 -0.00350 -0.00049
F10 0.00017 -0.00053 -0.00025
F11 -0.00012 -0.00066 -0.00077
F12 -0.00144 0.00204 0.00039
F13 0.00036 0.00042 -0.00102
F14 0.00049 -0.00069 0.00129
F15 0.00006 -0.00030 -0.00007
F16 -0.01056 0.07250 0.00274
F17 0.02766 0.00688 0.02575
F18 0.00131 -0.00253 -0.00388
F19 -0.00040 0.00131 0.00156
F20 -0.03904 0.04464 -0.05158
F21 0.00051 0.00101 -0.00033
F22 -0.00268 -0.00544 0.00218
F23 -0.02135 -0.01509 0.02707
F24 0.00118 0.00133 -0.00008
Cr1 0.00077 -0.00001 0.00013
Cr2 0.01450 0.08680 -0.00016
Cr3 0.00532 -0.38255 -0.00275
Cr4 0.00011 0.00006 0.00078
Pt1 -0.00011 -0.00151 -0.00012
Pt2 -0.01800 -0.01471 -0.01600
Pt3 0.00039 -0.00144 0.00135
Pt4 -0.00100 0.00225 -0.00146

Cr3 moved by 0.00006 -0.01500 0.00000
Be1 0.00010 -0.00290 0.00216
Be2 0.00062 0.00181 0.00159
F1 0.01885 -0.02916 -0.02940
F2 0.02176 -0.03023 0.02764
F3 -0.00023 -0.00013 -0.00072
F4 -0.00078 0.00046 -0.00129
F5 -0.04718 -0.07941 -0.01915
F6 -0.04002 -0.06919 0.01638
F7 0.00002 -0.00073 -0.00014
F8 0.00000 0.00047 0.00010
F9 0.00077 0.00455 0.00056
F10 -0.00067 -0.00063 -0.00148
F11 -0.00032 -0.00067 -0.00084
F12 -0.00176 0.00266 0.00059
F13 0.00066 0.00052 0.00067
F14 0.00055 -0.00026 -0.00006
F15 0.00028 -0.00010 -0.00090
F16 0.03875 -0.04033 -0.05382
F17 0.02124 0.00205 0.01903
F18 0.00090 -0.00338 -0.00413
F19 -0.00040 0.00123 0.00134
F20 0.00193 -0.06260 0.01302
F21 0.00038 0.00094 -0.00024
F22 0.00217 0.00430 -0.00252
F23 -0.02382 -0.02112 0.03162
F24 0.00136 0.00099 -0.00025
Cr1 0.00102 -0.00034 0.00096
Cr2 -0.01290 -0.08505 0.00319
Cr3 -0.00604 0.37980 0.00326
Cr4 -0.00003 -0.00004 0.00174
Pt1 0.00067 -0.00045 -0.00009
Pt2 0.01984 0.03168 -0.01120
Pt3 0.00082 -0.00123 0.00167
Pt4 0.00145 -0.00351 0.00068

Cr3 moved by -0.00053 -0.00044 0.01498
Be1 0.00141 -0.00330 0.02606
Be2 0.00015 0.00211 0.02517
F1 -0.04645 0.03191 0.09195
F2 0.04763 -0.02852 0.08824
F3 0.00327 -0.00367 -0.00894
F4 -0.00456 0.00421 -0.00901
F5 -0.01103 -0.01021 0.04713
F6 0.00535 0.00678 0.04919
F7 -0.00358 -0.00452 -0.00753
F8 0.00352 0.00419 -0.00716
F9 0.00094 -0.00254 -0.00509
F10 -0.00850 0.00047 -0.01545
F11 -0.00103 -0.00100 -0.00239
F12 -0.00111 0.00094 -0.00137
F13 0.00115 0.00208 -0.00257
F14 -0.00041 -0.00007 -0.00111
F15 0.00464 0.00504 -0.01641
F16 -0.04039 0.05992 0.07079
F17 0.01929 -0.00053 0.00733
F18 0.00101 -0.00324 -0.01202
F19 -0.00258 -0.00396 -0.01388
F20 0.03047 -0.05565 0.07570
F21 0.00704 0.00122 -0.01324
F22 -0.00138 0.00406 -0.00759
F23 -0.02082 -0.01159 0.01478
F24 0.00136 0.00109 -0.00769
Cr1 0.00221 -0.00121 0.02869
Cr2 -0.00292 -0.00072 -0.04196
Cr3 0.01156 0.00667 -0.44087
Cr4 -0.00006 0.00008 0.03112
Pt1 0.00315 -0.00135 0.00717
Pt2 0.00012 0.00409 0.01842
Pt3 0.00016 -0.00184 0.01697
Pt4 0.00040 -0.00091 0.01556

Cr3 moved by 0.00053 0.00044 -0.01498
Be1 -0.00042 -0.00297 -0.02119
Be2 0.00085 0.00000 -0.02407
F1 0.04263 -0.02701 -0.08934
F2 -0.04356 0.02600 -0.08560
F3 -0.00384 0.00352 0.00781
F4 0.00317 -0.00345 0.00672
F5 0.01049 0.01125 -0.04609
F6 -0.00807 -0.00512 -0.04201
F7 0.00374 0.00320 0.00751
F8 -0.00367 -0.00339 0.00760
F9 -0.00209 0.00352 0.00530
F10 0.00805 -0.00161 0.01382
F11 0.00059 -0.00032 0.00079
F12 -0.00209 0.00376 0.00236
F13 -0.00014 -0.00116 0.00222
F14 0.00144 -0.00088 0.00234
F15 -0.00432 -0.00546 0.01550
F16 0.07231 -0.03106 -0.12539
F17 0.02958 0.00947 0.03746
F18 0.00120 -0.00266 0.00403
F19 0.00180 0.00650 0.01684
F20 -0.07093 0.04103 -0.11733
F21 -0.00621 0.00072 0.01273
F22 0.00096 -0.00512 0.00751
F23 -0.02436 -0.02461 0.04393
F24 0.00118 0.00123 0.00739
Cr1 -0.00043 0.00085 -0.02771
Cr2 0.00453 0.00243 0.04401
Cr3 -0.01299 -0.00961 0.44490
Cr4 0.00015 -0.00008 -0.02871
Pt1 -0.00258 -0.00061 -0.00739
Pt2 0.00193 0.01280 -0.04556
Pt3 0.00106 -0.00083 -0.01399
Pt4 0.00005 -0.00035 -0.01641

Cr4 moved by 0.01500 0.00000 0.00000
Be1 -0.00931 0.00920 0.02378
Be2 0.01390 0.01271 -0.01975
F1 0.00022 0.00063 -0.00066
F2 -0.00008 0.00028 -0.00042
F3 0.04653 -0.04725 0.01077
F4 0.04349 -0.04397 -0.00937
F5 -0.00052 0.00017 0.00055
F6 -0.00109 0.00120 0.00362
F7 0.03968 0.01292 0.03889
F8 0.04083 0.01744 -0.04173
F9 -0.00049 0.00052 -0.00002
F10 -0.00160 -0.00014 0.00059
F11 -0.00034 -0.00098 -0.00169
F12 -0.00137 0.00199 0.00132
F13 0.00053 0.00062 -0.00019
F14 0.00029 -0.00051 0.00051
F15 0.05166 0.02413 -0.04044
F16 0.01366 0.01647 -0.02488
F17 0.02488 0.00530 0.02836
F18 -0.00463 -0.00786 -0.00668
F19 0.06325 0.02785 0.04202
F20 -0.01754 -0.00911 -0.01806
F21 -0.00156 0.00073 -0.00069
F22 -0.00011 -0.00065 0.00016
F23 -0.02219 -0.01710 0.02359
F24 0.00751 -0.00486 0.00183
Cr1 0.08109 0.01504 -0.00114
Cr2 0.00079 0.00081 0.00126
Cr3 -0.00060 -0.00107 0.00036
Cr4 -0.36366 -0.01999 0.00031
Pt1 0.00121 -0.00146 0.00004
Pt2 -0.00145 0.00676 -0.01356
Pt3 -0.00321 0.00065 0.00179
Pt4 0.00026 -0.00048 -0.00049

Cr4 moved by -0.01500 0.00000 0.00000
Be1 0.01035 -0.01548 -0.01882
Be2 -0.01297 -0.01060 0.02098
F1 0.00024 0.00063 -0.00069
F2 -0.00012 0.00030 -0.00045
F3 -0.04451 0.04298 -0.01211
F4 -0.04742 0.04882 0.00665
F5 -0.00053 0.00018 0.00048
F6 -0.00113 0.00114 0.00360
F7 -0.04203 -0.01655 -0.04218
F8 -0.03890 -0.01443 0.03916
F9 -0.00050 0.00053 0.00008
F10 0.00108 -0.00100 -0.00229
F11 -0.00010 -0.00035 0.00008
F12 -0.00182 0.00270 -0.00035
F13 0.00048 0.00031 -0.00015
F14 0.00075 -0.00044 0.00073
F15 -0.05294 -0.02647 0.04294
F16 0.01319 0.01606 -0.02456
F17 0.02404 0.00368 0.01645
F18 0.00682 0.00197 -0.00132
F19 -0.06228 -0.02328 -0.03566
F20 -0.01809 -0.00930 -0.01850
F21 0.00247 0.00121 0.00012
F22 -0.00048 -0.00052 -0.00044
F23 -0.02299 -0.01915 0.03515
F24 -0.00497 0.00718 -0.00217
Cr1 -0.07931 -0.01541 0.00191
Cr2 0.00088 0.00094 0.00137
Cr3 -0.00052 -0.00121 0.00056
Cr4 0.36405 0.02003 0.00235
Pt1 -0.00064 -0.00049 -0.00026
Pt2 0.00332 0.01011 -0.01355
Pt3 0.00441 -0.00332 0.00123
Pt4 0.00018 -0.00079 -0.00034

Cr4 moved by -0.00006 0.01500 0.00000
Be1 0.00025 0.01432 0.02208
Be2 0.00406 0.01752 -0.01663
F1 0.00024 0.00062 -0.00069
F2 -0.00010 0.00030 -0.00046
F3 -0.03622 0.06363 -0.01810
F4 -0.04259 0.07255 0.01173
F5 -0.00052 0.00018 0.00050
F6 -0.00112 0.00116 0.00358
F7 0.02051 0.02931 0.02685
F8 0.02074 0.03180 -0.03108
F9 -0.00066 0.00056 0.00024
F10 0.00227 -0.00544 -0.00283
F11 -0.00019 -0.00088 -0.00146
F12 -0.00145 0.00230 0.00134
F13 0.00035 0.00015 -0.00005
F14 0.00043 -0.00048 0.00060
F15 0.02802 0.03461 -0.02973
F16 0.01364 0.01647 -0.02491
F17 0.02543 0.00496 0.02751
F18 -0.00144 -0.00991 -0.00129
F19 0.03166 0.03972 0.03175
F20 -0.01761 -0.00909 -0.01814
F21 0.00182 -0.00311 0.00025
F22 -0.00058 -0.00052 -0.00053
F23 -0.02252 -0.01729 0.02403
F24 0.00472 -0.00661 -0.00302
Cr1 -0.01288 0.08700 0.00132
Cr2 0.00094 0.00101 0.00135
Cr3 -0.00061 -0.00109 0.00053
Cr4 -0.01851 -0.36963 0.00695
Pt1 0.00065 -0.00149 -0.00017
Pt2 -0.00087 0.00668 -0.01343
Pt3 0.00175 0.00144 0.00231
Pt4 0.00042 -0.00072 -0.00042

Cr4 moved by 0.00006 -0.01500 0.00000
Be1 0.00089 -0.02074 -0.01707
Be2 -0.00309 -0.01528 0.01780
F1 0.00021 0.00065 -0.00066
F2 -0.00008 0.00028 -0.00040
F3 0.04147 -0.07107 0.01676
F4 0.03530 -0.06436 -0.01467
F5 -0.00054 0.00017 0.00057
F6 -0.00108 0.00121 0.00363
F7 -0.02191 -0.03145 -0.02847
F8 -0.01926 -0.02999 0.02968
F9 -0.00038 0.00048 -0.00016
F10 -0.00282 0.00431 0.00118
F11 -0.00026 -0.00045 -0.00015
F12 -0.00174 0.00240 -0.00036
F13 0.00067 0.00078 -0.00029
F14 0.00062 -0.00048 0.00063
F15 -0.02887 -0.03538 0.03052
F16 0.01321 0.01605 -0.02452
F17 0.02350 0.00401 0.01732
F18 0.00358 0.00402 -0.00673
F19 -0.03116 -0.03662 -0.02695
F20 -0.01802 -0.00931 -0.01841
F21 -0.00090 0.00505 -0.00082
F22 0.00001 -0.00066 0.00030
F23 -0.02267 -0.01897 0.03473
F24 -0.00217 0.00893 0.00263
Cr1 0.01472 -0.08738 -0.00066
Cr2 0.00074 0.00074 0.00122
Cr3 -0.00051 -0.00119 0.00037
Cr4 0.01842 0.36919 -0.00356
Pt1 -0.00009 -0.00047 -0.00005
Pt2 0.00274 0.01019 -0.01368
Pt3 -0.00054 -0.00411 0.00065
Pt4 0.00001 -0.00054 -0.00041

Cr4 moved by -0.00053 -0.00044 0.01498
Be1 0.00565 0.00571 0.02742
Be2 -0.00572 -0.00605 0.02581
F1 0.00417 -0.00357 -0.00853
F2 -0.00409 0.00449 -0.00839
F3 -0.01109 0.00725 0.04695
F4 0.01014 -0.00970 0.04521
F5 0.00323 0.00440 -0.00762
F6 -0.00518 -0.00351 -0.00473
F7 0.04215 0.02373 0.08548
F8 -0.04414 -0.02969 0.09333
F9 0.00637 0.00020 -0.01348
F10 -0.00218 -0.00455 -0.00901
F11 -0.00117 -0.00106 -0.00258
F12 -0.00093 0.00066 -0.00205
F13 0.00104 0.00201 -0.00214
F14 -0.00032 -0.00011 -0.00103
F15 -0.06318 -0.04340 0.10584
F16 0.02021 0.01754 -0.03728
F17 0.01904 -0.00049 0.00644
F18 0.00214 -0.00216 -0.00906
F19 0.05474 0.03955 0.09995
F20 -0.02563 -0.00838 -0.03106
F21 0.00227 0.00425 -0.00635
F22 -0.00885 -0.00164 -0.01537
F23 -0.02124 -0.01154 0.01473
F24 0.00299 0.00021 -0.00625
Cr1 -0.00212 -0.00400 -0.04053
Cr2 0.00247 0.00217 0.03027
Cr3 -0.00104 -0.00163 0.03039
Cr4 0.01265 0.01677 -0.46009
Pt1 0.00326 -0.00069 0.00748
Pt2 0.00408 0.00456 0.01235
Pt3 0.00069 -0.00128 0.01813
Pt4 -0.00042 -0.00010 0.01576

Cr4 moved by 0.00053 0.00044 -0.01498
Be1 -0.00446 -0.01180 -0.02249
Be2 0.00657 0.00807 -0.02467
F1 -0.00373 0.00481 0.00716
F2 0.00391 -0.00389 0.00751
F3 0.01005 -0.00677 -0.04810
F4 -0.01107 0.00982 -0.04745
F5 -0.00426 -0.00405 0.00868
F6 0.00296 0.00588 0.01190
F7 -0.04599 -0.02807 -0.08883
F8 0.04882 0.03452 -0.09758
F9 -0.00739 0.00084 0.01350
F10 0.00152 0.00354 0.00716
F11 0.00074 -0.00026 0.00099
F12 -0.00227 0.00403 0.00305
F13 -0.00002 -0.00107 0.00179
F14 0.00136 -0.00084 0.00226
F15 0.05792 0.03868 -0.10040
F16 0.00666 0.01499 -0.01220
F17 0.02988 0.00947 0.03833
F18 0.00003 -0.00371 0.00111
F19 -0.05115 -0.03352 -0.09230
F20 -0.01002 -0.01002 -0.00553
F21 -0.00128 -0.00239 0.00564
F22 0.00823 0.00044 0.01508
F23 -0.02394 -0.02472 0.04398
F24 -0.00042 0.00204 0.00596
Cr1 0.00399 0.00364 0.04212
Cr2 -0.00077 -0.00041 -0.02762
Cr3 -0.00008 -0.00065 -0.02938
Cr4 -0.01226 -0.01707 0.45902
Pt1 -0.00268 -0.00128 -0.00770
Pt2 -0.00220 0.01230 -0.03939
Pt3 0.00050 -0.00140 -0.01509
Pt4 0.00085 -0.00116 -0.01655

Pt1 moved by 0.01500 0.00000 0.00000
Be1 0.00058 -0.00313 0.00467
Be2 0.00044 0.00110 0.00285
F1 0.00059 0.00042 -0.00075
F2 -0.00054 0.00025 -0.00250
F3 0.00006 -0.00038 -0.00104
F4 -0.00073 0.00040 -0.00184
F5 -0.00018 0.00051 0.00012
F6 -0.00113 0.00111 0.00293
F7 -0.00037 -0.00066 -0.00203
F8 0.00026 0.00060 0.00014
F9 -0.00449 -0.00077 -0.00164
F10 0.00198 -0.00098 0.00281
F11 0.11033 0.01581 0.07883
F12 0.00512 -0.01609 -0.00995
F13 0.00729 0.01980 -0.01106
F14 0.10302 -0.01744 0.07293
F15 0.00055 0.00027 -0.00200
F16 0.01400 0.01640 -0.02586
F17 0.02396 0.00402 0.02106
F18 0.00111 -0.00298 -0.00475
F19 -0.00066 0.00073 0.00000
F20 -0.01855 -0.00909 -0.01941
F21 -0.00344 0.00211 -0.00164
F22 0.00170 -0.00002 0.00357
F23 -0.02245 -0.01748 0.02804
F24 0.00127 0.00116 -0.00086
Cr1 -0.00325 0.00053 0.00275
Cr2 -0.00334 0.00016 0.00350
Cr3 0.00034 -0.00153 0.00334
Cr4 0.00096 0.00038 0.00427
Pt1 -0.45691 0.00037 -0.05775
Pt2 0.00116 0.00809 -0.01131
Pt3 0.11927 0.01339 -0.03681
Pt4 0.12205 -0.01706 -0.04062

Pt1 moved by -0.01500 0.00000 0.00000
Be1 0.00041 -0.00313 0.00025
Be2 0.00056 0.00100 -0.00169
F1 -0.00013 0.00087 -0.00062
F2 0.00034 0.00030 0.00166
F3 -0.00063 0.00021 -0.00014
F4 -0.00069 0.00037 -0.00047
F5 -0.00090 -0.00015 0.00095
F6 -0.00106 0.00125 0.00429
F7 0.00049 -0.00069 0.00201
F8 -0.00038 0.00022 0.00028
F9 0.00341 0.00169 0.00150
F10 -0.00233 -0.00005 -0.00457
F11 -0.10215 -0.01700 -0.07292
F12 -0.00829 0.02151 0.01110
F13 -0.00632 -0.01816 0.01055
F14 -0.11066 0.01670 -0.07923
F15 -0.00021 -0.00069 0.00103
F16 0.01285 0.01613 -0.02356
F17 0.02497 0.00496 0.02376
F18 0.00110 -0.00293 -0.00326
F19 -0.00014 0.00181 0.00291
F20 -0.01707 -0.00932 -0.01713
F21 0.00441 -0.00026 0.00129
F22 -0.00241 -0.00102 -0.00376
F23 -0.02273 -0.01877 0.03070
F24 0.00127 0.00116 0.00054
Cr1 0.00509 -0.00088 -0.00171
Cr2 0.00498 0.00158 -0.00092
Cr3 -0.00146 -0.00074 -0.00243
Cr4 -0.00088 -0.00037 -0.00179
Pt1 0.45759 0.00194 0.05756
Pt2 0.00071 0.00879 -0.01582
Pt3 -0.12141 -0.01910 0.04242
Pt4 -0.11828 0.01279 0.03721

Pt1 moved by -0.00006 0.01500 0.00000
Be1 0.00049 -0.00311 0.00241
Be2 0.00050 0.00104 0.00052
F1 0.00041 0.00049 0.00054
F2 -0.00026 0.00055 -0.00056
F3 -0.00041 0.00007 -0.00037
F4 -0.00051 0.00016 -0.00097
F5 -0.00045 0.00032 0.00032
F6 -0.00128 0.00092 0.00347
F7 0.00023 -0.00039 0.00016
F8 -0.00021 0.00024 -0.00091
F9 0.00624 -0.01134 -0.00695
F10 0.00075 -0.00072 0.00073
F11 0.01797 0.03927 0.01731
F12 -0.00782 0.02882 0.02914
F13 0.00723 0.02785 -0.02976
F14 -0.01897 0.03964 -0.01846
F15 0.00021 -0.00016 -0.00050
F16 0.01336 0.01630 -0.02465
F17 0.02448 0.00450 0.02244
F18 0.00111 -0.00296 -0.00398
F19 -0.00038 0.00128 0.00143
F20 -0.01781 -0.00919 -0.01820
F21 -0.00636 -0.01083 0.00705
F22 -0.00146 -0.00062 -0.00205
F23 -0.02259 -0.01814 0.02940
F24 0.00127 0.00116 -0.00014
Cr1 0.00153 0.00136 -0.00006
Cr2 0.00027 0.00252 0.00180
Cr3 -0.00007 -0.00167 0.00006
Cr4 -0.00046 -0.00051 0.00150
Pt1 0.00129 -0.33203 0.00198
Pt2 0.00091 0.00845 -0.01361
Pt3 0.02612 0.10828 -0.04695
Pt4 -0.02533 0.10844 0.04781

Pt1 moved by 0.00006 -0.01500 0.00000
Be1 0.00050 -0.00315 0.00251
Be2 0.00050 0.00107 0.00064
F1 0.00006 0.00078 -0.00188
F2 0.00005 0.00002 -0.00031
F3 -0.00017 -0.00023 -0.00079
F4 -0.00088 0.00062 -0.00135
F5 -0.00062 0.00004 0.00071
F6 -0.00093 0.00141 0.00377
F7 -0.00010 -0.00094 -0.00019
F8 0.00009 0.00055 0.00133
F9 -0.00690 0.01232 0.00666
F10 -0.00117 -0.00040 -0.00246
F11 -0.01848 -0.04054 -0.01877
F12 0.00298 -0.02073 -0.02560
F13 -0.00458 -0.02347 0.02680
F14 0.02007 -0.04052 0.01953
F15 0.00013 -0.00025 -0.00047
F16 0.01350 0.01622 -0.02478
F17 0.02445 0.00448 0.02238
F18 0.00110 -0.00295 -0.00403
F19 -0.00042 0.00126 0.00147
F20 -0.01782 -0.00921 -0.01835
F21 0.00691 0.01271 -0.00723
F22 0.00083 -0.00048 0.00181
F23 -0.02259 -0.01811 0.02934
F24 0.00127 0.00116 -0.00018
Cr1 0.00030 -0.00173 0.00113
Cr2 0.00134 -0.00081 0.00079
Cr3 -0.00105 -0.00061 0.00083
Cr4 0.00053 0.00052 0.00099
Pt1 -0.00070 0.32524 -0.00213
Pt2 0.00096 0.00843 -0.01350
Pt3 -0.02731 -0.11195 0.05151
Pt4 0.02816 -0.11071 -0.05019

Pt1 moved by -0.00053 -0.00044 0.01498
Be1 0.00071 -0.00313 0.00786
Be2 0.00037 0.00119 0.00607
F1 0.00078 0.00016 -0.00296
F2 -0.00085 0.00072 -0.00273
F3 0.00044 -0.00066 -0.00203
F4 -0.00116 0.00067 -0.00276
F5 0.00021 0.00082 -0.00081
F6 -0.00158 0.00076 0.00201
F7 -0.00067 -0.00109 -0.00229
F8 0.00048 0.00083 -0.00196
F9 -0.00856 0.00817 -0.00161
F10 0.00740 0.00218 0.01674
F11 0.07760 0.01308 0.11146
F12 -0.00820 0.02656 0.03822
F13 -0.00587 -0.02326 0.03898
F14 0.07391 -0.01649 0.11057
F15 0.00121 0.00103 -0.00415
F16 0.01494 0.01652 -0.02751
F17 0.02322 0.00334 0.01912
F18 0.00112 -0.00301 -0.00582
F19 -0.00092 0.00003 -0.00212
F20 -0.01954 -0.00900 -0.02112
F21 -0.00727 -0.00601 -0.00221
F22 0.00727 -0.00350 0.01715
F23 -0.02225 -0.01655 0.02612
F24 0.00128 0.00116 -0.00186
Cr1 -0.00013 0.00020 0.00761
Cr2 -0.00007 0.00046 0.00824
Cr3 -0.00054 -0.00112 0.00764
Cr4 0.00017 -0.00005 0.00872
Pt1 -0.04099 0.00925 -0.41792
Pt2 0.00154 0.00758 -0.00809
Pt3 -0.04885 -0.05003 0.04355
Pt4 -0.04520 0.03919 0.03783

Pt1 moved by 0.00053 0.00044 -0.01498
Be1 0.00028 -0.00313 -0.00291
Be2 0.00062 0.00091 -0.00488
F1 -0.00034 0.00110 0.00161
F2 0.00068 -0.00015 0.00188
F3 -0.00103 0.00049 0.00088
F4 -0.00023 0.00011 0.00046
F5 -0.00128 -0.00049 0.00185
F6 -0.00062 0.00160 0.00523
F7 0.00078 -0.00024 0.00225
F8 -0.00058 -0.00005 0.00239
F9 0.00771 -0.00723 0.00157
F10 -0.00783 -0.00341 -0.01800
F11 -0.07236 -0.01384 -0.10994
F12 0.00440 -0.01956 -0.03626
F13 0.00758 0.02681 -0.04061
F14 -0.07860 0.01608 -0.11253
F15 -0.00086 -0.00142 0.00317
F16 0.01191 0.01601 -0.02192
F17 0.02570 0.00564 0.02569
F18 0.00109 -0.00290 -0.00219
F19 0.00012 0.00249 0.00501
F20 -0.01608 -0.00941 -0.01543
F21 0.00794 0.00785 0.00185
F22 -0.00788 0.00228 -0.01785
F23 -0.02293 -0.01970 0.03262
F24 0.00126 0.00116 0.00155
Cr1 0.00192 -0.00058 -0.00661
Cr2 0.00173 0.00126 -0.00564
Cr3 -0.00058 -0.00115 -0.00676
Cr4 -0.00008 0.00007 -0.00623
Pt1 0.04176 -0.01398 0.41792
Pt2 0.00033 0.00930 -0.01904
Pt3 0.04824 0.04581 -0.03974
Pt4 0.04724 -0.04174 -0.03934

Pt2 moved by 0.01500 0.00000 0.00000
Be1 -0.01008 0.00556 -0.01068
Be2 0.00906 0.01433 0.01918
F1 -0.00083 0.00120 -0.00257
F2 -0.00209 0.00223 0.00019
F3 0.00008 -0.00049 -0.00129
F4 -0.00107 0.00073 -0.00192
F5 0.00005 0.00021 -0.00103
F6 -0.00194 -0.00042 0.00278
F7 -0.00014 -0.00090 -0.00077
F8 0.00043 0.00089 -0.00045
F9 0.00016 0.00048 -0.00113
F10 -0.00101 -0.00049 -0.00222
F11 -0.00027 -0.00070 -0.00093
F12 -0.00154 0.00219 0.00031
F13 0.00056 0.00062 -0.00038
F14 0.00047 -0.00045 0.00051
F15 0.00154 0.00102 -0.00775
F16 0.07633 0.06639 -0.06171
F17 0.14410 0.03015 0.09453
F18 -0.00392 -0.00926 -0.00400
F19 0.00072 0.00179 0.00501
F20 0.08354 0.04093 0.04752
F21 0.00105 0.00099 -0.00148
F22 -0.00103 -0.00067 -0.00153
F23 0.06215 0.03077 -0.01762
F24 0.00597 -0.00402 -0.00161
Cr1 0.00119 -0.00015 0.00311
Cr2 -0.00222 0.00272 0.00359
Cr3 0.03344 -0.01996 0.00023
Cr4 -0.00234 -0.00180 0.00423
Pt1 0.00051 -0.00100 0.00050
Pt2 -0.39360 -0.16099 -0.06658
Pt3 0.00054 -0.00134 0.00294
Pt4 0.00024 -0.00056 0.00098

Pt2 moved by -0.01500 0.00000 0.00000
Be1 0.01123 -0.01186 0.01562
Be2 -0.00821 -0.01222 -0.01801
F1 0.00124 0.00012 0.00122
F2 0.00195 -0.00170 -0.00101
F3 -0.00066 0.00032 0.00013
F4 -0.00032 0.00005 -0.00038
F5 -0.00117 0.00010 0.00208
F6 -0.00019 0.00281 0.00444
F7 0.00027 -0.00043 0.00074
F8 -0.00053 -0.00010 0.00088
F9 -0.00118 0.00057 0.00123
F10 0.00055 -0.00067 0.00053
F11 -0.00017 -0.00062 -0.00067
F12 -0.00165 0.00251 0.00067
F13 0.00046 0.00031 0.00004
F14 0.00058 -0.00050 0.00073
F15 -0.00121 -0.00143 0.00682
F16 -0.05151 -0.03676 0.01564
F17 -0.10126 -0.02415 -0.05727
F18 0.00606 0.00338 -0.00406
F19 -0.00153 0.00075 -0.00210
F20 -0.11356 -0.05631 -0.07748
F21 -0.00018 0.00095 0.00095
F22 0.00046 -0.00049 0.00128
F23 -0.10598 -0.06394 0.07297
F24 -0.00343 0.00637 0.00131
Cr1 0.00059 -0.00019 -0.00212
Cr2 0.00389 -0.00097 -0.00096
Cr3 -0.03446 0.01761 0.00076
Cr4 0.00243 0.00182 -0.00179
Pt1 0.00007 -0.00096 -0.00073
Pt2 0.39659 0.17769 0.04027
Pt3 0.00066 -0.00134 0.00008
Pt4 0.00020 -0.00071 -0.00184

Pt2 moved by -0.00006 0.01500 0.00000
Be1 -0.00442 0.01223 -0.01524
Be2 0.00428 0.01301 0.00987
F1 -0.00168 0.00296 0.00081
F2 -0.00151 0.00177 0.00027
F3 -0.00076 0.00040 0.00041
F4 -0.00016 -0.00018 -0.00005
F5 -0.00078 -0.00096 0.00287
F6 -0.00035 0.00253 0.00457
F7 0.00070 -0.00001 0.00098
F8 -0.00045 -0.00001 0.00125
F9 -0.00144 0.00052 0.00174
F10 0.00090 -0.00071 0.00114
F11 -0.00014 -0.00061 -0.00061
F12 -0.00167 0.00257 0.00075
F13 0.00043 0.00024 0.00009
F14 0.00060 -0.00052 0.00081
F15 0.00058 -0.00034 -0.00257
F16 0.05451 0.11007 -0.07628
F17 0.05404 0.03849 0.03986
F18 -0.00078 -0.00777 -0.00286
F19 0.00105 0.00267 0.00823
F20 0.01348 0.04482 -0.00035
F21 -0.00045 0.00094 0.00146
F22 0.00070 -0.00053 0.00185
F23 0.03213 0.05873 -0.02992
F24 0.00486 -0.00486 0.00098
Cr1 0.00074 0.00014 -0.00325
Cr2 0.00136 0.00283 -0.00222
Cr3 0.01202 -0.02418 -0.00413
Cr4 -0.00162 -0.00175 -0.00276
Pt1 -0.00008 -0.00097 -0.00098
Pt2 -0.16703 -0.24955 0.06626
Pt3 0.00068 -0.00132 -0.00053
Pt4 0.00028 -0.00064 -0.00248

Pt2 moved by 0.00006 -0.01500 0.00000
Be1 0.00556 -0.01853 0.02011
Be2 -0.00335 -0.01078 -0.00873
F1 0.00213 -0.00167 -0.00215
F2 0.00132 -0.00123 -0.00113
F3 0.00019 -0.00056 -0.00158
F4 -0.00124 0.00096 -0.00226
F5 -0.00033 0.00126 -0.00182
F6 -0.00182 -0.00017 0.00263
F7 -0.00057 -0.00132 -0.00101
F8 0.00034 0.00081 -0.00082
F9 0.00045 0.00053 -0.00169
F10 -0.00136 -0.00045 -0.00283
F11 -0.00030 -0.00071 -0.00100
F12 -0.00152 0.00213 0.00023
F13 0.00058 0.00069 -0.00043
F14 0.00044 -0.00042 0.00042
F15 -0.00023 -0.00007 0.00159
F16 -0.03101 -0.07943 0.03105
F17 -0.00572 -0.02924 0.00448
F18 0.00291 0.00189 -0.00516
F19 -0.00185 -0.00014 -0.00532
F20 -0.04791 -0.06365 -0.03533
F21 0.00132 0.00101 -0.00200
F22 -0.00130 -0.00062 -0.00213
F23 -0.07412 -0.09279 0.08425
F24 -0.00232 0.00720 -0.00129
Cr1 0.00103 -0.00049 0.00427
Cr2 0.00032 -0.00107 0.00487
Cr3 -0.01313 0.02198 0.00507
Cr4 0.00170 0.00176 0.00523
Pt1 0.00063 -0.00098 0.00078
Pt2 0.16846 0.26609 -0.09351
Pt3 0.00053 -0.00135 0.00358
Pt4 0.00017 -0.00064 0.00162

Pt2 moved by -0.00053 -0.00044 0.01498
Be1 0.00030 -0.01145 0.02590
Be2 0.00187 0.00370 0.01993
F1 0.00237 -0.00199 -0.00650
F2 -0.00192 0.00287 -0.00630
F3 0.00275 -0.00317 -0.00763
F4 -0.00397 0.00367 -0.00779
F5 0.00173 0.00451 -0.00626
F6 -0.00405 -0.00144 0.00096
F7 -0.00305 -0.00396 -0.00640
F8 0.00297 0.00361 -0.00607
F9 0.00505 0.00029 -0.01090
F10 -0.00729 0.00026 -0.01330
F11 -0.00074 -0.00098 -0.00204
F12 -0.00111 0.00092 -0.00116
F13 0.00099 0.00191 -0.00181
F14 -0.00001 -0.00014 -0.00059
F15 0.00323 0.00384 -0.01309
F16 -0.04760 -0.05922 0.09493
F17 0.11175 0.02647 0.13675
F18 -0.00121 -0.00152 -0.00784
F19 -0.00200 -0.00261 -0.01180
F20 0.05863 0.02120 0.08994
F21 0.00600 0.00117 -0.01122
F22 -0.00726 -0.00138 -0.01260
F23 -0.08555 -0.08673 0.14978
F24 -0.00051 0.00273 -0.00517
Cr1 0.00203 -0.00109 0.02440
Cr2 0.00223 0.00213 0.02615
Cr3 -0.00509 -0.00219 0.03250
Cr4 0.00018 0.00024 0.02709
Pt1 0.00253 -0.00102 0.00542
Pt2 -0.03300 0.10132 -0.52223
Pt3 0.00013 -0.00142 0.01444
Pt4 -0.00037 -0.00053 0.01249

Pt2 moved by 0.00053 0.00044 -0.01498
Be1 0.00090 0.00545 -0.02111
Be2 -0.00108 -0.00159 -0.01883
F1 -0.00200 0.00330 0.00517
F2 0.00184 -0.00237 0.00551
F3 -0.00331 0.00302 0.00651
F4 0.00258 -0.00293 0.00550
F5 -0.00287 -0.00418 0.00733
F6 0.00187 0.00400 0.00654
F7 0.00320 0.00263 0.00640
F8 -0.00313 -0.00281 0.00650
F9 -0.00609 0.00074 0.01098
F10 0.00684 -0.00139 0.01168
F11 0.00030 -0.00034 0.00043
F12 -0.00209 0.00378 0.00215
F13 0.00002 -0.00097 0.00149
F14 0.00105 -0.00081 0.00184
F15 -0.00285 -0.00425 0.01218
F16 0.06941 0.08604 -0.13880
F17 -0.06928 -0.01955 -0.09659
F18 0.00351 -0.00449 -0.00036
F19 0.00118 0.00512 0.01476
F20 -0.08855 -0.03764 -0.12223
F21 -0.00517 0.00079 0.01072
F22 0.00669 0.00017 0.01239
F23 0.04532 0.05672 -0.09725
F24 0.00309 -0.00047 0.00485
Cr1 -0.00023 0.00073 -0.02345
Cr2 -0.00058 -0.00037 -0.02354
Cr3 0.00400 -0.00007 -0.03143
Cr4 -0.00008 -0.00024 -0.02470
Pt1 -0.00197 -0.00094 -0.00567
Pt2 0.03562 -0.08512 0.49586
Pt3 0.00108 -0.00125 -0.01149
Pt4 0.00080 -0.00072 -0.01336

Pt3 moved by 0.01500 0.00000 0.00000
Be1 0.00044 -0.00317 0.00205
Be2 0.00058 0.00103 0.00011
F1 0.00002 0.00081 -0.00033
F2 -0.00005 0.00022 -0.00056
F3 -0.00247 0.00181 -0.00200
F4 -0.00220 0.00157 -0.00026
F5 -0.00080 -0.00024 0.00087
F6 -0.00118 0.00100 0.00368
F7 0.00109 -0.00042 0.00235
F8 -0.00087 -0.00037 -0.00123
F9 -0.00982 0.00409 0.01104
F10 0.01766 0.01432 0.02282
F11 0.06032 -0.04431 -0.01215
F12 0.09561 -0.09714 0.01732
F13 -0.00849 -0.01446 0.00503
F14 -0.00717 -0.00268 -0.00109
F15 0.00017 -0.00028 -0.00014
F16 0.01330 0.01624 -0.02450
F17 0.02456 0.00459 0.02268
F18 0.00108 -0.00293 -0.00392
F19 -0.00023 0.00144 0.00175
F20 -0.01769 -0.00921 -0.01806
F21 0.03797 0.03283 -0.01893
F22 -0.01162 0.00155 -0.00284
F23 -0.02262 -0.01826 0.02963
F24 0.00129 0.00117 0.00001
Cr1 0.03818 -0.01892 -0.00441
Cr2 0.00259 0.00464 0.00001
Cr3 -0.00051 -0.00135 0.00003
Cr4 -0.00377 0.00113 0.00129
Pt1 0.12229 0.02823 -0.04487
Pt2 0.00088 0.00851 -0.01400
Pt3 -0.40569 0.09663 -0.01615
Pt4 0.07719 -0.00806 0.04475

Pt3 moved by -0.01500 0.00000 0.00000
Be1 0.00055 -0.00310 0.00293
Be2 0.00042 0.00108 0.00111
F1 0.00045 0.00045 -0.00104
F2 -0.00014 0.00036 -0.00031
F3 0.00188 -0.00195 0.00083
F4 0.00083 -0.00083 -0.00206
F5 -0.00026 0.00059 0.00017
F6 -0.00104 0.00135 0.00352
F7 -0.00092 -0.00091 -0.00242
F8 0.00073 0.00116 0.00162
F9 0.00881 -0.00304 -0.01110
F10 -0.01640 -0.01485 -0.02229
F11 -0.06505 0.04790 0.01063
F12 -0.09732 0.09539 -0.01641
F13 0.00937 0.01535 -0.00536
F14 0.00807 0.00160 0.00242
F15 0.00018 -0.00012 -0.00086
F16 0.01357 0.01628 -0.02496
F17 0.02435 0.00438 0.02210
F18 0.00113 -0.00298 -0.00410
F19 -0.00057 0.00108 0.00112
F20 -0.01796 -0.00920 -0.01852
F21 -0.03901 -0.03225 0.02125
F22 0.01085 -0.00261 0.00229
F23 -0.02256 -0.01798 0.02907
F24 0.00125 0.00115 -0.00035
Cr1 -0.03655 0.01869 0.00567
Cr2 -0.00090 -0.00288 0.00266
Cr3 -0.00061 -0.00093 0.00094
Cr4 0.00386 -0.00112 0.00129
Pt1 -0.11837 -0.02615 0.04226
Pt2 0.00100 0.00836 -0.01307
Pt3 0.40697 -0.10109 0.01869
Pt4 -0.07660 0.00681 -0.04775

Pt3 moved by -0.00006 0.01500 0.00000
Be1 0.00048 -0.00315 0.00234
Be2 0.00049 0.00103 0.00051
F1 0.00034 0.00050 -0.00035
F2 -0.00014 0.00047 -0.00002
F3 -0.00188 0.00172 -0.00030
F4 -0.00218 0.00198 -0.00145
F5 -0.00058 0.00016 0.00030
F6 -0.00157 0.00061 0.00347
F7 0.00034 -0.00034 -0.00297
F8 -0.00004 -0.00038 0.00334
F9 0.00043 0.00132 0.00144
F10 -0.00062 0.03156 0.00745
F11 -0.05511 0.12483 0.02086
F12 -0.10411 0.19472 -0.01492
F13 0.00732 -0.00216 -0.00078
F14 0.00678 0.00630 -0.00668
F15 -0.00002 -0.00033 -0.00043
F16 0.01338 0.01627 -0.02462
F17 0.02449 0.00451 0.02246
F18 0.00111 -0.00295 -0.00398
F19 -0.00055 0.00117 0.00152
F20 -0.01777 -0.00922 -0.01819
F21 0.02178 0.05138 -0.01822
F22 -0.01011 -0.00653 -0.01298
F23 -0.02260 -0.01816 0.02944
F24 0.00127 0.00117 -0.00013
Cr1 0.01192 -0.02256 -0.00599
Cr2 0.00316 0.00348 0.00026
Cr3 -0.00071 -0.00123 -0.00009
Cr4 0.00204 0.00277 0.00145
Pt1 0.01734 0.11024 -0.04484
Pt2 0.00093 0.00845 -0.01366
Pt3 0.09753 -0.52116 0.05739
Pt4 0.00687 0.02355 0.01835

Pt3 moved by 0.00006 -0.01500 0.00000
Be1 0.00050 -0.00311 0.00255
Be2 0.00051 0.00108 0.00062
F1 0.00010 0.00075 -0.00099
F2 -0.00003 0.00010 -0.00084
F3 0.00130 -0.00187 -0.00084
F4 0.00079 -0.00122 -0.00085
F5 -0.00046 0.00018 0.00079
F6 -0.00063 0.00178 0.00375
F7 -0.00017 -0.00094 0.00294
F8 -0.00012 0.00116 -0.00295
F9 -0.00124 -0.00033 -0.00170
F10 0.00104 -0.03238 -0.00820
F11 0.04793 -0.11874 -0.02178
F12 0.11221 -0.20640 0.01611
F13 -0.00616 0.00343 0.00025
F14 -0.00591 -0.00724 0.00748
F15 0.00035 -0.00008 -0.00051
F16 0.01346 0.01625 -0.02479
F17 0.02445 0.00448 0.02238
F18 0.00110 -0.00296 -0.00402
F19 -0.00024 0.00137 0.00142
F20 -0.01785 -0.00919 -0.01834
F21 -0.02208 -0.04989 0.01924
F22 0.00958 0.00536 0.01288
F23 -0.02259 -0.01811 0.02932
F24 0.00128 0.00115 -0.00019
Cr1 -0.01020 0.02236 0.00711
Cr2 -0.00159 -0.00183 0.00233
Cr3 -0.00040 -0.00103 0.00094
Cr4 -0.00195 -0.00279 0.00102
Pt1 -0.01420 -0.10993 0.04310
Pt2 0.00093 0.00843 -0.01349
Pt3 -0.10365 0.52462 -0.05580
Pt4 -0.00607 -0.02447 -0.01896

Pt3 moved by -0.00053 -0.00044 0.01498
Be1 0.00102 -0.00319 0.01531
Be2 0.00021 0.00141 0.01366
F1 0.00213 -0.00146 -0.00495
F2 -0.00208 0.00234 -0.00459
F3 0.00107 -0.00148 -0.00485
F4 -0.00229 0.00231 -0.00521
F5 0.00136 0.00223 -0.00364
F6 -0.00310 -0.00100 -0.00065
F7 -0.00119 -0.00410 -0.00462
F8 0.00120 0.00350 -0.00353
F9 -0.00071 0.00222 -0.00407
F10 0.05106 0.02864 0.10881
F11 -0.00489 0.02059 0.04766
F12 0.00708 -0.00203 0.04858
F13 -0.00361 -0.00021 -0.00773
F14 0.00172 -0.01062 0.01682
F15 0.00255 0.00262 -0.00904
F16 0.01693 0.01691 -0.03118
F17 0.02150 0.00175 0.01459
F18 0.00113 -0.00307 -0.00835
F19 -0.00162 -0.00160 -0.00687
F20 -0.02181 -0.00878 -0.02484
F21 -0.04470 -0.03132 0.06368
F22 -0.00366 0.00474 -0.01217
F23 -0.02179 -0.01437 0.02163
F24 0.00129 0.00116 -0.00422
Cr1 0.00336 -0.00511 0.02357
Cr2 0.00162 0.00089 0.01699
Cr3 -0.00086 -0.00131 0.01600
Cr4 0.00041 0.00071 0.01799
Pt1 -0.04315 -0.05394 0.04148
Pt2 0.00237 0.00639 -0.00053
Pt3 -0.00426 0.06530 -0.45186
Pt4 0.04171 -0.02012 0.12609

Pt3 moved by 0.00053 0.00044 -0.01498
Be1 -0.00002 -0.00307 -0.01030
Be2 0.00078 0.00070 -0.01240
F1 -0.00166 0.00271 0.00357
F2 0.00187 -0.00175 0.00370
F3 -0.00167 0.00134 0.00371
F4 0.00092 -0.00156 0.00290
F5 -0.00242 -0.00187 0.00464
F6 0.00087 0.00333 0.00783
F7 0.00137 0.00275 0.00456
F8 -0.00137 -0.00267 0.00389
F9 -0.00025 -0.00121 0.00416
F10 -0.04712 -0.02720 -0.10492
F11 0.00429 -0.02176 -0.04958
F12 -0.01118 0.00792 -0.04787
F13 0.00469 0.00130 0.00739
F14 -0.00064 0.01014 -0.01612
F15 -0.00219 -0.00300 0.00801
F16 0.00995 0.01561 -0.01831
F17 0.02740 0.00721 0.03017
F18 0.00108 -0.00283 0.00031
F19 0.00082 0.00411 0.00971
F20 -0.01385 -0.00962 -0.01177
F21 0.04189 0.03077 -0.06076
F22 0.00256 -0.00584 0.01144
F23 -0.02338 -0.02186 0.03705
F24 0.00125 0.00115 0.00388
Cr1 -0.00156 0.00468 -0.02254
Cr2 0.00017 0.00097 -0.01423
Cr3 -0.00027 -0.00097 -0.01497
Cr4 -0.00031 -0.00070 -0.01533
Pt1 0.04544 0.05320 -0.04176
Pt2 -0.00049 0.01047 -0.02648
Pt3 0.00787 -0.07167 0.45527
Pt4 -0.04482 0.01920 -0.13484

Pt4 moved by 0.01500 0.00000 0.00000
Be1 0.00047 -0.00313 0.00186
Be2 0.00051 0.00103 -0.00003
F1 -0.00071 0.00149 -0.00207
F2 0.00099 -0.00002 0.00208
F3 -0.00060 0.00035 -0.00019
F4 -0.00075 0.00057 -0.00102
F5 -0.00274 -0.00170 -0.00077
F6 -0.00264 -0.00002 0.00457
F7 0.00012 -0.00058 -0.00010
F8 -0.00027 0.00020 0.00060
F9 0.04128 -0.03386 -0.02266
F10 -0.01146 -0.00259 -0.00331
F11 -0.00784 0.00134 -0.00276
F12 -0.01072 0.01760 0.00566
F13 0.09499 0.09336 0.01708
F14 0.06529 0.04855 -0.01077
F15 0.00005 -0.00034 -0.00009
F16 0.01334 0.01621 -0.02436
F17 0.02460 0.00462 0.02277
F18 0.00111 -0.00295 -0.00380
F19 -0.00036 0.00139 0.00183
F20 -0.01752 -0.00928 -0.01799
F21 -0.00873 -0.00249 0.01109
F22 0.01623 -0.01497 0.02128
F23 -0.02264 -0.01830 0.02973
F24 0.00127 0.00116 0.00003
Cr1 0.00268 -0.00400 -0.00094
Cr2 0.03821 0.01972 -0.00422
Cr3 -0.00446 -0.00238 0.00041
Cr4 0.00008 0.00021 0.00058
Pt1 0.11876 -0.02527 -0.04175
Pt2 0.00094 0.00850 -0.01418
Pt3 0.07742 0.00543 0.04879
Pt4 -0.40689 -0.09987 -0.01740

Pt4 moved by -0.01500 0.00000 0.00000
Be1 0.00052 -0.00314 0.00301
Be2 0.00049 0.00107 0.00114
F1 0.00119 -0.00023 0.00074
F2 -0.00121 0.00059 -0.00290
F3 0.00002 -0.00051 -0.00096
F4 -0.00063 0.00019 -0.00127
F5 0.00169 0.00207 0.00181
F6 0.00041 0.00233 0.00267
F7 0.00002 -0.00075 0.00008
F8 0.00014 0.00059 -0.00016
F9 -0.04025 0.03344 0.01976
F10 0.01117 0.00152 0.00192
F11 0.00754 -0.00280 0.00104
F12 0.00765 -0.01292 -0.00468
F13 -0.09529 -0.09870 -0.01735
F14 -0.05999 -0.04457 0.01193
F15 0.00028 -0.00008 -0.00084
F16 0.01350 0.01631 -0.02504
F17 0.02434 0.00437 0.02207
F18 0.00110 -0.00296 -0.00420
F19 -0.00043 0.00116 0.00111
F20 -0.01809 -0.00913 -0.01854
F21 0.00962 0.00444 -0.01151
F22 -0.01852 0.01445 -0.02375
F23 -0.02255 -0.01797 0.02903
F24 0.00127 0.00116 -0.00034
Cr1 -0.00092 0.00366 0.00191
Cr2 -0.03638 -0.01786 0.00660
Cr3 0.00333 0.00011 0.00039
Cr4 0.00000 -0.00020 0.00184
Pt1 -0.12156 0.02730 0.04393
Pt2 0.00092 0.00838 -0.01300
Pt3 -0.07635 -0.00812 -0.04361
Pt4 0.40698 0.09677 0.01713

Pt4 moved by -0.00006 0.01500 0.00000
Be1 0.00049 -0.00312 0.00257
Be2 0.00049 0.00104 0.00069
F1 0.00018 -0.00016 -0.00390
F2 -0.00042 0.00069 0.00258
F3 -0.00022 -0.00008 -0.00033
F4 -0.00022 -0.00021 -0.00102
F5 0.00105 0.00198 0.00022
F6 0.00038 0.00278 0.00387
F7 0.00013 -0.00050 -0.00043
F8 -0.00019 0.00029 -0.00011
F9 -0.02323 0.05197 0.01850
F10 0.00990 -0.00649 0.01227
F11 -0.00652 0.00606 0.00655
F12 -0.00816 -0.00061 0.00094
F13 0.10146 0.19378 0.01570
F14 0.05545 0.12644 -0.02071
F15 0.00021 -0.00016 -0.00060
F16 0.01361 0.01614 -0.02473
F17 0.02444 0.00447 0.02235
F18 0.00111 -0.00296 -0.00403
F19 -0.00042 0.00122 0.00134
F20 -0.01768 -0.00930 -0.01834
F21 -0.00034 0.00179 -0.00181
F22 -0.00026 0.03181 -0.00885
F23 -0.02259 -0.01810 0.02931
F24 0.00127 0.00116 -0.00019
Cr1 -0.00152 0.00250 0.00158
Cr2 -0.01025 -0.02177 0.00809
Cr3 -0.00257 0.00173 0.00018
Cr4 0.00019 -0.00008 0.00180
Pt1 -0.01639 0.10979 0.04406
Pt2 0.00101 0.00843 -0.01344
Pt3 -0.00731 0.02278 -0.01802
Pt4 -0.09309 -0.52330 -0.05609

Pt4 moved by 0.00006 -0.01500 0.00000
Be1 0.00050 -0.00315 0.00239
Be2 0.00051 0.00106 0.00051
F1 0.00033 0.00141 0.00258
F2 0.00018 -0.00007 -0.00344
F3 -0.00036 -0.00008 -0.00085
F4 -0.00118 0.00100 -0.00130
F5 -0.00212 -0.00162 0.00080
F6 -0.00259 -0.00045 0.00334
F7 -0.00001 -0.00085 0.00039
F8 0.00008 0.00051 0.00053
F9 0.02346 -0.05141 -0.02004
F10 -0.01044 0.00535 -0.01411
F11 0.00626 -0.00738 -0.00772
F12 0.00481 0.00566 0.00023
F13 -0.11162 -0.20941 -0.01627
F14 -0.04768 -0.11993 0.02128
F15 0.00013 -0.00024 -0.00038
F16 0.01325 0.01638 -0.02472
F17 0.02448 0.00450 0.02245
F18 0.00110 -0.00295 -0.00399
F19 -0.00038 0.00131 0.00155
F20 -0.01795 -0.00910 -0.01823
F21 0.00100 0.00011 0.00159
F22 -0.00123 -0.03261 0.00760
F23 -0.02259 -0.01814 0.02941
F24 0.00127 0.00116 -0.00014
Cr1 0.00340 -0.00296 -0.00054
Cr2 0.01197 0.02366 -0.00554
Cr3 0.00144 -0.00404 0.00073
Cr4 -0.00011 0.00010 0.00073
Pt1 0.01437 -0.10947 -0.04276
Pt2 0.00086 0.00843 -0.01364
Pt3 0.00814 -0.02512 0.02081
Pt4 0.10073 0.52830 0.05672

Pt4 moved by -0.00053 -0.00044 0.01498
Be1 0.00101 -0.00319 0.01517
Be2 0.00023 0.00142 0.01350
F1 0.00158 -0.00259 -0.00418
F2 -0.00142 0.00382 -0.00520
F3 0.00157 -0.00190 -0.00500
F4 -0.00266 0.00222 -0.00534
F5 0.00077 0.00166 -0.00344
F6 -0.00284 -0.00121 -0.00050
F7 -0.00182 -0.00263 -0.00407
F8 0.00174 0.00236 -0.00394
F9 -0.04242 0.02794 0.06119
F10 -0.00369 -0.00544 -0.01314
F11 0.00121 0.00975 0.01578
F12 -0.00524 0.00301 -0.00712
F13 0.00415 -0.00538 0.04722
F14 -0.00672 -0.02858 0.05046
F15 0.00255 0.00260 -0.00892
F16 0.01686 0.01695 -0.03115
F17 0.02154 0.00178 0.01468
F18 0.00112 -0.00307 -0.00831
F19 -0.00157 -0.00153 -0.00675
F20 -0.02183 -0.00875 -0.02479
F21 0.00019 -0.00086 -0.00429
F22 0.04651 -0.02939 0.10446
F23 -0.02180 -0.01441 0.02171
F24 0.00129 0.00116 -0.00418
Cr1 0.00161 -0.00017 0.01622
Cr2 0.00415 0.00742 0.02367
Cr3 -0.00027 -0.00223 0.01634
Cr4 -0.00005 -0.00001 0.01733
Pt1 -0.04308 0.04599 0.03873
Pt2 0.00234 0.00641 -0.00066
Pt3 0.04609 0.01669 0.13706
Pt4 -0.00108 -0.03987 -0.45257

Pt4 moved by 0.00053 0.00044 -0.01498
Be1 -0.00002 -0.00307 -0.01035
Be2 0.00077 0.00069 -0.01244
F1 -0.00110 0.00388 0.00289
F2 0.00120 -0.00326 0.00438
F3 -0.00215 0.00173 0.00388
F4 0.00129 -0.00146 0.00307
F5 -0.00179 -0.00130 0.00447
F6 0.00060 0.00355 0.00773
F7 0.00196 0.00131 0.00407
F8 -0.00186 -0.00157 0.00439
F9 0.04489 -0.02921 -0.06435
F10 0.00375 0.00434 0.01192
F11 -0.00167 -0.01064 -0.01692
F12 0.00200 0.00180 0.00808
F13 -0.00221 0.00756 -0.04745
F14 0.00802 0.02790 -0.04886
F15 -0.00223 -0.00303 0.00803
F16 0.00996 0.01557 -0.01823
F17 0.02741 0.00721 0.03019
F18 0.00109 -0.00284 0.00034
F19 0.00077 0.00408 0.00973
F20 -0.01377 -0.00967 -0.01171
F21 0.00064 0.00277 0.00372
F22 -0.05164 0.03088 -0.11055
F23 -0.02338 -0.02187 0.03708
F24 0.00125 0.00116 0.00389
Cr1 0.00007 -0.00006 -0.01533
Cr2 -0.00248 -0.00579 -0.02109
Cr3 -0.00086 -0.00003 -0.01561
Cr4 0.00013 0.00000 -0.01498
Pt1 0.04218 -0.04698 -0.03905
Pt2 -0.00048 0.01049 -0.02657
Pt3 -0.04137 -0.01902 -0.12613
Pt4 -0.00095 0.03485 0.45179
```

### The modes' shifts

Each relaxed mode's eigenvector was applied to the two cells' dynamical matrices, which gives its frequency in each to first order and keeps the modes paired. The bulk modulus from the two cells is 1.5322/0.02400 = 63.8 GPa. For the highest mode the slope is (924.61 − 912.45)/1.5322 = 7.93 cm⁻¹ per GPa, and its Grüneisen parameter, the modulus times the slope over the frequency, is 63.8 × 7.93/919.0 = 0.55. An error bar is half the difference between the slopes from squeezing and from stretching, so it holds both the noise and the curvature.

| cm⁻¹ | Symmetry | Squeezed | Stretched | Slope (cm⁻¹ per GPa) | Grüneisen parameter | Kinetic energy and motion |
| --- | --- | --- | --- | --- | --- | --- |
| 33.39 | A | 35.72 | 33.84 | 1.23 ± 1.85 | 2.35 | F 50%, Pt 27%, Cr 18% |
| 42.19 | A | 42.86 | 42.01 | 0.56 ± 0.33 | 0.84 | Pt 57%, F 28% |
| 48.08 | A | 48.99 | 47.71 | 0.83 ± 0.38 | 1.11 | Pt 47%, F 35%, Cr 18% |
| 62.05 | A | 62.87 | 61.55 | 0.86 ± 0.23 | 0.89 | F 49%, Cr 28%, Pt 20% |
| 72.92 | A | 73.86 | 72.10 | 1.15 ± 0.11 | 1.00 | Pt 65%, F 28% |
| 74.81 | A | 75.40 | 75.23 | 0.11 ± 0.67 | 0.10 | F 50%, Cr 26%, Pt 23% |
| 86.91 | A | 88.77 | 86.51 | 1.48 ± 0.99 | 1.09 | F 55%, Pt 24%, Cr 20% |
| 99.61 | A | 100.29 | 99.19 | 0.72 ± 0.18 | 0.46 | F 58%, Cr 25%, Pt 16% |
| 102.35 | A | 102.61 | 102.16 | 0.30 ± 0.07 | 0.18 | Pt 54%, F 43% |
| 109.75 | A | 112.16 | 108.51 | 2.38 ± 0.83 | 1.39 | F 69%, Pt 17% |
| 111.88 | A | 113.52 | 111.00 | 1.65 ± 0.53 | 0.94 | F 76%, Pt 17% |
| 128.38 | A | 129.86 | 127.75 | 1.38 ± 0.59 | 0.69 | F 85% |
| 129.48 | A | 130.91 | 128.74 | 1.41 ± 0.49 | 0.70 | F 70%, Pt 20% |
| 133.42 | A | 134.99 | 132.44 | 1.66 ± 0.43 | 0.80 | F 67%, Pt 24% |
| 138.90 | A | 139.70 | 138.76 | 0.61 ± 0.45 | 0.28 | F 84% |
| 144.46 | A | 145.53 | 143.90 | 1.07 ± 0.36 | 0.47 | F 80% |
| 149.70 | A | 151.66 | 148.36 | 2.15 ± 0.47 | 0.92 | F 64%, Pt 24% |
| 156.21 | A | 156.79 | 156.47 | 0.21 ± 0.56 | 0.09 | F 70%, Pt 25% |
| 161.44 | A | 163.49 | 160.40 | 2.02 ± 0.71 | 0.80 | F 75%, Pt 19% |
| 163.49 | A | 165.85 | 162.21 | 2.38 ± 0.76 | 0.93 | F 73%, Pt 23% |
| 169.55 | A | 171.07 | 168.70 | 1.55 ± 0.48 | 0.58 | F 53%, Pt 39% |
| 177.09 | A | 178.77 | 175.84 | 1.91 ± 0.32 | 0.69 | F 77%, Pt 20% |
| 179.43 | A | 180.63 | 178.44 | 1.43 ± 0.18 | 0.51 | F 72%, Pt 24% |
| 185.05 | A | 186.84 | 183.52 | 2.17 ± 0.23 | 0.75 | F 53%, Pt 42% |
| 191.28 | A | 193.95 | 189.02 | 3.21 ± 0.35 | 1.07 | F 64%, Pt 29% |
| 197.38 | A | 198.75 | 196.38 | 1.55 ± 0.28 | 0.50 | F 71%, Pt 21% |
| 205.86 | A | 208.02 | 203.92 | 2.68 ± 0.22 | 0.83 | F 70%, Pt 26% |
| 208.27 | A | 210.06 | 206.58 | 2.27 ± 0.12 | 0.70 | Pt 54%, F 44% |
| 218.07 | A | 220.09 | 216.25 | 2.51 ± 0.20 | 0.73 | F 77% |
| 222.89 | A | 224.30 | 221.65 | 1.73 ± 0.16 | 0.50 | F 80% |
| 229.18 | A | 230.00 | 228.51 | 0.97 ± 0.13 | 0.27 | F 69%, Cr 19% |
| 231.59 | A | 232.59 | 230.69 | 1.24 ± 0.11 | 0.34 | F 73%, Pt 15% |
| 234.32 | A | 234.98 | 233.89 | 0.71 ± 0.17 | 0.19 | F 73%, Cr 18% |
| 239.28 | A | 239.76 | 238.90 | 0.56 ± 0.09 | 0.15 | F 67%, Cr 23% |
| 243.93 | A | 245.32 | 243.14 | 1.42 ± 0.43 | 0.37 | F 87% |
| 244.67 | A | 246.32 | 243.25 | 2.00 ± 0.21 | 0.52 | F 80% |
| 246.16 | A | 247.97 | 244.78 | 2.08 ± 0.34 | 0.54 | F 85% |
| 248.51 | A | 249.20 | 247.90 | 0.85 ± 0.07 | 0.22 | F 81% |
| 250.72 | A | 251.46 | 250.12 | 0.87 ± 0.12 | 0.22 | F 74%, Cr 17% |
| 254.07 | A | 255.02 | 253.24 | 1.16 ± 0.11 | 0.29 | F 82% |
| 260.20 | A | 261.16 | 259.62 | 1.01 ± 0.28 | 0.25 | F 80% |
| 265.88 | A | 266.70 | 265.16 | 1.00 ± 0.09 | 0.24 | F 78%, Cr 17% |
| 268.61 | A | 268.87 | 268.43 | 0.29 ± 0.07 | 0.07 | F 90% |
| 271.27 | A | 272.58 | 270.30 | 1.49 ± 0.27 | 0.35 | F 79%, Cr 18% |
| 275.67 | A | 276.43 | 274.89 | 1.01 ± 0.01 | 0.23 | F 84% |
| 282.17 | A | 283.53 | 280.96 | 1.67 ± 0.14 | 0.38 | F 76%, Cr 21% |
| 290.82 | A | 294.49 | 287.24 | 4.73 ± 0.18 | 1.04 | F 79%, Pt 18% |
| 294.66 | A | 297.60 | 291.82 | 3.77 ± 0.16 | 0.82 | F 86% |
| 300.97 | A | 302.61 | 299.50 | 2.03 ± 0.16 | 0.43 | F 95% |
| 306.37 | A | 307.77 | 305.03 | 1.79 ± 0.09 | 0.37 | F 97% |
| 314.08 | A | 316.15 | 312.03 | 2.69 ± 0.09 | 0.55 | F 90% |
| 323.11 | A | 325.18 | 321.00 | 2.73 ± 0.04 | 0.54 | F 95% |
| 332.45 | A | 335.00 | 329.81 | 3.39 ± 0.02 | 0.65 | F 94% |
| 337.51 | A | 340.02 | 335.00 | 3.28 ± 0.09 | 0.62 | F 92% |
| 342.53 | A | 345.94 | 339.25 | 4.37 ± 0.20 | 0.81 | F 90% |
| 346.22 | A | 348.98 | 343.43 | 3.62 ± 0.08 | 0.67 | F 92% |
| 351.03 | A | 354.52 | 347.57 | 4.54 ± 0.13 | 0.83 | F 83% |
| 358.04 | A | 361.44 | 354.67 | 4.42 ± 0.13 | 0.79 | F 91% |
| 368.12 | A | 371.21 | 364.97 | 4.07 ± 0.06 | 0.71 | F 78%, Cr 20% |
| 370.55 | A | 372.95 | 367.97 | 3.25 ± 0.04 | 0.56 | F 74%, Cr 22% |
| 391.27 | A | 396.76 | 385.59 | 7.29 ± 0.06 | 1.19 | F 80%, Cr 17% |
| 394.04 | A | 398.29 | 389.82 | 5.53 ± 0.15 | 0.90 | F 69%, Cr 29% |
| 400.07 | A | 402.95 | 397.03 | 3.86 ± 0.02 | 0.62 | F 69%, Cr 21% |
| 407.87 | A | 411.18 | 404.67 | 4.25 ± 0.18 | 0.66 | F 77% |
| 413.62 | A | 417.56 | 409.45 | 5.29 ± 0.02 | 0.82 | F 55%, Cr 42% |
| 418.39 | A | 422.27 | 414.42 | 5.13 ± 0.08 | 0.78 | F 78%, Cr 17% |
| 433.76 | A | 435.93 | 430.89 | 3.28 ± 0.38 | 0.48 | F 63%, Cr 34% |
| 452.68 | A | 458.34 | 445.76 | 8.21 ± 0.63 | 1.16 | F 64%, Cr 32% |
| 465.47 | A | 470.15 | 460.25 | 6.46 ± 0.20 | 0.89 | F 69%, Cr 25% |
| 476.75 | A | 482.20 | 471.18 | 7.19 ± 0.11 | 0.96 | F 77%, Cr 20% |
| 478.56 | A | 481.94 | 475.21 | 4.39 ± 0.13 | 0.59 | F 93% |
| 492.96 | A | 497.08 | 487.85 | 6.02 ± 0.50 | 0.78 | F 75%, Cr 18% |
| 493.54 | A | 496.55 | 489.68 | 4.49 ± 0.45 | 0.58 | F 72%, Cr 17% |
| 501.87 | A | 505.85 | 496.02 | 6.42 ± 1.07 | 0.82 | F 69%, Cr 22% |
| 505.33 | A | 509.86 | 500.71 | 5.97 ± 0.08 | 0.75 | F 85% |
| 507.93 | A | 514.16 | 501.32 | 8.38 ± 0.06 | 1.05 | F 79%, Cr 18% |
| 508.23 | A | 514.79 | 501.45 | 8.71 ± 0.08 | 1.09 | F 83%, Cr 17% |
| 512.73 | A | 519.00 | 506.16 | 8.38 ± 0.01 | 1.04 | F 84% |
| 517.27 | A | 524.45 | 509.93 | 9.48 ± 0.12 | 1.17 | F 77%, Cr 23% |
| 519.13 | A | 524.84 | 512.92 | 7.78 ± 0.15 | 0.96 | F 71%, Cr 27% |
| 521.76 | A | 527.92 | 515.44 | 8.15 ± 0.09 | 1.00 | F 78%, Cr 22% |
| 532.09 | A | 536.95 | 527.17 | 6.38 ± 0.12 | 0.77 | F 95% |
| 537.66 | A | 539.54 | 533.14 | 4.17 ± 1.63 | 0.50 | F 75%, Cr 19% |
| 542.26 | A | 541.14 | 539.48 | 1.08 ± 2.53 | 0.13 | F 82% |
| 552.03 | A | 556.81 | 545.82 | 7.17 ± 0.77 | 0.83 | F 69%, Cr 22% |
| 603.43 | A | 608.97 | 597.72 | 7.34 ± 0.07 | 0.78 | F 94% |
| 604.23 | A | 605.93 | 600.53 | 3.52 ± 1.22 | 0.37 | F 80% |
| 606.64 | A | 612.33 | 600.78 | 7.54 ± 0.08 | 0.79 | F 94% |
| 609.69 | A | 614.39 | 604.95 | 6.16 ± 0.13 | 0.65 | F 89% |
| 618.94 | A | 623.18 | 613.75 | 6.15 ± 0.48 | 0.63 | F 87% |
| 628.07 | A | 631.49 | 622.92 | 5.59 ± 1.00 | 0.57 | F 91% |
| 657.48 | A | 660.56 | 652.97 | 4.96 ± 0.83 | 0.48 | F 85% |
| 663.30 | A | 667.34 | 658.43 | 5.81 ± 0.41 | 0.56 | F 72%, Cr 24% |
| 772.67 | A | 777.18 | 767.30 | 6.45 ± 0.42 | 0.53 | Be 68%, F 32%; stretches Be–F |
| 781.38 | A | 785.27 | 776.89 | 5.47 ± 0.26 | 0.45 | Be 66%, F 34%; stretches Be–F |
| 795.15 | A | 798.00 | 791.68 | 4.13 ± 0.31 | 0.33 | Be 67%, F 33%; stretches Be–F |
| 842.45 | A | 845.25 | 839.17 | 3.97 ± 0.23 | 0.30 | Be 86%; stretches Be–F |
| 852.19 | A | 854.94 | 848.70 | 4.07 ± 0.39 | 0.30 | Be 78%, F 22%; stretches Be–F |
| 919.03 | A | 924.61 | 912.45 | 7.93 ± 0.47 | 0.55 | Be 73%, F 26%; stretches Be–F |

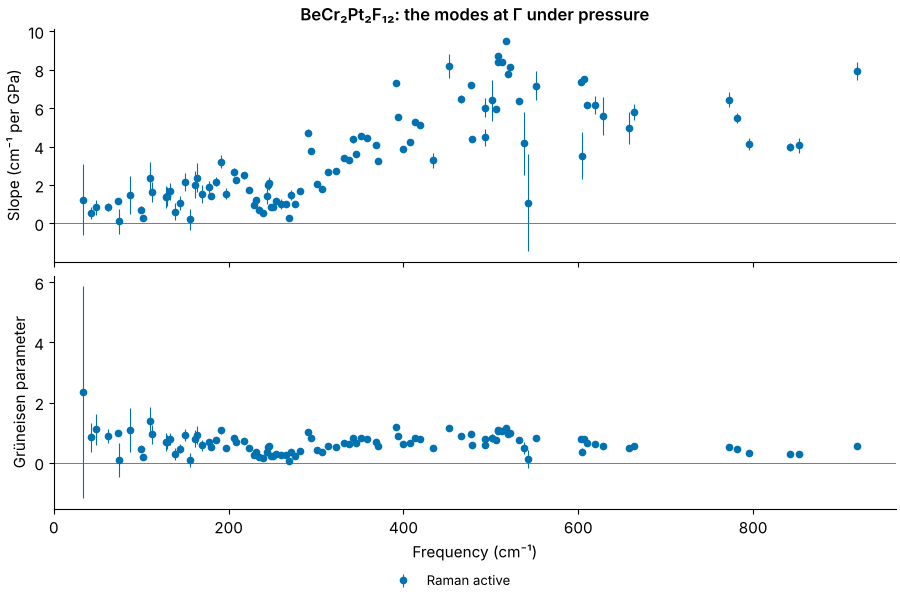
The slope with pressure (top) and the Grüneisen parameter (bottom) of each mode at Γ of polymorph S10 of BeCr2Pt2F12. An error bar is half the difference between the slopes from squeezing and from stretching.

The error bars are numerical, and rounded up. They leave out the functional's own error, which is usually the larger, and all effects of temperature.

```
Our DFT code, r²SCAN+rVV10+U with spin, the forces in the squeezed cell: 34 atoms (P1 at rest), 7×6×2 k-points, 500 eV, 23 s (median of 205 runs) on one NVIDIA GB200 GPU
Our DFT code, r²SCAN+rVV10+U with spin, the forces in the stretched cell: 34 atoms (P1 at rest), 7×6×2 k-points, 500 eV, 23 s (median of 212 runs) on one NVIDIA GB200 GPU
```

## The linear electro-optic effect: polymorph S10 of BeCr2Pt2F12

The modes are from r²SCAN+rVV10 with a Hubbard U of 3.2 eV on Cr and 3.31 eV on Pt, and the response to a field from HSE06, in our DFT code. The log of the vibrations tells of the spins and the U.

A field changes the inverse of ε∞ by r times the field, which is the linear electro-optic effect. In a field too fast for the crystal to change its shape, r has two parts. The electrons' is −4d/n⁴ along a principal axis, from the second-harmonic tensor d that was calculated for the second harmonics, in HSE06. In pm/V, with the light's pairs xx, yy, zz, yz, xz and xy as rows and the field along x, y and z as columns, it is:

```
 0.029   0.204   0.316
-0.001   0.718   0.067
 0.014   0.357   0.748
-0.225   0.073   0.340
 0.408  -0.182   0.013
 0.250  -0.001  -0.174
```

The ions' part comes from modes that both carry a dipole p and have a Raman tensor R. A field E moves the mode by p·E/ω², which changes ε∞ by 4πR/V times that. The dipoles and tensors are those calculated for the infrared and Raman spectra. The tensors are from frozen modes in HSE06, in version 0.2.0. Each mode gives the following to r₂₂, the largest entry of the whole, and to its own largest entry, in pm/V:

| cm⁻¹ | Symmetry | Size of p (e/√amu) | Size of R (Å²/√amu) | To r₂₂ | Its largest |
| --- | --- | --- | --- | --- | --- |
| 33.4 | A | 0.0295 | 0.178 | 0.0066 | 0.1864 |
| 42.2 | A | 0.0282 | 0.156 | -0.0366 | 0.0996 |
| 48.1 | A | 0.0481 | 0.213 | 0.0000 | 0.1705 |
| 62.1 | A | 0.0696 | 0.264 | 0.0046 | 0.1840 |
| 72.9 | A | 0.0546 | 0.130 | -0.0007 | 0.0761 |
| 74.8 | A | 0.0530 | 0.238 | -0.0153 | 0.1017 |
| 86.9 | A | 0.1062 | 0.391 | 0.0000 | 0.2816 |
| 99.6 | A | 0.0649 | 0.608 | -0.0046 | 0.2169 |
| 102.3 | A | 0.1121 | 0.211 | 0.0016 | 0.0878 |
| 109.8 | A | 0.0361 | 0.341 | -0.0078 | 0.0518 |
| 111.9 | A | 0.0428 | 0.317 | -0.0100 | 0.0466 |
| 128.4 | A | 0.1053 | 0.233 | 0.0011 | 0.0498 |
| 129.5 | A | 0.0866 | 0.410 | -0.0063 | 0.0648 |
| 133.4 | A | 0.0620 | 0.432 | 0.0050 | 0.0410 |
| 138.9 | A | 0.0990 | 0.229 | -0.0011 | 0.0388 |
| 144.5 | A | 0.0438 | 0.227 | 0.0104 | 0.0193 |
| 149.7 | A | 0.0623 | 0.238 | -0.0019 | 0.0265 |
| 156.2 | A | 0.0869 | 0.712 | -0.0455 | 0.1360 |
| 161.4 | A | 0.0349 | 0.534 | 0.0233 | 0.0233 |
| 163.5 | A | 0.0765 | 0.241 | -0.0044 | 0.0299 |
| 169.6 | A | 0.0818 | 0.743 | -0.0150 | 0.0658 |
| 177.1 | A | 0.1153 | 1.210 | -0.0628 | 0.1403 |
| 179.4 | A | 0.1375 | 1.683 | -0.2198 | 0.3664 |
| 185.0 | A | 0.1546 | 2.044 | -0.5305 | 0.5305 |
| 191.3 | A | 0.0706 | 1.335 | 0.0233 | 0.1094 |
| 197.4 | A | 0.0577 | 1.282 | -0.0783 | 0.0783 |
| 205.9 | A | 0.0581 | 1.461 | 0.0103 | 0.1068 |
| 208.3 | A | 0.0967 | 1.338 | -0.0034 | 0.1309 |
| 218.1 | A | 0.1200 | 1.158 | 0.0135 | 0.1223 |
| 222.9 | A | 0.2760 | 0.713 | 0.0067 | 0.1293 |
| 229.2 | A | 0.1630 | 0.964 | -0.0256 | 0.0715 |
| 231.6 | A | 0.1688 | 0.889 | -0.0861 | 0.1085 |
| 234.3 | A | 0.2197 | 0.800 | -0.1365 | 0.1365 |
| 239.3 | A | 0.1039 | 1.080 | -0.0234 | 0.0741 |
| 243.9 | A | 0.0982 | 0.383 | -0.0054 | 0.0334 |
| 244.7 | A | 0.2351 | 0.553 | -0.0539 | 0.0779 |
| 246.2 | A | 0.1510 | 0.462 | 0.0092 | 0.0378 |
| 248.5 | A | 0.1427 | 0.339 | 0.0103 | 0.0314 |
| 250.7 | A | 0.0211 | 0.496 | -0.0009 | 0.0063 |
| 254.1 | A | 0.2096 | 0.471 | 0.0022 | 0.0684 |
| 260.2 | A | 0.1852 | 0.511 | 0.0175 | 0.0476 |
| 265.9 | A | 0.2268 | 1.053 | 0.0805 | 0.1193 |
| 268.6 | A | 0.1102 | 0.727 | 0.0458 | 0.0458 |
| 271.3 | A | 0.1285 | 0.985 | -0.0299 | 0.0640 |
| 275.7 | A | 0.1861 | 0.414 | -0.0056 | 0.0386 |
| 282.2 | A | 0.2318 | 0.548 | -0.0075 | 0.0609 |
| 290.8 | A | 0.1857 | 1.842 | -0.0038 | 0.1720 |
| 294.7 | A | 0.2568 | 1.870 | -0.3829 | 0.3829 |
| 301.0 | A | 0.1379 | 0.404 | -0.0048 | 0.0206 |
| 306.4 | A | 0.1274 | 0.370 | 0.0015 | 0.0114 |
| 314.1 | A | 0.0707 | 0.357 | -0.0006 | 0.0073 |
| 323.1 | A | 0.3996 | 0.486 | 0.0007 | 0.0721 |
| 332.5 | A | 0.2045 | 0.604 | 0.0115 | 0.0522 |
| 337.5 | A | 0.2334 | 0.684 | -0.0054 | 0.0679 |
| 342.5 | A | 0.3526 | 1.011 | -0.0029 | 0.1750 |
| 346.2 | A | 0.3803 | 0.445 | -0.0043 | 0.0726 |
| 351.0 | A | 0.3315 | 0.779 | -0.0314 | 0.0789 |
| 358.0 | A | 0.1618 | 1.281 | 0.0497 | 0.1006 |
| 368.1 | A | 0.2944 | 0.528 | 0.0116 | 0.0586 |
| 370.5 | A | 0.2954 | 0.473 | 0.0039 | 0.0563 |
| 391.3 | A | 0.4585 | 1.136 | -0.0757 | 0.1505 |
| 394.0 | A | 0.5410 | 0.306 | -0.0005 | 0.0336 |
| 400.1 | A | 0.4788 | 0.325 | -0.0001 | 0.0494 |
| 407.9 | A | 0.2267 | 0.792 | -0.0063 | 0.0463 |
| 413.6 | A | 0.2128 | 0.808 | -0.0221 | 0.0347 |
| 418.4 | A | 0.0919 | 0.757 | -0.0064 | 0.0140 |
| 433.8 | A | 0.0589 | 0.613 | 0.0006 | 0.0038 |
| 452.7 | A | 0.7582 | 0.801 | 0.0066 | 0.1056 |
| 465.5 | A | 0.6782 | 0.862 | 0.0006 | 0.0850 |
| 476.7 | A | 0.4979 | 0.961 | 0.0286 | 0.1160 |
| 478.6 | A | 0.1783 | 3.503 | 0.1792 | 0.1792 |
| 493.0 | A | 0.4821 | 1.712 | -0.0647 | 0.1196 |
| 493.5 | A | 0.0601 | 0.931 | -0.0039 | 0.0075 |
| 501.9 | A | 0.4395 | 0.638 | -0.0006 | 0.0452 |
| 505.3 | A | 0.5833 | 1.100 | -0.0001 | 0.1014 |
| 507.9 | A | 0.5890 | 0.504 | 0.0184 | 0.0512 |
| 508.2 | A | 0.4966 | 0.364 | 0.0144 | 0.0293 |
| 512.7 | A | 0.6297 | 0.429 | -0.0038 | 0.0331 |
| 517.3 | A | 0.7626 | 0.252 | 0.0429 | 0.0429 |
| 519.1 | A | 0.7328 | 0.208 | 0.0101 | 0.0270 |
| 521.8 | A | 1.0219 | 0.549 | 0.0409 | 0.0881 |
| 532.1 | A | 0.4520 | 0.933 | 0.1162 | 0.1162 |
| 537.7 | A | 1.0716 | 0.467 | 0.0002 | 0.1016 |
| 542.3 | A | 0.2891 | 0.357 | 0.0002 | 0.0125 |
| 552.0 | A | 1.4219 | 0.242 | 0.0000 | 0.0416 |
| 603.4 | A | 0.7690 | 6.460 | -1.0416 | 1.0416 |
| 604.2 | A | 0.2264 | 1.279 | 0.0075 | 0.0570 |
| 606.6 | A | 0.3546 | 4.446 | -0.0333 | 0.1499 |
| 609.7 | A | 0.0725 | 3.011 | -0.0043 | 0.0229 |
| 618.9 | A | 0.4633 | 1.863 | -0.0007 | 0.0988 |
| 628.1 | A | 0.2543 | 1.017 | 0.0024 | 0.0408 |
| 657.5 | A | 0.3860 | 1.205 | 0.0091 | 0.0482 |
| 663.3 | A | 0.3198 | 2.167 | -0.0140 | 0.0809 |
| 772.7 | A | 0.5601 | 0.894 | -0.0001 | 0.0341 |
| 781.4 | A | 0.6687 | 0.721 | 0.0006 | 0.0317 |
| 795.1 | A | 0.9614 | 0.311 | -0.0044 | 0.0157 |
| 842.5 | A | 0.1889 | 0.339 | 0.0000 | 0.0062 |
| 852.2 | A | 0.3827 | 0.317 | 0.0001 | 0.0066 |
| 919.0 | A | 1.3400 | 1.040 | -0.0008 | 0.1077 |

Together with the electrons' part, the tensor at zero strain is:

```
 0.100  -0.585   0.347
 0.043  -1.591   0.086
 0.060   0.582   0.897
-0.192   0.038   0.412
 0.336   0.610   0.042
-0.214   0.079  -0.144
```

So r₂₂ is 0.718 from the electrons plus -2.309 from the ions, or -1.591 pm/V. The estimate for d gives an error of 0.020, an error of 0.235 Å² in each atom's Raman slopes 0.061, the tests of the frequencies 1.484 and the error of ε∞ 0.006, which is 1.485 in quadrature. A slow field also strains the crystal, which adds a part that isn't included. The light's frequency is taken as zero.

The entries depend on the axes, which are the Cartesian ones of the relaxed cell. Over all directions the largest coefficient is 1.60, with the light polarised along (0.12, -0.99, -0.03) and the field along (0.05, -0.99, 0.09).

### A check with other Raman tensors

The tensors above were kept so that r agrees with the Raman spectrum. Averaged over the symmetry, they are these slopes of the cell's polarisability in Å², for a shift of one atom of each site along each axis, as xx, yy, zz, yz, xz and xy:

```
Be1 x 0.138 -0.379 -0.846 0.009 0.134 -0.234
Be1 y -0.254 0.113 0.375 0.074 0.040 0.159
Be1 z -0.670 -0.210 -1.468 0.622 1.253 0.233
Be2 x 0.021 0.234 0.207 0.191 0.008 0.068
Be2 y -0.284 0.037 -0.719 -0.067 -0.144 -0.316
Be2 z -0.959 0.047 -1.419 -1.476 -1.554 0.470
F1 x -0.397 -0.366 0.084 0.224 0.281 0.257
F1 y -0.056 -0.343 -0.532 0.307 -0.068 -0.151
F1 z 0.786 1.019 0.903 -0.586 -0.173 -0.178
F2 x 0.590 0.160 -0.072 0.165 -0.015 -0.236
F2 y 0.021 0.641 0.606 0.162 0.415 0.151
F2 z 0.619 0.225 0.705 0.250 0.176 -0.282
F3 x -0.646 -0.386 0.330 0.318 -0.034 0.094
F3 y -0.134 -0.250 -1.177 0.329 0.850 -0.371
F3 z 1.277 0.849 2.287 -0.484 -0.108 -0.336
F4 x 0.446 0.260 -0.270 0.447 -0.101 0.018
F4 y 0.047 0.301 1.054 -0.037 0.688 0.105
F4 z 1.199 0.632 2.161 0.793 0.123 -0.390
F5 x 0.293 0.522 -0.553 0.314 -0.079 0.183
F5 y -0.774 -0.214 -1.383 -0.316 0.714 0.291
F5 z -1.408 -0.985 -2.034 -0.394 0.168 -0.386
F6 x -0.106 -0.324 1.032 0.395 -0.080 -0.068
F6 y 0.688 0.312 1.521 -0.104 0.477 -0.035
F6 z -1.178 -0.692 -2.323 0.268 -0.285 -0.366
F7 x 0.092 -0.352 0.446 0.276 0.235 -0.207
F7 y 0.518 0.440 0.793 -0.055 0.485 -0.127
F7 z -0.118 -0.432 -0.454 0.318 0.083 -0.281
F8 x -0.199 0.574 -0.549 0.049 -0.013 0.279
F8 y -0.587 -0.093 -0.925 -0.463 0.199 0.157
F8 z -0.320 -1.160 -0.452 -0.265 -0.139 -0.231
F9 x 7.011 2.629 2.147 -0.284 -1.115 -0.690
F9 y -2.952 -4.796 -1.215 -0.591 1.278 1.180
F9 z -8.470 -3.052 -4.156 -0.606 2.009 0.813
F10 x 5.800 0.555 1.592 -0.544 1.082 1.463
F10 y 2.621 1.858 1.208 1.230 1.251 0.906
F10 z 5.721 1.464 4.219 0.245 1.844 0.411
F11 x 0.227 -4.836 -0.002 0.257 -0.066 1.545
F11 y 4.756 9.798 1.048 0.485 0.396 -1.567
F11 z 1.208 2.581 1.560 1.156 0.134 -1.213
F12 x 4.529 10.040 0.400 0.793 -0.507 -4.835
F12 y -5.300 -15.307 0.236 -1.016 0.847 9.359
F12 z -0.001 -3.672 1.714 -0.256 0.145 2.724
F13 x -4.314 -9.852 -0.430 0.862 0.530 -4.641
F13 y -4.981 -15.076 0.136 1.119 0.908 -9.071
F13 z -0.034 3.625 -1.651 -0.280 -0.160 2.684
F14 x -0.190 4.799 0.023 0.222 0.012 1.520
F14 y 4.767 9.919 1.038 -0.552 0.372 1.518
F14 z -1.141 -2.721 -1.525 1.192 -0.177 -1.225
F15 x -1.144 -0.528 -0.497 -0.341 -0.003 0.019
F15 y -0.374 -0.574 0.080 -0.286 -0.386 0.105
F15 z 0.762 0.438 1.817 0.843 0.524 -0.574
F16 x 1.478 0.369 1.690 -0.089 -0.508 -0.444
F16 y -0.501 -1.830 -1.026 0.414 -0.146 -0.314
F16 z -2.101 -0.370 -2.982 -0.390 0.618 0.072
F17 x -1.883 -0.201 -1.459 0.214 -0.729 -0.546
F17 y 0.384 0.234 1.005 0.275 0.496 -0.424
F17 z 0.118 0.175 -0.633 1.020 -0.091 -0.448
F18 x -0.342 -0.131 -0.277 -0.052 0.089 0.250
F18 y 0.518 0.506 0.715 0.176 0.055 -0.079
F18 z 0.122 -0.032 0.272 0.313 -0.119 -0.057
F19 x 1.445 0.760 1.135 0.073 0.242 0.112
F19 y 0.438 0.736 0.019 0.050 -0.291 0.059
F19 z 0.819 0.471 2.132 -0.081 -0.258 -0.463
F20 x -1.230 -0.458 -1.560 -0.204 0.060 0.513
F20 y 1.400 1.166 1.414 0.050 0.483 0.234
F20 z -2.327 -0.526 -2.795 0.109 0.186 0.139
F21 x -6.565 -2.440 -2.184 -0.380 0.932 -0.505
F21 y -2.672 -4.660 -1.185 0.563 1.203 -1.061
F21 z 8.239 2.977 4.335 -0.432 -1.819 0.658
F22 x -5.571 -0.436 -1.274 -0.587 -1.257 1.464
F22 y 2.578 1.933 1.166 -1.306 1.193 -0.965
F22 z -5.253 -1.390 -3.640 0.206 -2.007 0.404
F23 x 1.405 0.798 1.688 -0.737 -0.582 0.642
F23 y 0.290 0.464 0.369 -0.654 0.122 0.716
F23 z -0.063 0.259 -0.801 0.484 -0.270 -0.464
F24 x -0.637 -0.224 -0.399 0.043 0.022 -0.073
F24 y -0.280 -0.689 -0.580 0.049 -0.021 -0.016
F24 z 0.212 0.019 0.452 0.009 -0.159 -0.062
Cr1 x 0.674 0.149 0.584 0.209 -0.302 -0.487
Cr1 y 0.558 0.050 -0.226 -0.340 -2.811 0.715
Cr1 z -5.132 -0.061 -4.120 -0.352 -0.392 1.553
Cr2 x -0.733 -0.262 -0.756 0.189 0.452 -0.452
Cr2 y 0.563 0.013 -0.252 0.498 -2.507 -0.728
Cr2 z 5.129 -0.006 4.061 0.009 0.410 1.530
Cr3 x 0.040 -0.076 -0.035 -0.026 -0.513 0.143
Cr3 y -0.349 -0.522 -0.385 0.014 -0.428 0.087
Cr3 z 1.262 0.726 3.689 -0.244 -0.406 1.023
Cr4 x -0.088 -0.226 -0.221 -0.327 0.152 -0.009
Cr4 y -0.016 -0.483 0.181 0.332 -0.445 -0.067
Cr4 z -1.389 -0.173 -2.796 -0.730 0.240 1.110
Pt1 x -0.136 0.084 -0.023 -4.495 -0.051 25.550
Pt1 y 19.535 28.024 -0.527 -0.077 -4.690 -0.196
Pt1 z -0.039 0.044 -0.123 2.313 0.063 -7.217
Pt2 x 0.699 0.009 0.132 -0.046 1.464 -0.298
Pt2 y -1.051 0.055 -1.546 -0.361 -0.166 -0.097
Pt2 z 3.276 -0.243 3.484 -0.698 0.151 0.146
Pt3 x -11.740 -5.060 0.225 1.448 8.438 -10.201
Pt3 y -9.693 -5.937 -0.739 1.927 -0.166 -5.501
Pt3 z 4.901 -6.721 2.757 -1.507 5.621 0.200
Pt4 x 11.032 4.595 -0.308 1.414 -8.179 -10.193
Pt4 y -9.425 -5.827 -0.543 -1.828 -0.206 5.346
Pt4 z -5.046 6.894 -3.177 -1.371 -5.633 0.005
```

With them the tensor at zero strain, in pm/V, is:

```
 0.102  -0.594   0.346
 0.044  -1.654   0.087
 0.066   0.573   0.904
-0.188   0.041   0.410
 0.341   0.614   0.040
-0.214   0.079  -0.141
```

So they differ from the spectrum's by 2.0% in root mean square, have an estimated error of 0.8% of their largest entry, and give r₂₂ = -1.65, which is 3.9% from the first value.

The error bars are numerical, and rounded up. They leave out the functional's own error, which is usually the larger, and all effects of temperature.

## Thermal expansion and heat capacity of polymorph S10

The phonons here are calculated in the learned interatomic potential that was used for the structure search.

A harmonic crystal doesn't expand. A real one does because its frequencies change with strain, so that straining it can lower the phonons' free energy at the cost of some elastic energy. Two routes are taken. The first expands to first order about the static structure, which gives every direction. The second finds the least of the free energy over several volumes, which also gives the bulk modulus against temperature, but it keeps the static shape of the cell at each volume. Neither includes the change of frequency that the phonons' own amplitudes bring.

### Polymorph S10

The structure (P1, 34 atoms) was taken from DFT and relaxed again in the learned potential, since phonons need a structure at rest in the forces that are used. Its volume went from 11.852 to 11.900 Å³ per atom, a change of 0.4%, and the furthest that an atom moved within the cell was 0.058 Å. The conventional cell is then a = 4.479, b = 4.815 and c = 18.785 Å, with α = 91.3°, β = 92.4° and γ = 90.2°.

The force constants come from moving each of the 34 atoms of the primitive cell by ±0.02 Å along three axes, in a supercell of 3434 atoms whose shortest repeat is 36.6 Å. On a mesh of 14×12×4 wave vectors, which avoids Γ, the frequencies reach 27.86 THz and average 10.50 THz. The lowest is 0.27 THz, so none is imaginary.

The mesh's modes are spread as follows, per atom of the crystal. Each mode is divided among the elements by their shares of its kinetic energy.

| Frequency (THz) | All | Be | F | Cr | Pt |
| --- | --- | --- | --- | --- | --- |
| 0.00 to 0.93 | 0.0059 | 0.0001 | 0.0017 | 0.0007 | 0.0033 |
| 0.93 to 1.86 | 0.0614 | 0.0006 | 0.0185 | 0.0044 | 0.0379 |
| 1.86 to 2.79 | 0.1259 | 0.0012 | 0.0413 | 0.0097 | 0.0737 |
| 2.79 to 3.71 | 0.1541 | 0.0022 | 0.0891 | 0.0185 | 0.0443 |
| 3.71 to 4.64 | 0.2108 | 0.0031 | 0.1389 | 0.0278 | 0.0410 |
| 4.64 to 5.57 | 0.2220 | 0.0022 | 0.1517 | 0.0254 | 0.0427 |
| 5.57 to 6.50 | 0.1858 | 0.0018 | 0.1239 | 0.0200 | 0.0401 |
| 6.50 to 7.43 | 0.1873 | 0.0026 | 0.1488 | 0.0217 | 0.0142 |
| 7.43 to 8.36 | 0.2051 | 0.0021 | 0.1686 | 0.0238 | 0.0105 |
| 8.36 to 9.29 | 0.1689 | 0.0014 | 0.1436 | 0.0117 | 0.0123 |
| 9.29 to 10.22 | 0.1626 | 0.0028 | 0.1492 | 0.0062 | 0.0044 |
| 10.22 to 11.14 | 0.1399 | 0.0018 | 0.1200 | 0.0134 | 0.0047 |
| 11.14 to 12.07 | 0.0866 | 0.0021 | 0.0676 | 0.0144 | 0.0025 |
| 12.07 to 13.00 | 0.0835 | 0.0037 | 0.0582 | 0.0200 | 0.0016 |
| 13.00 to 13.93 | 0.0692 | 0.0015 | 0.0466 | 0.0201 | 0.0011 |
| 13.93 to 14.86 | 0.1370 | 0.0024 | 0.1017 | 0.0284 | 0.0044 |
| 14.86 to 15.79 | 0.1846 | 0.0039 | 0.1453 | 0.0302 | 0.0051 |
| 15.79 to 16.72 | 0.1380 | 0.0037 | 0.1062 | 0.0250 | 0.0032 |
| 16.72 to 17.65 | 0.0783 | 0.0025 | 0.0612 | 0.0137 | 0.0009 |
| 17.65 to 18.57 | 0.0744 | 0.0022 | 0.0648 | 0.0051 | 0.0022 |
| 18.57 to 19.50 | 0.1128 | 0.0014 | 0.0981 | 0.0109 | 0.0025 |
| 19.50 to 20.43 | 0.0238 | 0.0019 | 0.0208 | 0.0009 | 0.0002 |
| 20.43 to 21.36 | 0.0056 | 0.0002 | 0.0051 | 0.0002 | 0.0000 |
| 23.22 to 24.15 | 0.0574 | 0.0398 | 0.0175 | 0.0002 | 0.0000 |
| 24.15 to 25.08 | 0.0266 | 0.0178 | 0.0086 | 0.0002 | 0.0000 |
| 25.08 to 26.00 | 0.0320 | 0.0236 | 0.0082 | 0.0002 | 0.0000 |
| 26.00 to 26.93 | 0.0279 | 0.0219 | 0.0059 | 0.0002 | 0.0000 |
| 26.93 to 27.86 | 0.0325 | 0.0258 | 0.0066 | 0.0001 | 0.0000 |

#### Heat capacity and entropy

With x = hν/kT, a mode adds k·x²eˣ/(eˣ − 1)² to the heat capacity, k[x/(eˣ − 1) − ln(1 − e⁻ˣ)] to the entropy, and hν/2 + kT ln(1 − e⁻ˣ) to the free energy. These are averaged over the mesh, and given per atom. The mean square frequency is 148.51 THz², which corresponds to a Debye temperature of (h/k)·√(5⟨ν²⟩/3) = 755 K.

| T (K) | Free energy (meV) | Energy (meV) | Entropy (k) | Cv (k) | Cv (J/(g K)) |
| --- | --- | --- | --- | --- | --- |
| 0 | 65.11 | 65.11 | 0.0000 | 0.0000 | 0.0000 |
| 30 | 65.07 | 65.20 | 0.0504 | 0.1301 | 0.0251 |
| 40 | 65.01 | 65.36 | 0.1019 | 0.2369 | 0.0458 |
| 50 | 64.89 | 65.61 | 0.1677 | 0.3585 | 0.0693 |
| 75 | 64.32 | 66.73 | 0.3737 | 0.6793 | 0.1313 |
| 100 | 63.26 | 68.53 | 0.6113 | 0.9824 | 0.1899 |
| 125 | 61.68 | 70.94 | 0.8602 | 1.2523 | 0.2421 |
| 150 | 59.55 | 73.90 | 1.1098 | 1.4874 | 0.2875 |
| 200 | 53.72 | 81.16 | 1.5918 | 1.8613 | 0.3598 |
| 250 | 45.89 | 89.79 | 2.0377 | 2.1301 | 0.4118 |
| 300 | 36.22 | 99.40 | 2.4440 | 2.3229 | 0.4491 |
| 350 | 24.88 | 109.73 | 2.8132 | 2.4627 | 0.4761 |
| 400 | 12.03 | 120.57 | 3.1491 | 2.5657 | 0.4960 |
| 450 | −2.21 | 131.80 | 3.4559 | 2.6431 | 0.5110 |
| 500 | −17.72 | 143.32 | 3.7376 | 2.7023 | 0.5224 |
| 600 | −52.14 | 166.99 | 4.2382 | 2.7848 | 0.5384 |
| 700 | −90.57 | 191.23 | 4.6717 | 2.8379 | 0.5486 |
| 800 | −132.51 | 215.85 | 5.0532 | 2.8738 | 0.5556 |
| 900 | −177.54 | 240.73 | 5.3932 | 2.8991 | 0.5605 |
| 1000 | −225.36 | 265.80 | 5.6996 | 2.9176 | 0.5640 |

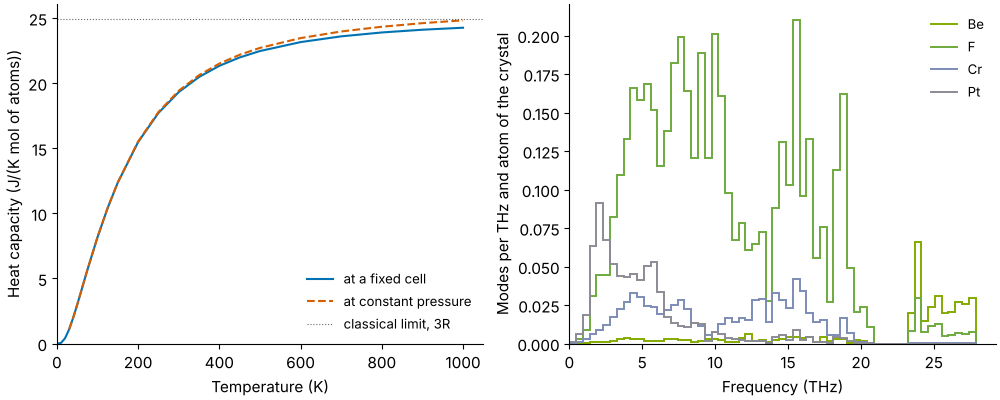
The lattice's heat capacity in S10 (left), and the density of the phonons from which it comes, divided among the elements by their shares of each mode's kinetic energy (right).

#### Stiffness

The cell was strained by ±0.6% in each of the six Voigt directions, with shears as engineering strains, and its atoms were relaxed each time. x, y and z are the Cartesian axes in which the conventional cell's unit vectors are a = (1.000, 0.000, 0.000), b = (−0.004, 1.000, 0.000), c = (−0.041, −0.022, 0.999). Stresses are in GPa, and positive in tension.

| Strain | xx | yy | zz | yz | xz | xy | Energy (meV/atom) | Largest shift (Å) |
| --- | --- | --- | --- | --- | --- | --- | --- | --- |
| +xx | 0.732 | 0.328 | 0.347 | −0.022 | 0.028 | 0.033 | 0.165 | 0.028 |
| −xx | −0.748 | −0.342 | −0.360 | 0.022 | −0.028 | −0.033 | 0.168 | 0.027 |
| +yy | 0.327 | 0.687 | 0.279 | −0.045 | −0.009 | 0.036 | 0.155 | 0.021 |
| −yy | −0.341 | −0.704 | −0.290 | 0.048 | 0.011 | −0.036 | 0.158 | 0.021 |
| +zz | 0.347 | 0.281 | 0.810 | −0.065 | 0.095 | 0.045 | 0.182 | 0.022 |
| −zz | −0.358 | −0.288 | −0.819 | 0.074 | −0.102 | −0.046 | 0.184 | 0.024 |
| +yz | −0.023 | −0.046 | −0.067 | 0.128 | 0.100 | −0.026 | 0.030 | 0.037 |
| −yz | 0.024 | 0.047 | 0.071 | −0.133 | −0.095 | 0.028 | 0.031 | 0.036 |
| +xz | 0.029 | −0.011 | 0.098 | 0.095 | 0.271 | −0.011 | 0.062 | 0.034 |
| −xz | −0.029 | 0.008 | −0.099 | −0.100 | −0.263 | 0.011 | 0.059 | 0.036 |
| +xy | 0.032 | 0.034 | 0.044 | −0.029 | −0.009 | 0.370 | 0.084 | 0.010 |
| −xy | −0.033 | −0.036 | −0.045 | 0.028 | 0.010 | −0.368 | 0.084 | 0.011 |

Each column of the stiffness is the difference between two such stresses over 0.012. So C₁₁ = (0.732 − (−0.748))/0.012 = 123.3 GPa. Making the matrix symmetric and giving it the relaxed structure's symmetry changes no entry by more than 0.2 GPa.

| C (GPa) | xx | yy | zz | yz | xz | xy |
| --- | --- | --- | --- | --- | --- | --- |
| xx | 123.3 | 55.7 | 58.8 | −3.8 | 4.8 | 5.5 |
| yy | 55.7 | 115.8 | 47.4 | −7.7 | −1.6 | 5.9 |
| zz | 58.8 | 47.4 | 135.7 | −11.5 | 16.4 | 7.4 |
| yz | −3.8 | −7.7 | −11.5 | 21.7 | 16.2 | −4.6 |
| xz | 4.8 | −1.6 | 16.4 | 16.2 | 44.5 | −1.7 |
| xy | 5.5 | 5.9 | 7.4 | −4.6 | −1.7 | 61.5 |

Its least eigenvalue is 10.5 GPa, so it resists every strain. Its inverse is the compliance S, and one over the sum of S's upper left nine entries is the static bulk modulus under even pressure, 69.5 GPa.

#### Grüneisen parameters

The force constants were calculated again in each of the twelve strained cells. A mode with eigenvector e and angular frequency ω then has γᵢ = −⟨e|∂D/∂εᵢ|e⟩/(2ω²) = −∂ln ω/∂εᵢ, where D is the dynamical matrix, and its volume parameter is the mean of γ along x, y and z. The optical modes at Γ are these. Modes within 0.005 THz share their mean. No separate long-range electric term is added to the phonons, so the splitting of longitudinal from transverse optical modes is missing at Γ and rough near it.

| Mode | THz | Mostly | γ xx | γ yy | γ zz | γ volume |
| --- | --- | --- | --- | --- | --- | --- |
| 4 | 1.00 | F 53% | −1.43 | −0.04 | −3.38 | −1.62 |
| 5 | 1.29 | Pt 59% | 0.15 | 1.20 | 0.07 | 0.47 |
| 6 | 1.47 | Pt 48% | 0.26 | 0.27 | 0.01 | 0.18 |
| 7 | 1.89 | F 48% | 0.48 | 0.86 | 1.06 | 0.80 |
| 8 | 2.21 | Pt 67% | 1.15 | 0.80 | 1.80 | 1.25 |
| 9 | 2.32 | F 50% | −0.28 | 0.61 | −0.44 | −0.04 |
| 10 | 2.67 | F 58% | 0.31 | 0.75 | −0.09 | 0.32 |
| 11 | 3.04 | F 57% | 0.75 | 0.41 | 1.14 | 0.77 |
| 12 | 3.19 | Pt 56% | 0.33 | 0.54 | −0.20 | 0.22 |
| 13 | 3.32 | F 62% | 0.54 | 0.81 | 0.30 | 0.55 |
| 14 | 3.42 | F 81% | 0.82 | 1.33 | −0.44 | 0.57 |
| 15 | 3.91 | F 89% | 2.10 | 0.56 | −0.41 | 0.75 |
| 16 | 3.97 | F 65% | 0.95 | 0.24 | 0.38 | 0.52 |
| 17 | 4.09 | F 65% | 0.97 | 0.54 | 0.51 | 0.68 |
| 18 | 4.28 | F 82% | 1.89 | 0.93 | 0.22 | 1.01 |
| 19 | 4.40 | F 82% | 1.57 | 0.40 | −0.20 | 0.59 |
| 20 | 4.58 | F 68% | 1.10 | 0.65 | 0.63 | 0.79 |
| 21 | 4.79 | F 66% | 0.76 | 0.06 | 0.46 | 0.43 |
| 22 | 4.91 | F 86% | 0.68 | 0.89 | 0.37 | 0.64 |
| 23 | 4.99 | F 72% | 0.84 | 0.92 | 0.37 | 0.71 |
| 24 | 5.17 | F 56% | 0.85 | 0.46 | 0.55 | 0.62 |
| 25 | 5.37 | F 75% | 1.16 | 0.66 | 0.83 | 0.88 |
| 26 | 5.51 | F 60% | 1.47 | 0.43 | 0.82 | 0.91 |
| 27 | 5.56 | F 61% | 1.47 | 0.55 | 1.18 | 1.07 |
| 28 | 5.75 | F 62% | 1.42 | 0.68 | 1.05 | 1.05 |
| 29 | 6.03 | F 74% | 1.10 | 0.43 | 0.46 | 0.66 |
| 30 | 6.20 | F 75% | 1.43 | 0.49 | 0.98 | 0.96 |
| 31 | 6.30 | Pt 55% | 1.06 | 0.88 | 0.75 | 0.90 |
| 32 | 6.64 | F 77% | 0.98 | 0.91 | 0.81 | 0.90 |
| 33 | 6.87 | F 78% | 0.51 | 0.48 | 0.35 | 0.45 |
| 34 | 7.01 | F 70% | 0.30 | 0.17 | 0.90 | 0.46 |
| 35 | 7.08 | F 73% | 0.31 | 0.44 | 0.59 | 0.45 |
| 36 | 7.22 | F 74% | 0.22 | 0.40 | 0.35 | 0.33 |
| 37 | 7.39 | F 74% | 0.38 | 0.61 | 0.33 | 0.44 |
| 38 | 7.47 | F 85% | 0.41 | 0.75 | 0.89 | 0.68 |
| 39 | 7.52 | F 83% | 0.39 | 0.21 | 0.36 | 0.32 |
| 40 | 7.61 | F 87% | 0.42 | 0.16 | 0.02 | 0.20 |
| 41 | 7.68 | F 80% | 0.29 | 0.05 | 0.39 | 0.24 |
| 42 | 7.82 | F 73% | −0.36 | 0.47 | 0.01 | 0.04 |
| 43 | 7.87 | F 80% | −0.16 | −0.07 | 0.46 | 0.08 |
| 44 | 8.04 | F 79% | −0.22 | 0.34 | 0.35 | 0.16 |
| 45 | 8.23 | F 79% | 0.89 | 0.03 | 0.13 | 0.35 |
| 46 | 8.29 | F 89% | 0.76 | −0.29 | 0.50 | 0.32 |
| 47 | 8.45 | F 82% | 0.50 | 0.29 | 0.31 | 0.37 |
| 48 | 8.50 | F 82% | 0.54 | 0.13 | 0.32 | 0.33 |
| 49 | 8.67 | F 73% | 0.35 | 0.52 | 0.50 | 0.46 |
| 50 | 8.84 | F 79% | 1.06 | 1.37 | 0.37 | 0.93 |
| 51 | 8.90 | F 86% | 0.87 | 0.94 | 0.70 | 0.84 |
| 52 | 9.22 | F 95% | 0.73 | 0.32 | 0.13 | 0.39 |
| 53 | 9.41 | F 98% | 0.90 | 0.25 | 0.16 | 0.44 |
| 54 | 9.54 | F 91% | 0.52 | 0.64 | 0.71 | 0.62 |
| 55 | 9.86 | F 94% | 0.97 | 0.64 | 1.02 | 0.88 |
| 56 | 10.09 | F 93% | 1.23 | 0.82 | 0.54 | 0.86 |
| 57 | 10.25 | F 90% | 1.18 | 0.77 | 1.20 | 1.05 |
| 58 | 10.34 | F 90% | 0.95 | 0.67 | 1.34 | 0.99 |
| 59 | 10.55 | F 92% | 0.59 | 0.77 | 0.85 | 0.74 |
| 60 | 10.61 | F 87% | 0.96 | 0.64 | 1.39 | 1.00 |
| 61 | 10.88 | F 92% | 1.20 | 1.12 | 0.94 | 1.09 |
| 62 | 11.19 | F 79% | 1.19 | 1.06 | 0.77 | 1.01 |
| 63 | 11.36 | F 73% | 1.00 | 0.52 | 1.27 | 0.93 |
| 64 | 11.72 | F 81% | 1.15 | 0.77 | 1.39 | 1.10 |
| 65 | 12.08 | F 66% | 0.97 | 0.99 | 1.04 | 1.00 |
| 66 | 12.20 | F 69% | 0.83 | 0.83 | 0.77 | 0.81 |
| 67 | 12.40 | F 72% | 0.74 | 0.76 | 0.74 | 0.75 |
| 68 | 12.55 | F 57% | 1.06 | 0.67 | 1.14 | 0.96 |
| 69 | 12.75 | F 78% | 0.84 | 1.06 | 0.85 | 0.92 |
| 70 | 13.32 | F 68% | 1.11 | 0.86 | 1.06 | 1.01 |
| 71 | 13.72 | F 55% | 1.12 | 0.89 | 1.29 | 1.10 |
| 72 | 14.30 | F 74% | 1.12 | 0.90 | 0.65 | 0.89 |
| 73 | 14.56 | F 93% | 0.95 | 0.73 | 0.45 | 0.71 |
| 74 | 14.77 | F 74% | 1.11 | 1.13 | 1.08 | 1.11 |
| 75 | 14.99 | F 72% | 1.12 | 1.02 | 1.06 | 1.06 |
| 76 | 15.05 | F 70% | 0.91 | 0.72 | 0.94 | 0.86 |
| 77 | 15.21 | F 74% | 1.23 | 1.19 | 1.07 | 1.16 |
| 78 | 15.32 | F 81% | 1.49 | 1.74 | 1.15 | 1.46 |
| 79 | 15.35 | F 77% | 1.03 | 1.26 | 1.10 | 1.13 |
| 80 | 15.49 | F 85% | 1.27 | 1.41 | 1.26 | 1.31 |
| 81 | 15.62 | F 78% | 1.33 | 1.63 | 1.18 | 1.38 |
| 82 | 15.69 | F 85% | 1.43 | 1.13 | 0.36 | 0.97 |
| 83 | 15.77 | F 70% | 1.10 | 1.22 | 1.21 | 1.18 |
| 84 | 15.79 | F 78% | 1.48 | 1.42 | 1.20 | 1.37 |
| 85 | 16.28 | F 95% | 1.57 | 1.22 | 0.22 | 1.00 |
| 86 | 16.51 | F 73% | 0.69 | 0.70 | 1.07 | 0.82 |
| 87 | 16.75 | F 67% | 1.07 | 0.72 | 1.38 | 1.06 |
| 88 | 16.93 | F 86% | 0.93 | 0.65 | 1.52 | 1.03 |
| 89 | 18.27 | F 78% | 0.95 | 0.40 | 1.56 | 0.97 |
| 90 | 18.35 | F 94% | 1.03 | 1.30 | 0.44 | 0.92 |
| 91 | 18.43 | F 94% | 1.07 | 1.45 | 0.68 | 1.07 |
| 92 | 18.46 | F 84% | 0.56 | 0.47 | 0.85 | 0.62 |
| 93 | 18.70 | F 86% | 0.90 | 0.81 | 0.99 | 0.90 |
| 94 | 18.95 | F 93% | 0.87 | 0.77 | 0.77 | 0.80 |
| 95 | 19.46 | F 72% | 0.82 | 0.78 | 0.89 | 0.83 |
| 96 | 20.11 | F 87% | 0.53 | 0.49 | 1.05 | 0.69 |
| 97 | 23.43 | Be 71% | 0.64 | 0.73 | 1.19 | 0.85 |
| 98 | 23.82 | Be 63% | 0.03 | 0.38 | 0.57 | 0.33 |
| 99 | 24.27 | Be 64% | 0.18 | 0.08 | 0.62 | 0.29 |
| 100 | 25.70 | Be 90% | 0.19 | 0.47 | 0.44 | 0.37 |
| 101 | 25.88 | Be 74% | 0.54 | 0.08 | 0.76 | 0.46 |
| 102 | 27.34 | Be 74% | 0.70 | 0.72 | 0.93 | 0.78 |

Over the whole mesh, with the branches numbered by frequency at each wave vector:

| Branch | Range (THz) | Mean γ | Its standard deviation | Heat capacity at 300 K (k) | Mostly |
| --- | --- | --- | --- | --- | --- |
| 1 | 0.27 to 1.99 | 0.34 | 0.45 | 0.995 | Pt 64% |
| 2 | 0.32 to 2.28 | 0.52 | 0.33 | 0.993 | Pt 66% |
| 3 | 0.58 to 2.35 | 0.52 | 0.30 | 0.992 | Pt 65% |
| 4 | 0.97 to 2.59 | 0.54 | 0.23 | 0.991 | Pt 66% |
| 5 | 1.15 to 2.79 | 0.65 | 0.15 | 0.989 | Pt 65% |
| 6 | 1.48 to 2.97 | 0.71 | 0.21 | 0.987 | Pt 64% |
| 7 | 1.72 to 3.26 | 0.58 | 0.19 | 0.983 | F 57% |
| 8 | 1.98 to 3.34 | 0.57 | 0.22 | 0.981 | F 59% |
| 9 | 2.36 to 3.65 | 0.73 | 0.20 | 0.979 | F 55% |
| 10 | 2.65 to 3.81 | 0.57 | 0.20 | 0.976 | F 59% |
| 11 | 3.04 to 3.92 | 0.53 | 0.14 | 0.974 | F 58% |
| 12 | 3.18 to 4.08 | 0.53 | 0.19 | 0.972 | F 60% |
| 13 | 3.35 to 4.20 | 0.62 | 0.14 | 0.970 | F 63% |
| 14 | 3.44 to 4.35 | 0.58 | 0.17 | 0.968 | F 63% |
| 15 | 3.74 to 4.41 | 0.58 | 0.15 | 0.965 | F 67% |
| 16 | 3.93 to 4.52 | 0.58 | 0.17 | 0.963 | F 67% |
| 17 | 4.05 to 4.62 | 0.60 | 0.17 | 0.961 | F 67% |
| 18 | 4.19 to 4.73 | 0.60 | 0.14 | 0.959 | F 70% |
| 19 | 4.31 to 4.85 | 0.57 | 0.15 | 0.957 | F 69% |
| 20 | 4.43 to 4.99 | 0.59 | 0.14 | 0.954 | F 68% |
| 21 | 4.50 to 5.06 | 0.59 | 0.11 | 0.952 | F 67% |
| 22 | 4.72 to 5.16 | 0.66 | 0.11 | 0.949 | F 69% |
| 23 | 4.89 to 5.24 | 0.64 | 0.10 | 0.947 | F 69% |
| 24 | 5.04 to 5.31 | 0.65 | 0.15 | 0.944 | F 71% |
| 25 | 5.22 to 5.44 | 0.70 | 0.14 | 0.941 | F 68% |
| 26 | 5.33 to 5.60 | 0.65 | 0.16 | 0.939 | F 69% |
| 27 | 5.39 to 5.76 | 0.70 | 0.15 | 0.936 | F 65% |
| 28 | 5.48 to 5.90 | 0.72 | 0.15 | 0.933 | F 64% |
| 29 | 5.61 to 6.03 | 0.71 | 0.13 | 0.931 | F 65% |
| 30 | 5.70 to 6.22 | 0.68 | 0.13 | 0.927 | F 70% |
| 31 | 5.82 to 6.37 | 0.64 | 0.13 | 0.924 | F 63% |
| 32 | 5.87 to 6.65 | 0.63 | 0.14 | 0.920 | F 68% |
| 33 | 5.94 to 6.89 | 0.55 | 0.15 | 0.917 | F 67% |
| 34 | 6.16 to 7.07 | 0.50 | 0.17 | 0.912 | F 73% |
| 35 | 6.39 to 7.18 | 0.39 | 0.15 | 0.907 | F 77% |
| 36 | 6.55 to 7.28 | 0.38 | 0.16 | 0.903 | F 81% |
| 37 | 6.60 to 7.40 | 0.37 | 0.15 | 0.899 | F 83% |
| 38 | 6.79 to 7.50 | 0.37 | 0.12 | 0.896 | F 83% |
| 39 | 6.92 to 7.59 | 0.38 | 0.10 | 0.893 | F 83% |
| 40 | 7.06 to 7.73 | 0.38 | 0.10 | 0.890 | F 82% |
| 41 | 7.17 to 7.85 | 0.37 | 0.13 | 0.887 | F 82% |
| 42 | 7.27 to 7.92 | 0.37 | 0.13 | 0.883 | F 82% |
| 43 | 7.61 to 8.05 | 0.36 | 0.14 | 0.879 | F 84% |
| 44 | 7.71 to 8.15 | 0.39 | 0.11 | 0.876 | F 82% |
| 45 | 7.93 to 8.30 | 0.45 | 0.08 | 0.871 | F 81% |
| 46 | 8.06 to 8.39 | 0.50 | 0.09 | 0.866 | F 83% |
| 47 | 8.27 to 8.51 | 0.51 | 0.07 | 0.862 | F 82% |
| 48 | 8.45 to 8.70 | 0.84 | 0.27 | 0.856 | F 80% |
| 49 | 8.61 to 8.96 | 0.79 | 0.22 | 0.850 | F 80% |
| 50 | 8.77 to 9.18 | 0.63 | 0.12 | 0.844 | F 86% |
| 51 | 8.92 to 9.24 | 0.64 | 0.12 | 0.841 | F 89% |
| 52 | 9.13 to 9.35 | 0.51 | 0.07 | 0.836 | F 94% |
| 53 | 9.22 to 9.51 | 0.50 | 0.08 | 0.832 | F 93% |
| 54 | 9.45 to 9.76 | 0.57 | 0.10 | 0.826 | F 90% |
| 55 | 9.83 to 10.03 | 0.87 | 0.11 | 0.814 | F 92% |
| 56 | 9.90 to 10.10 | 0.86 | 0.11 | 0.810 | F 92% |
| 57 | 10.05 to 10.24 | 0.87 | 0.13 | 0.807 | F 92% |
| 58 | 10.12 to 10.36 | 0.90 | 0.14 | 0.804 | F 90% |
| 59 | 10.21 to 10.55 | 0.85 | 0.11 | 0.800 | F 89% |
| 60 | 10.32 to 10.81 | 0.84 | 0.14 | 0.792 | F 86% |
| 61 | 10.41 to 10.93 | 0.86 | 0.09 | 0.788 | F 87% |
| 62 | 10.51 to 11.35 | 0.97 | 0.06 | 0.778 | F 81% |
| 63 | 10.70 to 11.49 | 0.98 | 0.08 | 0.770 | F 80% |
| 64 | 10.91 to 11.91 | 0.93 | 0.10 | 0.756 | F 78% |
| 65 | 11.37 to 12.14 | 0.98 | 0.07 | 0.748 | F 76% |
| 66 | 11.86 to 12.47 | 0.71 | 0.20 | 0.736 | F 75% |
| 67 | 12.16 to 12.83 | 0.96 | 0.19 | 0.723 | F 68% |
| 68 | 12.50 to 13.15 | 0.99 | 0.07 | 0.711 | F 67% |
| 69 | 12.84 to 13.57 | 1.00 | 0.06 | 0.700 | F 70% |
| 70 | 13.13 to 13.66 | 0.90 | 0.09 | 0.692 | F 67% |
| 71 | 13.75 to 14.25 | 0.97 | 0.15 | 0.669 | F 60% |
| 72 | 14.15 to 14.41 | 0.88 | 0.09 | 0.659 | F 72% |
| 73 | 14.29 to 14.65 | 0.89 | 0.09 | 0.653 | F 77% |
| 74 | 14.36 to 14.79 | 0.84 | 0.16 | 0.647 | F 78% |
| 75 | 14.64 to 14.99 | 1.00 | 0.10 | 0.639 | F 77% |
| 76 | 14.78 to 15.19 | 0.97 | 0.18 | 0.635 | F 77% |
| 77 | 15.15 to 15.34 | 1.18 | 0.14 | 0.623 | F 79% |
| 78 | 15.27 to 15.53 | 1.20 | 0.13 | 0.618 | F 79% |
| 79 | 15.34 to 15.60 | 1.20 | 0.16 | 0.615 | F 78% |
| 80 | 15.52 to 15.73 | 1.17 | 0.15 | 0.608 | F 82% |
| 81 | 15.61 to 15.80 | 1.24 | 0.11 | 0.605 | F 78% |
| 82 | 15.71 to 15.93 | 1.15 | 0.11 | 0.602 | F 75% |
| 83 | 15.77 to 16.08 | 1.24 | 0.06 | 0.596 | F 69% |
| 84 | 15.82 to 16.44 | 0.96 | 0.12 | 0.586 | F 72% |
| 85 | 16.28 to 16.51 | 1.02 | 0.07 | 0.579 | F 88% |
| 86 | 16.44 to 16.77 | 1.01 | 0.09 | 0.574 | F 81% |
| 87 | 16.78 to 17.05 | 1.09 | 0.06 | 0.563 | F 78% |
| 88 | 16.94 to 17.63 | 1.07 | 0.05 | 0.546 | F 77% |
| 89 | 17.43 to 18.22 | 0.97 | 0.05 | 0.534 | F 79% |
| 90 | 17.80 to 18.45 | 0.87 | 0.10 | 0.514 | F 88% |
| 91 | 18.16 to 18.64 | 0.90 | 0.09 | 0.508 | F 90% |
| 92 | 18.45 to 19.02 | 0.88 | 0.05 | 0.500 | F 88% |
| 93 | 18.54 to 19.04 | 0.84 | 0.04 | 0.496 | F 87% |
| 94 | 18.70 to 19.24 | 0.88 | 0.04 | 0.490 | F 89% |
| 95 | 18.83 to 19.39 | 0.88 | 0.06 | 0.484 | F 85% |
| 96 | 19.65 to 20.75 | 0.65 | 0.06 | 0.450 | F 88% |
| 97 | 23.44 to 23.95 | 0.65 | 0.25 | 0.339 | Be 70% |
| 98 | 23.76 to 24.19 | 0.59 | 0.24 | 0.332 | Be 68% |
| 99 | 24.36 to 25.56 | 0.41 | 0.19 | 0.307 | Be 68% |
| 100 | 24.68 to 26.16 | 0.59 | 0.21 | 0.293 | Be 74% |
| 101 | 25.92 to 27.51 | 0.48 | 0.08 | 0.261 | Be 81% |
| 102 | 26.47 to 27.86 | 0.46 | 0.13 | 0.248 | Be 76% |

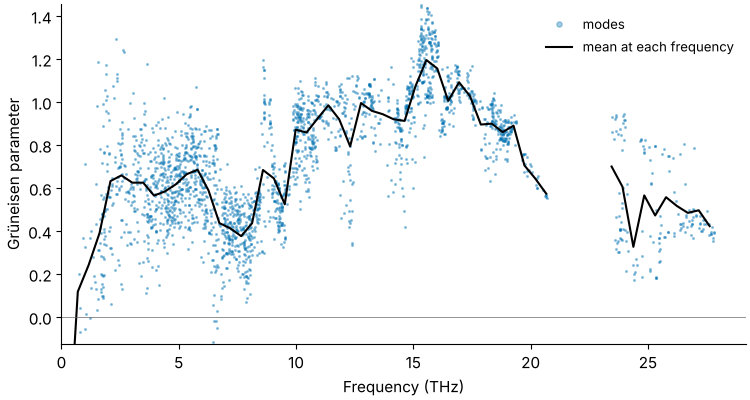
The volume Grüneisen parameters of 2,500 modes of S10 picked at random from the mesh, of which 5 lie outside the plot. A positive one softens as the crystal swells. Modes with a negative one hold 0.3% of the heat capacity at 300 K.

#### Expansion to first order

Warming at a fixed cell builds up a thermal pressure, positive in compression, whose slope with temperature is Σ c·γᵢ/V over the modes, where c is a mode's heat capacity. Letting the cell yield turns that into α = S·Σ c·γ/V. At 300 K, Cv = 2.3229 k per atom and V = 11.900 Å³ per atom, so Cv/V = 2.6950 MPa/K.

| Direction | γ, weighted by heat capacity | Thermal pressure's slope (MPa/K) | α (10⁻⁶/K) |
| --- | --- | --- | --- |
| xx | 0.791 | 2.131 | 11.21 |
| yy | 0.664 | 1.789 | 7.95 |
| zz | 0.639 | 1.722 | 6.06 |
| yz | −0.048 | −0.130 | 4.39 |
| xz | 0.014 | 0.039 | −3.98 |
| xy | −0.013 | −0.035 | −2.84 |

The first three add up to a volume coefficient of 25.2×10⁻⁶/K, and the shears are engineering strains. The tensor's principal values are 4.5, 7.9, 12.8×10⁻⁶/K. Zero-point motion alone swells the static cell by 0.88% in volume. The heat capacity at constant pressure adds T·V·α·C·α, which is 0.0124 k per atom at 300 K.

| T (K) | γ = αBV/Cv | α along a (10⁻⁶/K) | along b | along c | α volume | Volume over the static one (%) | Cp (J/(K mol of atoms)) |
| --- | --- | --- | --- | --- | --- | --- | --- |
| 30 | 0.624 | 0.37 | 0.68 | 0.32 | 1.36 | 0.884 | 1.081 |
| 40 | 0.622 | 0.87 | 1.14 | 0.48 | 2.46 | 0.886 | 1.970 |
| 50 | 0.612 | 1.49 | 1.57 | 0.64 | 3.66 | 0.889 | 2.981 |
| 75 | 0.593 | 3.14 | 2.45 | 1.18 | 6.73 | 0.902 | 5.650 |
| 100 | 0.593 | 4.67 | 3.25 | 1.86 | 9.73 | 0.922 | 8.173 |
| 125 | 0.602 | 6.03 | 4.04 | 2.58 | 12.58 | 0.950 | 10.423 |
| 150 | 0.613 | 7.20 | 4.81 | 3.28 | 15.22 | 0.985 | 12.386 |
| 200 | 0.631 | 9.04 | 6.16 | 4.50 | 19.62 | 1.073 | 15.517 |
| 250 | 0.643 | 10.33 | 7.20 | 5.44 | 22.88 | 1.179 | 17.782 |
| 300 | 0.650 | 11.21 | 7.97 | 6.13 | 25.23 | 1.300 | 19.417 |
| 350 | 0.655 | 11.84 | 8.52 | 6.65 | 26.92 | 1.430 | 20.613 |
| 400 | 0.657 | 12.29 | 8.93 | 7.03 | 28.17 | 1.568 | 21.504 |
| 450 | 0.659 | 12.62 | 9.24 | 7.32 | 29.10 | 1.712 | 22.182 |
| 500 | 0.661 | 12.87 | 9.47 | 7.55 | 29.81 | 1.859 | 22.708 |
| 600 | 0.662 | 13.21 | 9.80 | 7.87 | 30.80 | 2.162 | 23.462 |
| 700 | 0.663 | 13.43 | 10.01 | 8.07 | 31.43 | 2.474 | 23.970 |
| 800 | 0.664 | 13.58 | 10.15 | 8.21 | 31.86 | 2.790 | 24.334 |
| 900 | 0.664 | 13.68 | 10.25 | 8.31 | 32.15 | 3.110 | 24.609 |
| 1000 | 0.664 | 13.75 | 10.32 | 8.38 | 32.37 | 3.433 | 24.826 |

Under 30 K the mesh is too coarse for the few modes that count.

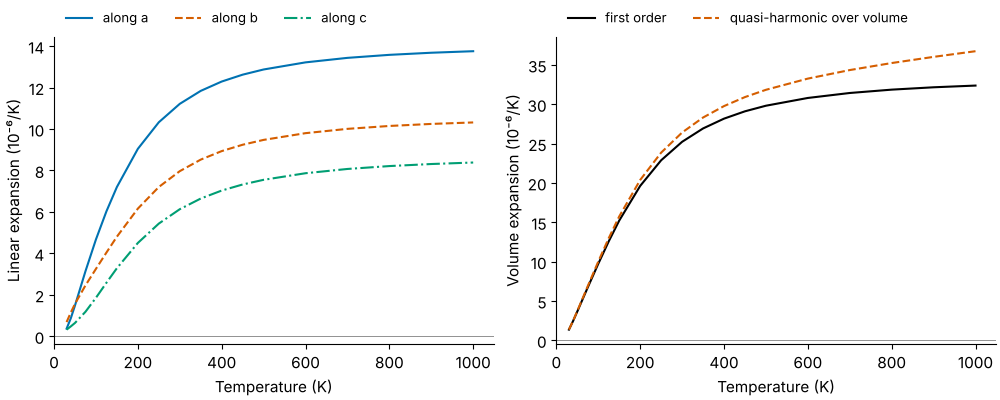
The coefficients of thermal expansion of S10, along the conventional cell's axes to first order (left) and of its volume (right). The quasi-harmonic curve ends where its least free energy leaves the volumes in the fit, or at 1,000 K.

#### The quasi-harmonic approximation over volume

At each of these volumes the cell's shape and the atoms were relaxed in the static potential, and the phonons were calculated again. Energies are in meV per atom, the static one being measured from the static minimum.

| Change (%) | Volume (Å³/atom) | Static energy | Static pressure (GPa) | Lowest mode (THz) | Mean (THz) | Phonons' free energy at 0 K | 300 K | 600 K | 900 K | In the fit |
| --- | --- | --- | --- | --- | --- | --- | --- | --- | --- | --- |
| −3.5 | 11.484 | 3.23 | 2.547 | 0.28 | 10.746 | 66.67 | 38.55 | −48.26 | −171.96 | yes |
| −2.0 | 11.662 | 1.04 | 1.409 | 0.26 | 10.638 | 65.99 | 37.54 | −49.94 | −174.38 | yes |
| −1.0 | 11.781 | 0.26 | 0.697 | 0.26 | 10.567 | 65.56 | 36.89 | −51.03 | −175.95 | yes |
| 0.0 | 11.900 | 0.00 | 0.000 | 0.27 | 10.495 | 65.11 | 36.22 | −52.14 | −177.54 | yes |
| 1.0 | 12.019 | 0.26 | −0.693 | 0.27 | 10.420 | 64.64 | 35.54 | −53.27 | −179.17 | yes |
| 2.0 | 12.138 | 1.03 | −1.380 | 0.28 | 10.343 | 64.16 | 34.84 | −54.44 | −180.85 | yes |
| 3.5 | 12.317 | 3.12 | −2.373 | 0.29 | 10.227 | 63.44 | 33.78 | −56.19 | −183.37 | yes |
| 5.0 | 12.495 | 6.29 | −3.306 | 0.29 | 10.112 | 62.73 | 32.74 | −57.94 | −185.88 | yes |
| 7.0 | 12.733 | 12.07 | −4.445 | 0.29 | 9.962 | 61.80 | 31.35 | −60.27 | −189.25 | yes |
| 9.5 | 13.031 | 21.52 | −5.703 | 0.30 | 9.780 | 60.67 | 29.64 | −63.15 | −193.41 | yes |

The static energy is fitted by a third-order Birch–Murnaghan curve, which gives the calculated pressures within 0.08 GPa, and the phonons' free energy by a parabola, which misses it at 300 K by at most 0.025 meV per atom. Their sum F is least at the equilibrium volume. There B = V·∂²F/∂V², α = (∂s/∂V)/B with s the entropy, and Cp = Cv + T·V·B·α².

| T (K) | Volume (Å³/atom) | B (GPa) | α volume (10⁻⁶/K) | The same to first order | Cp (J/(K mol of atoms)) |
| --- | --- | --- | --- | --- | --- |
| 0 | 12.0025 | 69.0 | 0.0 | 0.0 | 0.000 |
| 50 | 12.0033 | 69.0 | 3.7 | 3.7 | 3.007 |
| 75 | 12.0048 | 69.0 | 6.9 | 6.7 | 5.691 |
| 100 | 12.0075 | 68.9 | 10.0 | 9.7 | 8.228 |
| 125 | 12.0110 | 68.9 | 13.0 | 12.6 | 10.491 |
| 150 | 12.0152 | 68.8 | 15.7 | 15.2 | 12.463 |
| 200 | 12.0261 | 68.6 | 20.4 | 19.6 | 15.603 |
| 250 | 12.0396 | 68.4 | 23.8 | 22.9 | 17.867 |
| 300 | 12.0547 | 68.1 | 26.4 | 25.2 | 19.499 |
| 350 | 12.0713 | 67.8 | 28.3 | 26.9 | 20.691 |
| 400 | 12.0887 | 67.5 | 29.8 | 28.2 | 21.578 |
| 450 | 12.1073 | 67.2 | 30.9 | 29.1 | 22.253 |
| 500 | 12.1262 | 66.9 | 31.8 | 29.8 | 22.777 |
| 600 | 12.1657 | 66.3 | 33.3 | 30.8 | 23.530 |
| 700 | 12.2071 | 65.6 | 34.3 | 31.4 | 24.041 |
| 800 | 12.2496 | 64.9 | 35.2 | 31.9 | 24.412 |
| 900 | 12.2933 | 64.2 | 36.0 | 32.2 | 24.698 |
| 1000 | 12.3382 | 63.5 | 36.7 | 32.4 | 24.930 |

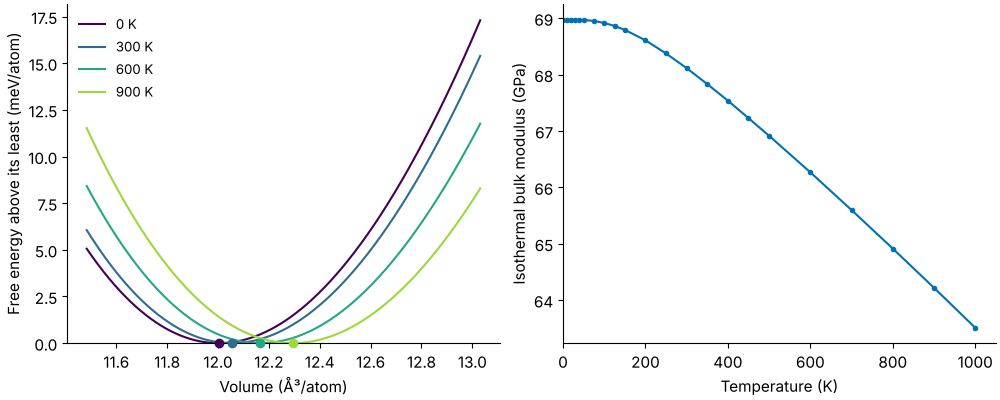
The fitted quasi-harmonic free energy of S10 against volume, each curve measured from its own lowest value, with a dot on each minimum that lies inside the range (left). The bulk modulus is the curvature at the minimum (right).

#### Error bars

The first-order calculation was repeated with a supercell of 1632 atoms, a mesh of 10×8×2 and strains of ±1.0%. Its lowest mode is 0.44 THz. At 300 K the two runs give the following.

| Run | α along a (10⁻⁶/K) | along b | along c | α volume | γ = αBV/Cv | Static B (GPa) | Cp (J/(K mol of atoms)) | Entropy (J/(K mol of atoms)) |
| --- | --- | --- | --- | --- | --- | --- | --- | --- |
| Main | 11.21 | 7.97 | 6.13 | 25.23 | 0.65 | 69.46 | 19.42 | 20.32 |
| Repeated | 11.24 | 7.89 | 6.23 | 25.26 | 0.65 | 69.38 | 19.42 | 20.32 |

The fit over volume was repeated without an outer volume.

| Fit | B (GPa) | α volume (10⁻⁶/K) |
| --- | --- | --- |
| All volumes | 68.11 | 26.41 |
| Without the smallest | 69.02 | 26.05 |
| Without the largest | 67.90 | 26.51 |

The potential was tested against r²SCAN+rVV10 (with 2 of the cell's spins up and 2 down, and U = 2.50 eV on Cr, from the calculation of U) in a cell of 34 atoms of S10, at rest and with every atom moved at random by about 0.06 Å along each axis, one way and then the opposite way. The part of the forces that changes sign is harmonic, and the part that keeps its sign is anharmonic.

| Part | DFT's rms force (eV/Å) | The potential's over DFT's, by least squares | Rms miss |
| --- | --- | --- | --- |
| Harmonic | 1.0726 | 0.98 | 6% |
| Anharmonic | 0.2278 | 0.97 | 6% |

Scaling each set of constants to match DFT gives a further row. The expansion goes as the cubic constants over the square of the harmonic ones, γ as their plain ratio, B as the harmonic ones, and the entropy as −1.5R times their logarithm.

| Value | Source | Arithmetic | Change |
| --- | --- | --- | --- |
| Volume expansion, first order (10⁻⁶/K) | supercell, mesh and strain | 25.26 − 25.23 | 0.03 |
| Volume expansion, first order (10⁻⁶/K) | the two theories | 26.41 − 25.23 | 1.18 |
| Volume expansion, first order (10⁻⁶/K) | the overall force ratio to DFT | 25.23 × (0.98²/0.97 − 1) | −0.25 |
| Volume expansion, quasi-harmonic over volume (10⁻⁶/K) | the two theories | 25.23 − 26.41 | −1.18 |
| Volume expansion, quasi-harmonic over volume (10⁻⁶/K) | the fit's range | 26.05 − 26.41 | −0.36 |
| Volume expansion, quasi-harmonic over volume (10⁻⁶/K) | the overall force ratio to DFT | 26.41 × (0.98²/0.97 − 1) | −0.26 |
| Grüneisen parameter, αBV/Cv | supercell, mesh and strain | 0.65 − 0.65 | 0.00 |
| Grüneisen parameter, αBV/Cv | the two theories | 1.18 × 0.0258, which is BV/Cv in 10⁶ K | 0.03 |
| Grüneisen parameter, αBV/Cv | the overall force ratio to DFT | 0.65 × (0.98/0.97 − 1) | 0.01 |
| Cp (J/(K mol of atoms)) | supercell, mesh and strain | 19.42 − 19.42 | 0.00 |
| Cp (J/(K mol of atoms)) | the expansion's bar | 2 × 1.21/25.23 × 0.10, which is Cp − Cv | 0.01 |
| Vibrational entropy (J/(K mol of atoms)) | supercell, mesh and strain | 20.32 − 20.32 | 0.00 |
| Vibrational entropy (J/(K mol of atoms)) | the overall force ratio to DFT | 1.5R × ln 0.98 | −0.25 |
| Static bulk modulus (GPa) | supercell, mesh and strain | 69.38 − 69.46 | −0.08 |
| Static bulk modulus (GPa) | the overall force ratio to DFT | 69.46 × (1/0.98 − 1) | 1.42 |
| Bulk modulus, quasi-harmonic over volume (GPa) | the fit's range | 69.02 − 68.11 | 0.91 |
| Bulk modulus, quasi-harmonic over volume (GPa) | the overall force ratio to DFT | 68.11 × (1/0.98 − 1) | 1.39 |

A value's bar is the root of the sum of the squares of its changes, and at least one in the last place that is printed.

### The polymorph's values

| At 300 K | Value | Error bar | The bar covers |
| --- | --- | --- | --- |
| Volume expansion, first order (10⁻⁶/K) | 25.2 | ±1.2 | supercell, mesh and strain; the two theories; the overall force ratio to DFT |
| Volume expansion, quasi-harmonic over volume (10⁻⁶/K) | 26.4 | ±1.3 | the two theories; the fit's range; the overall force ratio to DFT |
| Grüneisen parameter, αBV/Cv | 0.65 | ±0.03 | supercell, mesh and strain; the two theories; the overall force ratio to DFT |
| Cp (J/(K mol of atoms)) | 19.42 | ±0.01 | supercell, mesh and strain; the expansion's bar |
| Vibrational entropy (J/(K mol of atoms)) | 20.32 | ±0.25 | supercell, mesh and strain; the overall force ratio to DFT |
| Static bulk modulus (GPa) | 69.5 | ±1.4 | supercell, mesh and strain; the overall force ratio to DFT |
| Bulk modulus, quasi-harmonic over volume (GPa) | 68.1 | ±1.7 | the fit's range; the overall force ratio to DFT |
| Cp (J/(g K)) | 0.451 | ±0.001 | supercell, mesh and strain; the expansion's bar |
| Debye temperature of the hot limit, from the mean square frequency (K) | 755 | not calculated | nothing |

The linear expansion of S10 at 300 K, to first order and in 10⁻⁶/K, is:

| Run | Along a | Along b | Along c | Least principal value | Middle | Greatest |
| --- | --- | --- | --- | --- | --- | --- |
| Main | 11.2 | 8.0 | 6.1 | 4.5 | 7.9 | 12.8 |
| Repeated with other settings | 11.2 | 7.9 | 6.2 | 4.4 | 7.9 | 13.0 |

No bar covers anharmonicity beyond the quasi-harmonic level or the functional's error. The test against DFT enters only as overall ratios of the forces in a fixed cell, and strains nothing, so the potential's error can be far over these bars, most of all in the bulk modulus. The potential has no spins, so magnetic order, its heat capacity and its coupling to the lattice are left out. No separate long-range electric term is added to the phonons, so the splitting of longitudinal from transverse optical modes is missing at Γ and rough near it. Values above room temperature assume that the phase survives.

## Carrier masses and polarons of BeCr2Pt2F12 (S10)

The bands are VASP's, in r²SCAN, with a Hubbard U where the polymorph has one.

The values are those of state S10, which stands for the polymorph.

### The bands

The cell, in Å, is the one relaxed in r²SCAN+rVV10, with 34 atoms. Tensors below are in its Cartesian frame, directions in square brackets are the nearest short multiples of its vectors, within 8°, and k-points are fractions of its reciprocal vectors.

```
    4.4822     0.0017     0.0069
   -0.0201     4.8058    -0.0051
   -0.7442    -0.4440    18.7073
```

The density was found in r²SCAN+U without spin–orbit coupling, in VASP, with plane waves to 500 eV on a 6×5×2 mesh. rVV10, which serves the forces, is left out. U − J is 2.5 eV on Cr d, as fixed by matching HSE06's moment in this compound. The moments were started opposed, as in the lowest of the calculated orders that fit this cell, and the cell ended with 0.0 μB. That state is kept at every temperature.

VASP printed these iterations, with the energy, its change and the residuals:

```
       N       E                     dE             d eps       ncg     rms          rms(c)
DAV:   1     0.742367540132E+04    0.74237E+04   -0.14624E+05 26316   0.197E+03
DAV:   2     0.912812061948E+03   -0.65109E+04   -0.62636E+04 28116   0.107E+03
DAV:   3    -0.363378366896E+03   -0.12762E+04   -0.11899E+04 41310   0.534E+02
DAV:   4    -0.571886297801E+03   -0.20851E+03   -0.19115E+03 45088   0.310E+02
DAV:   5    -0.601174901335E+03   -0.29289E+02   -0.27541E+02 44864   0.831E+01
DAV:   6    -0.606766875916E+03   -0.55920E+01   -0.52714E+01 45064   0.297E+01    0.137E+02
DAV:   7    -0.442223463843E+03    0.16454E+03   -0.89376E+01 42424   0.651E+01    0.881E+01
DAV:   8    -0.434662914751E+03    0.75605E+01   -0.92029E+01 43256   0.718E+01    0.476E+01
DAV:   9    -0.437329727311E+03   -0.26668E+01   -0.11105E+01 45776   0.241E+01    0.398E+01
DAV:  10    -0.436361676572E+03    0.96805E+00   -0.36453E+00 41000   0.263E+01    0.105E+01
DAV:  11    -0.435470007578E+03    0.89167E+00   -0.40042E+00 43504   0.317E+01    0.584E+00
DAV:  12    -0.435516375230E+03   -0.46368E-01   -0.82754E-01 39024   0.420E+00    0.291E+00
DAV:  13    -0.435490826479E+03    0.25549E-01   -0.16885E-01 43728   0.327E+00    0.237E+00
DAV:  14    -0.435488162015E+03    0.26645E-02   -0.28716E-02 42112   0.952E-01    0.157E+00
DAV:  15    -0.435481336971E+03    0.68250E-02   -0.78527E-03 42808   0.139E+00    0.120E+00
DAV:  16    -0.435477795621E+03    0.35413E-02   -0.42920E-03 42928   0.810E-01    0.499E-01
DAV:  17    -0.435476101157E+03    0.16945E-02   -0.31378E-03 40096   0.596E-01    0.326E-01
DAV:  18    -0.435474399083E+03    0.17021E-02   -0.38082E-04 23960   0.603E-01    0.139E-01
DAV:  19    -0.435473940066E+03    0.45902E-03   -0.31024E-03 39296   0.394E-01    0.886E-02
DAV:  20    -0.435473757459E+03    0.18261E-03   -0.10544E-03 35496   0.238E-01    0.150E-01
DAV:  21    -0.435473777790E+03   -0.20331E-04   -0.30876E-04 23448   0.152E-01    0.131E-01
DAV:  22    -0.435473729397E+03    0.48393E-04   -0.29957E-05 14360   0.136E-01    0.131E-01
DAV:  23    -0.435473703069E+03    0.26328E-04   -0.13514E-04 17752   0.172E-01    0.129E-01
DAV:  24    -0.435473686636E+03    0.16433E-04   -0.80554E-05 14472   0.134E-01    0.967E-02
DAV:  25    -0.435473706182E+03   -0.19546E-04   -0.48631E-05 14440   0.116E-01    0.919E-02
DAV:  26    -0.435473689678E+03    0.16504E-04   -0.41782E-05 14280   0.115E-01    0.448E-02
DAV:  27    -0.435473699860E+03   -0.10182E-04   -0.36462E-05 14304   0.699E-02    0.347E-02
DAV:  28    -0.435473701936E+03   -0.20753E-05   -0.27297E-05 14072   0.759E-02
   1 F= -.43547370E+03 E0= -.43547346E+03  d E =-.478215E-03  mag=     0.0006
```

Transport needs the bands' slopes within a few kT of each edge, which a uniform mesh smooths over where a valley is narrow. So the levels were found on a 10×8×4 mesh. No band bends sharply enough near an edge to need a finer spacing there. The mesh has 164 distinct k-points. 10 valence and 6 conduction levels come within 1.2 eV of the edges, and BoltzTraP2 fitted each by a Fourier series that reaches 138 Å in real space.

These are the levels in eV that VASP returned at the 160 k-points that come nearest to either edge, with the nearest first. V1 is the highest valence level and C1 the lowest conduction level.

| k | V3 | V2 | V1 | C1 | C2 | C3 |
| --- | --- | --- | --- | --- | --- | --- |
| (0.2, 0.5, 0.25) | 2.5221 | 2.6035 | 2.6053 | 2.6708 | 2.6709 | 3.5019 |
| (0.5, 0.5, 0) | 2.4842 | 2.6238 | 2.6303 | 2.8394 | 2.8396 | 3.3104 |
| (0.5, 0.5, 0.25) | 2.4842 | 2.6238 | 2.6303 | 2.8394 | 2.8396 | 3.3104 |
| (0.2, 0.5, 0) | 2.5221 | 2.6035 | 2.6053 | 2.6709 | 2.6710 | 3.5020 |
| (0.2, 0.5, 0.5) | 2.5221 | 2.6035 | 2.6053 | 2.6709 | 2.6710 | 3.5020 |
| (0.2, 0.5, −0.25) | 2.5220 | 2.6035 | 2.6053 | 2.6709 | 2.6710 | 3.5019 |
| (0.5, 0.5, 0.5) | 2.4842 | 2.6238 | 2.6302 | 2.8395 | 2.8397 | 3.3104 |
| (0, 0.5, 0) | 2.5331 | 2.6240 | 2.6241 | 2.7132 | 2.7135 | 3.6386 |
| (0, 0.5, 0.25) | 2.5331 | 2.6240 | 2.6241 | 2.7132 | 2.7135 | 3.6386 |
| (0, 0.5, 0.5) | 2.5331 | 2.6240 | 2.6241 | 2.7133 | 2.7136 | 3.6387 |
| (0.4, 0.5, 0.25) | 2.4833 | 2.6192 | 2.6231 | 2.7854 | 2.7857 | 3.3495 |
| (0.4, 0.5, 0) | 2.4832 | 2.6192 | 2.6230 | 2.7853 | 2.7856 | 3.3495 |
| (0.4, 0.5, 0.5) | 2.4833 | 2.6192 | 2.6230 | 2.7854 | 2.7856 | 3.3495 |
| (0.4, 0.5, −0.25) | 2.4832 | 2.6192 | 2.6230 | 2.7853 | 2.7856 | 3.3495 |
| (0.1, 0.5, 0) | 2.5323 | 2.6155 | 2.6156 | 2.6934 | 2.6936 | 3.5895 |
| (0.1, 0.5, 0.25) | 2.5323 | 2.6156 | 2.6156 | 2.6935 | 2.6937 | 3.5895 |
| (0.1, 0.5, 0.5) | 2.5323 | 2.6155 | 2.6156 | 2.6935 | 2.6937 | 3.5894 |
| (0.1, 0.5, −0.25) | 2.5322 | 2.6155 | 2.6156 | 2.6934 | 2.6937 | 3.5895 |
| (0.5, 0.375, 0) | 2.4838 | 2.6044 | 2.6110 | 2.9569 | 2.9569 | 3.1422 |
| (0.5, 0.375, 0.25) | 2.4837 | 2.6044 | 2.6110 | 2.9569 | 2.9569 | 3.1422 |
| (0.5, 0.375, 0.5) | 2.4837 | 2.6043 | 2.6110 | 2.9569 | 2.9569 | 3.1422 |
| (0.5, 0.375, −0.25) | 2.4838 | 2.6043 | 2.6110 | 2.9569 | 2.9569 | 3.1422 |
| (0.3, 0.5, 0) | 2.5015 | 2.6083 | 2.6095 | 2.7020 | 2.7022 | 3.4171 |
| (0.3, 0.5, 0.25) | 2.5015 | 2.6083 | 2.6095 | 2.7020 | 2.7022 | 3.4170 |
| (0.3, 0.5, 0.5) | 2.5015 | 2.6083 | 2.6095 | 2.7020 | 2.7022 | 3.4170 |
| (0.3, 0.5, −0.25) | 2.5015 | 2.6083 | 2.6094 | 2.7020 | 2.7022 | 3.4170 |
| (0.5, 0, 0) | 2.4809 | 2.4993 | 2.5064 | 2.6931 | 2.6936 | 3.6606 |
| (0.5, 0, 0.25) | 2.4809 | 2.4993 | 2.5064 | 2.6931 | 2.6936 | 3.6607 |
| (0.5, 0, 0.5) | 2.4809 | 2.4993 | 2.5064 | 2.6931 | 2.6936 | 3.6607 |
| (0, 0.375, 0) | 2.5266 | 2.6066 | 2.6077 | 2.7586 | 2.7588 | 3.6200 |
| (0, 0.375, 0.25) | 2.5266 | 2.6067 | 2.6077 | 2.7586 | 2.7588 | 3.6200 |
| (0, 0.375, 0.5) | 2.5267 | 2.6067 | 2.6077 | 2.7586 | 2.7588 | 3.6201 |
| (0, 0.375, −0.25) | 2.5267 | 2.6067 | 2.6077 | 2.7587 | 2.7589 | 3.6201 |
| (0.4, −0.375, 0) | 2.4824 | 2.6016 | 2.6063 | 2.8935 | 2.8955 | 3.1959 |
| (0.4, −0.375, 0.25) | 2.4824 | 2.6016 | 2.6062 | 2.8935 | 2.8955 | 3.1959 |
| (0.4, −0.375, 0.5) | 2.4823 | 2.6016 | 2.6062 | 2.8935 | 2.8955 | 3.1959 |
| (0.4, −0.375, −0.25) | 2.4824 | 2.6016 | 2.6062 | 2.8934 | 2.8955 | 3.1959 |
| (0.4, 0.375, 0) | 2.4833 | 2.5970 | 2.6001 | 2.8923 | 2.8940 | 3.1978 |
| (0.4, 0.375, 0.25) | 2.4834 | 2.5969 | 2.6001 | 2.8922 | 2.8939 | 3.1977 |
| (0.4, 0.375, 0.5) | 2.4834 | 2.5969 | 2.6001 | 2.8922 | 2.8939 | 3.1978 |
| (0.4, 0.375, −0.25) | 2.4834 | 2.5970 | 2.6001 | 2.8923 | 2.8940 | 3.1978 |
| (0.1, −0.375, 0) | 2.5294 | 2.5995 | 2.5996 | 2.7480 | 2.7530 | 3.5433 |
| (0.1, −0.375, 0.25) | 2.5294 | 2.5995 | 2.5996 | 2.7480 | 2.7530 | 3.5433 |
| (0.1, −0.375, 0.5) | 2.5294 | 2.5995 | 2.5996 | 2.7479 | 2.7529 | 3.5432 |
| (0.1, −0.375, −0.25) | 2.5294 | 2.5995 | 2.5996 | 2.7480 | 2.7530 | 3.5433 |
| (0.1, 0.375, 0) | 2.5263 | 2.5949 | 2.5951 | 2.7478 | 2.7524 | 3.5464 |
| (0.1, 0.375, 0.25) | 2.5263 | 2.5949 | 2.5951 | 2.7478 | 2.7524 | 3.5464 |
| (0.1, 0.375, 0.5) | 2.5264 | 2.5949 | 2.5951 | 2.7478 | 2.7524 | 3.5464 |
| (0.1, 0.375, −0.25) | 2.5264 | 2.5949 | 2.5951 | 2.7479 | 2.7524 | 3.5465 |
| (0.3, −0.375, 0.5) | 2.5011 | 2.5923 | 2.5924 | 2.8034 | 2.8036 | 3.2996 |
| (0.3, −0.375, 0) | 2.5011 | 2.5923 | 2.5923 | 2.8035 | 2.8036 | 3.2996 |
| (0.3, −0.375, 0.25) | 2.5011 | 2.5923 | 2.5923 | 2.8035 | 2.8036 | 3.2996 |
| (0.3, −0.375, −0.25) | 2.5011 | 2.5923 | 2.5923 | 2.8035 | 2.8037 | 3.2996 |
| (0.2, −0.375, 0) | 2.5225 | 2.5875 | 2.5879 | 2.7509 | 2.7551 | 3.4250 |
| (0.2, −0.375, 0.25) | 2.5225 | 2.5875 | 2.5879 | 2.7509 | 2.7551 | 3.4250 |
| (0.2, −0.375, 0.5) | 2.5226 | 2.5875 | 2.5879 | 2.7511 | 2.7552 | 3.4251 |
| (0.2, −0.375, −0.25) | 2.5226 | 2.5875 | 2.5879 | 2.7509 | 2.7551 | 3.4250 |
| (0.3, 0.375, 0.25) | 2.5006 | 2.5820 | 2.5840 | 2.8021 | 2.8023 | 3.3015 |
| (0.3, 0.375, 0.5) | 2.5007 | 2.5820 | 2.5840 | 2.8021 | 2.8023 | 3.3015 |
| (0.3, 0.375, −0.25) | 2.5007 | 2.5820 | 2.5840 | 2.8022 | 2.8024 | 3.3015 |
| (0.3, 0.375, 0) | 2.5006 | 2.5820 | 2.5839 | 2.8021 | 2.8023 | 3.3015 |
| (0, 0.25, 0) | 2.4999 | 2.5738 | 2.5821 | 2.8512 | 2.8513 | 3.5200 |
| (0, 0.25, 0.25) | 2.4999 | 2.5738 | 2.5821 | 2.8513 | 2.8514 | 3.5200 |
| (0, 0.25, −0.25) | 2.4999 | 2.5738 | 2.5821 | 2.8512 | 2.8514 | 3.5200 |
| (0, 0.25, 0.5) | 2.4999 | 2.5738 | 2.5820 | 2.8512 | 2.8514 | 3.5200 |
| (0.2, 0.375, 0) | 2.5203 | 2.5780 | 2.5790 | 2.7502 | 2.7543 | 3.4273 |
| (0.2, 0.375, 0.25) | 2.5203 | 2.5780 | 2.5790 | 2.7501 | 2.7543 | 3.4273 |
| (0.2, 0.375, 0.5) | 2.5203 | 2.5780 | 2.5790 | 2.7501 | 2.7542 | 3.4273 |
| (0.2, 0.375, −0.25) | 2.5203 | 2.5780 | 2.5790 | 2.7501 | 2.7543 | 3.4273 |
| (0, 0.125, 0) | 2.4627 | 2.5546 | 2.5712 | 2.9175 | 2.9176 | 3.4046 |
| (0, 0.125, −0.25) | 2.4627 | 2.5546 | 2.5712 | 2.9176 | 2.9176 | 3.4048 |
| (0, 0.125, 0.25) | 2.4627 | 2.5545 | 2.5711 | 2.9175 | 2.9176 | 3.4046 |
| (0, 0.125, 0.5) | 2.4627 | 2.5545 | 2.5711 | 2.9175 | 2.9175 | 3.4047 |
| (0.1, −0.25, 0) | 2.5081 | 2.5639 | 2.5699 | 2.8677 | 2.8727 | 3.4409 |
| (0.1, −0.25, 0.25) | 2.5082 | 2.5639 | 2.5699 | 2.8677 | 2.8727 | 3.4409 |
| (0.1, −0.25, 0.5) | 2.5082 | 2.5638 | 2.5699 | 2.8677 | 2.8727 | 3.4409 |
| (0.1, −0.25, −0.25) | 2.5081 | 2.5638 | 2.5699 | 2.8677 | 2.8726 | 3.4409 |
| (0, 0, 0) | 2.4476 | 2.5496 | 2.5686 | 2.9374 | 2.9374 | 3.3547 |
| (0, 0, 0.25) | 2.4476 | 2.5496 | 2.5686 | 2.9374 | 2.9374 | 3.3547 |
| (0, 0, 0.5) | 2.4476 | 2.5496 | 2.5686 | 2.9375 | 2.9375 | 3.3547 |
| (0.1, 0.25, 0) | 2.5012 | 2.5597 | 2.5663 | 2.8673 | 2.8720 | 3.4431 |
| (0.1, 0.25, 0.5) | 2.5012 | 2.5597 | 2.5663 | 2.8673 | 2.8720 | 3.4431 |
| (0.1, 0.25, −0.25) | 2.5013 | 2.5598 | 2.5663 | 2.8674 | 2.8721 | 3.4432 |
| (0.1, 0.25, 0.25) | 2.5012 | 2.5597 | 2.5662 | 2.8673 | 2.8720 | 3.4432 |
| (0.5, 0.25, 0) | 2.4823 | 2.5588 | 2.5660 | 2.9222 | 2.9225 | 3.2392 |
| (0.5, 0.25, 0.25) | 2.4823 | 2.5588 | 2.5660 | 2.9222 | 2.9225 | 3.2392 |
| (0.5, 0.25, 0.5) | 2.4824 | 2.5588 | 2.5660 | 2.9223 | 2.9226 | 3.2392 |
| (0.5, 0.25, −0.25) | 2.4824 | 2.5588 | 2.5660 | 2.9223 | 2.9226 | 3.2393 |
| (0.4, −0.25, 0) | 2.4810 | 2.5556 | 2.5611 | 2.9590 | 2.9623 | 3.1909 |
| (0.4, −0.25, 0.25) | 2.4811 | 2.5556 | 2.5611 | 2.9590 | 2.9623 | 3.1909 |
| (0.4, −0.25, 0.5) | 2.4811 | 2.5556 | 2.5611 | 2.9590 | 2.9623 | 3.1910 |
| (0.4, −0.25, −0.25) | 2.4811 | 2.5556 | 2.5611 | 2.9590 | 2.9624 | 3.1910 |
| (0.1, −0.125, 0) | 2.4702 | 2.5424 | 2.5581 | 2.9610 | 2.9626 | 3.3319 |
| (0.1, −0.125, 0.25) | 2.4702 | 2.5424 | 2.5581 | 2.9610 | 2.9626 | 3.3319 |
| (0.1, −0.125, −0.25) | 2.4702 | 2.5424 | 2.5581 | 2.9610 | 2.9626 | 3.3319 |
| (0.1, −0.125, 0.5) | 2.4702 | 2.5424 | 2.5580 | 2.9610 | 2.9626 | 3.3319 |
| (0.1, 0.125, 0) | 2.4638 | 2.5409 | 2.5565 | 2.9610 | 2.9625 | 3.3327 |
| (0.1, 0.125, 0.25) | 2.4638 | 2.5410 | 2.5565 | 2.9609 | 2.9625 | 3.3327 |
| (0.1, 0.125, 0.5) | 2.4638 | 2.5409 | 2.5565 | 2.9609 | 2.9624 | 3.3327 |
| (0.1, 0.125, −0.25) | 2.4638 | 2.5409 | 2.5565 | 2.9609 | 2.9624 | 3.3327 |
| (0.1, 0, 0) | 2.4509 | 2.5369 | 2.5550 | 2.9918 | 2.9918 | 3.2857 |
| (0.1, 0, 0.25) | 2.4509 | 2.5369 | 2.5550 | 2.9918 | 2.9918 | 3.2857 |
| (0.1, 0, 0.5) | 2.4509 | 2.5369 | 2.5550 | 2.9918 | 2.9918 | 3.2857 |
| (0.1, 0, −0.25) | 2.4509 | 2.5369 | 2.5550 | 2.9917 | 2.9918 | 3.2857 |
| (0.4, 0.25, 0) | 2.4828 | 2.5494 | 2.5524 | 2.9589 | 2.9617 | 3.1920 |
| (0.4, 0.25, 0.25) | 2.4828 | 2.5494 | 2.5524 | 2.9589 | 2.9617 | 3.1919 |
| (0.4, 0.25, 0.5) | 2.4828 | 2.5494 | 2.5524 | 2.9589 | 2.9617 | 3.1920 |
| (0.4, 0.25, −0.25) | 2.4828 | 2.5494 | 2.5524 | 2.9589 | 2.9617 | 3.1920 |
| (0.4, 0, 0.5) | 2.4808 | 2.4931 | 2.4954 | 2.7518 | 2.7522 | 3.5360 |
| (0.4, 0, 0) | 2.4808 | 2.4931 | 2.4954 | 2.7519 | 2.7523 | 3.5362 |
| (0.4, 0, 0.25) | 2.4808 | 2.4931 | 2.4954 | 2.7519 | 2.7522 | 3.5361 |
| (0.4, 0, −0.25) | 2.4808 | 2.4931 | 2.4954 | 2.7519 | 2.7523 | 3.5361 |
| (0.5, 0.125, 0.5) | 2.4812 | 2.5158 | 2.5233 | 2.7547 | 2.7552 | 3.5320 |
| (0.5, 0.125, 0) | 2.4813 | 2.5158 | 2.5233 | 2.7548 | 2.7552 | 3.5320 |
| (0.5, 0.125, 0.25) | 2.4813 | 2.5158 | 2.5233 | 2.7548 | 2.7552 | 3.5320 |
| (0.5, 0.125, −0.25) | 2.4813 | 2.5159 | 2.5233 | 2.7548 | 2.7553 | 3.5320 |
| (0.3, −0.25, 0) | 2.4995 | 2.5436 | 2.5451 | 3.0083 | 3.0087 | 3.1520 |
| (0.3, −0.25, 0.25) | 2.4995 | 2.5436 | 2.5451 | 3.0083 | 3.0087 | 3.1521 |
| (0.3, −0.25, 0.5) | 2.4995 | 2.5436 | 2.5451 | 3.0083 | 3.0087 | 3.1521 |
| (0.3, −0.25, −0.25) | 2.4995 | 2.5436 | 2.5451 | 3.0083 | 3.0087 | 3.1520 |
| (0.2, −0.25, 0) | 2.5168 | 2.5427 | 2.5434 | 2.9299 | 2.9346 | 3.2858 |
| (0.2, −0.25, 0.25) | 2.5168 | 2.5427 | 2.5434 | 2.9299 | 2.9346 | 3.2857 |
| (0.2, −0.25, 0.5) | 2.5168 | 2.5427 | 2.5434 | 2.9300 | 2.9347 | 3.2858 |
| (0.2, −0.25, −0.25) | 2.5168 | 2.5427 | 2.5434 | 2.9300 | 2.9347 | 3.2858 |
| (0.2, 0.25, 0) | 2.5107 | 2.5332 | 2.5338 | 2.9287 | 2.9335 | 3.2884 |
| (0.2, 0.25, 0.25) | 2.5107 | 2.5332 | 2.5338 | 2.9287 | 2.9335 | 3.2884 |
| (0.2, 0.25, 0.5) | 2.5108 | 2.5332 | 2.5338 | 2.9287 | 2.9335 | 3.2884 |
| (0.2, 0.25, −0.25) | 2.5108 | 2.5332 | 2.5338 | 2.9288 | 2.9336 | 3.2884 |
| (0.3, 0.25, 0.25) | 2.4988 | 2.5307 | 2.5325 | 3.0065 | 3.0067 | 3.1548 |
| (0.3, 0.25, 0.5) | 2.4988 | 2.5308 | 2.5325 | 3.0065 | 3.0067 | 3.1549 |
| (0.3, 0.25, −0.25) | 2.4988 | 2.5308 | 2.5325 | 3.0066 | 3.0068 | 3.1549 |
| (0.3, 0.25, 0) | 2.4988 | 2.5307 | 2.5324 | 3.0066 | 3.0068 | 3.1549 |
| (0.2, −0.125, 0) | 2.4801 | 2.5142 | 2.5268 | 3.0766 | 3.0770 | 3.1686 |
| (0.2, −0.125, 0.25) | 2.4801 | 2.5142 | 2.5268 | 3.0766 | 3.0769 | 3.1686 |
| (0.2, −0.125, 0.5) | 2.4801 | 2.5142 | 2.5268 | 3.0766 | 3.0770 | 3.1686 |
| (0.2, −0.125, −0.25) | 2.4801 | 2.5142 | 2.5268 | 3.0766 | 3.0769 | 3.1686 |
| (0.2, 0.125, 0) | 2.4719 | 2.5111 | 2.5246 | 3.0767 | 3.0773 | 3.1695 |
| (0.2, 0.125, 0.25) | 2.4719 | 2.5111 | 2.5246 | 3.0767 | 3.0773 | 3.1695 |
| (0.2, 0.125, 0.5) | 2.4720 | 2.5111 | 2.5246 | 3.0767 | 3.0773 | 3.1694 |
| (0.2, 0.125, −0.25) | 2.4719 | 2.5111 | 2.5246 | 3.0766 | 3.0772 | 3.1694 |
| (0.2, 0, 0) | 2.4575 | 2.5083 | 2.5245 | 3.1001 | 3.1003 | 3.1525 |
| (0.2, 0, −0.25) | 2.4575 | 2.5084 | 2.5245 | 3.1001 | 3.1003 | 3.1526 |
| (0.2, 0, 0.25) | 2.4575 | 2.5083 | 2.5244 | 3.1001 | 3.1003 | 3.1525 |
| (0.2, 0, 0.5) | 2.4575 | 2.5083 | 2.5244 | 3.1001 | 3.1003 | 3.1525 |
| (0.4, −0.125, 0) | 2.4803 | 2.5106 | 2.5158 | 2.8100 | 2.8108 | 3.4385 |
| (0.4, −0.125, −0.25) | 2.4803 | 2.5106 | 2.5158 | 2.8100 | 2.8108 | 3.4384 |
| (0.4, −0.125, 0.25) | 2.4803 | 2.5106 | 2.5157 | 2.8100 | 2.8108 | 3.4385 |
| (0.4, −0.125, 0.5) | 2.4803 | 2.5106 | 2.5157 | 2.8100 | 2.8108 | 3.4385 |
| (0.4, 0.125, 0) | 2.4819 | 2.5069 | 2.5096 | 2.8110 | 2.8111 | 3.4387 |
| (0.4, 0.125, 0.25) | 2.4819 | 2.5068 | 2.5096 | 2.8109 | 2.8110 | 3.4386 |
| (0.4, 0.125, 0.5) | 2.4819 | 2.5069 | 2.5096 | 2.8110 | 2.8110 | 3.4386 |
| (0.4, 0.125, −0.25) | 2.4820 | 2.5069 | 2.5096 | 2.8110 | 2.8111 | 3.4387 |
| (0.3, −0.125, 0) | 2.4912 | 2.4987 | 2.4999 | 2.9578 | 2.9578 | 3.2674 |
| (0.3, −0.125, 0.25) | 2.4912 | 2.4987 | 2.4999 | 2.9578 | 2.9578 | 3.2674 |
| (0.3, −0.125, 0.5) | 2.4912 | 2.4987 | 2.4999 | 2.9578 | 2.9578 | 3.2675 |
| (0.3, −0.125, −0.25) | 2.4912 | 2.4987 | 2.4999 | 2.9577 | 2.9578 | 3.2674 |
| (0.3, 0.125, 0) | 2.4836 | 2.4916 | 2.4997 | 2.9586 | 2.9591 | 3.2672 |
| (0.3, 0.125, 0.25) | 2.4836 | 2.4916 | 2.4997 | 2.9586 | 2.9591 | 3.2671 |
| (0.3, 0.125, −0.25) | 2.4836 | 2.4916 | 2.4997 | 2.9586 | 2.9591 | 3.2671 |
| (0.3, 0.125, 0.5) | 2.4836 | 2.4916 | 2.4996 | 2.9585 | 2.9591 | 3.2670 |

BoltzTraP2 returned 2.6303 eV for the valence band's top and 2.6709 eV for the conduction band's bottom. Their difference is a gap of 0.041 eV, against 0.198 eV in the run that relaxed the cell, which had rVV10 and other settings, and no Hubbard term. The gap is left as it is, with no hybrid's correction.

A series can swing between its points, so 40 further k-points beside the edges were calculated and kept out of the fit:

| k | V1 calculated | V1 fitted | C1 calculated | C1 fitted |
| --- | --- | --- | --- | --- |
| (0.007, 0.496, 0.011) | 2.6240 | 2.6240 | 2.7132 | 2.7131 |
| (0.005, −0.48, −0.028) | 2.6236 | 2.6236 | 2.7143 | 2.7143 |
| (−0.019, −0.488, 0.071) | 2.6235 | 2.6235 | 2.7129 | 2.7128 |
| (−0.035, −0.449, −0.057) | 2.6193 | 2.6192 | 2.7185 | 2.7184 |
| (0.007, 0.496, 0.261) | 2.6240 | 2.6240 | 2.7132 | 2.7131 |
| (0.005, −0.48, 0.222) | 2.6236 | 2.6236 | 2.7143 | 2.7143 |
| (−0.019, −0.488, 0.321) | 2.6235 | 2.6235 | 2.7129 | 2.7129 |
| (−0.035, −0.449, 0.193) | 2.6193 | 2.6192 | 2.7185 | 2.7185 |
| (0.207, 0.496, 0.011) | 2.6050 | 2.6049 | 2.6709 | 2.6709 |
| (0.205, −0.48, −0.028) | 2.6054 | 2.6054 | 2.6728 | 2.6727 |
| (0.181, −0.488, 0.071) | 2.6065 | 2.6066 | 2.6728 | 2.6730 |
| (0.165, −0.449, −0.057) | 2.6056 | 2.6058 | 2.6869 | 2.6871 |
| (0.207, 0.496, 0.261) | 2.6049 | 2.6049 | 2.6709 | 2.6708 |
| (0.205, −0.48, 0.222) | 2.6054 | 2.6054 | 2.6727 | 2.6726 |
| (0.181, −0.488, 0.321) | 2.6065 | 2.6066 | 2.6728 | 2.6729 |
| (0.165, −0.449, 0.193) | 2.6055 | 2.6058 | 2.6868 | 2.6871 |
| (0.207, 0.496, −0.489) | 2.6049 | 2.6049 | 2.6710 | 2.6709 |
| (0.205, −0.48, 0.472) | 2.6054 | 2.6054 | 2.6728 | 2.6727 |
| (0.181, −0.488, −0.429) | 2.6064 | 2.6066 | 2.6728 | 2.6730 |
| (0.165, −0.449, 0.443) | 2.6056 | 2.6058 | 2.6868 | 2.6871 |
| (0.207, 0.496, −0.239) | 2.6049 | 2.6049 | 2.6710 | 2.6709 |
| (0.205, −0.48, −0.278) | 2.6054 | 2.6054 | 2.6728 | 2.6727 |
| (0.181, −0.488, −0.179) | 2.6065 | 2.6066 | 2.6729 | 2.6730 |
| (0.165, −0.449, −0.307) | 2.6055 | 2.6058 | 2.6869 | 2.6871 |
| (−0.493, −0.004, 0.011) | 2.5063 | 2.5063 | 2.6935 | 2.6935 |
| (−0.495, 0.02, −0.028) | 2.5068 | 2.5068 | 2.6948 | 2.6946 |
| (0.481, 0.012, 0.071) | 2.5060 | 2.5060 | 2.6959 | 2.6963 |
| (0.465, 0.051, −0.057) | 2.5073 | 2.5071 | 2.7112 | 2.7103 |
| (−0.493, 0.496, 0.011) | 2.6303 | 2.6303 | 2.8391 | 2.8393 |
| (−0.495, −0.48, −0.028) | 2.6298 | 2.6297 | 2.8423 | 2.8441 |
| (0.481, −0.488, 0.071) | 2.6299 | 2.6299 | 2.8381 | 2.8391 |
| (0.465, −0.449, −0.057) | 2.6264 | 2.6264 | 2.8516 | 2.8606 |
| (−0.493, 0.496, 0.261) | 2.6302 | 2.6302 | 2.8392 | 2.8393 |
| (−0.495, −0.48, 0.222) | 2.6297 | 2.6297 | 2.8423 | 2.8441 |
| (0.481, −0.488, 0.321) | 2.6299 | 2.6299 | 2.8382 | 2.8392 |
| (0.465, −0.449, 0.193) | 2.6264 | 2.6264 | 2.8517 | 2.8606 |
| (−0.493, 0.496, −0.489) | 2.6302 | 2.6302 | 2.8393 | 2.8394 |
| (−0.495, −0.48, 0.472) | 2.6297 | 2.6297 | 2.8424 | 2.8442 |
| (0.481, −0.488, −0.429) | 2.6298 | 2.6298 | 2.8382 | 2.8392 |
| (0.465, −0.449, 0.443) | 2.6264 | 2.6263 | 2.8518 | 2.8606 |

Over all the bands, weighted by how near each level is to its edge, the root mean square miss is 0.7 meV. The series doesn't overshoot the calculated edges.

### Valleys and band edges

A valley is a minimum of a band's distance from the gap. Minima with a barrier of under 15 meV between them count as one valley, which is placed at a point of symmetry if it holds one, and its depth is that of its lowest point. These lie within 0.3 eV of their edge. Copies are those that symmetry makes, less any that are joined in that way, and more copies or bands hold more carriers at the same energy. Each band here holds one electron to a cell, since the two spins are counted apart.

| Carriers | k | Depth (eV) | Copies | Bands |
| --- | --- | --- | --- | --- |
| holes | (0.5, 0.5, 0) | 0.000 | 1 | 2 |
| holes | (0, 0.5, 0) | 0.006 | 1 | 2 |
| holes | (0, 0.5, 0.5) | 0.097 | 1 | 1 |
| holes | (0, 0.5, 0.5) | 0.131 | 1 | 1 |
| holes | (0, 0.5, 0) | 0.185 | 1 | 1 |
| holes | (0.5, 0.5, 0) | 0.190 | 1 | 1 |
| electrons | (0.202, 0.5, 0.25) | 0.000 | 2 | 2 |
| electrons | (0.5, 0, 0) | 0.023 | 1 | 2 |

The highest valence band is 0.14 eV wide among the calculated points, and the lowest conduction band 0.43 eV.

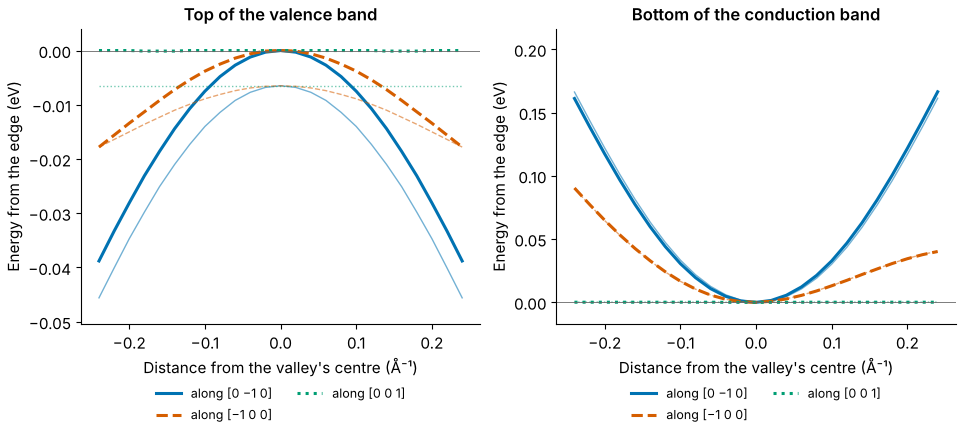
The interpolated bands of BeCr2Pt2F12 (S10) near each edge, in r²SCAN+U, along the three principal axes of that side's conductivity. Thick lines are the band at the edge, and thin ones any of the next three that come into view. The two panels have their own scales.

The band at the holes' edge, in eV from that edge, through k = (0.5, 0.5, 0):

| Distance (Å⁻¹) | Along [0 −1 0] | Along [−1 0 0] | Along [0 0 1] |
| --- | --- | --- | --- |
| −0.24 | −0.0388 | −0.0178 | 0.0000 |
| −0.22 | −0.0333 | −0.0156 | 0.0000 |
| −0.20 | −0.0281 | −0.0134 | 0.0000 |
| −0.18 | −0.0231 | −0.0113 | −0.0001 |
| −0.16 | −0.0186 | −0.0092 | −0.0001 |
| −0.14 | −0.0144 | −0.0072 | −0.0001 |
| −0.12 | −0.0107 | −0.0054 | 0.0000 |
| −0.10 | −0.0075 | −0.0038 | 0.0000 |
| −0.08 | −0.0048 | −0.0025 | 0.0000 |
| −0.06 | −0.0027 | −0.0014 | 0.0000 |
| −0.04 | −0.0012 | −0.0006 | 0.0000 |
| −0.02 | −0.0003 | −0.0001 | 0.0000 |
| 0.00 | 0.0000 | 0.0000 | 0.0000 |
| 0.02 | −0.0003 | −0.0001 | 0.0000 |
| 0.04 | −0.0012 | −0.0006 | 0.0000 |
| 0.06 | −0.0027 | −0.0014 | 0.0000 |
| 0.08 | −0.0048 | −0.0025 | 0.0000 |
| 0.10 | −0.0075 | −0.0038 | 0.0000 |
| 0.12 | −0.0107 | −0.0054 | 0.0000 |
| 0.14 | −0.0144 | −0.0072 | −0.0001 |
| 0.16 | −0.0186 | −0.0092 | −0.0001 |
| 0.18 | −0.0231 | −0.0113 | −0.0001 |
| 0.20 | −0.0281 | −0.0134 | 0.0000 |
| 0.22 | −0.0333 | −0.0156 | 0.0000 |
| 0.24 | −0.0388 | −0.0178 | 0.0000 |

Its rise is its mean move away from the gap at ±0.04 Å⁻¹, and a parabola has m/mₑ = 3.81 eV Å² × k² over that rise. These masses are the fitted series' at this one point, and the next section's average over all the warm carriers. A rise that is smaller than the fit's miss of 0.7 meV gives only a rough one.

| Along | Rise (meV) | Mass (mₑ) |
| --- | --- | --- |
| [0 −1 0] | 1.20 | 5.1 |
| [−1 0 0] | 0.60 | 10 |
| [0 0 1] | 0.00 | flat |

The band at the electrons' edge, in eV from that edge, through k = (0.202, 0.5, 0.25):

| Distance (Å⁻¹) | Along [0 −1 0] | Along [−1 0 0] | Along [0 0 1] |
| --- | --- | --- | --- |
| −0.24 | 0.1611 | 0.0903 | 0.0000 |
| −0.22 | 0.1388 | 0.0773 | 0.0000 |
| −0.20 | 0.1172 | 0.0648 | 0.0000 |
| −0.18 | 0.0966 | 0.0532 | 0.0000 |
| −0.16 | 0.0773 | 0.0425 | 0.0000 |
| −0.14 | 0.0597 | 0.0328 | 0.0000 |
| −0.12 | 0.0440 | 0.0241 | 0.0000 |
| −0.10 | 0.0305 | 0.0166 | 0.0000 |
| −0.08 | 0.0194 | 0.0104 | 0.0000 |
| −0.06 | 0.0107 | 0.0056 | 0.0000 |
| −0.04 | 0.0046 | 0.0023 | −0.0001 |
| −0.02 | 0.0010 | 0.0004 | −0.0001 |
| 0.00 | −0.0001 | −0.0001 | −0.0001 |
| 0.02 | 0.0014 | 0.0007 | −0.0001 |
| 0.04 | 0.0055 | 0.0026 | −0.0001 |
| 0.06 | 0.0121 | 0.0054 | 0.0000 |
| 0.08 | 0.0212 | 0.0089 | 0.0000 |
| 0.10 | 0.0327 | 0.0130 | 0.0000 |
| 0.12 | 0.0467 | 0.0173 | 0.0000 |
| 0.14 | 0.0628 | 0.0219 | 0.0000 |
| 0.16 | 0.0809 | 0.0263 | 0.0000 |
| 0.18 | 0.1006 | 0.0306 | 0.0000 |
| 0.20 | 0.1217 | 0.0344 | 0.0000 |
| 0.22 | 0.1437 | 0.0376 | 0.0000 |
| 0.24 | 0.1664 | 0.0401 | 0.0000 |

Its rises and masses are found in the same way.

| Along | Rise (meV) | Mass (mₑ) |
| --- | --- | --- |
| [0 −1 0] | 5.15 | 1.2 |
| [−1 0 0] | 2.55 | 2.4 |
| [0 0 1] | 0.00 | flat |

### Effective masses

The mass that counts for conduction averages over every valley and band that the carriers occupy. With one time τ between collisions, σ = ne²τ/m, so the calculated σ/τ and n give the tensor 1/m without any knowledge of τ.

For holes at 300 K, BoltzTraP2 returned these densities and conductivities, with σ/τ in 10¹⁶ S/(m s):

| Fermi level into the band (eV) | Holes per cm³ | xx | xy | xz | yy | yz | zz |
| --- | --- | --- | --- | --- | --- | --- | --- |
| −0.290 | 1.14×10¹⁶ | 0.0011 | 0.0000 | 0.0000 | 0.0041 | 0.0000 | 0.0000 |
| −0.270 | 2.47×10¹⁶ | 0.0024 | 0.0001 | 0.0000 | 0.0088 | 0.0000 | 0.0000 |
| −0.250 | 5.35×10¹⁶ | 0.0053 | 0.0002 | 0.0000 | 0.0192 | 0.0000 | 0.0000 |
| −0.230 | 1.16×10¹⁷ | 0.0114 | 0.0005 | 0.0000 | 0.0415 | 0.0000 | 0.0000 |
| −0.210 | 2.51×10¹⁷ | 0.0247 | 0.0010 | 0.0000 | 0.0900 | −0.0001 | 0.0000 |
| −0.190 | 5.45×10¹⁷ | 0.0535 | 0.0022 | 0.0001 | 0.1950 | −0.0002 | 0.0000 |
| −0.170 | 1.18×10¹⁸ | 0.1158 | 0.0047 | 0.0002 | 0.4225 | −0.0004 | 0.0000 |
| −0.150 | 2.56×10¹⁸ | 0.2509 | 0.0101 | 0.0004 | 0.9151 | −0.0009 | 0.0000 |
| −0.130 | 5.53×10¹⁸ | 0.5427 | 0.0218 | 0.0008 | 1.9799 | −0.0020 | 0.0000 |
| −0.110 | 1.20×10¹⁹ | 1.1712 | 0.0470 | 0.0018 | 4.2742 | −0.0044 | 0.0000 |
| −0.090 | 2.57×10¹⁹ | 2.5150 | 0.1008 | 0.0038 | 9.1842 | −0.0095 | 0.0001 |
| −0.070 | 5.50×10¹⁹ | 5.3438 | 0.2135 | 0.0081 | 19.5400 | −0.0202 | 0.0002 |

Between those rows, the 1.8×10²⁰ holes per cm³ of a net doping of 10¹⁷ have this σ/τ, in the same unit:

```
   17.048973     0.671781     0.025704
    0.671781    62.605973    -0.064718
    0.025704    -0.064718     0.000475
```

Dividing by ne²/mₑ = 507.2, also in that unit, gives 1/m in 1/mₑ:

```
    0.03361     0.00132     0.00005
    0.00132     0.12343    -0.00013
    0.00005    -0.00013     0.00000
```

Its principal masses are 8.1 along [0 1 0], 30 along [1 0 0] and over 30 along [0 0 1]. The conductivity mass of grains side by side is their harmonic mean, 19.1 mₑ. The Fermi level lies 0.038 eV from the edge, inside the gap, where one parabolic band of free electrons would hold 5.40×10¹⁸ per cm³. The density-of-states mass is therefore (1.80×10²⁰/5.40×10¹⁸)^(2/3) = 10.4 mₑ.

With four different tenths of the k-points left out of the fit, though never the two at the edges, the conductivity mass is 19.11, 19.11, 19.11 and 19.10. Its largest change, 0.0077 mₑ, is taken as the error from the sampling.

For electrons at 300 K, BoltzTraP2 returned these densities and conductivities, with σ/τ in 10¹⁶ S/(m s):

| Fermi level into the band (eV) | Electrons per cm³ | xx | xy | xz | yy | yz | zz |
| --- | --- | --- | --- | --- | --- | --- | --- |
| −0.261 | 1.13×10¹⁶ | 0.0097 | −0.0001 | 0.0000 | 0.0229 | 0.0000 | 0.0000 |
| −0.241 | 2.45×10¹⁶ | 0.0211 | −0.0002 | 0.0000 | 0.0495 | −0.0001 | 0.0000 |
| −0.221 | 5.32×10¹⁶ | 0.0457 | −0.0004 | 0.0001 | 0.1074 | −0.0001 | 0.0000 |
| −0.201 | 1.15×10¹⁷ | 0.0990 | −0.0008 | 0.0002 | 0.2327 | −0.0002 | 0.0000 |
| −0.181 | 2.50×10¹⁷ | 0.2145 | −0.0018 | 0.0003 | 0.5044 | −0.0005 | 0.0000 |
| −0.161 | 5.41×10¹⁷ | 0.4646 | −0.0039 | 0.0007 | 1.0928 | −0.0012 | 0.0000 |
| −0.141 | 1.17×10¹⁸ | 1.0061 | −0.0084 | 0.0016 | 2.3661 | −0.0025 | 0.0000 |
| −0.121 | 2.53×10¹⁸ | 2.1755 | −0.0182 | 0.0034 | 5.1169 | −0.0054 | 0.0000 |
| −0.101 | 5.47×10¹⁸ | 4.6911 | −0.0392 | 0.0073 | 11.0358 | −0.0116 | 0.0001 |
| −0.081 | 1.17×10¹⁹ | 10.0561 | −0.0842 | 0.0157 | 23.6649 | −0.0250 | 0.0001 |
| −0.061 | 2.49×10¹⁹ | 21.2932 | −0.1785 | 0.0332 | 50.1452 | −0.0529 | 0.0002 |
| −0.041 | 5.17×10¹⁹ | 44.0014 | −0.3701 | 0.0685 | 103.7720 | −0.1095 | 0.0005 |

Between those rows, the 1.8×10²⁰ electrons per cm³ of a net doping of 10¹⁷ have this σ/τ, in the same unit:

```
  150.155590    -1.290481     0.233871
   -1.290481   356.353729    -0.376228
    0.233871    -0.376228     0.001563
```

Dividing by ne²/mₑ = 507.2, also in that unit, gives 1/m in 1/mₑ:

```
    0.29605    -0.00254     0.00046
   -0.00254     0.70259    -0.00074
    0.00046    -0.00074     0.00000
```

Its principal masses are 1.4 along [0 1 0], 3.4 along [1 0 0] and over 30 along [0 0 1]. The conductivity mass of grains side by side is their harmonic mean, 3.00 mₑ. The Fermi level lies 0.003 eV from the edge, inside the gap, where one parabolic band of free electrons would hold 1.76×10¹⁹ per cm³. The density-of-states mass is therefore (1.80×10²⁰/1.76×10¹⁹)^(2/3) = 4.71 mₑ.

With four different tenths of the k-points left out of the fit, though never the two at the edges, the conductivity mass is 3.002, 3.003, 2.999 and 3.001. Its largest change, 0.0047 mₑ, is taken as the error from the sampling. BoltzTraP2's four fits and sums, for both carriers, took 22 s on 4 CPUs (AMD EPYC).

Hotter carriers reach further from the edge, where a band is no longer a parabola and other valleys begin:

| Carriers | T (K) | Lightest | Middle | Heaviest | Conductivity mass | Density-of-states mass |
| --- | --- | --- | --- | --- | --- | --- |
| holes | 300 | 8.10 | 29.8 | over 30 | 19.1 | 10.4 |
| holes | 600 | 16.6 | over 30 | over 30 | over 30 | 9.41 |
| holes | 900 | 29.4 | over 30 | over 30 | over 30 | 8.78 |
| electrons | 300 | 1.42 | 3.38 | over 30 | 3.00 | 4.71 |
| electrons | 600 | 1.63 | 3.59 | over 30 | 3.36 | 3.83 |
| electrons | 900 | 2.04 | 3.87 | over 30 | 4.01 | 3.35 |

### Polarons

A carrier in a polar crystal polarises the ions round it, and drags that cloud along. The coupling comes from the gap between the electronic permittivity ε∞ and the static one ε₀, which were calculated with the infrared response:

```
    3.841     0.017    -0.023
    0.017     3.179    -0.022
   -0.023    -0.022     2.976
```

```
    8.343     0.050    -0.204
    0.050     5.380    -0.051
   -0.204    -0.051     5.669
```

For long waves along x, y and z the longitudinal modes are the zeros of ε(ω), and each contributes a part of 1/ε∞ − 1/ε₀, here divided by three for the mean over the directions. The strongest are:

| Wave along | Energy (meV) | Frequency (THz) | Part of 1/ε∞ − 1/ε₀ |
| --- | --- | --- | --- |
| z | 82.5 | 19.95 | 0.0208 |
| z | 120.4 | 29.12 | 0.0151 |
| x | 77.5 | 18.73 | 0.0112 |
| y | 102.6 | 24.81 | 0.0111 |
| y | 69.9 | 16.89 | 0.0071 |
| x | 73.6 | 17.80 | 0.0065 |
| y | 78.5 | 18.99 | 0.0064 |
| x | 99.3 | 24.00 | 0.0063 |
| y | 83.3 | 20.15 | 0.0060 |
| z | 81.4 | 19.68 | 0.0028 |
| y | 77.6 | 18.77 | 0.0021 |
| x | 106.3 | 25.70 | 0.0021 |
| x | 82.5 | 19.95 | 0.0019 |
| x | 77.9 | 18.84 | 0.0018 |
| z | 74.8 | 18.08 | 0.0017 |
| z | 75.7 | 18.31 | 0.0015 |
| y | 36.9 | 8.92 | 0.0013 |
| y | 23.1 | 5.60 | 0.0012 |
| z | 40.6 | 9.81 | 0.0010 |
| x | 81.8 | 19.78 | 0.0010 |
| z | 42.1 | 10.18 | 0.0009 |
| x | 51.5 | 12.45 | 0.0008 |
| x | 43.9 | 10.62 | 0.0008 |
| z | 31.0 | 7.49 | 0.0008 |
| x | 12.8 | 3.10 | 0.0008 |
| x | 10.9 | 2.63 | 0.0008 |
| x | 50.9 | 12.31 | 0.0008 |
| x | 7.8 | 1.88 | 0.0007 |
| y | 35.2 | 8.52 | 0.0007 |
| y | 29.2 | 7.07 | 0.0007 |

All of them add up to 0.1430. They are replaced by the one phonon that a slow carrier would absorb as often, which is 56.1 meV at 300 K.

For holes, with their conductivity mass at 300 K, Fröhlich's coupling is α = (1/ε∞ − 1/ε₀) √(m Ry/ħω) = 0.1430 × √(19.1 × 13.606/0.0561) = 9.73. Feynman's model ties the carrier by a spring to a second particle that stands for the cloud, and chooses its two frequencies v and w, in units of ω, to make the energy least. At 0 K they are 11.73 and 1.23, which binds the polaron by 725 meV. At 300 K the free energy is least for 14.56 and 1.51. The length √(ħ/mω) is 2.7 Å, so the radius is 2.7 × √(3v/(2(v² − w²))) = 0.86 Å. That is under 5 Å, no more than a few bonds, so the continuum fails: its binding isn't to be believed, and its mass and mobility aren't given. Such a carrier is likely to trap itself on one site and move by hopping.

For electrons, with their conductivity mass at 300 K, Fröhlich's coupling is α = (1/ε∞ − 1/ε₀) √(m Ry/ħω) = 0.1430 × √(3.00 × 13.606/0.0561) = 3.86. Feynman's model ties the carrier by a spring to a second particle that stands for the cloud, and chooses its two frequencies v and w, in units of ω, to make the energy least. At 0 K they are 3.62 and 2.40, which binds the polaron by 230 meV. At 300 K the free energy is least for 5.19 and 2.75. The length √(ħ/mω) is 6.7 Å, so the radius is 6.7 × √(3v/(2(v² − w²))) = 4.3 Å. That is under 5 Å, no more than a few bonds, so the continuum fails: its binding isn't to be believed, and its mass and mobility aren't given. Such a carrier is likely to trap itself on one site and move by hopping.

| Carriers | T (K) | Phonon (meV) | α | v | w | Radius (Å) |
| --- | --- | --- | --- | --- | --- | --- |
| holes | 300 | 56.1 | 9.73 | 14.56 | 1.51 | 0.86 |
| holes | 600 | 61.1 | 9.33 | 15.54 | 2.75 | 0.81 |
| holes | 900 | 61.9 | 9.27 | 17.80 | 4.59 | 0.76 |
| electrons | 300 | 56.1 | 3.86 | 5.19 | 2.75 | 4.3 |
| electrons | 600 | 61.1 | 3.70 | 7.67 | 4.76 | 3.6 |
| electrons | 900 | 61.9 | 3.67 | 10.46 | 7.10 | 3.3 |

The model takes one round, parabolic band, with its mass at 300 K in every row, and one phonon, and leaves out the short-range pull of the lattice, which can trap a carrier even where the radius is large.

### The undoped crystal, and its dopants

A band holds carriers as N = 2(m kT/2πħ²)^(3/2) levels at its edge would, with m the density-of-states mass above. Heat then excites nᵢ = √(N_c N_v) exp(−E_g/2kT) of each kind. The gap is 0.041 eV, as these bands have it, and is kept at its value for atoms at rest.

| T (K) | N_c (per cm³) | N_v (per cm³) | E_g/2kT | nᵢ (per cm³) | Fermi level above the valence top (eV) |
| --- | --- | --- | --- | --- | --- |
| 300 | 2.56×10²⁰ | 8.37×10²⁰ | 0.78 | 2.11×10²⁰ | 0.036 |
| 600 | 5.32×10²⁰ | 2.05×10²¹ | 0.39 | 7.05×10²⁰ | 0.055 |
| 900 | 7.98×10²⁰ | 3.39×10²¹ | 0.26 | 1.27×10²¹ | 0.076 |

A singly charged acceptor that kept the band's shape would hold one of its holes as a hydrogen atom does. With the mean static permittivity of 6.464, it is bound by 13.606 eV × 19.1/6.464² = 6220 meV, at a radius of 0.529 Å × 6.464/19.1 = 0.18 Å. That is under 5 Å, too small for this picture, so the real level depends on the dopant and is likely to be deep.

A singly charged donor that kept the band's shape would hold one of its electrons as a hydrogen atom does. With the mean static permittivity of 6.464, it is bound by 13.606 eV × 3.00/6.464² = 978 meV, at a radius of 0.529 Å × 6.464/3.00 = 1.1 Å. That is under 5 Å, too small for this picture, so the real level depends on the dopant and is likely to be deep.

### Limits

A mass's error bar is its largest change when a tenth of the k-points is left out of the fit. That covers the sampling alone, and not the functional or the model. Heat excites so many carriers across this gap that a net doping of 10¹⁷ means 1.8×10²⁰ holes or 1.8×10²⁰ electrons per cm³ at 300 K, and the masses are for those. Spin–orbit coupling is left out of S10, though heavy elements make up much of a band edge in the run that relaxed the cell, so that side's mass is uncertain. Any open shell's filling is the one in which the run settled, and wasn't compared with others. No Boltzmann mobility is given. Moments that heat has disordered would scatter the carriers and change their bands, which this calculation leaves out. Whether the crystal can be doped is a question for its defects.
